# Simulated properties of LuTa3SeBr22, polymorph S2 (part 1 of 2)

The nominal charges in LuTa3SeBr22 are Lu +3, Ta +5, Se +4 and Br -1. A structure search gave the polymorphs and their orderings their names. “The learned potential” is the interatomic potential of that search. PET-MAD and PET-OMat are open learned potentials, and are named wherever they're used. Our DFT code, like VASP, is a plane-wave DFT code. These logs supplement a report on the compound, whose other calculations supply the inputs that aren't derived here.

S2, an ordered state, as relaxed in r²SCAN+rVV10 with no U, in fractional coordinates:
P1; a 6.593, b 7.200, c 19.908, α 89.9, β 89.7, γ 63.3
Lu 0.983 0.628 0.187
Ta 0.261 0.065 0.630
Ta 0.175 0.266 0.829
Ta 0.890 0.815 0.381
Se 0.536 0.524 0.078
Br 0.414 0.119 0.926
Br 0.207 0.851 0.154
Br 0.452 0.292 0.618
Br 0.475 0.956 0.750
Br 0.054 0.868 0.664
Br 0.665 0.940 0.262
Br 0.311 0.669 0.979
Br 0.322 0.308 0.114
Br 0.572 0.766 0.580
Br 0.096 0.012 0.345
Br 0.383 0.461 0.794
Br 0.771 0.388 0.201
Br 0.021 0.217 0.534
Br 0.699 0.588 0.391
Br 0.831 0.234 0.022
Br 0.126 0.667 0.479
Br 0.864 0.566 0.878
Br 0.205 0.497 0.306
Br 0.988 0.036 0.844
Br 0.959 0.373 0.709
Br 0.742 0.762 0.067
Br 0.584 0.110 0.434
Lu has 6 Br at 2.69–2.80 Å; Ta has 6 Br at 2.41–2.74 Å; Se has 6 Br at 2.39–2.84 Å.
By those neighbours, no two Lu share an anion; the Ta polyhedra share edges with one another and form isolated groups; no two Se share an anion. All the bonds between cations and anions together form isolated groups and chains.

A calculation below may use another cell or other axes, or relax the structure again.

## Elastic constants of LuTa3SeBr22, polymorph S2

The elastic tensor says how hard the crystal is to deform in each way, and so whether it is mechanically stable, how stiff a polycrystal or a film of it would be, and how fast sound travels in it. It is found here by straining the cell a little, relaxing the atoms and reading the stress.

### The set-up

The calculations are in VASP, with the projector augmented-wave method, plane waves up to 600 eV and r²SCAN+rVV10. The cell has 27 atoms, and its k-mesh is 3×3×1, centred on Γ. There is no spin polarisation or spin–orbit coupling. Every distorted cell keeps that mesh and the same Fourier grids, of which the finer is 180×180×500, so that the errors of the grids cancel between cells. VASP calculates one fixed geometry at a time, which is called a point, and a quasi-Newton optimiser outside it moves the atoms between points, with a first guess at the curvatures that it corrects as it goes. The first point of a run starts from rough orbitals in PBE.

These settings move the minimum a little, so the cell was relaxed again, from where an earlier relaxation had ended, and then the atoms alone. The points' volumes were 844.46, 827.68, 841.04, 841.04, 841.04, 841.04 and 841.04 Å³. The second is a deliberate change, which tests the stress against the energy. A soft crystal's stress depends strongly on where its atoms sit, so the limit on forces is 3 meV/Å, or 6 after eight points. VASP's input for the last of these points was:

```
ENCUT = 600
PREC = Normal
LASPH = True
GGA_COMPAT = False
LMAXMIX = 6
LREAL = False
ISIF = 2
ALGO = Normal
EDIFF = 1.35e-06
NELM = 100
NELMIN = 5
NBANDS = 137
ISMEAR = 0
SIGMA = 0.03
NGXF = 180
NGYF = 180
NGZF = 500
NGX = 48
NGY = 48
NGZ = 128
AMIX = 0.4
AMIX_MAG = 0.6
BMIX_MAG = 0.3
AMIN = 0.1
METAGGA = R2SCAN
LUSE_VDW = True
IVDW_NL = 2
BPARAM = 11.95
CPARAM = 0.0093
```

At the first point the electrons settled in these cycles, whose columns are the step, the energy in eV, its change, the change of the band energy, the number of evaluations, and the residuals of the orbitals and of the density:

```
DAV:   1    -0.518995654580E+03   -0.51900E+03   -0.59936E+00  1612   0.109E+01    0.713E+01
DAV:   2    -0.518902538042E+03    0.93117E-01   -0.34412E-01  2032   0.352E+00    0.429E+01
DAV:   3    -0.518960082276E+03   -0.57544E-01   -0.14821E-01  1728   0.166E+00    0.539E+00
DAV:   4    -0.518903924029E+03    0.56158E-01   -0.45302E-02  1520   0.894E-01    0.998E-01
DAV:   5    -0.518906657887E+03   -0.27339E-02   -0.18295E-02  1996   0.480E-01    0.317E-01
DAV:   6    -0.518906758888E+03   -0.10100E-03   -0.17285E-03  1640   0.113E-01    0.122E-01
DAV:   7    -0.518906764318E+03   -0.54302E-05   -0.15071E-04  2040   0.505E-02    0.222E-02
DAV:   8    -0.518906777313E+03   -0.12994E-04   -0.48397E-05  1792   0.197E-02    0.252E-02
DAV:   9    -0.518906780519E+03   -0.32064E-05   -0.57848E-06  1368   0.695E-03    0.664E-03
DAV:  10    -0.518906784807E+03   -0.42884E-05   -0.70443E-07   864   0.505E-03    0.614E-03
DAV:  11    -0.518906786434E+03   -0.16266E-05   -0.77531E-07   880   0.302E-03    0.315E-03
DAV:  12    -0.518906786378E+03    0.56214E-07   -0.20736E-07   840   0.208E-03
```

For each point the next listing has VASP's last cycle, its energy in eV and its stress, and then the largest force. The stress is in kbar, in the order xx, yy, zz, xy, yz, zx, and is positive in compression. Below, stresses are multiplied by −0.1, to be in GPa and positive in tension, and are put in the order xx, yy, zz, yz, xz, xy.

```
point 1
DAV:  12    -0.518906786378E+03    0.56214E-07   -0.20736E-07   840   0.208E-03
   1 F= -.51890679E+03 E0= -.51890679E+03  d E =-.208758E-23
  in kB      -0.66282    -0.83391    -0.53632     0.05220    -0.14514     0.05714
  largest force 36.6 meV/Å
point 2
DAV:  11    -0.518898234369E+03    0.10504E-05   -0.16330E-06   992   0.130E-02
   1 F= -.51889823E+03 E0= -.51889823E+03  d E =-.217082E-23
  in kB       1.87668     1.82909     2.10492     0.02665    -0.15921     0.05400
  largest force 45.9 meV/Å
point 3
DAV:  11    -0.518909186752E+03    0.53983E-06   -0.13180E-06  1032   0.633E-03
   1 F= -.51890919E+03 E0= -.51890919E+03  d E =-.447885E-20
  in kB      -0.29152    -0.27252    -0.29465    -0.00691    -0.00513    -0.03184
  largest force 8.1 meV/Å
point 4
DAV:   5    -0.518909182081E+03   -0.54846E-07   -0.10109E-07   760   0.147E-03
   1 F= -.51890918E+03 E0= -.51890918E+03  d E =-.730324E-20
  in kB      -0.28188    -0.26723    -0.29177    -0.00694    -0.00421    -0.03128
  largest force 8.1 meV/Å
point 5
DAV:   6    -0.518909254261E+03   -0.48436E-06   -0.25157E-06  1040   0.434E-03
   1 F= -.51890925E+03 E0= -.51890925E+03  d E =-.786444E-20
  in kB      -0.26689    -0.26771    -0.29256     0.02214     0.00034     0.00423
  largest force 3.8 meV/Å
point 6
DAV:   5    -0.518909262191E+03   -0.18646E-06   -0.56434E-06  1368   0.629E-03
   1 F= -.51890926E+03 E0= -.51890926E+03  d E =-.967060E-20
  in kB      -0.26745    -0.28071    -0.31264     0.00862    -0.00452     0.00169
  largest force 0.9 meV/Å
point 7
DAV:   5    -0.518909262295E+03   -0.40123E-07   -0.10828E-07   760   0.138E-03
   1 F= -.51890926E+03 E0= -.51890926E+03  d E =-.101878E-19
  in kB      -0.27620    -0.28662    -0.31959     0.00907    -0.00467     0.00157
  largest force 0.6 meV/Å
```

The last point's cell, and its atoms' positions in Å and forces in eV/Å, follow. The atoms are in the order 1 Se, 22 Br, 1 Lu and 3 Ta.

```
  volume of cell :      841.04
      direct lattice vectors                 reciprocal lattice vectors
     6.576449419 -0.005089729 -0.001060798     0.151998553 -0.076308202 -0.000768530
     3.217598790  6.409214618 -0.006871925     0.000120724  0.155964867  0.000108918
     0.093820427 -0.014001853 19.945907372     0.000008125  0.000049676  0.050135595

 POSITION                                       TOTAL-FORCE (eV/Angst)
 -----------------------------------------------------------------------------------
      5.21672      3.34858      1.54941         0.000157      0.000026      0.000163
      3.19153      0.73515     18.44961         0.000485      0.000247      0.000047
      4.12701      5.45311      3.08340        -0.000135      0.000043     -0.000363
      3.97825      1.85657     12.32042        -0.000284      0.000576     -0.000025
      6.26711      6.10838     14.95451         0.000300      0.000277     -0.000241
      3.20445      5.54972     13.24006         0.000176     -0.000211      0.000016
      7.41850      6.01916      5.23510         0.000034      0.000118     -0.000235
      4.28897      4.27676     19.53833        -0.000179     -0.000435      0.000002
      3.10699      1.96685      2.26999         0.000114     -0.000238      0.000382
      6.28154      4.89595     11.57412         0.000377      0.000432      0.000131
      0.70453      0.07979      6.89689         0.000073     -0.000229      0.000152
      4.08760      2.95193     15.84067        -0.000314      0.000519     -0.000103
      6.33503      2.46500      3.99596        -0.000043      0.000188     -0.000059
      0.88483      1.39310     10.65275        -0.000245     -0.000226     -0.000060
      6.51858      3.75784      7.79401        -0.000069     -0.000150     -0.000181
      6.21574      1.49000      0.43052         0.000440      0.000012      0.000288
      3.02918      4.25910      9.53199        -0.000168     -0.000200      0.000026
      7.58932      3.61743     17.50198        -0.000431     -0.000339      0.000111
      2.97607      3.17825      6.10252         0.000160     -0.000158     -0.000108
      6.67814      0.22117     16.82365         0.000363     -0.000459      0.000010
      7.57996      2.38259     14.14743        -0.000337     -0.000113      0.000161
      7.34749      4.87527      1.33878        -0.000116      0.000290      0.000126
      4.23055      0.69871      8.65709         0.000001     -0.000267     -0.000140
      8.50892      4.02512      3.73644        -0.000225     -0.000049     -0.000140
      1.98447      0.41176     12.56866         0.000148      0.000274      0.000116
      2.08992      1.69049     16.52591        -0.000208      0.000285      0.000291
      8.51106      5.20933      7.59444        -0.000074     -0.000214     -0.000367
 -----------------------------------------------------------------------------------
    total drift:                                0.001040      0.000105     -0.000293
```

This is the unstrained structure of polymorph S2. Reduced by its symmetry, with the conventional cell in Å and degrees and one atom of each site, it is:

```
P1; a 6.576, b 7.172, c 19.946, α 90.0, β 89.7, γ 63.4
Lu 0.983 0.629 0.188
Ta 0.261 0.066 0.630
Ta 0.176 0.266 0.829
Ta 0.890 0.814 0.381
Se 0.536 0.523 0.078
Br 0.415 0.117 0.925
Br 0.209 0.851 0.155
Br 0.454 0.291 0.618
Br 0.475 0.955 0.750
Br 0.053 0.867 0.664
Br 0.664 0.940 0.263
Br 0.311 0.670 0.980
Br 0.320 0.307 0.114
Br 0.572 0.766 0.581
Br 0.096 0.013 0.346
Br 0.384 0.463 0.794
Br 0.772 0.386 0.201
Br 0.020 0.219 0.534
Br 0.698 0.588 0.391
Br 0.831 0.233 0.022
Br 0.128 0.666 0.478
Br 0.864 0.567 0.878
Br 0.205 0.497 0.306
Br 0.985 0.037 0.844
Br 0.959 0.374 0.709
Br 0.744 0.761 0.067
Br 0.583 0.110 0.434
Lu has 6 Br at 2.69–2.80 Å; Ta has 6 Br at 2.41–2.73 Å; Se has 6 Br at 2.39–2.83 Å.
```

Tensors and directions refer to the frame that has x along a and y in the plane of a and b. In it the conventional cell's vectors, in Å, are:

```
a = 6.5764 -0.0051 -0.0011
b = 3.2176 6.4092 -0.0069
c = 0.0938 -0.0140 19.9459
```

### The strained cells

Hooke's law in Voigt's notation is σ = C ε, where the indices 1 to 6 stand for xx, yy, zz, yz, xz and xy, and a shear is the engineering strain, twice the tensor's entry. The symmetry of this cell leaves 21 independent constants. Each strain gives six stresses, and 6 strains fix them all. Each is taken with both signs, and half the difference of the two stresses is used, which cancels the stress at rest and the term of second order. In each run the first point has the atoms carried along by the strain, and the later ones relax them at a fixed cell. The last geometry is calculated again, from its own orbitals, since the stress settles later than the energy. The forces' change between such repeats is their noise, and can take them a little over the limit.

Strain 1 is ε₁ = 1%.

```
point 1
DAV:  12    -0.518885609999E+03   -0.15601E-06   -0.73713E-07   872   0.308E-03
   1 F= -.51888561E+03 E0= -.51888561E+03  d E =-.495971E-13
  in kB      -9.36233    -4.10313    -3.28727    -1.71870     0.37698     0.57162
  largest force 227.4 meV/Å
point 2
DAV:   8    -0.518903169402E+03    0.12232E-05   -0.13428E-06   880   0.366E-03
   1 F= -.51890317E+03 E0= -.51890317E+03  d E =-.289626E-17
  in kB      -2.08446    -0.65568    -1.03021     0.08791    -0.14920    -0.00195
  largest force 15.0 meV/Å
point 3
DAV:   6    -0.518903295528E+03   -0.95413E-06   -0.24780E-06   968   0.428E-03
   1 F= -.51890330E+03 E0= -.51890330E+03  d E =-.519880E-17
  in kB      -2.60179    -0.76883    -1.05777    -0.05387    -0.09961     0.03972
  largest force 1.7 meV/Å
point 4
DAV:   5    -0.518903295656E+03   -0.33662E-07   -0.10862E-07   760   0.106E-03
   1 F= -.51890330E+03 E0= -.51890330E+03  d E =-.539490E-17
  in kB      -2.59626    -0.76496    -1.05322    -0.04977    -0.10006     0.03856
  largest force 1.7 meV/Å
```

The last point's cell, positions and forces are:

```
  volume of cell :      849.45
      direct lattice vectors                 reciprocal lattice vectors
     6.642213900 -0.005089700 -0.001060800     0.150493618 -0.076308203 -0.000768530
     3.249774800  6.409214600 -0.006871900     0.000119528  0.155964868  0.000108918
     0.094758600 -0.014001900 19.945907400     0.000008045  0.000049676  0.050135595

 POSITION                                       TOTAL-FORCE (eV/Angst)
 -----------------------------------------------------------------------------------
      5.26677      3.35045      1.55691         0.000065      0.000363     -0.000231
      3.21861      0.73314     18.44890        -0.000400     -0.000403      0.000606
      4.15657      5.44755      3.08680        -0.000867     -0.000569     -0.000057
      4.00163      1.84710     12.31792        -0.000091     -0.000456      0.000084
      6.31507      6.10436     14.95451        -0.000506     -0.000629      0.000157
      3.24720      5.55713     13.24007        -0.000081      0.000289     -0.000028
      7.50965      6.02242      5.22992         0.000202      0.000405     -0.000504
      4.34039      4.27771     19.54472         0.000101      0.000101      0.000239
      3.14980      1.97060      2.27377         0.000286      0.000161      0.000004
      6.32583      4.89113     11.57392        -0.000868     -0.000943     -0.000347
      0.70075      0.07041      6.89592        -0.000103     -0.000557     -0.000060
      4.11805      2.94453     15.84055         0.000141     -0.000193     -0.000083
      6.40833      2.47298      3.99482         0.001458      0.000875     -0.000062
      0.90185      1.39362     10.65244         0.000477      0.000355     -0.000865
      6.59702      3.76760      7.79057         0.000108      0.000508     -0.000024
      6.26295      1.49140      0.43461        -0.000500     -0.000504      0.000269
      3.04689      4.25657      9.52976        -0.000591     -0.000730      0.000801
      7.68380      3.62063     17.50258         0.000966      0.000896      0.000467
      2.98841      3.17383      6.09898        -0.001148     -0.000697     -0.000175
      6.76267      0.22950     16.82807         0.000484      0.000575      0.000187
      7.67096      2.38540     14.14799         0.000395      0.000575     -0.000174
      7.40612      4.87162      1.34210        -0.000408     -0.000219      0.000094
      4.29001      0.70291      8.65315         0.000881      0.001339      0.000316
      8.59288      4.02379      3.72930        -0.000037     -0.000357      0.000307
      2.00135      0.41043     12.56769        -0.000572     -0.000080     -0.000177
      2.11493      1.69076     16.52703         0.000481     -0.000395      0.000199
      8.59749      5.20956      7.59164         0.000126      0.000287     -0.000939
 -----------------------------------------------------------------------------------
    total drift:                               -0.000147     -0.000368      0.001100
```

Strain 1 reversed is ε₁ = −1%.

```
point 1
DAV:  12    -0.518883757848E+03   -0.33833E-06   -0.82619E-07   888   0.333E-03
   1 F= -.51888376E+03 E0= -.51888376E+03  d E =-.167350E-37
  in kB       9.35742     3.81937     2.84586     1.98949    -0.42577    -0.64986
  largest force 242.0 meV/Å
point 2
DAV:   8    -0.518902151789E+03   -0.13602E-07   -0.20433E-06   880   0.462E-03
   1 F= -.51890215E+03 E0= -.51890215E+03  d E =-.380679E-26
  in kB       2.08796     0.26351     0.58386     0.18396     0.12084    -0.08646
  largest force 8.5 meV/Å
point 3
DAV:   7    -0.518902208100E+03    0.38125E-06   -0.34816E-06  1024   0.590E-03
   1 F= -.51890221E+03 E0= -.51890221E+03  d E =-.173655E-23
  in kB       2.29725     0.18901     0.40515     0.02805     0.10420    -0.01166
  largest force 7.7 meV/Å
point 4
DAV:   7    -0.518902399250E+03    0.33880E-06   -0.88326E-07   848   0.309E-03
   1 F= -.51890240E+03 E0= -.51890240E+03  d E =-.492645E-23
  in kB       2.34932     0.27898     0.54850     0.09288     0.11958    -0.04080
  largest force 2.4 meV/Å
point 5
DAV:  14    -0.518902398979E+03    0.72032E-09   -0.50267E-11   760   0.285E-05
   1 F= -.51890240E+03 E0= -.51890240E+03  d E =-.132733E-22
  in kB       2.35342     0.27954     0.55128     0.09221     0.11962    -0.03920
  largest force 0.9 meV/Å
```

The last point's cell, positions and forces are:

```
  volume of cell :      832.63
      direct lattice vectors                 reciprocal lattice vectors
     6.510684900 -0.005089700 -0.001060800     0.153533893 -0.076308202 -0.000768530
     3.185422800  6.409214600 -0.006871900     0.000121943  0.155964868  0.000108918
     0.092882200 -0.014001900 19.945907400     0.000008208  0.000049676  0.050135595

 POSITION                                       TOTAL-FORCE (eV/Angst)
 -----------------------------------------------------------------------------------
      5.16615      3.34641      1.54189         0.000075      0.000013      0.000011
      3.16600      0.73810     18.45052         0.000194      0.000004      0.000053
      4.09627      5.45832      3.07943         0.000248      0.000231     -0.000008
      3.95285      1.87061     12.32291         0.000604      0.000037     -0.000062
      6.22106      6.11459     14.95419         0.000531      0.000013      0.000299
      3.16402      5.54165     13.24070        -0.000626      0.000005     -0.000153
      7.32730      6.01482      5.23998        -0.000289      0.000088      0.000043
      4.23797      4.27568     19.53161        -0.000519     -0.000361     -0.000057
      3.06410      1.96257      2.26592        -0.000229     -0.000254     -0.000021
      6.23950      4.90386     11.57447         0.000518     -0.000234      0.000078
      0.70751      0.08910      6.89713         0.000504      0.000211      0.000176
      4.05494      2.96215     15.84103         0.000639      0.000012      0.000293
      6.26129      2.45598      3.99715        -0.000343     -0.000400      0.000186
      0.86666      1.39283     10.65337        -0.000331     -0.000030      0.000036
      6.44164      3.74579      7.79716        -0.000338     -0.000256     -0.000015
      6.16837      1.48834      0.42671         0.000456     -0.000053     -0.000025
      3.01242      4.26126      9.53370         0.000427      0.000080      0.000004
      7.49303      3.61279     17.50255        -0.000493      0.000338     -0.000003
      2.96423      3.18235      6.10497         0.000423     -0.000078      0.000072
      6.59587      0.21007     16.82027        -0.000681     -0.000055     -0.000212
      7.48736      2.37940     14.14815        -0.000423      0.000109     -0.000233
      7.28806      4.87898      1.33547         0.000261      0.000089     -0.000194
      4.17059      0.69280      8.66033        -0.000742      0.000087      0.000050
      8.42394      4.02569      3.74298         0.000037      0.000020     -0.000193
      1.96787      0.41498     12.56989         0.000042     -0.000541     -0.000016
      2.06493      1.69019     16.52550        -0.000053      0.000645     -0.000690
      8.42501      5.20782      7.59669         0.000109      0.000279      0.000581
 -----------------------------------------------------------------------------------
    total drift:                                0.000552      0.000990     -0.001213
```

Strain 2 is ε₂ = 1%.

```
point 1
DAV:  10    -0.518887606867E+03    0.62727E-06   -0.23989E-06   984   0.480E-03
   1 F= -.51888761E+03 E0= -.51888761E+03  d E =-.147262E-18
  in kB      -4.10601    -8.56324    -3.45624     0.13132    -0.68195     0.71315
  largest force 233.6 meV/Å
point 2
DAV:   8    -0.518903615925E+03    0.33931E-06   -0.18071E-06   880   0.384E-03
   1 F= -.51890362E+03 E0= -.51890362E+03  d E =-.123597E-20
  in kB      -0.61964    -1.98367    -0.81856    -0.02492     0.24988    -0.00883
  largest force 12.7 meV/Å
point 3
DAV:   6    -0.518903704946E+03   -0.74861E-06   -0.53186E-06  1280   0.635E-03
   1 F= -.51890370E+03 E0= -.51890370E+03  d E =-.227922E-20
  in kB      -0.75135    -2.39012    -0.93406    -0.03161     0.19047     0.00479
  largest force 2.1 meV/Å
point 4
DAV:   5    -0.518903705319E+03   -0.10472E-06   -0.87906E-08   760   0.139E-03
   1 F= -.51890371E+03 E0= -.51890371E+03  d E =-.292229E-20
  in kB      -0.74881    -2.39253    -0.93185    -0.03213     0.19379     0.00147
  largest force 1.5 meV/Å
```

The last point's cell, positions and forces are:

```
  volume of cell :      849.45
      direct lattice vectors                 reciprocal lattice vectors
     6.576449400 -0.005140600 -0.001060800     0.151998554 -0.075552676 -0.000768530
     3.217598800  6.473306700 -0.006871900     0.000120723  0.154420663  0.000108918
     0.093820400 -0.014141900 19.945907400     0.000008125  0.000049184  0.050135595

 POSITION                                       TOTAL-FORCE (eV/Angst)
 -----------------------------------------------------------------------------------
      5.21606      3.38402      1.55039         0.000244      0.000199      0.000178
      3.18921      0.75004     18.44935        -0.000055      0.000574      0.000297
      4.12067      5.49626      3.07673        -0.000118     -0.000590     -0.000285
      3.97679      1.86877     12.31848         0.000265     -0.000190     -0.000434
      6.26923      6.18812     14.95788         0.000285      0.000798      0.000502
      3.21018      5.61451     13.24246         0.000262      0.000113      0.000229
      7.42239      6.06386      5.23005         0.000340     -0.000898     -0.000157
      4.29204      4.30969     19.53709         0.000032     -0.000955     -0.000398
      3.10780      1.99923      2.27293        -0.000341      0.000968     -0.000059
      6.28672      4.96485     11.58063         0.000528      0.000665      0.000137
      0.70460      0.06735      6.89583        -0.000019     -0.000539     -0.000089
      4.08134      2.97482     15.83998        -0.000284     -0.000125     -0.000121
      6.33824      2.49358      3.99617         0.000670      0.000334      0.000149
      0.88459      1.40065     10.65438        -0.000194     -0.000606     -0.000234
      6.52237      3.80283      7.79312        -0.000343      0.000457      0.000363
      6.21515      1.52288      0.43638         0.000069      0.000786      0.000262
      3.02905      4.30822      9.53224        -0.000045      0.000371      0.000572
      7.58432      3.63721     17.49631        -0.000659     -0.000696     -0.000208
      2.98028      3.22286      6.10497        -0.000179      0.000593      0.000733
      6.67752      0.23432     16.82515        -0.000238      0.000392      0.000163
      7.57730      2.39118     14.14489        -0.000288     -0.000764     -0.000401
      7.34353      4.91888      1.34326         0.000440     -0.000721      0.000183
      4.22938      0.68656      8.64969        -0.000393     -0.000923     -0.000430
      8.50841      4.06097      3.73750         0.000297      0.000984     -0.000503
      1.98664      0.41855     12.56944         0.001178      0.000557      0.000407
      2.08648      1.70759     16.52611        -0.001485      0.000024     -0.000071
      8.51218      5.25852      7.59325         0.000029     -0.000807     -0.000786
 -----------------------------------------------------------------------------------
    total drift:                                0.000363     -0.002230     -0.000667
```

Strain 2 reversed is ε₂ = −1%.

```
point 1
DAV:  10    -0.518886191716E+03   -0.13417E-05   -0.10474E-06   896   0.595E-03
   1 F= -.51888619E+03 E0= -.51888619E+03  d E =-.263153E-21
  in kB       3.82899     8.47938     3.01317    -0.18205     0.84026    -0.80695
  largest force 248.7 meV/Å
point 2
DAV:   7    -0.518902902628E+03    0.18199E-06   -0.11384E-05  1544   0.982E-03
   1 F= -.51890290E+03 E0= -.51890290E+03  d E =-.947123E-19
  in kB       0.32606     2.04045     0.31205     0.01071    -0.15829    -0.05315
  largest force 9.7 meV/Å
point 3
DAV:   7    -0.518902948727E+03    0.21816E-06   -0.62667E-07   848   0.270E-03
   1 F= -.51890295E+03 E0= -.51890295E+03  d E =-.179802E-18
  in kB       0.24899     2.18394     0.36514     0.06043    -0.20855     0.00270
  largest force 2.5 meV/Å
point 4
DAV:   6    -0.518902969901E+03   -0.40673E-06   -0.78803E-06  1472   0.673E-03
   1 F= -.51890297E+03 E0= -.51890297E+03  d E =-.178286E-18
  in kB       0.31636     2.19700     0.38664     0.06176    -0.21477    -0.00057
  largest force 1.0 meV/Å
point 5
DAV:  14    -0.518902969864E+03    0.94587E-10    0.26929E-11   760   0.205E-05
   1 F= -.51890297E+03 E0= -.51890297E+03  d E =-.205473E-18
  in kB       0.31005     2.19192     0.38131     0.06169    -0.21516    -0.00091
  largest force 0.8 meV/Å
```

The last point's cell, positions and forces are:

```
  volume of cell :      832.63
      direct lattice vectors                 reciprocal lattice vectors
     6.576449400 -0.005038800 -0.001060800     0.151998554 -0.077078992 -0.000768530
     3.217598800  6.345122500 -0.006871900     0.000120723  0.157540270  0.000108919
     0.093820400 -0.013861900 19.945907400     0.000008125  0.000050177  0.050135595

 POSITION                                       TOTAL-FORCE (eV/Angst)
 -----------------------------------------------------------------------------------
      5.21770      3.31201      1.54845         0.000104     -0.000067      0.000086
      3.19545      0.72081     18.45010         0.000019     -0.000188      0.000129
      4.13327      5.40850      3.08957         0.000313      0.000291      0.000038
      3.97820      1.84615     12.32209        -0.000126      0.000467      0.000164
      6.26520      6.02974     14.95061         0.000207     -0.000797      0.000037
      3.19767      5.48697     13.23855        -0.000097     -0.000587     -0.000048
      7.41474      5.97342      5.23954        -0.000164      0.000523     -0.000235
      4.28612      4.24179     19.53923         0.000233      0.000643      0.000367
      3.10644      1.93342      2.26739         0.000092     -0.000479      0.000159
      6.27556      4.82935     11.56756        -0.000188     -0.000332      0.000296
      0.70488      0.09126      6.89713        -0.000033      0.000373     -0.000056
      4.09441      2.92914     15.84112         0.000179      0.000503     -0.000011
      6.33107      2.43678      3.99642        -0.000135     -0.000280      0.000101
      0.88343      1.38588     10.65083         0.000211      0.000174     -0.000190
      6.51453      3.71355      7.79462         0.000076     -0.000493     -0.000179
      6.21754      1.45602      0.42523        -0.000279     -0.000433      0.000064
      3.02905      4.21096      9.53179        -0.000100     -0.000533      0.000163
      7.59501      3.59691     17.50881         0.000162      0.000305     -0.000292
      2.97191      3.13359      6.09994        -0.000046     -0.000440     -0.000034
      6.67983      0.20824     16.82291         0.000172     -0.000729     -0.000114
      7.58212      2.37479     14.15100        -0.000012      0.000769     -0.000015
      7.35170      4.82963      1.33364        -0.000078      0.000117     -0.000114
      4.23194      0.71088      8.66387         0.000120      0.000388     -0.000010
      8.50937      3.98798      3.73503        -0.000309      0.000520     -0.000205
      1.98093      0.40680     12.56800        -0.000088     -0.000209     -0.000401
      2.09440      1.67329     16.52611         0.000375      0.000070      0.000223
      8.51002      5.16012      7.59511        -0.000607      0.000425      0.000080
 -----------------------------------------------------------------------------------
    total drift:                                0.000886      0.002935     -0.001387
```

Strain 3 is ε₃ = 1%.

```
point 1
DAV:  10    -0.518887844519E+03   -0.26264E-06   -0.17307E-06   976   0.514E-03
   1 F= -.51888784E+03 E0= -.51888784E+03  d E =-.108575E-23
  in kB      -3.25456    -3.40996    -8.48155     0.94248     0.71300    -1.01090
  largest force 235.4 meV/Å
point 2
DAV:   7    -0.518902443081E+03    0.46350E-06   -0.13399E-05  1792   0.115E-02
   1 F= -.51890244E+03 E0= -.51890244E+03  d E =-.811175E-22
  in kB      -0.98480    -0.76036    -2.43553    -0.00249    -0.26390    -0.02169
  largest force 10.7 meV/Å
point 3
DAV:   7    -0.518902572463E+03    0.14942E-06   -0.11021E-06   872   0.352E-03
   1 F= -.51890257E+03 E0= -.51890257E+03  d E =-.561865E-20
  in kB      -1.00021    -0.87551    -2.82549     0.03511    -0.23726    -0.05025
  largest force 3.2 meV/Å
point 4
DAV:   6    -0.518902587673E+03   -0.81989E-06   -0.68811E-06  1480   0.679E-03
   1 F= -.51890259E+03 E0= -.51890259E+03  d E =-.288786E-19
  in kB      -1.03120    -0.87597    -2.82725     0.04415    -0.20861    -0.06618
  largest force 1.1 meV/Å
point 5
DAV:  14    -0.518902587566E+03    0.40673E-08    0.13683E-11   760   0.297E-05
   1 F= -.51890259E+03 E0= -.51890259E+03  d E =-.126439E-18
  in kB      -1.04171    -0.88764    -2.83730     0.04472    -0.20924    -0.06517
  largest force 1.4 meV/Å
```

The last point's cell, positions and forces are:

```
  volume of cell :      849.45
      direct lattice vectors                 reciprocal lattice vectors
     6.576449400 -0.005089700 -0.001071400     0.151998554 -0.076308203 -0.000760921
     3.217598800  6.409214600 -0.006940600     0.000120723  0.155964868  0.000107840
     0.093820400 -0.014001900 20.145366500     0.000008125  0.000049676  0.049639203

 POSITION                                       TOTAL-FORCE (eV/Angst)
 -----------------------------------------------------------------------------------
      5.21525      3.35313      1.57449         0.000363     -0.000156     -0.000399
      3.20355      0.72874     18.60398        -0.000047      0.000328     -0.000718
      4.12306      5.45414      3.11530        -0.000056     -0.000199     -0.000033
      3.96956      1.87192     12.45517        -0.000086     -0.000155      0.000463
      6.27051      6.11227     15.09338        -0.000553      0.000636     -0.000248
      3.20674      5.55080     13.37739         0.000167      0.000132      0.000228
      7.41689      6.01218      5.29489         0.000452     -0.000542      0.000856
      4.28916      4.28143     19.76162        -0.000289      0.000048      0.000042
      3.10408      1.97289      2.29988        -0.000183      0.000035      0.000252
      6.28450      4.91112     11.70364         0.000118     -0.000164      0.000367
      0.70078      0.07864      6.95891        -0.000242     -0.000254      0.000177
      4.08733      2.95258     15.99650        -0.000094     -0.000085      0.000063
      6.33240      2.46518      4.02335        -0.000105     -0.000046     -0.000420
      0.87541      1.39823     10.79060         0.000168     -0.000458      0.000705
      6.52395      3.74613      7.85863         0.000080      0.000127     -0.000160
      6.21478      1.49791      0.44883         0.000306     -0.000392      0.000062
      3.03599      4.25402      9.59397        -0.000272      0.000201     -0.000738
      7.58992      3.60453     17.66649        -0.000036      0.000254     -0.000436
      2.97442      3.17946      6.14900        -0.000644      0.000561     -0.000172
      6.68733      0.21039     16.98180         0.000130      0.000308     -0.000463
      7.57863      2.38037     14.30185         0.000703     -0.000468      0.000328
      7.34595      4.88128      1.37564         0.000186     -0.000337      0.000599
      4.22693      0.68625      8.72835        -0.000177     -0.000053     -0.000320
      8.50712      4.02713      3.77839        -0.000165      0.001262      0.000461
      1.98131      0.42072     12.70626        -0.000281      0.000305      0.000186
      2.09501      1.68312     16.68226         0.000372     -0.000287     -0.000234
      8.51191      5.20257      7.65763         0.000184     -0.000602     -0.000448
 -----------------------------------------------------------------------------------
    total drift:                                0.002333      0.000317     -0.006724
```

Strain 3 reversed is ε₃ = −1%.

```
point 1
DAV:  11    -0.518886385090E+03   -0.32980E-06   -0.80826E-07   880   0.287E-03
   1 F= -.51888639E+03 E0= -.51888639E+03  d E =-.707653E-22
  in kB       2.89391     3.06128     8.44835    -1.04395    -0.82668     1.19618
  largest force 252.3 meV/Å
point 2
DAV:   8    -0.518901651858E+03   -0.91660E-06   -0.71674E-06  1544   0.881E-03
   1 F= -.51890165E+03 E0= -.51890165E+03  d E =-.171850E-20
  in kB       0.60217     0.34412     2.34433    -0.09882     0.22665     0.18027
  largest force 10.5 meV/Å
point 3
DAV:   9    -0.518901787138E+03   -0.17284E-07   -0.10809E-06   792   0.284E-03
   1 F= -.51890179E+03 E0= -.51890179E+03  d E =-.125492E-20
  in kB       0.50824     0.39232     2.58203    -0.02028     0.31689     0.03673
  largest force 6.3 meV/Å
point 4
DAV:   7    -0.518901882907E+03    0.27687E-06   -0.73172E-07   848   0.293E-03
   1 F= -.51890188E+03 E0= -.51890188E+03  d E =-.227673E-20
  in kB       0.59750     0.43970     2.59383    -0.04547     0.28440     0.06888
  largest force 0.8 meV/Å
point 5
DAV:  14    -0.518901882334E+03    0.32014E-09    0.29170E-11   760   0.254E-05
   1 F= -.51890188E+03 E0= -.51890188E+03  d E =-.242475E-20
  in kB       0.60076     0.44517     2.59588    -0.04582     0.28597     0.06775
  largest force 0.8 meV/Å
```

The last point's cell, positions and forces are:

```
  volume of cell :      832.63
      direct lattice vectors                 reciprocal lattice vectors
     6.576449400 -0.005089700 -0.001050200     0.151998554 -0.076308203 -0.000776293
     3.217598800  6.409214600 -0.006803200     0.000120723  0.155964868  0.000110019
     0.093820400 -0.014001900 19.746448300     0.000008126  0.000049676  0.050642015

 POSITION                                       TOTAL-FORCE (eV/Angst)
 -----------------------------------------------------------------------------------
      5.21853      3.34418      1.52673        -0.000113     -0.000232      0.000423
      3.18010      0.74190     18.29467         0.000038      0.000095      0.000149
      4.13118      5.45241      3.05238         0.000207      0.000051     -0.000025
      3.98544      1.84428     12.18728         0.000110     -0.000025     -0.000368
      6.26461      6.10570     14.81588         0.000104     -0.000132     -0.000167
      3.20223      5.54994     13.10466        -0.000021     -0.000110     -0.000214
      7.42068      6.02575      5.17305        -0.000109      0.000180     -0.000163
      4.28885      4.27214     19.31757         0.000086     -0.000047     -0.000749
      3.11079      1.95989      2.24181         0.000224     -0.000275      0.000003
      6.27894      4.88303     11.44628        -0.000128      0.000001     -0.000444
      0.70895      0.07901      6.83249         0.000209     -0.000078     -0.000167
      4.08676      2.95257     15.68460        -0.000027      0.000143     -0.000091
      6.33796      2.46498      3.97016        -0.000204     -0.000013     -0.000006
      0.89292      1.38884     10.51595         0.000245      0.000011     -0.000196
      6.51341      3.76820      7.72581         0.000020     -0.000012      0.000078
      6.21710      1.48205      0.41508        -0.000083      0.000082     -0.000009
      3.02222      4.26258      9.46752        -0.000178      0.000082      0.000604
      7.58710      3.62948     17.33723         0.000084     -0.000062      0.000501
      2.97842      3.17542      6.05451         0.000411     -0.000237     -0.000089
      6.66973      0.23055     16.66470        -0.000091     -0.000141      0.000447
      7.57984      2.38576     13.99367        -0.000213      0.000087      0.000124
      7.34892      4.86925      1.30266        -0.000064      0.000137     -0.000147
      4.23446      0.70979      8.58269         0.000349      0.000061      0.000316
      8.51120      4.02227      3.69356        -0.000627      0.000196     -0.000202
      1.98700      0.40466     12.43214        -0.000058     -0.000353     -0.000241
      2.08460      1.69790     16.36941        -0.000304      0.000394      0.000201
      8.51054      5.21462      7.52860         0.000133      0.000196      0.000432
 -----------------------------------------------------------------------------------
    total drift:                               -0.001132      0.000229      0.002169
```

Strain 4 is ε₄ = 1.5%.

```
point 1
DAV:  12    -0.518889931305E+03   -0.58495E-06   -0.95366E-07   880   0.324E-03
   1 F= -.51888993E+03 E0= -.51888993E+03  d E =-.734669E-23
  in kB       0.38390    -1.30831     0.96975     1.16089    -4.91157     1.32759
  largest force 208.2 meV/Å
point 2
DAV:   7    -0.518904580924E+03    0.26491E-06   -0.12232E-05  1552   0.955E-03
   1 F= -.51890458E+03 E0= -.51890458E+03  d E =-.114299E-20
  in kB      -0.40797     0.19129    -0.46023    -0.02209    -1.04214     0.09321
  largest force 9.7 meV/Å
point 3
DAV:   7    -0.518904664060E+03   -0.11209E-06   -0.67408E-07   848   0.297E-03
   1 F= -.51890466E+03 E0= -.51890466E+03  d E =-.471926E-20
  in kB      -0.39366     0.08308    -0.66343     0.00947    -1.21046     0.01773
  largest force 3.9 meV/Å
point 4
DAV:   6    -0.518904690081E+03   -0.77950E-06   -0.95815E-06  1520   0.750E-03
   1 F= -.51890469E+03 E0= -.51890469E+03  d E =-.614462E-20
  in kB      -0.42310     0.07585    -0.59864     0.02244    -1.20547     0.02529
  largest force 2.4 meV/Å
point 5
DAV:  14    -0.518904689959E+03   -0.10914E-10    0.21548E-13   760   0.305E-05
   1 F= -.51890469E+03 E0= -.51890469E+03  d E =-.975054E-20
  in kB      -0.42143     0.07698    -0.59703     0.02261    -1.20546     0.02469
  largest force 1.7 meV/Å
```

The last point's cell, positions and forces are:

```
  volume of cell :      841.00
      direct lattice vectors                 reciprocal lattice vectors
     6.576449400 -0.005097700 -0.001099000     0.151998553 -0.076306730 -0.000196229
     3.217598800  6.409163100  0.041197200     0.000120724  0.155972823 -0.001060878
     0.093820400  0.135592400 19.945802400     0.000008126 -0.000326360  0.050138043

 POSITION                                       TOTAL-FORCE (eV/Angst)
 -----------------------------------------------------------------------------------
      5.21350      3.36833      1.57585        -0.000012      0.000473     -0.000076
      3.20249      0.86590     18.45949        -0.000391     -0.000305     -0.000371
      4.12850      5.47521      3.11223         0.000539     -0.000227     -0.000609
      3.97293      1.95675     12.32405         0.000084     -0.000226     -0.000309
      6.26582      6.21853     15.01259        -0.000194      0.000070      0.000583
      3.20007      5.65298     13.29976         0.000133      0.000208      0.001021
      7.41679      6.05326      5.26678         0.000567     -0.000358     -0.000806
      4.28116      4.43939     19.56424        -0.000030      0.000107      0.000223
      3.10380      1.99229      2.30089         0.000175      0.000163      0.000904
      6.27772      4.99504     11.62946        -0.000118      0.000298      0.000736
      0.70374      0.13064      6.87862        -0.000194      0.000074     -0.000494
      4.09157      3.06480     15.84292         0.000033     -0.000195     -0.000769
      6.33773      2.48980      4.02390         0.000025     -0.000233      0.000058
      0.87726      1.48321     10.65948         0.000177      0.000214      0.000372
      6.52289      3.80518      7.83372        -0.000112      0.000122      0.000208
      6.21264      1.51149      0.45545         0.000038      0.000275      0.000335
      3.03747      4.31983      9.56721        -0.000331     -0.000471      0.000026
      7.59290      3.73533     17.50979         0.000123     -0.000216     -0.000845
      2.97903      3.22481      6.13861         0.000008      0.000001      0.000892
      6.68514      0.33553     16.84351         0.000076      0.000110      0.000319
      7.57835      2.48716     14.15578         0.000392     -0.000020     -0.000472
      7.34546      4.89815      1.36886         0.000044      0.000057     -0.000522
      4.23070      0.74711      8.64515        -0.000103     -0.000619     -0.000637
      8.50718      4.05495      3.76857        -0.001237      0.000936      0.000676
      1.98127      0.51017     12.57712         0.000302     -0.000422     -0.000174
      2.09373      1.80912     16.53420         0.000257      0.000037     -0.000157
      8.51264      5.25983      7.62828        -0.000250      0.000145     -0.000113
 -----------------------------------------------------------------------------------
    total drift:                                0.001790     -0.000124     -0.000544
```

Strain 4 reversed is ε₄ = −1.5%.

```
point 1
DAV:  10    -0.518889949813E+03   -0.63250E-06   -0.14717E-06   888   0.517E-03
   1 F= -.51888995E+03 E0= -.51888995E+03  d E =-.567019E-24
  in kB      -0.80784     0.98518    -1.32412    -1.25236     4.89255    -1.32073
  largest force 206.5 meV/Å
point 2
DAV:   7    -0.518904757627E+03   -0.42205E-06   -0.11542E-05  1624   0.103E-02
   1 F= -.51890476E+03 E0= -.51890476E+03  d E =-.373744E-21
  in kB      -0.02891    -0.46447     0.23814    -0.10702     0.96479    -0.05568
  largest force 11.2 meV/Å
point 3
DAV:   6    -0.518904853482E+03   -0.79872E-06   -0.39514E-06  1200   0.553E-03
   1 F= -.51890485E+03 E0= -.51890485E+03  d E =-.417983E-20
  in kB      -0.08977    -0.53017     0.18038    -0.03069     1.10125     0.00036
  largest force 1.7 meV/Å
point 4
DAV:   5    -0.518904853835E+03   -0.54519E-07   -0.74431E-08   760   0.132E-03
   1 F= -.51890485E+03 E0= -.51890485E+03  d E =-.101826E-19
  in kB      -0.08530    -0.52839     0.18643    -0.03002     1.10295     0.00093
  largest force 1.9 meV/Å
```

The last point's cell, positions and forces are:

```
  volume of cell :      841.00
      direct lattice vectors                 reciprocal lattice vectors
     6.576449400 -0.005081700 -0.001022600     0.151998554 -0.076318260 -0.001340917
     3.217598800  6.409266100 -0.054941000     0.000120722  0.155974460  0.001278727
     0.093820400 -0.163596200 19.946012400     0.000008125  0.000425717  0.050138788

 POSITION                                       TOTAL-FORCE (eV/Angst)
 -----------------------------------------------------------------------------------
      5.22011      3.32835      1.52340        -0.000663      0.000902      0.000951
      3.18214      0.60446     18.43897        -0.000383     -0.000723      0.000931
      4.12556      5.43087      3.05471         0.000242     -0.000562     -0.000411
      3.98193      1.75836     12.31820         0.000395      0.000103     -0.000336
      6.26829      5.99875     14.89602         0.000427     -0.000192      0.000111
      3.20775      5.44772     13.18095        -0.000355     -0.000338     -0.001041
      7.42072      5.98475      5.20303         0.000199      0.000296     -0.000382
      4.29716      4.11362     19.51282        -0.000174     -0.000046      0.000020
      3.11033      1.94086      2.23864        -0.000207      0.000402     -0.000611
      6.28473      4.79888     11.51882        -0.000593      0.000326     -0.000819
      0.70606      0.02821      6.91481         0.000556     -0.000216      0.000425
      4.08326      2.83944     15.83829         0.000364      0.000352      0.000757
      6.33227      2.44051      3.96832        -0.000252     -0.000430     -0.000294
      0.89053      1.30415     10.64719         0.000484      0.000226     -0.001001
      6.51520      3.70931      7.75237        -0.000988      0.000252     -0.000419
      6.21966      1.46831      0.40633        -0.000090     -0.000639     -0.000198
      3.02173      4.19786      9.49539        -0.000416     -0.000918      0.000738
      7.58535      3.49846     17.49523         0.000582     -0.000067      0.001055
      2.97416      3.13142      6.06512        -0.000116     -0.000133     -0.000160
      6.67186      0.10596     16.80384        -0.000642      0.000033     -0.000210
      7.58028      2.27857     14.14048        -0.000427      0.000300     -0.000261
      7.34944      4.85239      1.30942         0.000455     -0.000351      0.000112
      4.23033      0.64892      8.66855         0.000955      0.000299      0.000771
      8.51082      3.99484      3.70371         0.001687      0.000023      0.000895
      1.98642      0.31478     12.56088         0.001122     -0.001030     -0.000623
      2.08633      1.57165     16.51780        -0.001095      0.001045      0.000167
      8.51007      5.15809      7.55948        -0.001068      0.001084     -0.000169
 -----------------------------------------------------------------------------------
    total drift:                               -0.000063      0.000795      0.000196
```

Strain 5 is ε₅ = 1.5%.

```
point 1
DAV:  12    -0.518890612719E+03    0.22465E-07   -0.21130E-07   832   0.187E-03
   1 F= -.51889061E+03 E0= -.51889061E+03  d E =-.339028E-27
  in kB       0.75986     0.91883    -1.86785     0.69778     1.29514    -4.72021
  largest force 181.0 meV/Å
point 2
DAV:   9    -0.518904719951E+03    0.61290E-06   -0.13162E-06   880   0.341E-03
   1 F= -.51890472E+03 E0= -.51890472E+03  d E =-.926440E-22
  in kB      -0.09940    -0.20608    -0.34534    -0.11774     0.09589    -0.84266
  largest force 10.0 meV/Å
point 3
DAV:   7    -0.518904915641E+03    0.36351E-07   -0.80583E-07   848   0.325E-03
   1 F= -.51890492E+03 E0= -.51890492E+03  d E =-.762730E-21
  in kB      -0.15313    -0.26014    -0.30139    -0.10631     0.02549    -1.11750
  largest force 3.1 meV/Å
point 4
DAV:   7    -0.518904933192E+03   -0.37762E-08   -0.23205E-07   760   0.180E-03
   1 F= -.51890493E+03 E0= -.51890493E+03  d E =-.205946E-20
  in kB      -0.14931    -0.27053    -0.35850    -0.09765     0.04046    -1.11364
  largest force 1.6 meV/Å
point 5
DAV:  14    -0.518904933007E+03   -0.21464E-09   -0.40891E-11   760   0.267E-05
   1 F= -.51890493E+03 E0= -.51890493E+03  d E =-.338421E-20
  in kB      -0.14267    -0.26276    -0.35173    -0.09877     0.04082    -1.11390
  largest force 1.1 meV/Å
```

The last point's cell, positions and forces are:

```
  volume of cell :      841.00
      direct lattice vectors                 reciprocal lattice vectors
     6.576441400 -0.005089700  0.048262600     0.152012870 -0.076308204 -0.001908626
     3.217547300  6.409214600  0.017260100     0.000119913  0.155964868  0.000108019
     0.243414700 -0.014001900 19.946611100    -0.000367912  0.000049676  0.050138354

 POSITION                                       TOTAL-FORCE (eV/Angst)
 -----------------------------------------------------------------------------------
      5.23914      3.34322      1.58909         0.000010     -0.000195      0.000312
      3.33167      0.74659     18.47088        -0.000295     -0.000054     -0.000318
      4.14429      5.45433      3.10651        -0.000104      0.000238     -0.000286
      4.07313      1.85453     12.32278        -0.000079      0.000286     -0.000516
      6.38232      6.10712     14.99210         0.000018      0.000018     -0.000421
      3.30022      5.55528     13.29238         0.000028      0.000165      0.000803
      7.44559      6.02146      5.29864         0.000263      0.000416      0.000295
      4.46598      4.26426     19.57233         0.000153      0.000158      0.000124
      3.12831      1.96035      2.30115        -0.000134      0.000105      0.000162
      6.37179      4.88668     11.62655         0.000196      0.000388     -0.000048
      0.74511      0.08182      6.87525        -0.000209      0.000089     -0.000336
      4.22181      2.94424     15.84747         0.000159     -0.000251     -0.000726
      6.34697      2.46932      4.04719        -0.000589     -0.000015     -0.000055
      0.97363      1.37900     10.66560         0.000487      0.000039      0.000566
      6.56005      3.76550      7.86861        -0.000198     -0.000138      0.000086
      6.23851      1.48027      0.48002         0.000100      0.000017     -0.000288
      3.07793      4.27601      9.54644        -0.000757      0.000051     -0.000445
      7.72701      3.62264     17.55683        -0.000043     -0.000373      0.000196
      3.00304      3.18226      6.11407         0.000165      0.000282     -0.000743
      6.81424      0.21923     16.90152         0.000267     -0.000289      0.000619
      7.69653      2.38198     14.21662         0.000330     -0.000017      0.000498
      7.37367      4.86756      1.38857        -0.000102      0.000050      0.000092
      4.27859      0.71287      8.68466        -0.000506     -0.000350     -0.000070
      8.52271      4.02590      3.79810         0.000031      0.000161      0.000309
      2.07932      0.41124     12.58493        -0.000003      0.000789     -0.000780
      2.22496      1.68810     16.54313         0.000568     -0.000681      0.000433
      8.55362      5.21537      7.65587         0.000245     -0.000885      0.000535
 -----------------------------------------------------------------------------------
    total drift:                                0.001098     -0.000653     -0.000056
```

Strain 5 reversed is ε₅ = −1.5%.

```
point 1
DAV:  12    -0.518890454695E+03   -0.11649E-07   -0.22645E-07   864   0.194E-03
   1 F= -.51889045E+03 E0= -.51889045E+03  d E =-.656121E-20
  in kB      -1.06830    -1.35842     1.44108    -0.71701    -1.35373     4.79240
  largest force 191.0 meV/Å
point 2
DAV:   9    -0.518904733449E+03    0.59116E-06   -0.13316E-06   880   0.326E-03
   1 F= -.51890473E+03 E0= -.51890473E+03  d E =-.136746E-19
  in kB      -0.22936    -0.28674    -0.02191     0.10224    -0.08535     0.92248
  largest force 8.1 meV/Å
point 3
DAV:   7    -0.518904903627E+03    0.21523E-06   -0.85344E-07   856   0.316E-03
   1 F= -.51890490E+03 E0= -.51890490E+03  d E =-.413881E-19
  in kB      -0.24478    -0.23142    -0.17260     0.15180     0.00344     1.10881
  largest force 2.7 meV/Å
point 4
DAV:   6    -0.518904917146E+03   -0.83838E-06   -0.66403E-06  1424   0.609E-03
   1 F= -.51890492E+03 E0= -.51890492E+03  d E =-.596039E-19
  in kB      -0.27012    -0.25960    -0.15422     0.14226    -0.00142     1.10973
  largest force 0.8 meV/Å
point 5
DAV:  14    -0.518904917149E+03   -0.60390E-09    0.26821E-11   760   0.239E-05
   1 F= -.51890492E+03 E0= -.51890492E+03  d E =-.799767E-19
  in kB      -0.26777    -0.25851    -0.15256     0.14292    -0.00144     1.10960
  largest force 0.8 meV/Å
```

The last point's cell, positions and forces are:

```
  volume of cell :      841.00
      direct lattice vectors                 reciprocal lattice vectors
     6.576457400 -0.005089700 -0.050384200     0.152001339 -0.076308201  0.000371480
     3.217650300  6.409214600 -0.031003900     0.000121547  0.155964868  0.000109830
    -0.055773900 -0.014001900 19.945203700     0.000384164  0.000049676  0.050138476

 POSITION                                       TOTAL-FORCE (eV/Angst)
 -----------------------------------------------------------------------------------
      5.19379      3.35393      1.51067         0.000009      0.000220     -0.000043
      3.05173      0.72352     18.42805        -0.000214      0.000454      0.000040
      4.10881      5.45158      3.06040        -0.000138     -0.000363      0.000028
      3.88333      1.86062     12.31849         0.000028     -0.000110      0.000535
      6.15250      6.11074     14.91685        -0.000068      0.000163      0.000167
      3.10958      5.54496     13.18760         0.000147     -0.000199     -0.000507
      7.39201      6.01681      5.17086        -0.000261     -0.000457     -0.000073
      4.11106      4.28877     19.50538        -0.000154     -0.000159      0.000079
      3.08541      1.97281      2.23922         0.000051     -0.000142     -0.000103
      6.19298      4.90707     11.52259        -0.000161     -0.000181      0.000395
      0.66458      0.07599      6.91823         0.000080      0.000058      0.000196
      3.95297      2.96074     15.83451        -0.000295      0.000252      0.000517
      6.32239      2.46042      3.94524         0.000132     -0.000071     -0.000063
      0.79616      1.40806     10.64018         0.000017     -0.000290      0.000067
      6.47703      3.74950      7.71827         0.000179     -0.000110     -0.000235
      6.19390      1.50014      0.38267        -0.000231     -0.000197      0.000146
      2.98016      4.24068      9.51659         0.000335      0.000108     -0.000189
      7.45091      3.61176     17.44730        -0.000058      0.000263     -0.000408
      2.94837      3.17307      6.09013        -0.000015     -0.000122      0.000413
      6.54259      0.22278     16.74526        -0.000165      0.000139     -0.000597
      7.46369      2.38386     14.07854        -0.000143     -0.000081     -0.000202
      7.32052      4.88318      1.28930         0.000020     -0.000165     -0.000057
      4.18261      0.68356      8.62787         0.000410      0.000079     -0.000156
      8.49399      4.02379      3.67428         0.000572      0.000485     -0.000052
      1.89013      0.41365     12.55258         0.000169     -0.000378      0.000151
      1.95496      1.69305     16.50883        -0.000473      0.000635     -0.000046
      8.46867      5.20210      7.53208         0.000228      0.000170      0.000000
 -----------------------------------------------------------------------------------
    total drift:                               -0.002342      0.001382     -0.000280
```

Strain 6 is ε₆ = 1.5%.

```
point 1
DAV:  12    -0.518884695332E+03    0.97229E-07   -0.21403E-07   808   0.168E-03
   1 F= -.51888470E+03 E0= -.51888470E+03  d E =-.453295E-14
  in kB      -2.86295     0.13661     1.25363    -6.24498     1.19726     0.65911
  largest force 188.7 meV/Å
point 2
DAV:   7    -0.518905850451E+03    0.10672E-05   -0.81345E-06  1464   0.916E-03
   1 F= -.51890585E+03 E0= -.51890585E+03  d E =-.710537E-19
  in kB      -0.16658    -0.04718    -0.11109    -0.58195     0.02241    -0.17140
  largest force 14.4 meV/Å
point 3
DAV:   6    -0.518905963619E+03   -0.86561E-06   -0.55690E-06  1368   0.654E-03
   1 F= -.51890596E+03 E0= -.51890596E+03  d E =-.375148E-18
  in kB      -0.35412    -0.28113    -0.24066    -0.86304     0.00582    -0.12823
  largest force 2.4 meV/Å
point 4
DAV:   6    -0.518905976010E+03   -0.51091E-06   -0.57350E-06  1336   0.558E-03
   1 F= -.51890598E+03 E0= -.51890598E+03  d E =-.443492E-18
  in kB      -0.39120    -0.27945    -0.21273    -0.85768     0.01333    -0.12540
  largest force 1.4 meV/Å
point 5
DAV:  14    -0.518905975996E+03    0.43583E-08    0.28237E-11   760   0.516E-05
   1 F= -.51890598E+03 E0= -.51890598E+03  d E =-.561839E-18
  in kB      -0.38755    -0.27662    -0.20969    -0.85721     0.01340    -0.12549
  largest force 1.4 meV/Å
```

The last point's cell, positions and forces are:

```
  volume of cell :      841.00
      direct lattice vectors                 reciprocal lattice vectors
     6.576411200  0.044233700 -0.001060800     0.152579449 -0.077452549 -0.000768530
     3.265667900  6.433346600 -0.006871900    -0.001049073  0.155972736  0.000108918
     0.093715400 -0.013298200 19.945907400     0.000007753  0.000049618  0.050135595

 POSITION                                       TOTAL-FORCE (eV/Angst)
 -----------------------------------------------------------------------------------
      5.24450      3.38491      1.54874        -0.000062     -0.000112     -0.000187
      3.20917      0.75235     18.45180        -0.000160     -0.000100     -0.000346
      4.14707      5.48019      3.08439        -0.000847     -0.000828      0.000109
      3.97675      1.88144     12.31770        -0.000697     -0.000896     -0.000028
      6.32760      6.14846     14.95047         0.000181     -0.000009      0.000262
      3.26116      5.58506     13.24192         0.000907      0.000798     -0.000136
      7.45108      6.08681      5.23554        -0.000248      0.000500     -0.000046
      4.31394      4.31162     19.53676        -0.000219      0.000018      0.000234
      3.14282      1.99104      2.26956         0.000367      0.000157      0.000016
      6.33557      4.94159     11.57055         0.000282     -0.000146      0.000257
      0.68988      0.07893      6.89650        -0.000651     -0.000582      0.000059
      4.09531      2.96894     15.83839        -0.000768     -0.000758      0.000230
      6.36980      2.51695      3.99998         0.001003      0.000875     -0.000232
      0.88415      1.40485     10.65033         0.000086      0.000060      0.000086
      6.55851      3.82043      7.79471         0.000799      0.000944     -0.000111
      6.24570      1.52794      0.42974         0.000230      0.000084      0.000251
      3.06840      4.28042      9.53342        -0.000044     -0.000099     -0.000165
      7.59961      3.67349     17.50548        -0.000212     -0.000040     -0.000288
      3.01275      3.20018      6.10061         0.000086      0.000041      0.000199
      6.69650      0.27305     16.82656         0.000827      0.000989      0.000036
      7.58374      2.44402     14.15140        -0.000035      0.000029     -0.000193
      7.36863      4.92127      1.33534        -0.000280     -0.000274      0.000040
      4.21797      0.73862      8.65900        -0.000234     -0.000021     -0.000261
      8.53424      4.09081      3.73666        -0.000092     -0.000635      0.000202
      1.98748      0.43022     12.56741        -0.000059     -0.000047      0.000166
      2.10330      1.70039     16.52699        -0.000028     -0.000256     -0.000233
      8.54873      5.27581      7.59469        -0.000134      0.000309      0.000080
 -----------------------------------------------------------------------------------
    total drift:                               -0.000894     -0.000043     -0.000099
```

Strain 6 reversed is ε₆ = −1.5%.

```
point 1
DAV:  12    -0.518884011823E+03   -0.50924E-06   -0.11801E-06   872   0.340E-03
   1 F= -.51888401E+03 E0= -.51888401E+03  d E =-.182517E-27
  in kB       2.68689    -0.33909    -1.73566     6.40223    -1.21185    -0.75842
  largest force 201.0 meV/Å
point 2
DAV:   7    -0.518905450305E+03   -0.11904E-05   -0.56272E-06  1336   0.720E-03
   1 F= -.51890545E+03 E0= -.51890545E+03  d E =-.473540E-22
  in kB      -0.03584    -0.00890    -0.29725     0.85848    -0.07275     0.05651
  largest force 8.1 meV/Å
point 3
DAV:   6    -0.518905523457E+03   -0.42256E-06   -0.20161E-06   880   0.430E-03
   1 F= -.51890552E+03 E0= -.51890552E+03  d E =-.661416E-22
  in kB      -0.16683    -0.12337    -0.33721     0.96299    -0.03987     0.12776
  largest force 3.0 meV/Å
point 4
DAV:   6    -0.518905528467E+03   -0.39101E-06   -0.24924E-06   928   0.427E-03
   1 F= -.51890553E+03 E0= -.51890553E+03  d E =-.983363E-22
  in kB      -0.17511    -0.13276    -0.35856     0.95321    -0.05278     0.11248
  largest force 0.8 meV/Å
point 5
DAV:  14    -0.518905528208E+03    0.22810E-08   -0.55272E-11   760   0.303E-05
   1 F= -.51890553E+03 E0= -.51890553E+03  d E =-.116082E-21
  in kB      -0.16528    -0.12160    -0.34877     0.95300    -0.05303     0.11267
  largest force 0.7 meV/Å
```

The last point's cell, positions and forces are:

```
  volume of cell :      841.00
      direct lattice vectors                 reciprocal lattice vectors
     6.576487600 -0.054413100 -0.001060800     0.151434760 -0.075172442 -0.000768530
     3.169529700  6.385082600 -0.006871900     0.001290533  0.155974547  0.000108919
     0.093925400 -0.014705600 19.945907400     0.000008499  0.000049739  0.050135595

 POSITION                                       TOTAL-FORCE (eV/Angst)
 -----------------------------------------------------------------------------------
      5.18806      3.31247      1.55036        -0.000044      0.000164      0.000312
      3.17538      0.71825     18.44725         0.000218      0.000472     -0.000082
      4.10550      5.42565      3.08268         0.000154      0.000155     -0.000210
      3.97891      1.83547     12.32328        -0.000317      0.000180      0.000046
      6.20902      6.07004     14.95777        -0.000252      0.000326     -0.000154
      3.14991      5.51349     13.23769         0.000259     -0.000265      0.000047
      7.38456      5.95090      5.23545         0.000133     -0.000655     -0.000192
      4.26335      4.24191     19.54009         0.000004     -0.000329     -0.000029
      3.07080      1.94320      2.27027        -0.000158      0.000169     -0.000189
      6.23105      4.85342     11.57732        -0.000501      0.000405      0.000268
      0.71868      0.08078      6.89716        -0.000210      0.000051     -0.000076
      4.07840      2.93698     15.84348        -0.000288      0.000315      0.000040
      6.29938      2.41261      3.99217        -0.000351     -0.000282     -0.000216
      0.88502      1.38124     10.65492        -0.000069     -0.000471      0.000414
      6.48000      3.69256      7.79295         0.000150     -0.000200      0.000203
      6.18635      1.45298      0.43158        -0.000212      0.000347     -0.000274
      2.99152      4.23720      9.53006        -0.000003      0.000279     -0.000124
      7.57647      3.55881     17.49949         0.000576     -0.000247     -0.000109
      2.94073      3.15707      6.10300        -0.000494      0.000098     -0.000199
      6.66143      0.16643     16.82062         0.000368     -0.000206      0.000093
      7.57468      2.32028     14.14425         0.000340     -0.000215      0.000190
      7.32519      4.83023      1.34260        -0.000023      0.000187      0.000069
      4.24204      0.65634      8.65550         0.000490     -0.000396     -0.000043
      8.48143      3.95990      3.73594         0.000095      0.000006     -0.000029
      1.98224      0.39475     12.56967         0.000173     -0.000214      0.000058
      2.07664      1.68000     16.52509        -0.000085      0.000488      0.000026
      8.47385      5.14149      7.59400         0.000047     -0.000165      0.000161
 -----------------------------------------------------------------------------------
    total drift:                               -0.001261      0.001291     -0.000548
```

### From the stresses to their changes

With a finite basis, VASP's normal stresses carry an offset, which its energies don't, and which falls as one over the volume. It can be read from any strain that changes the volume, provided that both its cells settled and stayed in the same state. Between the two signs, Simpson's rule gives the work per volume as (σ₊ + 4σ₀ + σ₋)·ε/3, and the excess of that over the rise in energy per volume, divided by the change in relative volume, is the offset.

| strain | work (MPa) | rise in energy (MPa) | change in relative volume | offset (GPa) |
| --- | --- | --- | --- | --- |
| 1 | 0.45 | -0.17 | 0.020 | 0.031 |
| 2 | 0.45 | -0.14 | 0.020 | 0.029 |
| 3 | 0.51 | -0.13 | 0.020 | 0.032 |

Their median, 0.031 GPa, times the unstrained volume over the cell's own, is taken off every normal stress from here on. The values span 0.003 GPa. That leaves the unstrained cell with a stress of -0.003 -0.002 0.001 0.000 0.000 -0.001 GPa.

Strain 1. Less the offset, the relaxed stress is 0.229 0.046 0.075 0.010 -0.004 0.005 GPa, and the opposite strain's -0.267 -0.059 -0.086 -0.012 0.004 -0.009. Half their difference is 0.248 0.053 0.081 0.011 -0.004 0.007 GPa. From the first points, with the atoms clamped, it is 0.936 0.396 0.307 -0.040 -0.061 0.185 GPa. The atoms relaxed away from where the strain put them. Taking half the difference between the two signs, the root mean square and the largest shift of each element are, in mÅ: Se 8.0 and 8.0; Br 15.6 and 20.7; Lu 6.9 and 6.9; Ta 3.7 and 4.2.

Strain 2. Less the offset, the relaxed stress is 0.044 0.209 0.062 -0.019 0.000 0.003 GPa, and the opposite strain's -0.062 -0.251 -0.069 0.022 0.000 -0.006. Half their difference is 0.053 0.230 0.066 -0.020 0.000 0.005 GPa. From the first points, with the atoms clamped, it is 0.397 0.852 0.324 0.076 -0.076 -0.016 GPa. The atoms relaxed away from where the strain put them. Taking half the difference between the two signs, the root mean square and the largest shift of each element are, in mÅ: Se 2.8 and 2.8; Br 13.3 and 20.7; Lu 4.0 and 4.0; Ta 3.6 and 4.0.

Strain 3. Less the offset, the relaxed stress is 0.073 0.058 0.253 0.021 0.007 -0.004 GPa, and the opposite strain's -0.091 -0.076 -0.291 -0.029 -0.007 0.005. Half their difference is 0.082 0.067 0.272 0.025 0.007 -0.005 GPa. From the first points, with the atoms clamped, it is 0.308 0.324 0.847 -0.077 0.110 -0.099 GPa. The atoms relaxed away from where the strain put them. Taking half the difference between the two signs, the root mean square and the largest shift of each element are, in mÅ: Se 9.6 and 9.6; Br 18.6 and 33.1; Lu 6.0 and 6.0; Ta 13.3 and 14.2.

Strain 4. Less the offset, the relaxed stress is 0.011 -0.039 0.029 0.121 -0.002 -0.002 GPa, and the opposite strain's -0.022 0.022 -0.050 -0.110 0.000 0.003. Half their difference is 0.017 -0.030 0.039 0.115 -0.001 -0.003 GPa. From the first points, with the atoms clamped, it is -0.060 0.115 -0.115 0.490 -0.132 -0.121 GPa. The atoms relaxed away from where the strain put them. Taking half the difference between the two signs, the root mean square and the largest shift of each element are, in mÅ: Se 9.1 and 9.1; Br 17.4 and 23.9; Lu 3.5 and 3.5; Ta 7.4 and 7.8.

Strain 5. Less the offset, the relaxed stress is -0.017 -0.005 0.004 -0.004 0.111 0.010 GPa, and the opposite strain's -0.004 -0.005 -0.016 0.000 -0.111 -0.014. Half their difference is -0.006 0.000 0.010 -0.002 0.111 0.012 GPa. From the first points, with the atoms clamped, it is -0.091 -0.114 0.165 -0.132 0.476 -0.071 GPa. The atoms relaxed away from where the strain put them. Taking half the difference between the two signs, the root mean square and the largest shift of each element are, in mÅ: Se 12.3 and 12.3; Br 22.3 and 33.3; Lu 13.8 and 13.8; Ta 11.4 and 16.0.

Strain 6. Less the offset, the relaxed stress is 0.008 -0.003 -0.010 -0.001 0.013 0.086 GPa, and the opposite strain's -0.014 -0.019 0.004 0.005 -0.011 -0.095. Half their difference is 0.011 0.008 -0.007 -0.003 0.012 0.091 GPa. From the first points, with the atoms clamped, it is 0.277 -0.024 -0.149 -0.120 -0.071 0.632 GPa. The atoms relaxed away from where the strain put them. Taking half the difference between the two signs, the root mean square and the largest shift of each element are, in mÅ: Se 4.3 and 4.3; Br 16.7 and 21.3; Lu 4.1 and 4.1; Ta 4.3 and 5.6.

### Checks

The energies give a second estimate of each strain's stiffness, ε·Cε/|ε|², which owes nothing to the stresses. It can be much noisier, since the number of plane waves changes in steps with the cell, and so is only a check against gross errors. The sag is the work done on a cell, by the trapezoid rule, less its rise in energy, as a mean over the two signs. It is near zero if the response is linear, and large if the atoms or electrons fell into another state.

| strain | stiffness from the stresses (GPa) | from the energies (GPa) | mean sag (meV/atom) | largest shift of an atom (mÅ) | largest stress that the fit misses (GPa) |
| --- | --- | --- | --- | --- | --- |
| 1 | 24.8 | 24.4 | 0.003 | 22.2 | 0.001 |
| 2 | 23.0 | 22.6 | 0.004 | 21.6 | 0.000 |
| 3 | 27.2 | 26.8 | 0.004 | 34.4 | 0.001 |
| 4 | 7.7 | 7.6 | 0.002 | 24.1 | 0.001 |
| 5 | 7.4 | 7.3 | 0.001 | 33.6 | 0.000 |
| 6 | 6.0 | 5.9 | 0.002 | 21.4 | 0.000 |

To test the k-mesh, strain 1's relaxed cells were calculated again on a 5×4×2 mesh, without relaxing further. Less the offset, the stress came out, in GPa, as:

```
strain 1          0.2311 0.0514 0.0756 0.0112 -0.0051 0.0060
strain 1 reversed -0.2651 -0.0536 -0.0852 -0.0105 0.0024 -0.0078
```

Divided by the strain's smallest component, 1%, the change in half their difference moves a constant by at most 0.03 GPa.

To test the strain's size, strain 6 was repeated at half of it.

For ε₆ = 0.75%, the points were:

```
point 1
DAV:  12    -0.518903134046E+03    0.41689E-06   -0.19433E-06   880   0.451E-03
   1 F= -.51890313E+03 E0= -.51890313E+03  d E =-.158971E-16
  in kB      -1.59761    -0.10467     0.46300    -3.13492     0.59636     0.34264
  largest force 95.9 meV/Å
point 2
DAV:   6    -0.518908427557E+03    0.33598E-06   -0.79555E-06  1456   0.880E-03
   1 F= -.51890843E+03 E0= -.51890843E+03  d E =-.424452E-19
  in kB      -0.25093    -0.21489    -0.23000    -0.31791     0.01257    -0.07199
  largest force 6.3 meV/Å
point 3
DAV:   6    -0.518908448871E+03   -0.47883E-06   -0.13692E-06   832   0.353E-03
   1 F= -.51890845E+03 E0= -.51890845E+03  d E =-.816885E-19
  in kB      -0.30942    -0.29365    -0.28151    -0.42875     0.00414    -0.06012
  largest force 1.2 meV/Å
point 4
DAV:   5    -0.518908448871E+03    0.44070E-07   -0.48524E-08   760   0.926E-04
   1 F= -.51890845E+03 E0= -.51890845E+03  d E =-.860768E-19
  in kB      -0.30793    -0.29356    -0.28278    -0.42730     0.00335    -0.06083
  largest force 1.1 meV/Å
```

For ε₆ = −0.75%, the points were:

```
point 1
DAV:  10    -0.518902923156E+03   -0.37987E-06   -0.24315E-06  1024   0.565E-03
   1 F= -.51890292E+03 E0= -.51890292E+03  d E =-.244540E-31
  in kB       1.16204    -0.35200    -1.03893     3.18459    -0.60730    -0.36402
  largest force 98.6 meV/Å
point 2
DAV:   7    -0.518908274289E+03   -0.60989E-06   -0.16043E-06   920   0.400E-03
   1 F= -.51890827E+03 E0= -.51890827E+03  d E =-.342701E-24
  in kB      -0.19962    -0.20247    -0.32537     0.41448    -0.03106     0.04339
  largest force 4.3 meV/Å
point 3
DAV:   5    -0.518908293117E+03   -0.10045E-05   -0.85005E-06  1488   0.854E-03
   1 F= -.51890829E+03 E0= -.51890829E+03  d E =-.197460E-22
  in kB      -0.22234    -0.21769    -0.32784     0.48680    -0.01813     0.06744
  largest force 0.8 meV/Å
point 4
DAV:   5    -0.518908293623E+03    0.83492E-08   -0.71232E-08   760   0.135E-03
   1 F= -.51890829E+03 E0= -.51890829E+03  d E =-.157489E-21
  in kB      -0.22737    -0.22138    -0.33009     0.48742    -0.01703     0.06698
  largest force 1.1 meV/Å
```

Less the offset, the relaxed stress is 0.000 -0.002 -0.003 0.000 0.006 0.043 GPa, and the opposite strain's -0.008 -0.009 0.002 0.002 -0.007 -0.049. Half their difference is 0.004 0.004 -0.002 -0.001 0.006 0.046 GPa. Doubled, that is 0.008 0.007 -0.005 -0.002 0.013 0.091 GPa, against the whole strain's 0.011 0.008 -0.007 -0.003 0.012 0.091. The difference has a part of 0.0005 GPa that is common to the three normal stresses, and at most 0.0027 GPa besides. The first is read as noise in the pressure, which any strain would have, and over a normal strain of 1% it is 0.05 GPa in a constant. The second holds noise as well as any curvature, and over the whole strain's smallest component, 1.5%, it is 0.18 GPa.

### The tensor

A least-squares fit of a tensor with the crystal's symmetry to all these stresses has 15 to spare. It leaves at most 0.09 GPa unexplained in a constant, and a standard deviation of 0.05 GPa. With the atoms relaxed it is, in GPa:

```
    24.8      5.3      8.1      1.1     -0.4      0.7
     5.3     23.0      6.6     -2.0      0.0      0.5
     8.1      6.6     27.2      2.6      0.7     -0.5
     1.1     -2.0      2.6      7.7     -0.1     -0.2
    -0.4      0.0      0.7     -0.1      7.4      0.8
     0.7      0.5     -0.5     -0.2      0.8      6.0
```

With the atoms clamped it is:

```
    93.6     39.7     30.7     -4.0     -6.1     18.5
    39.7     85.2     32.4      7.6     -7.6     -1.6
    30.7     32.4     84.7     -7.7     11.0    -10.0
    -4.0      7.6     -7.7     32.7     -8.8     -8.0
    -6.1     -7.6     11.0     -8.8     31.7     -4.7
    18.5     -1.6    -10.0     -8.0     -4.7     42.2
```

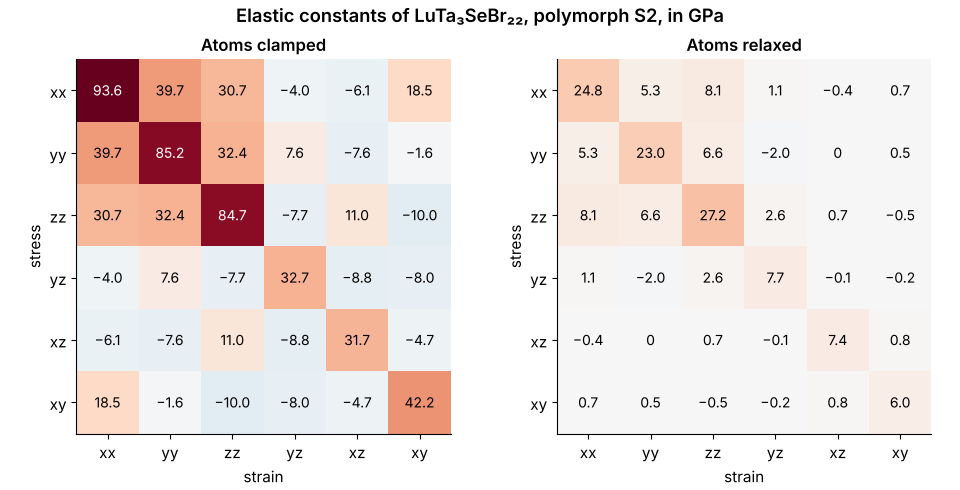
The elastic constants of polymorph S2 in GPa, with the atoms carried along by the strain (left) and after they relax (right). The atoms' own relaxation lowers the six diagonal constants by 68 to 86%.

The error bar of a constant is taken as the root of the summed squares of the fit's scatter, the change with the mesh and the change with the size of the strain, which is √(0.05² + 0.03² + 0.18²) = 0.19 GPa. A constant with an index of 1, 2 or 3 also has the noise in the pressure, which makes √(0.19² + 0.05²) = 0.19 GPa. It covers those alone, as far as the runs here test them. It leaves out the cutoff, the Fourier grids, the limit on forces, the stress left in the unstrained cell, the functional's error and the effect of temperature.

A crystal is mechanically stable if every strain costs energy, which needs all six eigenvalues to be positive in Kelvin's form, where each shear's row and column is multiplied by √2. They are 10.9, 12.1, 15.5, 18.3, 21.5 and 39.0 GPa. It is mechanically stable, since the tensor's least eigenvalue is 10.9 GPa, for a strain in the proportions ε₁ = −0.11, ε₂ = −0.14, ε₃ = 0.2, ε₄ = −0.23, ε₅ = −0.51, ε₆ = 1. This tests uniform strains only. The atoms relax within each strained cell's own size and symmetry, so an unstable vibration need not show.

### A polycrystal's moduli

The compliance is the tensor's inverse. In 1/TPa it is:

```
   46.33    -7.55   -11.79    -4.86     4.26    -6.61
   -7.55    50.44   -11.89    18.27     1.28    -3.76
  -11.79   -11.89    44.99   -16.37    -5.57     6.05
   -4.86    18.27   -16.37   141.04     3.06     2.05
    4.26     1.28    -5.57     3.06   137.77   -19.21
   -6.61    -3.76     6.05     2.05   -19.21   169.92
```

Voigt's bound gives every grain the same strain. With A = C₁₁ + C₂₂ + C₃₃ = 74.9, B = C₁₂ + C₁₃ + C₂₃ = 20.1 and D = C₄₄ + C₅₅ + C₆₆ = 21.1 GPa, the bulk modulus is (A + 2B)/9 = 12.8 GPa and the shear modulus (A − B + 3D)/15 = 7.9 GPa. Reuss's bound gives every grain the same stress. The same sums of the compliance are A′ = 141.76, B′ = -31.23 and D′ = 448.73 per TPa, so the bulk modulus is 1/(A′ + 2B′) = 12.6 GPa and the shear modulus 15/(4A′ − 4B′ + 3D′) = 7.4 GPa.

Hill's means of the two bounds are K = 12.7 GPa and G = 7.6 GPa. Young's modulus is then 9KG/(3K + G) = 19.1 GPa, and Poisson's ratio (3K − 2G)/(6K + 2G) = 0.250. The universal index of anisotropy comes from the ratios of the bounds, as 5 × 7.884/7.360 + 12.789/12.609 − 6 = 0.37, where an isotropic solid has 0.

Pugh's ratio K/G is 1.67. The larger it is, the more easily the crystal shears for its resistance to compression.

### How it depends on direction

Written with four indices, C_ijkl is the entry of Voigt's matrix, and S_ijkl is that of the compliance above, halved for each of its two pairs of indices that is a shear. Along a unit vector n, Young's modulus is 1/(S_ijkl n_i n_j n_k n_l), and the linear compressibility, by which a pressure shortens that direction, is S_ijkk n_i n_j. The shear modulus and Poisson's ratio also depend on a second direction at right angles, so the table has their ranges. The squares of the three sound speeds are the eigenvalues of C_ijkl n_j n_l over the density. The directions are those of the conventional cell.

| direction | Young's modulus (GPa) | linear compressibility (1/TPa) | shear modulus (GPa) | Poisson's ratio | sound speeds (km/s) |
| --- | --- | --- | --- | --- | --- |
| [1 0 0] | 21.6 | 26.99 | 5.6 to 7.8 | 0.14 to 0.28 | 1.06, 1.24, 2.22 |
| [0 1 0] | 18.0 | 28.47 | 6.4 to 8.6 | 0.11 to 0.37 | 1.15, 1.33, 2.10 |
| [0 0 1] | 22.2 | 21.32 | 7.0 to 7.3 | 0.20 to 0.33 | 1.19, 1.22, 2.34 |
| [1 1 0] | 18.4 | 26.22 | 7.0 to 8.2 | 0.15 to 0.37 | 1.20, 1.31, 2.13 |
| [1 −1 0] | 15.9 | 31.92 | 6.3 to 9.0 | 0.13 to 0.36 | 1.12, 1.35, 2.02 |
| [1 0 1] | 22.5 | 21.88 | 6.9 to 7.2 | 0.21 to 0.29 | 1.19, 1.21, 2.33 |
| [1 0 −1] | 20.1 | 21.86 | 7.0 to 8.3 | 0.22 to 0.35 | 1.20, 1.29, 2.28 |
| [0 1 1] | 25.2 | 21.28 | 6.1 to 7.7 | 0.13 to 0.34 | 1.10, 1.24, 2.39 |
| [0 1 −1] | 17.4 | 22.99 | 7.0 to 10.0 | 0.21 to 0.39 | 1.20, 1.41, 2.17 |
| [1 1 1] | 23.5 | 21.86 | 6.1 to 8.2 | 0.15 to 0.34 | 1.10, 1.28, 2.35 |
| [1 1 −1] | 16.3 | 23.28 | 8.2 to 9.5 | 0.26 to 0.36 | 1.29, 1.38, 2.12 |
| [1 −1 1] | 18.7 | 23.40 | 6.4 to 9.7 | 0.16 to 0.40 | 1.14, 1.39, 2.20 |
| [1 −1 −1] | 24.5 | 21.69 | 5.9 to 8.0 | 0.10 to 0.37 | 1.08, 1.26, 2.37 |

Over all directions, given as Cartesian unit vectors, Young's modulus runs from 14.5 GPa along (0.74, -0.64, 0.22) to 25.4 GPa along (0.10, 0.27, 0.96), and the linear compressibility runs from 21.07 per TPa along (0.06, 0.16, 0.99) to 32.12 per TPa along (-0.38, 0.91, -0.13). The shear modulus runs from 5.4 to 10.8 GPa, and Poisson's ratio from 0.08 to 0.44.

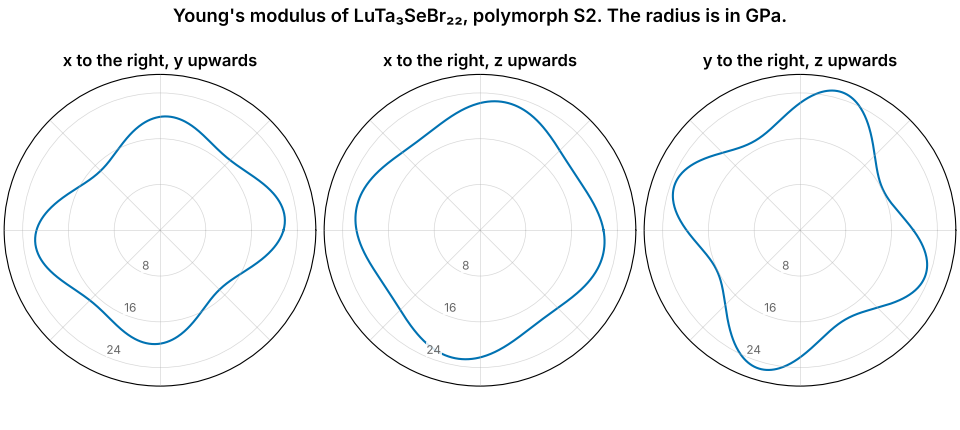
Young's modulus of polymorph S2 along each direction in the three Cartesian planes. An isotropic solid would give three equal circles. Over all directions, in these planes or not, it runs from 14.5 to 25.4 GPa.

### Sound and the Debye temperature

With the standard atomic masses, the cell's 2554.67 u in 841.04 Å³ make a density ρ of 5.044 g/cm³. In a polycrystal the longitudinal speed is √((K + 4G/3)/ρ) = 2.129 km/s and the transverse √(G/ρ) = 1.229 km/s. With these as v_l and v_t, Debye's mean speed is v = [(2/v_t³ + 1/v_l³)/3]^(−1/3) = 1.365 km/s. Averaging the single crystal's own 1/v³ over directions gives 1.355 km/s instead. With 27 atoms in the cell, Debye's wave number is k_D = (6π² N/V)^(1/3) = 1.2388 per Å, and the Debye temperature is ħ k_D v/k_B = 129 K. It governs the lattice's heat capacity at low temperatures, and ignores the optical branches.

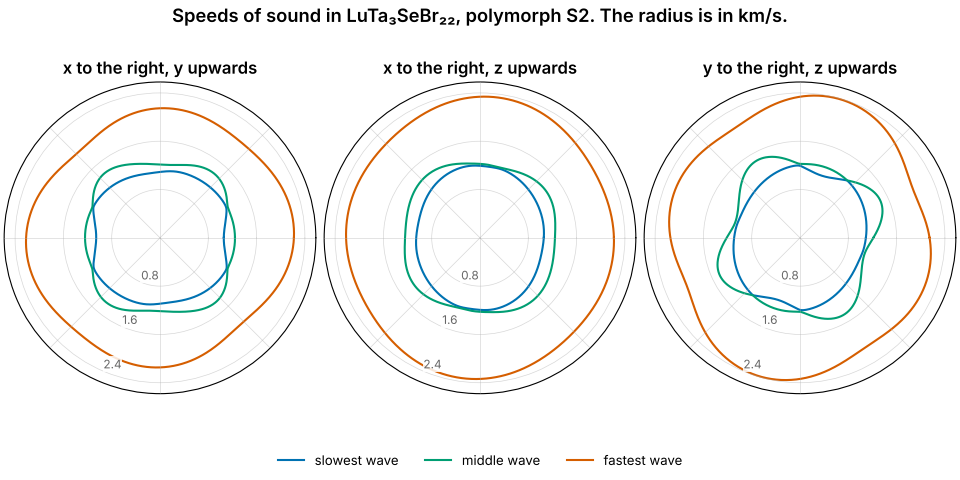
The phase speeds of the three sound waves of polymorph S2 along each direction in the three Cartesian planes. In these planes the slowest falls to 1.05 km/s, and the fastest reaches 2.39 km/s.

For error bars, the working above was repeated on 1,000 tensors. In each, every independent constant was shifted by a Gaussian draw with a standard deviation of 0.19 GPa. The noise in the pressure, 0.05 GPa, was drawn once for all the constants whose indices are both at most 3, and separately for each that has one such index. Half the range that holds the middle 68% of the results gives K = 12.7 ± 0.1 GPa, G = 7.6 ± 0.1 GPa, a Young's modulus of 19.1 ± 0.2 GPa, a Poisson's ratio of 0.250 ± 0.003, a longitudinal speed of 2.13 ± 0.01 km/s, a transverse speed of 1.23 ± 0.01 km/s and a Debye temperature of 129 ± 1 K. These leave out the uncertainty of Hill's mean itself, which the bounds put within ±0.1 GPa for K and ±0.3 GPa for G.

### Films

A film that is held to a substrate has an equal strain e in its plane and no stress on its faces. Its energy per volume is M e², where M is the plane's biaxial modulus, and its strain along the normal is proportional to e. The tensor gives these for the low-index planes:

| plane | biaxial modulus (GPa) | normal strain over e | energy at a misfit of 2% (meV/atom) |
| --- | --- | --- | --- |
| (1 0 0) | 25.0 | -0.78 | 1.9 |
| (0 1 0) | 29.5 | -0.58 | 2.3 |
| (0 0 1) | 24.7 | -0.58 | 1.9 |
| (1 1 0) | 26.2 | -0.65 | 2.0 |
| (1 0 1) | 23.6 | -0.84 | 1.8 |
| (1 0 −1) | 26.2 | -0.68 | 2.0 |
| (1 −1 0) | 25.5 | -0.81 | 2.0 |
| (0 1 1) | 24.8 | -0.75 | 1.9 |
| (0 1 −1) | 33.3 | -0.40 | 2.6 |
| (1 1 1) | 25.3 | -0.65 | 2.0 |
| (1 1 −1) | 25.5 | -0.69 | 2.0 |
| (1 −1 1) | 25.9 | -0.79 | 2.0 |
| (1 −1 −1) | 24.8 | -0.81 | 1.9 |

### How far to trust it

These are the constants of a perfect crystal at 0 K without vibrations. Warming usually softens a crystal, and pores soften a polycrystal much more. No error bar here covers the functional's own error. The cell has no centre of inversion, so a strain may polarise it. These constants are at zero electric field, and the sound speeds leave out the stiffening that such a polarisation would bring.

## Compression and biaxial strain of LuTa3SeBr22, polymorph S2

The elastic constants hold for small strains. These calculations go further, to see how the crystal stiffens under pressure, which of its bonds give way, and what it would cost to hold it to a substrate. They also follow its gap.

### The set-up

The settings and the unstrained structure are those of the elastic constants: VASP with plane waves up to 600 eV and r²SCAN+rVV10, in a cell of 27 atoms with a 3×3×1 k-mesh. There is no spin polarisation or spin–orbit coupling. Normal stresses first have the finite basis's offset taken off, which the strained cells put at 0.031 GPa, with tension positive, times the unstrained volume over the cell's own. The unstrained cell keeps a stress of -0.003 -0.002 0.001 0.000 0.000 -0.001 GPa, with tension positive and in the order xx, yy, zz, yz, xz, xy. All pressures, stresses and energies here are counted from the unstrained cell's. A gap is the least over the k-mesh and the two k-points at which an earlier k-mesh had its band edges, so an edge that moved elsewhere, or to another k-point that was equivalent before the strain, would be missed. The k-points are in the calculated cell's reciprocal vectors. A relaxation starts from a guess in the open learned potential PET-OMat, as far as that stays near the start, and DFT takes it to forces under 10 meV/Å, or 20 after eight points. One that doesn't get there may end by repeating its best geometry. For each point the listings have VASP's last cycle, its energy in eV and its stress, and then the largest force. The stress is in kbar, in the order xx, yy, zz, xy, yz, zx, and is positive in compression, so a tenth of the mean of the first three is a pressure in GPa. The unstrained cell's last point was:

```
DAV:   5    -0.518909262295E+03   -0.40123E-07   -0.10828E-07   760   0.138E-03
   1 F= -.51890926E+03 E0= -.51890926E+03  d E =-.101878E-19
  in kB      -0.27620    -0.28662    -0.31959     0.00907    -0.00467     0.00157
```

The levels, in eV, are:

```
on the mesh  k = 0.3333 0.3333 0.0000  highest filled -0.0801  lowest empty 2.2346
on the mesh  k = 0.0000 0.0000 0.0000  highest filled -0.1001  lowest empty 1.9890
at an edge   k = 0.2500 0.2500 0.5000  highest filled -0.0511  lowest empty 2.1470
at an edge   k = 0.0000 0.0000 0.0000  highest filled -0.1002  lowest empty 1.9891
```

The gap is 1.9890 − (-0.0511) = 2.0401 eV.

### Under pressure

At each pressure the cell and the atoms relax to the least enthalpy, E + PV. The cell keeps its atoms and whatever symmetry it has, so a transition that needs a larger or less symmetric one would not show. Space groups are those found within 0.01 Å.

At a target of -0.50 GPa the points were:

```
point 1
DAV:  12    -0.518861975353E+03   -0.10401E-06   -0.30756E-07   824   0.197E-03
   1 F= -.51886198E+03 E0= -.51886198E+03  d E =-.731641E-20
  in kB      -4.31905    -4.44327    -4.63203     0.05971    -0.03912    -0.02637
  largest force 17.8 meV/Å
point 2
DAV:  15    -0.518841525368E+03   -0.41522E-06   -0.61897E-08   760   0.963E-04
   1 F= -.51884153E+03 E0= -.51884153E+03  d E =-.832404E-15
  in kB      -5.09120    -5.12421    -5.21332     0.00655    -0.01891     0.00096
  largest force 4.4 meV/Å
```

The last point's cell, positions and forces are:

```
  volume of cell :      882.63
      direct lattice vectors                 reciprocal lattice vectors
     6.678074966 -0.012063782 -0.001764288     0.149608671 -0.074659335 -0.000796687
     3.260614867  6.534022904 -0.011987300     0.000276281  0.152907600  0.000217702
     0.093176293 -0.028941769 20.209627882     0.000013225  0.000084179  0.049481426

 POSITION                                       TOTAL-FORCE (eV/Angst)
 -----------------------------------------------------------------------------------
      5.28630      3.42266      1.59463        -0.000190      0.001008      0.001091
      3.23560      0.73618     18.64975        -0.000078      0.000527     -0.000882
      4.15262      5.52802      3.11535        -0.000545     -0.000240      0.000015
      4.00366      1.86633     12.49338        -0.000450     -0.000625      0.000846
      6.33912      6.24645     15.14069        -0.000647      0.001101      0.000503
      3.27709      5.67474     13.42027         0.000837      0.000630      0.000081
      7.56001      6.09589      5.29232         0.000012      0.000419     -0.000508
      4.36854      4.32960     19.83967         0.000230     -0.000914      0.000087
      3.16559      2.04420      2.31966        -0.000605      0.000813      0.000058
      6.35571      5.02625     11.75273        -0.000103      0.001462     -0.000005
      0.69644      0.03424      6.97746        -0.000538     -0.000991     -0.000550
      4.11916      2.96942     16.04489        -0.000249     -0.000749     -0.000140
      6.44755      2.52906      4.02769        -0.000045      0.000211     -0.000293
      0.90143      1.40262     10.83898         0.000788     -0.001301      0.000893
      6.64523      3.83874      7.86521         0.001611      0.000322     -0.001029
      6.28040      1.56187      0.47267         0.000175      0.000220     -0.000764
      3.05659      4.33644      9.60526        -0.000913      0.001418     -0.001497
      7.72325      3.62409     17.70624         0.000395     -0.001569     -0.000624
      2.99305      3.25799      6.15835        -0.000393     -0.001389     -0.001015
      6.81120      0.22907     17.03550         0.000278     -0.000004     -0.000448
      7.71395      2.38079     14.34330         0.000733     -0.001139      0.000580
      7.42496      4.95726      1.39738         0.000309     -0.000079      0.001765
      4.31887      0.65575      8.73054         0.000489     -0.002800     -0.000345
      8.63025      4.09234      3.77816        -0.001076      0.003467      0.002482
      2.01148      0.41900     12.75137        -0.000043     -0.001057     -0.002231
      2.12310      1.70056     16.73186         0.000417      0.001029     -0.000052
      8.64201      5.28586      7.66557        -0.000399      0.000228      0.001981
 -----------------------------------------------------------------------------------
    total drift:                               -0.004541      0.002640     -0.004014
```

The levels, in eV, are:

```
on the mesh  k = 0.3333 0.3333 0.0000  highest filled -0.4484  lowest empty 1.8214
on the mesh  k = 0.0000 0.0000 0.0000  highest filled -0.5244  lowest empty 1.5970
at an edge   k = 0.2500 0.2500 0.5000  highest filled -0.4302  lowest empty 1.7378
at an edge   k = 0.0000 0.0000 0.0000  highest filled -0.5243  lowest empty 1.5970
```

The gap is 1.5970 − (-0.4302) = 2.0272 eV.

At a target of 0.50 GPa the points were:

```
point 1
DAV:  12    -0.518873197326E+03   -0.24891E-06   -0.15161E-07   880   0.234E-03
   1 F= -.51887320E+03 E0= -.51887320E+03  d E =-.585496E-20
  in kB       4.05193     4.25866     4.14464    -0.02575    -0.03513     0.02177
  largest force 12.3 meV/Å
point 2
DAV:  10    -0.518866947260E+03    0.10834E-06   -0.85149E-07   896   0.462E-03
   1 F= -.51886695E+03 E0= -.51886695E+03  d E =-.351702E-18
  in kB       4.71711     4.72265     4.70098     0.01258    -0.00285     0.00679
  largest force 1.7 meV/Å
```

The last point's cell, positions and forces are:

```
  volume of cell :      812.54
      direct lattice vectors                 reciprocal lattice vectors
     6.497757423  0.000972083 -0.001905240     0.153910628 -0.077467661 -0.000723384
     3.184938809  6.327792033 -0.004585783    -0.000023631  0.158044933  0.000044266
     0.090108625 -0.005521956 19.763299983     0.000014832  0.000029204  0.050598778

 POSITION                                       TOTAL-FORCE (eV/Angst)
 -----------------------------------------------------------------------------------
      5.16201      3.30018      1.52026         0.000452     -0.000368     -0.000653
      3.15672      0.73316     18.30738        -0.000449      0.000613      0.000068
      4.10400      5.40436      3.06113        -0.000047      0.000064      0.000162
      3.95320      1.85437     12.20278         0.000247     -0.000063      0.000554
      6.21190      6.01904     14.82281         0.000103      0.000161      0.000608
      3.14927      5.46699     13.11617         0.000039      0.000419      0.000193
      7.30936      5.97002      5.19114        -0.000143     -0.000073      0.000179
      4.22445      4.23952     19.33100         0.000034      0.000513      0.000430
      3.06167      1.91643      2.23653         0.000607      0.000109      0.000068
      6.22412      4.81590     11.44853         0.000112     -0.000475      0.000189
      0.70929      0.10964      6.83801         0.000071     -0.000337      0.000235
      4.05687      2.94147     15.69722         0.000248      0.000090      0.000009
      6.24803      2.42457      3.97625        -0.000367     -0.000021      0.001022
      0.86638      1.38716     10.52672         0.000899     -0.000184     -0.000449
      6.42057      3.70544      7.73666        -0.000341      0.000212      0.000066
      6.16596      1.44285      0.40663        -0.000736      0.000212     -0.000905
      3.00683      4.20807      9.47605        -0.000070     -0.000447      0.000461
      7.48083      3.60875     17.36115        -0.000302      0.000321     -0.000770
      2.96348      3.12768      6.06098         0.000454     -0.000101     -0.000013
      6.57401      0.21299     16.67145        -0.000123      0.000251     -0.000214
      7.47135      2.38477     14.01125        -0.000203     -0.000160     -0.000283
      7.28506      4.82192      1.29807         0.000097     -0.000469     -0.000457
      4.16096      0.72562      8.60182         0.000079      0.000770     -0.000031
      8.41296      3.98304      3.70604        -0.001286     -0.000636      0.000898
      1.96081      0.40887     12.44396        -0.000023      0.000594      0.000129
      2.06094      1.68184     16.38123         0.000669     -0.000664     -0.000452
      8.40947      5.15984      7.53878        -0.000020     -0.000331     -0.001044
 -----------------------------------------------------------------------------------
    total drift:                               -0.000399      0.001988      0.006559
```

The levels, in eV, are:

```
on the mesh  k = 0.0000 0.0000 0.0000  highest filled 0.2240  lowest empty 2.2894
at an edge   k = 0.2500 0.2500 0.5000  highest filled 0.2357  lowest empty 2.4584
at an edge   k = 0.0000 0.0000 0.0000  highest filled 0.2242  lowest empty 2.2894
```

The gap is 2.2894 − 0.2357 = 2.0537 eV.

At a target of 1.00 GPa the points were:

```
point 1
DAV:  11    -0.518778053427E+03   -0.12834E-05   -0.67439E-07   880   0.361E-03
   1 F= -.51877805E+03 E0= -.51877805E+03  d E =-.965678E-17
  in kB       8.81689     9.14919     8.84884    -0.12516    -0.08434     0.05629
  largest force 18.2 meV/Å
point 2
DAV:  11    -0.518766854115E+03    0.13451E-05   -0.15872E-07   872   0.327E-03
   1 F= -.51876685E+03 E0= -.51876685E+03  d E =-.342596E-13
  in kB       9.70936     9.69458     9.67537     0.00838    -0.00099    -0.00299
  largest force 2.8 meV/Å
```

The last point's cell, positions and forces are:

```
  volume of cell :      790.93
      direct lattice vectors                 reciprocal lattice vectors
     6.434694995  0.005521812 -0.002187187     0.155474512 -0.078344995 -0.000704560
     3.158467038  6.267962041 -0.003312132    -0.000136964  0.159610511  0.000009539
     0.088352923 -0.001096627 19.618686096     0.000017310  0.000018212  0.050971736

 POSITION                                       TOTAL-FORCE (eV/Angst)
 -----------------------------------------------------------------------------------
      5.11742      3.26433      1.49877         0.001254     -0.000390      0.000209
      3.12762      0.73329     18.19454        -0.000380      0.000535      0.000304
      4.08188      5.36699      3.04380         0.001087     -0.000532      0.000208
      3.93503      1.85242     12.11148        -0.000271      0.000029      0.001399
      6.16867      5.95431     14.71965         0.000169      0.000186      0.000518
      3.10751      5.40658     13.02015         0.000380      0.000646     -0.000123
      7.22302      5.92977      5.15440         0.000135     -0.000283     -0.000271
      4.17426      4.21056     19.16874         0.000502      0.001628      0.000502
      3.02610      1.87633      2.20995        -0.000554      0.000788      0.000685
      6.18003      4.75756     11.35141        -0.000357     -0.000202     -0.000555
      0.71377      0.12981      6.78926         0.000085     -0.000378      0.000405
      4.03259      2.93433     15.58367        -0.000221      0.000264     -0.000511
      6.17575      2.39363      3.96257         0.002683     -0.000699     -0.000263
      0.85391      1.38077     10.42773         0.001468     -0.000117      0.000022
      6.34302      3.66543      7.68993        -0.000489      0.000549     -0.000234
      6.12533      1.40863      0.38934        -0.001693      0.000028     -0.001335
      2.98947      4.16985      9.42931        -0.000390     -0.000270      0.000895
      7.39446      3.60281     17.24815        -0.000567     -0.000017     -0.000389
      2.95451      3.08928      6.02655        -0.002379      0.000047      0.000195
      6.49020      0.20897     16.54918         0.000743     -0.000619     -0.000151
      7.38614      2.38715     13.90287        -0.000191     -0.000318      0.000214
      7.23400      4.78076      1.26760        -0.000883     -0.001198     -0.000568
      4.10653      0.74332      8.55533         0.000673      0.000573      0.000827
      8.33499      3.94676      3.68096        -0.001893     -0.000514     -0.000557
      1.94375      0.40704     12.34675         0.000636      0.000395      0.000123
      2.03816      1.67597     16.26552         0.000372     -0.000132     -0.000556
      8.32885      5.12151      7.49221         0.000080      0.000002     -0.000994
 -----------------------------------------------------------------------------------
    total drift:                               -0.001529     -0.002731      0.001769
```

The levels, in eV, are:

```
on the mesh  k = 0.0000 0.0000 0.0000  highest filled 0.4884  lowest empty 2.5341
at an edge   k = 0.2500 0.2500 0.5000  highest filled 0.4703  lowest empty 2.7099
at an edge   k = 0.0000 0.0000 0.0000  highest filled 0.4883  lowest empty 2.5341
```

The gap is 2.5341 − 0.4884 = 2.0457 eV.

At a target of 2.00 GPa the points were:

```
point 1
DAV:  11    -0.518476222600E+03   -0.11426E-06   -0.52919E-07   880   0.296E-03
   1 F= -.51847622E+03 E0= -.51847622E+03  d E =-.486581E-17
  in kB      18.57842    19.17002    18.56545    -0.31428    -0.11219     0.05594
  largest force 30.8 meV/Å
point 2
DAV:  10    -0.518471611292E+03    0.40169E-06   -0.23282E-07   792   0.176E-03
   1 F= -.51847161E+03 E0= -.51847161E+03  d E =-.525547E-15
  in kB      19.66904    19.63987    19.63317     0.01800     0.00737     0.01221
  largest force 5.0 meV/Å
```

The last point's cell, positions and forces are:

```
  volume of cell :      758.78
      direct lattice vectors                 reciprocal lattice vectors
     6.339318029  0.011321416 -0.005089968     0.157887430 -0.079658368 -0.000631871
     3.117380098  6.178857406 -0.004062487    -0.000289301  0.161988175 -0.000007512
     0.078119273  0.001038682 19.388950560     0.000041388  0.000013029  0.051575600

 POSITION                                       TOTAL-FORCE (eV/Angst)
 -----------------------------------------------------------------------------------
      5.05020      3.21170      1.46611         0.000400     -0.001354      0.001700
      3.07816      0.72668     18.00955        -0.000883      0.001256      0.001907
      4.05093      5.31265      3.01588         0.001094      0.000473      0.000891
      3.90124      1.84394     11.96863         0.000581     -0.000615      0.000937
      6.09608      5.85126     14.55149         0.000069     -0.000410      0.000102
      3.03853      5.31208     12.86667        -0.001410     -0.000902     -0.002572
      7.09183      5.87330      5.09076        -0.000749     -0.000642     -0.001270
      4.09179      4.16186     18.91150         0.000926      0.004912      0.000436
      2.97246      1.82248      2.16971         0.000485     -0.000599      0.000448
      6.10490      4.66761     11.19223        -0.000255     -0.000754     -0.000891
      0.71908      0.15424      6.71271        -0.000807      0.002454      0.000553
      3.98805      2.91646     15.39909         0.000603      0.001429     -0.000552
      6.07134      2.34995      3.93688        -0.000059     -0.002136      0.000219
      0.82899      1.36722     10.27338         0.002173     -0.000193     -0.001862
      6.21885      3.60666      7.60482        -0.000762     -0.000428      0.000751
      6.06211      1.35832      0.36383        -0.001946     -0.000883     -0.002400
      2.95482      4.10822      9.35061        -0.000335      0.000423      0.002119
      7.25784      3.58401     17.06526        -0.001690     -0.000490     -0.001034
      2.93124      3.03073      5.96819         0.001320      0.001478     -0.001612
      6.35732      0.19571     16.34851         0.000029     -0.001817      0.001852
      7.25095      2.38455     13.72717        -0.000785     -0.000884      0.000964
      7.15522      4.72149      1.21730         0.000775     -0.000901     -0.001359
      4.02307      0.76615      8.47892         0.000315      0.000859      0.001603
      8.21694      3.90045      3.63537        -0.000545     -0.000505     -0.000475
      1.91222      0.39927     12.19330         0.000204      0.000510      0.000863
      1.99677      1.66044     16.07814         0.001153      0.000492     -0.000875
      8.20219      5.06131      7.41161         0.000099     -0.000774     -0.000441
 -----------------------------------------------------------------------------------
    total drift:                                0.000853      0.002416     -0.002697
```

The levels, in eV, are:

```
on the mesh  k = 0.0000 0.0000 0.0000  highest filled 0.9131  lowest empty 2.9295
at an edge   k = 0.2500 0.2500 0.5000  highest filled 0.8493  lowest empty 3.1111
at an edge   k = 0.0000 0.0000 0.0000  highest filled 0.9131  lowest empty 2.9295
```

The gap is 2.9295 − 0.9131 = 2.0164 eV.

At a target of 3.00 GPa the points were:

```
point 1
DAV:  11    -0.518074305404E+03   -0.47604E-06   -0.80260E-07   888   0.602E-03
   1 F= -.51807431E+03 E0= -.51807431E+03  d E =-.272268E-17
  in kB      28.78730    29.46251    28.63288    -0.43346    -0.28028     0.15376
  largest force 49.1 meV/Å
point 2
DAV:  12    -0.518100080908E+03   -0.25789E-06   -0.56703E-08   800   0.108E-03
   1 F= -.51810008E+03 E0= -.51810008E+03  d E =-.164478E-13
  in kB      29.57080    29.53077    29.52207     0.01950     0.00984     0.00972
  largest force 7.6 meV/Å
```

The last point's cell, positions and forces are:

```
  volume of cell :      734.67
      direct lattice vectors                 reciprocal lattice vectors
     6.265448510  0.015765731 -0.007169807     0.159807804 -0.080665661 -0.000583796
     3.085518111  6.112796871 -0.005007867    -0.000412178  0.163799282 -0.000008639
     0.070764652  0.001191098 19.206464669     0.000059549  0.000012596  0.052065583

 POSITION                                       TOTAL-FORCE (eV/Angst)
 -----------------------------------------------------------------------------------
      4.99662      3.17398      1.44303        -0.000133     -0.001260      0.003464
      3.04163      0.72195     17.86001        -0.001013      0.001400      0.003305
      4.02137      5.27010      2.99506         0.001121      0.002632      0.000059
      3.87563      1.83759     11.85589         0.001728     -0.000004      0.000573
      6.04036      5.77497     14.41716         0.000610     -0.000950      0.000264
      2.98677      5.24283     12.74473        -0.003089     -0.002726     -0.003095
      6.99075      5.82776      5.03897        -0.001110      0.000037     -0.001220
      4.02934      4.12585     18.70991         0.001300      0.007432     -0.000322
      2.93084      1.78168      2.13826        -0.001040     -0.002679      0.000145
      6.04736      4.60276     11.06632         0.000379     -0.001676     -0.001074
      0.72274      0.17138      6.64917         0.000029      0.003410      0.000976
      3.95396      2.90258     15.25085         0.001895      0.003323     -0.001403
      5.98742      2.31598      3.91779        -0.001147     -0.003941      0.000869
      0.81093      1.35691     10.15176         0.001987     -0.000075     -0.003085
      6.12512      3.56138      7.53550        -0.002197     -0.000576      0.001730
      6.01181      1.32370      0.34577        -0.001715     -0.003942     -0.002832
      2.92978      4.06277      9.28529        -0.000672     -0.000011      0.003145
      7.15378      3.56832     16.91879        -0.003153     -0.000191     -0.001391
      2.91505      2.98669      5.92120         0.001911      0.001007     -0.001433
      6.25582      0.18658     16.18837        -0.000657     -0.003716      0.002311
      7.14775      2.38270     13.58732        -0.001555     -0.000692      0.000849
      7.09223      4.67688      1.18267         0.001913      0.000850     -0.003511
      3.95938      0.78031      8.41616         0.000563      0.001593      0.001864
      8.12270      3.86058      3.60093         0.001619      0.000162      0.000078
      1.88865      0.39439     12.07220         0.000297      0.001051      0.001333
      1.96601      1.64813     15.92747         0.002301      0.001211     -0.000259
      8.10526      5.01518      7.34529        -0.000170     -0.001668     -0.001339
 -----------------------------------------------------------------------------------
    total drift:                               -0.000993      0.000558     -0.001217
```

The levels, in eV, are:

```
on the mesh  k = 0.0000 0.0000 0.0000  highest filled 1.2575  lowest empty 3.2546
at an edge   k = 0.2500 0.2500 0.5000  highest filled 1.1600  lowest empty 3.4140
at an edge   k = 0.0000 0.0000 0.0000  highest filled 1.2574  lowest empty 3.2551
```

The gap is 3.2546 − 1.2575 = 1.9971 eV.

Together, the points are:

| pressure (GPa) | volume (Å³/atom) | energy (meV/atom) | a, b, c (Å) | space group | gap (eV) | Lu–Br (Å) | Se–Br (Å) | Ta–Br (Å) |
| --- | --- | --- | --- | --- | --- | --- | --- | --- |
| -0.486 | 32.690 | 2.51 | 6.6781, 7.3024, 20.2099 | P1 | 2.027 | 2.7446 | 2.6223 | 2.5383 |
| 0.000 | 31.150 | 0.00 | 6.5765, 7.1715, 19.9461 | P1 | 2.040 | 2.7360 | 2.6159 | 2.5347 |
| 0.502 | 30.094 | 1.57 | 6.4978, 7.0841, 19.7635 | P1 | 2.054 | 2.7285 | 2.6105 | 2.5313 |
| 1.001 | 29.294 | 5.27 | 6.4347, 7.0188, 19.6189 | P1 | 2.046 | 2.7217 | 2.6058 | 2.5280 |
| 1.998 | 28.103 | 16.21 | 6.3393, 6.9207, 19.3891 | P1 | 2.016 | 2.7096 | 2.5973 | 2.5219 |
| 2.988 | 27.210 | 29.97 | 6.2655, 6.8474, 19.2066 | P1 | 1.997 | 2.6987 | 2.5897 | 2.5161 |

By 2.99 GPa the crystal's lengths have changed by -4.41% on average, and its mean bond lengths by -1.36% for Lu–Br, -1.00% for Se–Br and -0.73% for Ta–Br. The columns of bonds follow the same pairs of atoms at every pressure, those that at rest are within 1.2 times an atom's nearest distance and under 1 Å longer than the sum of the covalent radii, or else under 1.1 times that sum, counting only a cation's distances to anions. No kind of bond shortens nearly as much as the cell, so the volume is lost largely by bending or from the spaces between the polyhedra.

The Birch–Murnaghan equation of third order is P = (3K/2)(x⁷ − x⁵)[1 + (3/4)(K′ − 4)(x² − 1)], with x = (V₀/V)^(1/3). With V₀ held at 31.150 Å³/atom, a fit to 6 points gives K = 12.52 ± 0.02 GPa and K′ = 8.89 ± 0.04, where the error bars are the standard errors of the fit. It returns the pressures -0.485 0.000 0.502 1.003 1.996 2.988 GPa, and misses none by more than 0.003. The same equation fitted to the energies, with V₀ free, gives V₀ = 31.153 Å³/atom, K = 12.5 GPa and K′ = 8.92. A single crystal under pressure has the same stress everywhere, so K should equal Reuss's bound from the elastic tensor, which is 12.6 GPa.

The parabola through the three points nearest to zero pressure gives the gap a slope of +26.8 ± 13.4 meV/GPa. Against the logarithm of the volume the slope, which is the gap's deformation potential, is -0.34 ± 0.13 eV. The error bar is the largest change as further points join the fit.

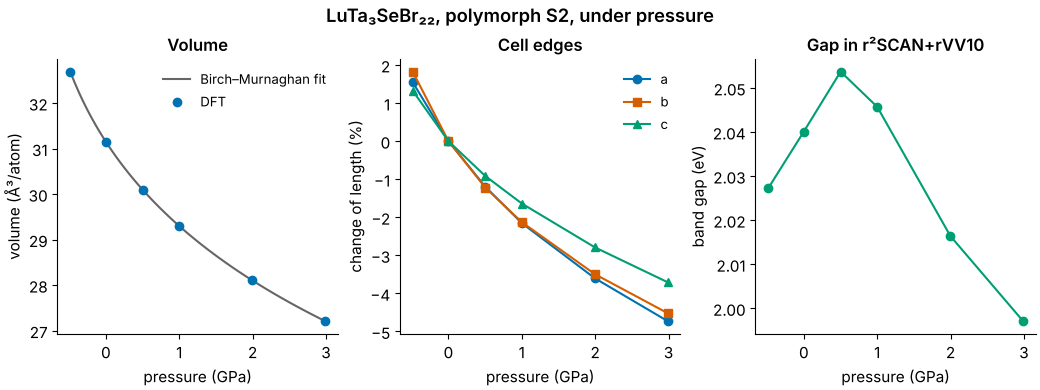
The volume of polymorph S2 against pressure (left), and the change in its cell's edges (middle) and its gap in DFT (right). That is the conventional P1 cell of these runs, whose a, b and c at rest are 6.58, 7.17 and 19.95 Å. At 2.99 GPa the volume is 12.6% smaller than at rest.

### As a strained film

The (0 0 1) planes are the lattice's most widely spaced, with the normal (0.00, 0.00, 1.00), and are the one orientation tried for a film. That plane is stretched or squeezed equally in all directions, as a substrate would hold it, with a positive misfit for a stretch, while the atoms, the thickness and the tilt of the cell's third axis relax. The cell is bulk crystal, with no surface or interface.

At a misfit of -3.0% the points were:

```
point 1
DAV:  11    -0.518765747625E+03   -0.16080E-07   -0.49010E-07   880   0.281E-03
   1 F= -.51876575E+03 E0= -.51876575E+03  d E =-.132869E-68
  in kB       8.20210     9.01204    -1.89622     0.25510    -0.06666    -0.00744
  largest force 22.1 meV/Å
point 2
DAV:  12    -0.518769119986E+03   -0.47024E-06   -0.32407E-07   872   0.247E-03
   1 F= -.51876912E+03 E0= -.51876912E+03  d E =-.231062E-70
  in kB       9.47071     9.70647    -0.29590     0.53509    -0.01784     0.03020
  largest force 8.8 meV/Å
point 3
DAV:   9    -0.518769314368E+03   -0.54729E-06   -0.16541E-06  1008   0.495E-03
   1 F= -.51876931E+03 E0= -.51876931E+03  d E =-.115130E-69
  in kB       9.38447     9.72222    -0.28116     0.52675    -0.01824     0.00227
  largest force 2.9 meV/Å
```

The last point's cell, positions and forces are:

```
  volume of cell :      805.77
      direct lattice vectors                 reciprocal lattice vectors
     6.379150829 -0.004947152 -0.013706884     0.156698240 -0.078670015 -0.000663830
     3.121061969  6.216918662 -0.030374990     0.000125873  0.160790872  0.000547512
     0.051299547 -0.069197932 20.309938041     0.000105942  0.000187381  0.049237350

 POSITION                                       TOTAL-FORCE (eV/Angst)
 -----------------------------------------------------------------------------------
      5.06002      3.23158      1.54661         0.000122     -0.000339      0.001009
      3.10306      0.64527     18.72892        -0.000623      0.000741      0.000330
      4.03414      5.31673      3.13090         0.000579      0.000062     -0.000169
      3.87247      1.85016     12.57267         0.000559     -0.000236     -0.000244
      6.09804      5.85967     15.16481         0.000025     -0.000037      0.000602
      3.04452      5.31014     13.45365        -0.000813     -0.000469     -0.000116
      7.12087      5.83240      5.34825        -0.000139      0.000183     -0.000614
      4.09058      4.11862     19.90482        -0.000430     -0.000180     -0.000113
      2.96463      1.85486      2.28288        -0.000003      0.000149      0.000110
      6.11775      4.71143     11.75643         0.000508     -0.001209      0.000506
      0.69198      0.11542      7.02362         0.000655      0.000229     -0.000039
      3.98019      2.87251     16.12017         0.000858      0.000359      0.000102
      6.08616      2.33646      4.02907        -0.000285      0.000048     -0.000209
      0.79801      1.34777     10.88555         0.000272     -0.001170     -0.000873
      6.26792      3.55294      7.90258        -0.000821      0.000239     -0.000261
      6.07106      1.39056      0.40799        -0.000350     -0.000268      0.000024
      2.96941      4.09514      9.64554        -0.000143      0.000549      0.001196
      7.29080      3.48133     17.80370        -0.000365      0.001366     -0.001039
      2.90949      3.03756      6.18311         0.000119      0.000090     -0.000400
      6.41265      0.10378     17.06557        -0.000862      0.000613      0.000151
      7.28805      2.31395     14.41323         0.000071      0.000441      0.000141
      7.17157      4.74697      1.36224         0.000531      0.000090      0.000004
      4.03244      0.67668      8.81756        -0.000495      0.001242      0.000552
      8.24564      3.89479      3.80923         0.001403     -0.002183      0.001398
      1.89798      0.38838     12.81037         0.000350      0.000282     -0.000786
      2.00503      1.58637     16.79989        -0.000302     -0.000441     -0.000684
      8.23478      5.02597      7.69856        -0.000422     -0.000152     -0.000577
 -----------------------------------------------------------------------------------
    total drift:                                0.000802     -0.001355      0.001642
```

The levels, in eV, are:

```
on the mesh  k = 0.0000 0.0000 0.0000  highest filled 0.3699  lowest empty 2.4359
at an edge   k = 0.2500 0.2500 0.5000  highest filled 0.3374  lowest empty 2.5948
at an edge   k = 0.0000 0.0000 0.0000  highest filled 0.3700  lowest empty 2.4361
```

The gap is 2.4359 − 0.3700 = 2.0659 eV.

At a misfit of -1.5% the points were:

```
point 1
DAV:  11    -0.518876409590E+03   -0.82223E-06   -0.21012E-06   896   0.484E-03
   1 F= -.51887641E+03 E0= -.51887641E+03  d E =-.141848E-16
  in kB       3.49692     3.67123    -1.08184     0.17690    -0.03299     0.00199
  largest force 9.9 meV/Å
point 2
DAV:  11    -0.518877274801E+03    0.33935E-07   -0.26608E-07   856   0.203E-03
   1 F= -.51887727E+03 E0= -.51887727E+03  d E =-.219879E-16
  in kB       4.05829     3.93313    -0.30106     0.25106     0.00030     0.01486
  largest force 3.6 meV/Å
```

The last point's cell, positions and forces are:

```
  volume of cell :      823.01
      direct lattice vectors                 reciprocal lattice vectors
     6.477798094 -0.005016699 -0.006171777     0.154312675 -0.077471999 -0.000808796
     3.169324614  6.313063698 -0.023128956     0.000123056  0.158341569  0.000450223
     0.076692913 -0.057260387 20.117274461     0.000047483  0.000158279  0.049708792

 POSITION                                       TOTAL-FORCE (eV/Angst)
 -----------------------------------------------------------------------------------
      5.13956      3.28760      1.54621         0.000741      0.000055      0.000754
      3.14743      0.67770     18.58058         0.000940     -0.001388     -0.003155
      4.08149      5.38438      3.10415         0.002036     -0.000430     -0.000366
      3.92993      1.83896     12.43778        -0.000899      0.002001      0.001539
      6.18456      5.97110     15.04727         0.000289     -0.000213     -0.000515
      3.12592      5.41694     13.33199         0.000777     -0.001285      0.000514
      7.27157      5.92516      5.28634        -0.000416      0.000810      0.000594
      4.19409      4.17980     19.70975         0.000110      0.001900     -0.001085
      3.03662      1.90698      2.27228        -0.000728      0.000046      0.001971
      6.20180      4.78756     11.65497         0.000826      0.002434      0.000008
      0.70122      0.09377      6.95855        -0.000219      0.001254      0.001398
      4.03720      2.90024     15.97222        -0.000372      0.001320     -0.000049
      6.21110      2.39865      4.00996         0.000902      0.000189     -0.000025
      0.84664      1.35874     10.76058        -0.001350      0.001254      0.001789
      6.39329      3.65293      7.84018        -0.000321     -0.002130      0.001045
      6.14526      1.43680      0.41936        -0.000933      0.001257     -0.001847
      2.99871      4.17100      9.58099         0.001920     -0.001481     -0.000239
      7.44303      3.54048     17.64273        -0.001161     -0.002130     -0.000798
      2.94509      3.10309      6.13711        -0.001125      0.000600      0.000948
      6.54598      0.15197     16.93607         0.001239     -0.001559     -0.001315
      7.43698      2.33641     14.27159         0.000343     -0.000036      0.000397
      7.26103      4.80877      1.34775        -0.000171     -0.000140      0.000209
      4.13477      0.68657      8.73518        -0.001172     -0.001907      0.000129
      8.37907      3.95720      3.77008        -0.002210     -0.000998      0.001140
      1.94458      0.38636     12.68118         0.000709      0.000306      0.000866
      2.04914      1.62729     16.65372        -0.000322      0.000217     -0.000382
      8.37407      5.11477      7.64060         0.000566      0.000052     -0.003525
 -----------------------------------------------------------------------------------
    total drift:                               -0.000439      0.000545      0.006435
```

The levels, in eV, are:

```
on the mesh  k = 0.0000 0.0000 0.0000  highest filled 0.1287  lowest empty 2.2086
at an edge   k = 0.2500 0.2500 0.5000  highest filled 0.1375  lowest empty 2.3700
at an edge   k = 0.0000 0.0000 0.0000  highest filled 0.1289  lowest empty 2.2082
```

The gap is 2.2082 − 0.1375 = 2.0707 eV.

At a misfit of +1.5% the points were:

```
point 1
DAV:  10    -0.518882572378E+03   -0.23603E-06   -0.17520E-06   888   0.447E-03
   1 F= -.51888257E+03 E0= -.51888257E+03  d E =-.449756E-21
  in kB      -3.35932    -2.99716     0.26822    -0.18341    -0.08017     0.03588
  largest force 14.8 meV/Å
point 2
DAV:  12    -0.518883550719E+03    0.12783E-06   -0.72239E-07   792   0.237E-03
   1 F= -.51888355E+03 E0= -.51888355E+03  d E =-.344457E-18
  in kB      -3.63377    -3.17891    -0.27567    -0.19435    -0.00849    -0.01149
  largest force 4.5 meV/Å
```

The last point's cell, positions and forces are:

```
  volume of cell :      859.05
      direct lattice vectors                 reciprocal lattice vectors
     6.675094029 -0.005171913  0.004608100     0.149752849 -0.075178517 -0.000687512
     3.265854306  6.505329495  0.014489271     0.000119287  0.153660969 -0.000331914
     0.112189004  0.042628684 19.775441431    -0.000034983 -0.000095068  0.050568175

 POSITION                                       TOTAL-FORCE (eV/Angst)
 -----------------------------------------------------------------------------------
      5.29457      3.41081      1.55462         0.000677      0.001635     -0.002059
      3.24032      0.81035     18.32459        -0.002084      0.001055     -0.000018
      4.16938      5.52098      3.06259        -0.000855     -0.001791      0.000492
      4.02476      1.88485     12.20200         0.000490     -0.001821      0.000361
      6.35090      6.25856     14.86929        -0.000225      0.000838      0.002006
      3.28385      5.69482     13.15883         0.000408      0.003329     -0.000022
      7.56645      6.11129      5.18687        -0.000219      0.000218     -0.002144
      4.39132      4.38743     19.36684        -0.001381     -0.002011      0.000299
      3.17671      2.02969      2.26612         0.001320     -0.002065      0.003323
      6.36050      5.01723     11.49919        -0.002797     -0.001347      0.003161
      0.70748      0.06467      6.83037         0.000294     -0.001186      0.000311
      4.13959      3.01488     15.70834        -0.000097     -0.002084      0.000287
      6.45592      2.53438      3.98699        -0.000066     -0.000669      0.000421
      0.92110      1.43308     10.54400         0.003236     -0.000814     -0.000880
      6.64365      3.86761      7.75409        -0.000429      0.001750     -0.000245
      6.28769      1.54387      0.44565         0.000514     -0.001264      0.000563
      3.05824      4.35527      9.49019        -0.002100      0.000588      0.001439
      7.73965      3.70499     17.36725         0.002465      0.001723     -0.003363
      3.00460      3.25470      6.07322         0.000671      0.000538     -0.001358
      6.81485      0.30335     16.71822        -0.000455      0.001787     -0.000344
      7.72418      2.43957     14.02687         0.000336     -0.000445     -0.001362
      7.43458      4.94025      1.33334        -0.001571      0.001424     -0.000864
      4.32682      0.71396      8.57711         0.001985      0.002240     -0.001436
      8.63802      4.09076      3.70650         0.000997     -0.000445      0.001754
      2.02309      0.44916     12.45783        -0.000179     -0.001168     -0.000662
      2.13464      1.76551     16.40198         0.000280      0.000073     -0.001768
      8.64796      5.30644      7.55293        -0.001216     -0.000086      0.002109
 -----------------------------------------------------------------------------------
    total drift:                               -0.001651     -0.003696     -0.005636
```

The levels, in eV, are:

```
on the mesh  k = 0.3333 0.3333 0.0000  highest filled -0.2444  lowest empty 2.0263
on the mesh  k = 0.0000 0.0000 0.0000  highest filled -0.3073  lowest empty 1.7866
at an edge   k = 0.2500 0.2500 0.5000  highest filled -0.2232  lowest empty 1.9372
at an edge   k = 0.0000 0.0000 0.0000  highest filled -0.3075  lowest empty 1.7865
```

The gap is 1.7865 − (-0.2232) = 2.0097 eV.

At a misfit of +3.0% the points were:

```
point 1
DAV:  10    -0.518810163913E+03   -0.32723E-06   -0.12080E-06   872   0.424E-03
   1 F= -.51881016E+03 E0= -.51881016E+03  d E =-.154307E-14
  in kB      -5.43076    -4.17622     0.93557    -0.61377    -0.17705     0.06341
  largest force 22.8 meV/Å
point 2
DAV:  12    -0.518816093153E+03   -0.12057E-05   -0.73708E-07   880   0.301E-03
   1 F= -.51881609E+03 E0= -.51881609E+03  d E =-.109635E-14
  in kB      -6.39732    -5.17352    -0.26259    -0.41525    -0.10238    -0.01557
  largest force 15.7 meV/Å
point 3
DAV:   7    -0.518816678461E+03   -0.81150E-06   -0.55446E-06  1312   0.108E-02
   1 F= -.51881668E+03 E0= -.51881668E+03  d E =-.211893E-14
  in kB      -6.00177    -4.89756    -0.26782    -0.43504     0.01074    -0.01755
  largest force 4.4 meV/Å
```

The last point's cell, positions and forces are:

```
  volume of cell :      876.72
      direct lattice vectors                 reciprocal lattice vectors
     6.773695373 -0.005349731  0.012646881     0.147572469 -0.074081897 -0.000574573
     3.313969230  6.601138466  0.044837236     0.000121356  0.151434484 -0.000940463
     0.137365093  0.121615087 19.600330345    -0.000095497 -0.000298617  0.051022070

 POSITION                                       TOTAL-FORCE (eV/Angst)
 -----------------------------------------------------------------------------------
      5.37860      3.47561      1.56551        -0.000097      0.000146     -0.000718
      3.29235      0.91357     18.20001         0.001036      0.000243      0.001117
      4.21651      5.59082      3.04753        -0.000415     -0.000568     -0.000256
      4.08069      1.90427     12.07498         0.002267      0.001743     -0.000736
      6.43347      6.41919     14.79430         0.001514     -0.000459      0.001471
      3.35772      5.86418     13.09356        -0.001735     -0.000423      0.001139
      7.71566      6.21090      5.14529        -0.000453     -0.000298     -0.000886
      4.50558      4.51777     19.19476        -0.000322      0.000393     -0.000259
      3.25359      2.09804      2.27672        -0.000475     -0.000185      0.000889
      6.42541      5.13251     11.43991         0.002298     -0.001003     -0.001281
      0.70855      0.05063      6.76488         0.003193      0.002738     -0.001248
      4.21048      3.08311     15.56209         0.000795      0.000275     -0.000824
      6.58192      2.61008      3.98538         0.000065      0.000229      0.000245
      0.96773      1.47157     10.42437        -0.001301      0.000951     -0.001372
      6.75832      3.99481      7.72286        -0.001528     -0.002408      0.000139
      6.36512      1.60100      0.46605         0.000630     -0.000460     -0.000427
      3.06960      4.46603      9.46591         0.001366     -0.000543      0.000747
      7.91474      3.82373     17.21956        -0.001924      0.001362      0.000339
      3.02532      3.33910      6.05818         0.001068     -0.000541     -0.001682
      6.95610      0.42143     16.61161        -0.002223     -0.001652      0.000800
      7.88524      2.51500     13.89692        -0.001923      0.000898     -0.001052
      7.52712      5.00723      1.33467        -0.000363     -0.000561     -0.000306
      4.42212      0.74560      8.49259        -0.003064      0.002391      0.001859
      8.77156      4.16422      3.68844         0.001225     -0.000217      0.002655
      2.06284      0.49252     12.34456        -0.000030      0.000670      0.002099
      2.19184      1.86193     16.27043         0.000240     -0.000694     -0.002134
      8.77811      5.41382      7.52359         0.000155     -0.002026     -0.000316
 -----------------------------------------------------------------------------------
    total drift:                                0.002286      0.001747      0.000922
```

The levels, in eV, are:

```
on the mesh  k = 0.3333 0.3333 0.0000  highest filled -0.3919  lowest empty 1.8313
on the mesh  k = 0.0000 0.0000 0.0000  highest filled -0.4643  lowest empty 1.6047
at an edge   k = 0.2500 0.2500 0.5000  highest filled -0.3780  lowest empty 1.7457
at an edge   k = 0.0000 0.0000 0.0000  highest filled -0.4643  lowest empty 1.6052
```

The gap is 1.6047 − (-0.3780) = 1.9827 eV.

The stress that the unstrained cell keeps does work on any strain, which would favour one sign. So the strain energy is the energy less V₀ σ₀:ε, where ε is the whole strain of the relaxed cell. Together, the points are:

| misfit (%) | energy (meV/atom) | strain energy (meV/atom) | from the elastic tensor (meV/atom) | mean tension in the plane (GPa) | strain along the normal (%) | space group | gap (eV) |
| --- | --- | --- | --- | --- | --- | --- | --- |
| -3.0 | 5.18 | 5.15 | 4.33 | -0.985 | 1.82 | P1 | 2.066 |
| -1.5 | 1.18 | 1.17 | 1.08 | -0.428 | 0.86 | P1 | 2.071 |
| 0.0 | 0.00 | 0.00 | 0.00 | 0.000 | 0.00 | P1 | 2.040 |
| 1.5 | 0.95 | 0.97 | 1.08 | 0.313 | -0.86 | P1 | 2.010 |
| 3.0 | 3.43 | 3.46 | 4.33 | 0.518 | -1.74 | P1 | 1.983 |

The elastic tensor gives this plane a biaxial modulus M of 24.7 GPa, an energy of M e² per volume, and a strain along the normal of -0.58 e. The strain energies depart from that as the response stops being linear.

A strain can split a band edge or change which band it is, so the gap's slope is given for each side, from the unstrained point and the nearest other. For each 1% by which the misfit rises it is -20 ± 12 meV when squeezed and -20 ± 1 meV when stretched. The error bar is the change when the further point is used instead.

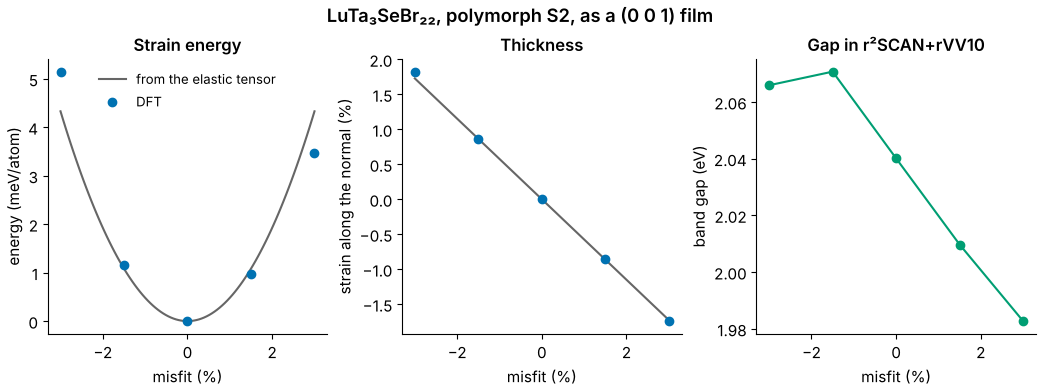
The strain energy of polymorph S2 when its (0 0 1) plane is stretched or squeezed equally in all directions (left), and its strain along the normal (middle) and its gap in DFT (right). The grey lines are what the elastic tensor predicts.

### How far to trust it

The error bars are those of the fits, and leave out the functional's error and the effect of temperature. These runs follow this polymorph alone, in its own cell and symmetry, so they would miss most transitions. These gaps are those of r²SCAN+rVV10, which are usually too small, so their changes mean more than their sizes.

## Ideal strength of LuTa3SeBr22, polymorph S2

The ideal strength is the highest stress that a perfect crystal bears before it gives way. A real one fails at its flaws far sooner, but the ideal strength sets the limit, and shows which bonds go first and whether shear or tension is the easier way to fail.

The settings and the unstrained structure are those of the elastic constants: VASP with plane waves up to 600 eV and r²SCAN+rVV10, in a cell of 27 atoms with a 3×3×1 k-mesh. There is no spin polarisation or spin–orbit coupling. A load is applied in steps, each to the last one's relaxed cell. One strain is imposed, and the other five and the atoms relax until those stresses match the unstrained cell's, to forces under 10 meV/Å, or 20 after eight points. A relaxation starts from a guess in the open learned potential PET-OMat, where that stays near the start. That guess could break a bond too soon, so where the stress falls by over 3% straight after its highest, the step is done again without it. A load ends once its stress has fallen by about 2% from its highest, or after twelve steps, or at a step that doesn't settle. So only the first peak is found, which may be a slip or a change of structure rather than a fracture. The first pull is across the most widely spaced planes. The shear slides the most widely spaced planes along their shortest repeat, in one sense only. The cell keeps whatever symmetry the load leaves it, so a weaker way of failing that breaks that symmetry, or needs a larger cell, would be missed. The numbers of k-points and of points in the Fourier grids stay as they were, so along a stretch the k-mesh gets finer and the grids coarser.

For each point the listings have VASP's last cycle, its energy in eV and its stress, and then the largest force. The stress is in kbar, in the order xx, yy, zz, xy, yz, zx, and is positive in compression. In the tables it is multiplied by −0.1 and resolved on the load. It is the true stress, and the strain is the engineering one. Normal stresses first have the finite basis's offset taken off, which is 0.031 GPa, with tension positive, times the unstrained volume over the cell's own. The unstrained cell keeps a stress of -0.003 -0.002 0.001 0.000 0.000 -0.001 GPa, with tension positive and in the order xx, yy, zz, yz, xz, xy. Indices are the conventional cell's, and Cartesian directions refer to the frame that has x along a and y in the plane of a and b. The unstrained cell's last point was:

```
DAV:   5    -0.518909262295E+03   -0.40123E-07   -0.10828E-07   760   0.138E-03
   1 F= -.51890926E+03 E0= -.51890926E+03  d E =-.101878E-19
  in kB      -0.27620    -0.28662    -0.31959     0.00907    -0.00467     0.00157
```

Gaps are followed on the k-mesh alone, whose points are in the calculated cell's reciprocal vectors, so the true one may be smaller.

The levels, in eV, are:

```
on the mesh  k = 0.3333 0.3333 0.0000  highest filled -0.0801  lowest empty 2.2346
on the mesh  k = 0.0000 0.0000 0.0000  highest filled -0.1001  lowest empty 1.9890
```

The gap is 1.9890 − (-0.0801) = 2.0691 eV.

### The pull across (0 0 1)

In Cartesian axes the pull is along (0.00, 0.00, 1.00). Each step adds a strain of 3% to the last cell. Step 4, where the stress falls, started without a guess.

Step 1:

```
point 1
DAV:  11    -0.518860736922E+03   -0.49524E-06   -0.23324E-06   960   0.596E-03
   1 F= -.51886074E+03 E0= -.51886074E+03  d E =-.803191E-20
  in kB       0.38202     0.17885    -5.58764    -0.04050    -0.01416     0.03727
  largest force 21.2 meV/Å
point 2
DAV:  13    -0.518862069282E+03   -0.10008E-06   -0.98736E-08   784   0.144E-03
   1 F= -.51886207E+03 E0= -.51886207E+03  d E =-.419662E-16
  in kB      -0.26617    -0.27992    -6.07981     0.01837    -0.02745     0.01470
  largest force 5.1 meV/Å
```

The last point's cell, positions and forces are:

```
  volume of cell :      855.36
      direct lattice vectors                 reciprocal lattice vectors
     6.530502374 -0.001405732 -0.009739169     0.153109768 -0.076829248 -0.000852004
     3.198662206  6.374887954 -0.036878057     0.000034856  0.156852252  0.000732857
     0.066148727 -0.096003736 20.544390389     0.000072645  0.000245135  0.048675999

 POSITION                                       TOTAL-FORCE (eV/Angst)
 -----------------------------------------------------------------------------------
      5.17370      3.32898      1.60361         0.001832      0.000974      0.001220
      3.17365      0.64291     18.90264         0.000193     -0.000784     -0.004389
      4.08936      5.42074      3.16364         0.005020      0.000052      0.000717
      3.92781      1.84333     12.72579        -0.000121      0.000716      0.002007
      6.22428      6.02181     15.33220         0.000473      0.000844      0.000568
      3.16490      5.46402     13.61129         0.001126     -0.001967     -0.000082
      7.34942      5.95647      5.39278        -0.003624      0.000554      0.000063
      4.22462      4.18171     20.18954         0.000924      0.001704     -0.000224
      3.06494      1.94802      2.33997        -0.002802      0.000354      0.000475
      6.24273      4.85110     11.92505         0.001099      0.003025      0.000392
      0.69391      0.05592      7.09182        -0.000857      0.000982      0.002572
      4.04658      2.88646     16.30085        -0.000624      0.000782      0.000402
      6.26727      2.43124      4.06226         0.000654     -0.000315     -0.000173
      0.84010      1.35455     11.05485        -0.000667      0.000208      0.003552
      6.47226      3.67262      7.95450        -0.000311     -0.001222      0.000663
      6.17644      1.48162      0.46466        -0.000819      0.000414     -0.001989
      3.02805      4.18722      9.69869         0.000582     -0.001105     -0.001014
      7.50588      3.51343     17.97674        -0.000750     -0.003506     -0.000567
      2.95675      3.13158      6.22544        -0.001292      0.000065      0.000028
      6.61559      0.12903     17.25996         0.000109     -0.001567     -0.002372
      7.49963      2.32274     14.58796         0.000468     -0.001686     -0.000120
      7.29878      4.85682      1.42709        -0.000182     -0.000740     -0.000497
      4.17749      0.64446      8.87383        -0.001337     -0.002973      0.000769
      8.44138      3.99401      3.84560         0.000498      0.003774     -0.000973
      1.94824      0.38285     12.97395         0.000185     -0.001025     -0.001144
      2.06397      1.60059     16.98139         0.000597      0.001240      0.000778
      8.45056      5.13848      7.75640        -0.000371      0.001201     -0.000663
 -----------------------------------------------------------------------------------
    total drift:                               -0.000606      0.006336     -0.007470
```

The levels, in eV, are:

```
on the mesh  k = 0.3333 0.3333 0.0000  highest filled -0.1969  lowest empty 2.1253
on the mesh  k = 0.0000 0.0000 0.0000  highest filled -0.2046  lowest empty 1.8944
```

The gap is 1.8944 − (-0.1969) = 2.0913 eV.

Step 2:

```
point 1
DAV:  10    -0.518736897434E+03    0.99342E-06   -0.46538E-06  1272   0.604E-03
   1 F= -.51873690E+03 E0= -.51873690E+03  d E =-.124621E-73
  in kB       0.67979     0.31849    -9.54306    -0.09032    -0.04397     0.15373
  largest force 29.9 meV/Å
point 2
DAV:  10    -0.518739438393E+03   -0.99658E-06   -0.62490E-06  1472   0.945E-03
   1 F= -.51873944E+03 E0= -.51873944E+03  d E =-.497894E-70
  in kB      -0.22555    -0.23413    -9.56287     0.03717    -0.03177     0.04034
  largest force 4.3 meV/Å
point 3
DAV:  10    -0.518739716453E+03   -0.11922E-05   -0.33077E-07   784   0.235E-03
   1 F= -.51873972E+03 E0= -.51873972E+03  d E =-.941192E-19
  in kB      -0.31916    -0.31116    -9.51395     0.00134    -0.02898    -0.01058
  largest force 3.4 meV/Å
```

The last point's cell, positions and forces are:

```
  volume of cell :      874.55
      direct lattice vectors                 reciprocal lattice vectors
     6.496793468 -0.017126519 -0.018912142     0.153717670 -0.076625971 -0.000830700
     3.166727305  6.353351397 -0.059922110     0.000417739  0.157199840  0.001146328
     0.037384625 -0.154407949 21.160869271     0.000138565  0.000376666  0.047259542

 POSITION                                       TOTAL-FORCE (eV/Angst)
 -----------------------------------------------------------------------------------
      5.13090      3.31037      1.68998        -0.000636      0.000026      0.001146
      3.14519      0.57139     19.34957         0.000267      0.000206      0.000082
      4.05752      5.39359      3.27287         0.000016      0.000404      0.000112
      3.88509      1.83592     13.15368         0.000718     -0.001134     -0.001286
      6.16566      5.96529     15.73044        -0.000057     -0.000206     -0.001341
      3.11209      5.40790     14.00658        -0.000255     -0.000587     -0.000504
      7.28543      5.89100      5.55225        -0.000605      0.000722      0.000898
      4.16339      4.11783     20.89234         0.000199     -0.000241      0.000400
      3.01810      1.93544      2.43664         0.000466      0.000333     -0.000497
      6.18939      4.82724     12.30125        -0.000033     -0.000988      0.000011
      0.69010      0.02745      7.28225         0.000579      0.000600      0.000950
      3.99993      2.84385     16.76003         0.000649     -0.000229     -0.000370
      6.20728      2.38962      4.14984        -0.000764      0.000406      0.000099
      0.79838      1.33318     11.47624         0.000458     -0.001043     -0.000981
      6.42369      3.58548      8.10579        -0.000753      0.000645      0.001534
      6.12584      1.47054      0.52853         0.000611      0.000108      0.000426
      3.01306      4.12493      9.86442        -0.000254      0.000461      0.001247
      7.42702      3.41749     18.44767         0.000260      0.000222     -0.000462
      2.93018      3.09028      6.36150        -0.000073     -0.000117      0.001819
      6.55245      0.04805     17.68064        -0.000129     -0.000017      0.000317
      7.43101      2.26680     15.02636         0.000484     -0.001208     -0.000160
      7.25479      4.83482      1.54363         0.000587      0.000349     -0.000360
      4.14155      0.57358      9.07922        -0.000129      0.001095      0.000416
      8.38354      3.95387      3.97221        -0.000718      0.000592     -0.003285
      1.91514      0.36457     13.39458        -0.000237     -0.000338      0.002489
      2.02887      1.53870     17.43427         0.000005      0.000108     -0.001228
      8.39173      5.06195      7.91793        -0.000658     -0.000166     -0.001473
 -----------------------------------------------------------------------------------
    total drift:                               -0.003213      0.006590     -0.002723
```

The levels, in eV, are:

```
on the mesh  k = 0.3333 0.3333 0.0000  highest filled -0.3403  lowest empty 1.9797
on the mesh  k = 0.0000 0.0000 0.0000  highest filled -0.3449  lowest empty 1.7594
```

The gap is 1.7594 − (-0.3403) = 2.0997 eV.

Step 3:

```
point 1
DAV:  11    -0.518572003586E+03   -0.98454E-06   -0.21624E-06   960   0.476E-03
   1 F= -.51857200E+03 E0= -.51857200E+03  d E =-.412135E-12
  in kB       0.51298     0.54123   -11.29693    -0.02711     0.02435    -0.03298
  largest force 30.6 meV/Å
point 2
DAV:  12    -0.518575270273E+03   -0.11315E-05   -0.23110E-07   832   0.272E-03
   1 F= -.51857527E+03 E0= -.51857527E+03  d E =-.468557E-11
  in kB      -0.24560    -0.27446   -10.91979     0.07466     0.00827     0.01579
  largest force 7.3 meV/Å
point 3
DAV:   9    -0.518575532552E+03   -0.14315E-07   -0.49076E-07   792   0.288E-03
   1 F= -.51857553E+03 E0= -.51857553E+03  d E =-.101188E-60
  in kB      -0.27439    -0.26878   -10.70770     0.02726    -0.00998     0.00997
  largest force 4.6 meV/Å
point 4
DAV:  10    -0.518575802283E+03   -0.10841E-05   -0.13623E-06   848   0.448E-03
   1 F= -.51857580E+03 E0= -.51857580E+03  d E =-.231764E-59
  in kB      -0.34245    -0.32467   -10.51262    -0.03549    -0.04515    -0.00196
  largest force 25.0 meV/Å
point 5
DAV:   9    -0.518575952029E+03    0.93890E-06   -0.21313E-07   808   0.168E-03
   1 F= -.51857595E+03 E0= -.51857595E+03  d E =-.829260E-59
  in kB      -0.28356    -0.28346   -10.64986    -0.02250    -0.04674    -0.00544
  largest force 4.8 meV/Å
```

The last point's cell, positions and forces are:

```
  volume of cell :      897.87
      direct lattice vectors                 reciprocal lattice vectors
     6.482999935 -0.047761901 -0.019229269     0.153686211 -0.075984165 -0.001204244
     3.129911455  6.332081325 -0.094400601     0.001165164  0.157378749  0.001926914
     0.038704703 -0.267153932 21.796119965     0.000140634  0.000614583  0.045887009

 POSITION                                       TOTAL-FORCE (eV/Angst)
 -----------------------------------------------------------------------------------
      5.11051      3.26618      1.83070        -0.001145      0.000906      0.000156
      3.11584      0.47161     19.77104         0.000358     -0.000962      0.001076
      4.04140      5.34272      3.42530        -0.001790      0.000069     -0.000376
      3.87920      1.75678     13.57278         0.000073     -0.000341     -0.001716
      6.11314      5.86146     16.10756        -0.000113      0.001408      0.001385
      3.06594      5.31217     14.37719        -0.000190      0.000114     -0.000194
      7.25912      5.80518      5.72152        -0.000584     -0.001316     -0.000585
      4.16349      3.98014     21.66790        -0.001450      0.000167     -0.000434
      2.98912      1.89590      2.57138         0.000352      0.000754     -0.000607
      6.14261      4.73414     12.66814         0.000580     -0.001269     -0.002056
      0.70750     -0.01700      7.49134         0.001304     -0.000206     -0.000093
      3.97646      2.75736     17.18736         0.000175     -0.000005     -0.001116
      6.16851      2.32083      4.28698         0.000415      0.000309     -0.000220
      0.79385      1.26292     11.88434        -0.000433      0.001378     -0.002710
      6.38690      3.49608      8.26374        -0.000261      0.000123      0.001041
      6.09277      1.42872      0.65206        -0.000138     -0.000201      0.000544
      2.98723      4.05502     10.03636         0.000484     -0.000538      0.002816
      7.38813      3.29103     18.88118        -0.000545      0.001776      0.000442
      2.90949      3.02979      6.52385        -0.001310     -0.000591      0.001852
      6.51162     -0.06328     18.07173         0.000027      0.001470      0.000176
      7.40800      2.16063     15.43985         0.000027     -0.001335     -0.002882
      7.23802      4.77900      1.70874         0.000365     -0.000427     -0.000310
      4.14536      0.49856      9.29429        -0.000801      0.002038      0.001468
      8.35728      3.87029      4.13335         0.004391     -0.001156      0.001647
      1.90661      0.28982     13.80470         0.000232      0.002230     -0.001290
      2.00502      1.45006     17.85465         0.000057     -0.003468      0.000189
      8.35639      4.96917      8.08993        -0.000079     -0.000925      0.001797
 -----------------------------------------------------------------------------------
    total drift:                                0.001240     -0.005500     -0.000605
```

The levels, in eV, are:

```
on the mesh  k = 0.0000 0.0000 0.0000  highest filled -0.5021  lowest empty 1.5893
```

The gap is 1.5893 − (-0.5021) = 2.0914 eV.

Step 4:

```
point 1
DAV:  10    -0.518235146976E+03   -0.36187E-06   -0.95937E-06  1536   0.878E-03
   1 F= -.51823515E+03 E0= -.51823515E+03  d E =-.927715E-28
  in kB      -7.95570    -8.02808   -29.71919     2.13825     1.46691    -1.96064
  largest force 654.3 meV/Å
point 2
DAV:  13    -0.518399527340E+03    0.79552E-07   -0.83590E-07   808   0.380E-03
   1 F= -.51839953E+03 E0= -.51839953E+03  d E =-.229157E-39
  in kB       0.38736     0.40982    -9.27606    -0.38395    -0.59741     0.49973
  largest force 60.3 meV/Å
point 3
DAV:   9    -0.518402910892E+03   -0.78800E-06   -0.14298E-06   912   0.455E-03
   1 F= -.51840291E+03 E0= -.51840291E+03  d E =-.690986E-36
  in kB      -0.13357    -0.11129   -10.22974     0.02582     0.08682    -0.12341
  largest force 14.3 meV/Å
point 4
DAV:  10    -0.518403809824E+03   -0.89322E-06   -0.10911E-06   864   0.736E-03
   1 F= -.51840381E+03 E0= -.51840381E+03  d E =-.829995E-32
  in kB      -0.38153    -0.38853   -10.27469     0.07849     0.04132    -0.06065
  largest force 14.7 meV/Å
point 5
DAV:  11    -0.518406826603E+03    0.18154E-06   -0.46005E-06  1376   0.568E-03
   1 F= -.51840683E+03 E0= -.51840683E+03  d E =-.512647E-27
  in kB      -0.45081    -0.52058    -9.98938     0.07659    -0.04093     0.10632
  largest force 21.5 meV/Å
point 6
DAV:  12    -0.518416581465E+03    0.10627E-05   -0.73476E-06  1552   0.245E-02
   1 F= -.51841658E+03 E0= -.51841658E+03  d E =-.369928E-20
  in kB      -0.65239    -0.79348    -9.38124     0.12205    -0.05206     0.33752
  largest force 46.4 meV/Å
point 7
DAV:  17    -0.518427891326E+03   -0.16654E-06   -0.37440E-06  1072   0.651E-03
   1 F= -.51842789E+03 E0= -.51842789E+03  d E =-.527377E-12
  in kB      -0.37886    -0.60078    -8.14597     0.14817    -0.06201     0.48684
  largest force 44.1 meV/Å
point 8
DAV:  18    -0.518436021050E+03   -0.95746E-06   -0.27088E-06   960   0.529E-03
   1 F= -.51843602E+03 E0= -.51843602E+03  d E =-.449849E-72
  in kB      -0.25235    -0.40654    -6.29067     0.06997    -0.01345     0.40378
  largest force 43.4 meV/Å
point 9
DAV:  12    -0.518443461209E+03   -0.47374E-06   -0.25852E-07   840   0.172E-03
   1 F= -.51844346E+03 E0= -.51844346E+03  d E =-.264445E-18
  in kB      -0.22203    -0.22390    -5.53584    -0.01783     0.07680     0.22987
  largest force 30.7 meV/Å
point 10
DAV:  13    -0.518440971861E+03   -0.11374E-05   -0.79883E-07   888   0.356E-03
   1 F= -.51844097E+03 E0= -.51844097E+03  d E =-.697513E-18
  in kB       0.03931     0.29603    -4.19754    -0.02791    -0.02152    -0.19001
  largest force 31.4 meV/Å
point 11
DAV:  12    -0.518445951332E+03   -0.95055E-06   -0.24293E-06  1080   0.790E-03
   1 F= -.51844595E+03 E0= -.51844595E+03  d E =-.417385E-18
  in kB      -0.20377    -0.21184    -5.66947     0.04604     0.09244    -0.04318
  largest force 6.6 meV/Å
point 12
DAV:   9    -0.518446627273E+03   -0.55872E-06   -0.12006E-05  1728   0.153E-02
   1 F= -.51844663E+03 E0= -.51844663E+03  d E =-.295911E-17
  in kB      -0.19257    -0.20281    -5.26361     0.02984     0.00851    -0.05101
  largest force 19.0 meV/Å
```

The last point's cell, positions and forces are:

```
  volume of cell :      934.26
      direct lattice vectors                 reciprocal lattice vectors
     6.526118545 -0.034657505 -0.011358054     0.152824116 -0.076029148 -0.001472493
     3.163600372  6.361042057 -0.101988899     0.000836463  0.156824415  0.002087834
     0.067441235 -0.299247362 22.450477298     0.000081116  0.000673964  0.044551223

 POSITION                                       TOTAL-FORCE (eV/Angst)
 -----------------------------------------------------------------------------------
      5.15999      3.16965      2.44085        -0.000089     -0.001617      0.002396
      3.13796      0.58568     19.74961        -0.001737      0.001766     -0.002671
      4.08000      5.27072      3.98723        -0.000119      0.001559      0.000368
      3.94395      1.76290     13.55862        -0.000148     -0.001047      0.002971
      6.18722      5.94897     16.11244        -0.001352      0.000274     -0.001041
      3.13694      5.38024     14.38071        -0.001476     -0.000822     -0.001813
      7.31806      5.79381      6.20698         0.000318      0.001644      0.001187
      4.16575      4.11703      0.47039         0.000741     -0.002341      0.003992
      3.04043      1.80418      3.18378        -0.000781      0.000722      0.000442
      6.21888      4.75660     12.71676        -0.000254      0.000105     -0.002295
      0.70319     -0.05033      7.96222         0.001180      0.001192      0.002449
      4.01458      2.83162     17.13626         0.000422      0.000413      0.000992
      6.24059      2.26648      4.89022        -0.004432      0.000775     -0.003118
      0.85510      1.27586     11.88710         0.002621     -0.001920      0.004504
      6.44091      3.53190      8.78480        -0.000203      0.000805     -0.000642
      6.13663      1.30994      1.29692        -0.001412      0.000166     -0.000552
      3.00437      4.09137     10.52418        -0.003332      0.001946     -0.005496
      7.45460      3.41832     18.80075        -0.000375      0.002045      0.001629
      2.93144      3.00266      7.06696         0.000914     -0.000710      0.000981
      6.58074      0.05107     18.03629        -0.000326     -0.000880      0.000078
      7.49972      2.23345     15.39887         0.001569     -0.001281      0.002876
      7.28337      4.68622      2.26579         0.000156      0.000558      0.001563
      4.18374      0.52519      9.74017        -0.000663      0.001466      0.002595
      8.42363      3.82369      4.68211         0.003959     -0.003775     -0.018219
      1.95821      0.31148     13.81406        -0.001821      0.000797     -0.001141
      2.03388      1.54222     17.81566         0.001619     -0.000558      0.003271
      8.41941      4.99517      8.57659         0.005022     -0.001284      0.004695
 -----------------------------------------------------------------------------------
    total drift:                                0.000501      0.002354     -0.004461
```

The levels, in eV, are:

```
on the mesh  k = 0.3333 0.3333 0.0000  highest filled -0.7535  lowest empty 1.5551
on the mesh  k = 0.0000 0.0000 0.0000  highest filled -0.7705  lowest empty 1.3123
```

The gap is 1.3123 − (-0.7535) = 2.0658 eV.

The table follows the longest of each kind of bond that the unstrained crystal has, which are the contacts within 1.2 times an atom's nearest distance and under 1 Å longer than the sum of the covalent radii, or else under 1.1 times that sum, counting only a cation's distances to anions. Together, the steps are:

| strain (%) | stress (GPa) | energy (meV/atom) | volume (Å³/atom) | space group | gap on the mesh (eV) | longest Lu–Br (Å) | longest Se–Br (Å) | longest Ta–Br (Å) |
| --- | --- | --- | --- | --- | --- | --- | --- | --- |
| 0.00 | 0.001 | 0.00 | 31.150 | P1 | 2.069 | 2.797 | 2.831 | 2.731 |
| 3.00 | 0.578 | 1.75 | 31.680 | P1 | 2.091 | 2.811 | 2.837 | 2.735 |
| 6.09 | 0.922 | 6.28 | 32.391 | P1 | 2.100 | 2.819 | 2.839 | 2.740 |
| 9.27 | 1.036 | 12.34 | 33.254 | P1 | 2.091 | 2.821 | 2.837 | 2.745 |
| 12.55 | 0.498 | 17.13 | 34.602 | P1 | 2.066 | 2.808 | 2.825 | 2.739 |

In the relaxed steps the other five stresses stay within 0.005 GPa of the unstrained cell's. The first step's rise in stress over its strain is 19.2 GPa, where the elastic tensor, calculated separately, gives 22.2 for a very small one. The work of a step is the mean of stress times volume at its two ends, times its logarithmic strain, summed over the components. Up to step 3 that comes to 12.0 meV per atom, against a rise in energy of 12.3.

The highest stress is 1.04 GPa, at step 3, so the peak lies at a strain between 6.1 and 12.6%. If the curve bends downwards, no step rises by more than the one before it, so the peak is at most 2 × 0.922 − 0.578 = 1.27 GPa. The strength is then 1.04 to 1.27 GPa. At step 4 the bond that has stretched most in proportion, which need not be the longest, is Ta–Br, from 2.71 Å at rest to 2.73.

### The pull along [0 1 0]

In Cartesian axes the pull is along (0.45, 0.89, 0.00). Each step adds a strain of 3% to the last cell. At step 3 the stress fell when the relaxation started from the guess, so that run is set aside, and from that step on the listings are of runs without one.

Step 1:

```
point 1
DAV:  12    -0.518874816864E+03   -0.19210E-06   -0.70622E-07   864   0.383E-03
   1 F= -.51887482E+03 E0= -.51887482E+03  d E =-.206855E-19
  in kB      -0.58668    -2.76984     0.17635    -1.55459    -0.10484     0.05082
  largest force 13.2 meV/Å
point 2
DAV:  10    -0.518875949227E+03    0.94319E-06   -0.38022E-06  1216   0.606E-03
   1 F= -.51887595E+03 E0= -.51887595E+03  d E =-.281483E-18
  in kB      -0.98064    -3.32860    -0.29306    -1.55515     0.01213     0.03647
  largest force 4.5 meV/Å
```

The last point's cell, positions and forces are:

```
  volume of cell :      853.67
      direct lattice vectors                 reciprocal lattice vectors
     6.575284228  0.118341159 -0.024285872     0.153483779 -0.077754523 -0.000085906
     3.338154280  6.589367169 -0.006588945    -0.002757148  0.153156226 -0.000179002
     0.023113444  0.023656002 19.884312391     0.000186545 -0.000044216  0.050290737

 POSITION                                       TOTAL-FORCE (eV/Angst)
 -----------------------------------------------------------------------------------
      5.27677      3.51397      1.53109        -0.001470     -0.001631     -0.000429
      3.15691      0.83329     18.39881         0.001484      0.001610     -0.000837
      4.16171      5.60825      3.06135        -0.003723     -0.002076      0.001297
      3.93111      1.95718     12.27070        -0.001361      0.000968      0.000101
      6.36478      6.38355     14.90595         0.001750     -0.000737      0.000646
      3.31298      5.77688     13.19337         0.001514      0.000333      0.001355
      7.48818      6.27959      5.18868         0.002456      0.002073     -0.000232
      4.26992      4.46831     19.45661        -0.000099      0.000600     -0.000739
      3.19292      2.09937      2.25950         0.000260      0.000482      0.000494
      6.38746      5.16132     11.52591         0.000422      0.001344      0.000163
      0.64710      0.06752      6.87722         0.000182      0.000304      0.001111
      4.02562      3.06774     15.78455        -0.001065      0.000120     -0.000754
      6.42929      2.65480      3.97935        -0.000998     -0.002114     -0.000443
      0.84428      1.46295     10.60375        -0.000771     -0.001433      0.000414
      6.60728      4.00866      7.75053         0.000548     -0.000126     -0.000754
      6.28322      1.65776      0.41800         0.000743      0.001635     -0.002355
      3.10968      4.41194      9.51626         0.000511      0.001314      0.000529
      7.53030      3.82331     17.42359        -0.000285     -0.001548      0.000253
      3.06820      3.32764      6.09041         0.000090      0.000990     -0.000505
      6.64898      0.40911     16.74979         0.001438     -0.001283      0.000311
      7.52529      2.57518     14.07170        -0.001013      0.000252      0.000141
      7.38241      5.08260      1.31185        -0.000919      0.000735     -0.001102
      4.17290      0.78240      8.61181        -0.000583     -0.002269      0.000430
      8.56691      4.26795      3.70545         0.000627      0.000108      0.000151
      1.95376      0.48875     12.51891         0.000571     -0.000969     -0.000805
      2.04521      1.77893     16.47411         0.000606      0.001775     -0.000498
      8.58748      5.47874      7.55300        -0.000916     -0.000456      0.002058
 -----------------------------------------------------------------------------------
    total drift:                               -0.002753      0.001934      0.003292
```

The levels, in eV, are:

```
on the mesh  k = 0.3333 0.3333 0.0000  highest filled -0.1869  lowest empty 2.0983
on the mesh  k = 0.0000 0.0000 0.0000  highest filled -0.2483  lowest empty 1.8825
```

The gap is 1.8825 − (-0.1869) = 2.0694 eV.

Step 2:

```
point 1
DAV:  11    -0.518799254391E+03   -0.56516E-06   -0.17371E-07   880   0.259E-03
   1 F= -.51879925E+03 E0= -.51879925E+03  d E =-.234603E-72
  in kB      -0.59362    -3.08811    -0.16924    -1.79889    -0.05649     0.04268
  largest force 15.4 meV/Å
point 2
DAV:  13    -0.518802857071E+03   -0.73994E-06   -0.97965E-08   784   0.169E-03
   1 F= -.51880286E+03 E0= -.51880286E+03  d E =-.484618E-71
  in kB      -1.17435    -3.90100    -0.37950    -1.97624     0.01620     0.08297
  largest force 8.8 meV/Å
point 3
DAV:  10    -0.518803300174E+03    0.44273E-06   -0.77930E-07   848   0.341E-03
   1 F= -.51880330E+03 E0= -.51880330E+03  d E =-.205605E-72
  in kB      -1.26650    -4.14607    -0.29873    -1.93887     0.00694     0.03765
  largest force 4.1 meV/Å
```

The last point's cell, positions and forces are:

```
  volume of cell :      864.14
      direct lattice vectors                 reciprocal lattice vectors
     6.565644512  0.280531735 -0.075724610     0.155759397 -0.080525701  0.000935200
     3.494432647  6.758656192 -0.048324503    -0.006463377  0.151300972  0.000112056
    -0.130070283 -0.020305789 19.915018076     0.000576574  0.000060947  0.050217189

 POSITION                                       TOTAL-FORCE (eV/Angst)
 -----------------------------------------------------------------------------------
      5.34425      3.68824      1.48317        -0.000785     -0.000186      0.001021
      3.07532      0.87762     18.39765         0.001116     -0.000660      0.001045
      4.18985      5.74967      3.02797         0.000571     -0.000219     -0.000224
      3.81112      2.04403     12.27428         0.000519      0.000531      0.000388
      6.46168      6.61233     14.86081        -0.000019     -0.000444      0.000597
      3.42611      5.92781     13.15720         0.000421     -0.000790     -0.000194
      7.53859      6.52626      5.12273        -0.001873      0.001144     -0.000080
      4.16428      4.59215     19.44611        -0.001031      0.000607     -0.000932
      3.29894      2.22459      2.22004         0.000236      0.000711      0.000287
      6.50519      5.40090     11.47350        -0.000199     -0.000053      0.000114
      0.53654      0.04361      6.90362         0.001461      0.000749      0.000498
      3.87927      3.15100     15.78726        -0.000269      0.000845     -0.000107
      6.53633      2.84741      3.92500         0.000289     -0.000031      0.000554
      0.73312      1.48262     10.61289        -0.000620      0.001498     -0.002230
      6.70929      4.22544      7.67794        -0.002137     -0.000662     -0.000708
      6.37499      1.85351      0.35861         0.000415      0.000216     -0.000906
      3.21023      4.52426      9.49635         0.000599     -0.002429      0.003272
      7.37205      3.98402     17.38984         0.000652     -0.000616     -0.000133
      3.18736      3.45364      6.06612         0.000750     -0.000307      0.000634
      6.56587      0.55390     16.70101         0.000988      0.000102     -0.000080
      7.38408      2.74372     14.03096         0.000980      0.000707     -0.000380
      7.40879      5.30896      1.25828         0.000174      0.001241     -0.001113
      4.04500      0.84251      8.59747        -0.000104      0.000407      0.000105
      8.62961      4.51952      3.63982        -0.001222     -0.002115     -0.000359
      1.87194      0.52658     12.52095        -0.000193     -0.000866      0.000793
      1.93552      1.80752     16.47959         0.000541      0.000384      0.000139
      8.65668      5.73814      7.48654        -0.001260      0.000235     -0.002000
 -----------------------------------------------------------------------------------
    total drift:                               -0.000509      0.001328      0.001761
```

The levels, in eV, are:

```
on the mesh  k = 0.3333 0.3333 0.0000  highest filled -0.2799  lowest empty 1.9962
on the mesh  k = 0.0000 0.0000 0.0000  highest filled -0.3568  lowest empty 1.8244
```

The gap is 1.8244 − (-0.2799) = 2.1043 eV.

Step 3:

```
point 1
DAV:  13    -0.518509714495E+03    0.38958E-06   -0.75664E-07   832   0.246E-03
   1 F= -.51850971E+03 E0= -.51850971E+03  d E =-.879330E-50
  in kB     -17.25587   -23.49182    -6.81672   -10.76960     0.36277     2.40324
  largest force 699.9 meV/Å
point 2
DAV:  12    -0.518723306398E+03   -0.12104E-05   -0.11511E-06   880   0.355E-03
   1 F= -.51872331E+03 E0= -.51872331E+03  d E =-.174574E-15
  in kB       0.62161    -2.41775     0.37580     0.09127    -0.55238    -0.70586
  largest force 136.6 meV/Å
point 3
DAV:  11    -0.518738238419E+03   -0.12288E-05   -0.88415E-07   880   0.663E-03
   1 F= -.51873824E+03 E0= -.51873824E+03  d E =-.795587E-21
  in kB      -1.37508    -3.31690    -0.01122    -1.51146    -0.10080     0.02532
  largest force 20.8 meV/Å
point 4
DAV:  13    -0.518745074029E+03   -0.12799E-05   -0.22789E-07   784   0.169E-03
   1 F= -.51874507E+03 E0= -.51874507E+03  d E =-.321450E-27
  in kB      -1.66139    -2.11567    -0.38057    -1.34284     0.09120     0.34303
  largest force 45.3 meV/Å
point 5
DAV:  12    -0.518746691707E+03   -0.75002E-06   -0.14164E-07   760   0.145E-03
   1 F= -.51874669E+03 E0= -.51874669E+03  d E =-.107342E-27
  in kB      -1.02329    -1.42193    -0.37977    -0.77897     0.01563     0.13195
  largest force 31.2 meV/Å
point 6
DAV:  10    -0.518747002237E+03    0.16655E-06   -0.16509E-07   760   0.161E-03
   1 F= -.51874700E+03 E0= -.51874700E+03  d E =-.317010E-28
  in kB      -0.38241    -0.78663    -0.34061    -0.22147     0.01028    -0.00120
  largest force 6.0 meV/Å
```

The last point's cell, positions and forces are:

```
  volume of cell :      858.61
      direct lattice vectors                 reciprocal lattice vectors
     6.500976993  0.559353273 -0.191557469     0.161457450 -0.087684625  0.003051222
     3.745261981  6.890816612 -0.157896263    -0.013072258  0.152246861  0.000925720
    -0.468553155 -0.162578722 20.121687966     0.001434488  0.000359938  0.049733932

 POSITION                                       TOTAL-FORCE (eV/Angst)
 -----------------------------------------------------------------------------------
      5.41622      3.88370      1.38402         0.001692      0.000876     -0.001646
      2.90399      0.89029     18.49089         0.000123      0.001878      0.000038
      4.20050      5.87811      2.96643         0.000739     -0.000279      0.000133
      3.50187      2.16892     12.36287         0.002153      0.002712     -0.000502
      6.57362      6.79930     14.83019        -0.000278      0.000954     -0.000230
      3.57158      5.94179     13.16230        -0.003073     -0.002935      0.000903
      7.49370      6.77248      5.01837        -0.000057     -0.001920     -0.000819
      3.83375      4.61007     19.57308         0.000386     -0.000911      0.001120
      3.45197      2.32830      2.15003        -0.000887     -0.000099     -0.000056
      6.65604      5.63194     11.42538         0.000040      0.001264      0.000397
      0.28088      0.05528      6.98935         0.003622      0.003162     -0.000862
      3.53498      3.23996     15.89285         0.003259      0.003306     -0.000930
      6.65898      3.08004      3.81480         0.000301     -0.000148     -0.000365
      6.94082      1.98553     10.54244        -0.000166     -0.001671      0.000124
      6.83631      4.41449      7.56911        -0.002488     -0.003100      0.000004
      6.51353      2.11166      0.22489        -0.000867      0.001016      0.001447
      3.38634      4.61101      9.47054        -0.000228      0.001655     -0.000286
      6.96079      4.13813     17.43011        -0.000515     -0.000743     -0.000053
      3.38204      3.56392      6.03125        -0.000471     -0.000251     -0.000128
     -0.15309      0.13114     16.88637        -0.004450     -0.003910      0.000674
      7.01146      2.94342     14.04653         0.000195     -0.000805      0.000088
      7.38958      5.59557      1.14671         0.000493     -0.000850      0.000707
      3.71732      0.92626      8.61983         0.000137     -0.000660     -0.000514
      8.67421      4.83355      3.51037        -0.000974      0.001229     -0.000142
      1.66535      0.53423     12.62016         0.000879      0.000017     -0.000568
      1.68737      1.77061     16.59424         0.000965      0.000627      0.000117
      8.68417      6.04190      7.36620        -0.000528     -0.000412      0.001349
 -----------------------------------------------------------------------------------
    total drift:                                0.001079     -0.002732      0.005809
```

The levels, in eV, are:

```
on the mesh  k = 0.0000 0.3333 0.0000  highest filled -0.2171  lowest empty 1.9486
```

The gap is 1.9486 − (-0.2171) = 2.1657 eV.

The table follows the longest of each kind of bond that the unstrained crystal has, which are the contacts within 1.2 times an atom's nearest distance and under 1 Å longer than the sum of the covalent radii, or else under 1.1 times that sum, counting only a cation's distances to anions. Together, the steps are:

| strain (%) | stress (GPa) | energy (meV/atom) | volume (Å³/atom) | space group | gap on the mesh (eV) | longest Lu–Br (Å) | longest Se–Br (Å) | longest Ta–Br (Å) |
| --- | --- | --- | --- | --- | --- | --- | --- | --- |
| 0.00 | -0.003 | 0.00 | 31.150 | P1 | 2.069 | 2.797 | 2.831 | 2.731 |
| 3.00 | 0.380 | 1.23 | 31.618 | P1 | 2.069 | 2.794 | 2.839 | 2.731 |
| 6.09 | 0.482 | 3.92 | 32.005 | P1 | 2.104 | 2.796 | 2.844 | 2.731 |
| 9.30 | 0.058 | 6.01 | 31.800 | P1 | 2.166 | 2.798 | 2.846 | 2.732 |

In the relaxed steps the other five stresses stay within 0.006 GPa of the unstrained cell's. The first step's rise in stress over its strain is 12.8 GPa, where the elastic tensor, calculated separately, gives 18.0 for a very small one. The work of a step is the mean of stress times volume at its two ends, times its logarithmic strain, summed over the components. Up to step 2 that comes to 3.7 meV per atom, against a rise in energy of 3.9.

The highest stress is 0.48 GPa, at step 2, so the peak lies at a strain between 3.0 and 9.3%. If the curve bends downwards, no step rises by more than the one before it, so the peak is at most 2 × 0.380 − (-0.003) = 0.76 GPa. The strength is then 0.48 to 0.76 GPa. At step 3 the bond that has stretched most in proportion, which need not be the longest, is Se–Br, from 2.83 Å at rest to 2.85.

### The pull along [1 0 0]

In Cartesian axes the pull is along (1.00, 0.00, 0.00). Each step adds a strain of 3% to the last cell.

Step 1:

```
point 1
DAV:  11    -0.518864418671E+03   -0.12791E-05   -0.17551E-06   920   0.510E-03
   1 F= -.51886442E+03 E0= -.51886442E+03  d E =-.142330E-13
  in kB      -5.10048     0.26468     0.15077    -0.00383    -0.02098    -0.00770
  largest force 13.1 meV/Å
point 2
DAV:  11    -0.518865828103E+03   -0.10044E-05   -0.87486E-07   880   0.339E-03
   1 F= -.51886583E+03 E0= -.51886583E+03  d E =-.280931E-13
  in kB      -5.69205    -0.26825    -0.28484     0.00594    -0.00760     0.00578
  largest force 6.3 meV/Å
point 3
DAV:   9    -0.518866032947E+03   -0.12308E-05   -0.10676E-07   760   0.208E-03
   1 F= -.51886603E+03 E0= -.51886603E+03  d E =-.434666E-13
  in kB      -5.52967    -0.30010    -0.33997     0.01790    -0.00084    -0.00053
  largest force 1.4 meV/Å
```

The last point's cell, positions and forces are:

```
  volume of cell :      856.09
      direct lattice vectors                 reciprocal lattice vectors
     6.773736181 -0.016437684  0.007007605     0.147444620 -0.076434103 -0.001050087
     3.303397397  6.372546396 -0.011136171     0.000380002  0.156726703  0.000312966
     0.120413093 -0.039845829 19.807730776    -0.000051950  0.000115155  0.050485886

 POSITION                                       TOTAL-FORCE (eV/Angst)
 -----------------------------------------------------------------------------------
      5.36837      3.32310      1.55657        -0.000062     -0.000075     -0.000448
      3.28605      0.69920     18.34339         0.000563      0.000296     -0.000175
      4.22231      5.40889      3.07312        -0.000326     -0.000215      0.000164
      4.06630      1.78179     12.22020         0.000920      0.000881      0.000234
      6.40986      6.02048     14.85357         0.000910     -0.000431     -0.000261
      3.32678      5.51434     13.14723        -0.000794     -0.000691      0.000153
      7.69171      5.99654      5.18245        -0.000510     -0.000000      0.000244
      4.46913      4.22306     19.40405        -0.000031      0.000536     -0.000211
      3.23582      1.95056      2.26046         0.000443     -0.000093      0.000016
      6.40070      4.80216     11.47871         0.000490     -0.000452     -0.000524
      0.70437      0.05072      6.85207         0.000559      0.000179      0.000279
      4.20541      2.88641     15.72983         0.000863      0.000412     -0.000278
      6.55339      2.46385      3.97654         0.000159     -0.000020      0.000150
      0.95407      1.36324     10.55689         0.000023      0.000123     -0.000197
      6.74245      3.75690      7.73977        -0.000483     -0.000155      0.000325
      6.35524      1.45914      0.43248         0.000025      0.000199     -0.000622
      3.06672      4.22029      9.47968         0.000055     -0.000467      0.000512
      7.90467      3.59272     17.40124        -0.000534      0.000223      0.000274
      3.00298      3.13192      6.05424         0.000437      0.000067     -0.000237
      6.94690      0.21345     16.73886        -0.000896     -0.001030      0.000047
      7.87499      2.35400     14.05399        -0.000996      0.000400      0.000314
      7.52733      4.82582      1.32355         0.000103      0.000137     -0.000413
      4.42268      0.71564      8.60391        -0.000226      0.000423      0.000646
      8.76218      3.98763      3.68771        -0.000320     -0.000216      0.000135
      2.04562      0.37290     12.47187        -0.000193      0.000381      0.000448
      2.18588      1.66119     16.42255         0.000094     -0.000112     -0.000292
      8.76470      5.17111      7.54584        -0.000273     -0.000300     -0.000282
 -----------------------------------------------------------------------------------
    total drift:                                0.000355      0.004976      0.001436
```

The levels, in eV, are:

```
on the mesh  k = 0.3333 0.3333 0.0000  highest filled -0.1982  lowest empty 2.0256
on the mesh  k = 0.0000 0.0000 0.0000  highest filled -0.2410  lowest empty 1.7668
```

The gap is 1.7668 − (-0.1982) = 1.9650 eV.

Step 2:

```
point 1
DAV:  11    -0.518749620592E+03   -0.12997E-05   -0.17970E-06   896   0.481E-03
   1 F= -.51874962E+03 E0= -.51874962E+03  d E =-.583903E-18
  in kB      -8.92103     0.23640     0.20538    -0.01756     0.01495     0.00514
  largest force 12.0 meV/Å
point 2
DAV:  10    -0.518751021181E+03    0.58766E-06   -0.40377E-06  1264   0.804E-03
   1 F= -.51875102E+03 E0= -.51875102E+03  d E =-.800096E-18
  in kB      -9.35673    -0.25741    -0.27713     0.00256     0.00233     0.01416
  largest force 6.0 meV/Å
point 3
DAV:   9    -0.518751212770E+03   -0.64442E-06   -0.11721E-07   760   0.228E-03
   1 F= -.51875121E+03 E0= -.51875121E+03  d E =-.983677E-18
  in kB      -9.19268    -0.28262    -0.32033     0.02416    -0.00345     0.00205
  largest force 2.0 meV/Å
```

The last point's cell, positions and forces are:

```
  volume of cell :      871.55
      direct lattice vectors                 reciprocal lattice vectors
     6.976962163 -0.023922927  0.010873090     0.143067778 -0.076695584 -0.001219511
     3.395603894  6.334406603 -0.015994664     0.000539562  0.157579971  0.000484600
     0.135092984 -0.060998328 19.684739037    -0.000078587  0.000170404  0.050801842

 POSITION                                       TOTAL-FORCE (eV/Angst)
 -----------------------------------------------------------------------------------
      5.52407      3.29920      1.56162         0.000173     -0.000437     -0.000216
      3.37349      0.67231     18.24940         0.000812      0.000264      0.000064
      4.31511      5.36193      3.06351        -0.000814     -0.000256      0.000369
      4.14385      1.71365     12.13048         0.000911      0.001378      0.000052
      6.55304      5.93734     14.76316         0.001014      0.000257     -0.000018
      3.45328      5.48087     13.06817        -0.000625     -0.000677      0.000337
      7.97834      5.97312      5.12711         0.000011     -0.000601     -0.000543
      4.64584      4.17861     19.28294         0.000148      0.000592      0.000181
      3.36978      1.93269      2.24839        -0.000019      0.000653      0.000113
      6.51690      4.71079     11.39069         0.000855     -0.000074     -0.000321
      0.69640      0.02432      6.81327         0.000577      0.000351      0.000175
      4.31336      2.82871     15.62724         0.000778      0.000837     -0.000279
      6.78016      2.46027      3.95612         0.000578      0.000061      0.000035
      1.01805      1.33456     10.46979        -0.000310      0.000224     -0.000031
      6.97690      3.75977      7.68713        -0.000528     -0.000643      0.000099
      6.49559      1.43029      0.42939         0.000128      0.000281     -0.000598
      3.10210      4.18585      9.43549         0.000161     -0.000374      0.000344
      8.22274      3.57846     17.30929        -0.000945      0.000079      0.000168
      3.02874      3.08512      6.01094         0.000224      0.000119     -0.000570
      7.21956      0.21290     16.66182        -0.000992     -0.001641      0.000387
      8.16975      2.33366     13.96707        -0.001035     -0.000136      0.000023
      7.71003      4.77743      1.30893         0.000328     -0.000250      0.000749
      4.61615      0.74061      8.55028        -0.000696     -0.000072      0.000382
      9.02332      3.94491      3.63632        -0.000467      0.000341     -0.000787
      2.10067      0.33766     12.38546        -0.000166      0.000536      0.000660
      2.27553      1.63862     16.32980         0.000310     -0.000310     -0.000231
      9.02510      5.13843      7.49802        -0.000411     -0.000507     -0.000545
 -----------------------------------------------------------------------------------
    total drift:                                0.001036      0.000213     -0.004560
```

The levels, in eV, are:

```
on the mesh  k = 0.3333 0.3333 0.0000  highest filled -0.3169  lowest empty 1.8124
on the mesh  k = 0.0000 0.0000 0.0000  highest filled -0.3696  lowest empty 1.5541
```

The gap is 1.5541 − (-0.3169) = 1.8710 eV.

Step 3:

```
point 1
DAV:   9    -0.518582195159E+03   -0.73274E-06   -0.60725E-06  1432   0.596E-03
   1 F= -.51858220E+03 E0= -.51858220E+03  d E =-.285279E-58
  in kB     -11.52342     0.32548     0.22436    -0.04603    -0.01940     0.00867
  largest force 18.1 meV/Å
point 2
DAV:  13    -0.518583956333E+03   -0.49409E-06   -0.16653E-07   784   0.125E-03
   1 F= -.51858396E+03 E0= -.51858396E+03  d E =-.148805E-57
  in kB     -11.99442    -0.34732    -0.37719    -0.00918     0.01083     0.01707
  largest force 6.8 meV/Å
point 3
DAV:   9    -0.518584148555E+03    0.45987E-06   -0.32917E-07   760   0.273E-03
   1 F= -.51858415E+03 E0= -.51858415E+03  d E =-.183770E-58
  in kB     -11.78088    -0.28399    -0.32667     0.03206    -0.01253    -0.00204
  largest force 3.3 meV/Å
```

The last point's cell, positions and forces are:

```
  volume of cell :      887.63
      direct lattice vectors                 reciprocal lattice vectors
     7.186273800 -0.027894868  0.008756492     0.138856603 -0.077056641 -0.001262599
     3.493895162  6.296402864 -0.023157314     0.000614393  0.158482283  0.000644641
     0.133522925 -0.080143034 19.575573899    -0.000061386  0.000221949  0.051085398

 POSITION                                       TOTAL-FORCE (eV/Angst)
 -----------------------------------------------------------------------------------
      5.67884      3.27876      1.56506        -0.000559     -0.001506      0.000611
      3.44813      0.64660     18.16520         0.002075      0.002529     -0.000450
      4.40258      5.31726      3.05264         0.000223      0.000440      0.000382
      4.21386      1.64708     12.04857         0.000949      0.001468     -0.000327
      6.69597      5.85643     14.67950         0.001065      0.000086      0.000078
      3.58451      5.44475     12.99429        -0.001120     -0.001165      0.000533
      8.27386      5.95638      5.06817        -0.000437      0.000353     -0.000012
      4.80952      4.14061     19.17365         0.000123     -0.000286      0.000825
      3.50189      1.92009      2.23499        -0.000111      0.000303     -0.000498
      6.63477      4.61866     11.30868         0.000953     -0.000432     -0.000088
      0.68131     -0.00077      6.77993         0.000819      0.000299      0.000312
      4.40873      2.77431     15.53435         0.001370      0.001483     -0.001012
      7.01372      2.45929      3.93453        -0.000184      0.000026      0.000176
      1.07905      1.30343     10.38865        -0.000358     -0.000259     -0.000312
      7.21989      3.76877      7.63155        -0.000714     -0.000483      0.000172
      6.63276      1.40383      0.42510         0.000140      0.000154     -0.000392
      3.13533      4.15506      9.39601        -0.000019     -0.000290      0.000349
      8.53657      3.56804     17.21906        -0.001262      0.000645      0.000100
      3.05193      3.04118      5.96978         0.000584     -0.000198     -0.000215
      0.30455      0.24210     16.57686        -0.001198     -0.002086      0.000976
      8.46365      2.31526     13.88043        -0.001178     -0.000315     -0.000034
      7.89242      4.73221      1.29233         0.000148      0.000055     -0.000198
      4.81152      0.77326      8.49428        -0.000633      0.000293      0.000290
      9.28684      3.90799      3.58212         0.000114     -0.000651     -0.000451
      2.15147      0.30141     12.30644        -0.000188      0.000098      0.000238
      2.35503      1.61679     16.24519         0.000188      0.000068     -0.000492
      9.29194      5.11214      7.44760        -0.000789     -0.000632     -0.000559
 -----------------------------------------------------------------------------------
    total drift:                                0.000174      0.002143     -0.000537
```

The levels, in eV, are:

```
on the mesh  k = 0.3333 0.3333 0.0000  highest filled -0.4387  lowest empty 1.5992
on the mesh  k = 0.0000 0.0000 0.0000  highest filled -0.4910  lowest empty 1.3509
```

The gap is 1.3509 − (-0.4387) = 1.7896 eV.

Step 4:

```
point 1
DAV:  10    -0.518374996773E+03    0.11551E-06   -0.40151E-06  1160   0.560E-03
   1 F= -.51837500E+03 E0= -.51837500E+03  d E =-.602975E-48
  in kB     -13.27571     0.25562     0.20009    -0.03167    -0.09111    -0.04736
  largest force 14.3 meV/Å
point 2
DAV:  12    -0.518377686970E+03    0.10034E-05   -0.42519E-07   880   0.341E-03
   1 F= -.51837769E+03 E0= -.51837769E+03  d E =-.264884E-45
  in kB     -13.79943    -0.29099    -0.29355    -0.05797    -0.00384    -0.00176
  largest force 13.6 meV/Å
point 3
DAV:   9    -0.518377887263E+03    0.19071E-06   -0.41694E-07   784   0.243E-03
   1 F= -.51837789E+03 E0= -.51837789E+03  d E =-.151738E-45
  in kB     -13.60059    -0.26850    -0.30852     0.02228    -0.00191    -0.00427
  largest force 2.0 meV/Å
```

The last point's cell, positions and forces are:

```
  volume of cell :      903.73
      direct lattice vectors                 reciprocal lattice vectors
     7.401837307 -0.029169560  0.003587132     0.134796595 -0.077553097 -0.001298731
     3.597558126  6.253582815 -0.035517153     0.000628334  0.159551988  0.000902064
     0.124043701 -0.110626813 19.480649267    -0.000023676  0.000305176  0.051334875

 POSITION                                       TOTAL-FORCE (eV/Angst)
 -----------------------------------------------------------------------------------
      5.83542      3.25763      1.56875        -0.000180     -0.000131     -0.001230
      3.53187      0.61314     18.08812        -0.000375      0.000268      0.000155
      4.48799      5.27076      3.04190         0.000866      0.000123      0.000065
      4.27962      1.56134     11.97050        -0.000275      0.000218     -0.000728
      6.84460      5.75714     14.60006        -0.000291      0.000609      0.000236
      3.71821      5.39033     12.92957         0.000047      0.000464     -0.000037
      8.57906      5.94102      5.00233         0.000107      0.000298      0.000176
      4.97260      4.09455     19.07868         0.000707     -0.000399     -0.000291
      3.63271      1.90775      2.21610        -0.000163     -0.000092     -0.000188
      6.74865      4.50021     11.23517         0.000563      0.000639      0.000022
      0.65995     -0.02697      6.75544         0.001905      0.000469     -0.000107
      4.50741      2.70700     15.44355        -0.000413     -0.000458     -0.000307
      7.25384      2.45922      3.91417        -0.000036      0.000265      0.000415
      1.13708      1.25455     10.31691        -0.001002     -0.000130     -0.000203
      7.46400      3.78505      7.57099        -0.000307     -0.000482      0.000523
      6.77082      1.37472      0.42414        -0.000301     -0.000585      0.000749
      3.15574      4.12259      9.35955         0.001048      0.000076      0.000073
      8.86498      3.55127     17.13160         0.000442     -0.000324     -0.000540
      3.06928      2.99597      5.92847         0.000813     -0.000843      0.000250
      0.37396      0.23550     16.51897        -0.000426      0.000685      0.000330
      8.76466      2.28395     13.79978        -0.000402     -0.000118     -0.000266
      8.07814      4.68312      1.27126         0.000281     -0.000429     -0.000137
      5.00892      0.81828      8.43319        -0.000566      0.000466      0.000642
      9.55550      3.87007      3.52254        -0.001311      0.000285     -0.000753
      2.19872      0.24765     12.23722        -0.000127     -0.000038      0.000912
      2.43974      1.58383     16.16823        -0.000561      0.000040      0.000640
      9.56128      5.08840      7.39323        -0.000045     -0.000875     -0.000402
 -----------------------------------------------------------------------------------
    total drift:                               -0.000347      0.005524     -0.006580
```

The levels, in eV, are:

```
on the mesh  k = 0.3333 0.3333 0.0000  highest filled -0.5577  lowest empty 1.3892
on the mesh  k = 0.0000 0.0000 0.0000  highest filled -0.5941  lowest empty 1.1560
```

The gap is 1.1560 − (-0.5577) = 1.7137 eV.

Step 5:

```
point 1
DAV:   9    -0.518125729054E+03   -0.82452E-06   -0.73882E-06  1432   0.706E-03
   1 F= -.51812573E+03 E0= -.51812573E+03  d E =-.183673E-37
  in kB     -13.82936     0.07279     0.01204     0.08437    -0.06809     0.07545
  largest force 20.8 meV/Å
point 2
DAV:  12    -0.518135819399E+03    0.76777E-06   -0.22164E-07   848   0.198E-03
   1 F= -.51813582E+03 E0= -.51813582E+03  d E =-.159481E-34
  in kB     -14.83699    -0.45340    -0.40777    -0.14564     0.06292     0.01474
  largest force 30.8 meV/Å
point 3
DAV:  11    -0.518139710336E+03   -0.65453E-06   -0.91506E-07   880   0.472E-03
   1 F= -.51813971E+03 E0= -.51813971E+03  d E =-.251600E-32
  in kB     -15.56200    -0.75472    -0.62746    -0.11995    -0.00479     0.11087
  largest force 50.3 meV/Å
point 4
DAV:   9    -0.518140932556E+03   -0.87306E-06   -0.93329E-07   880   0.329E-03
   1 F= -.51814093E+03 E0= -.51814093E+03  d E =-.274025E-36
  in kB     -14.89975    -0.26722    -0.34783     0.04825     0.02463    -0.02144
  largest force 9.1 meV/Å
point 5
DAV:  10    -0.518141350643E+03   -0.67681E-06   -0.41972E-07   784   0.308E-03
   1 F= -.51814135E+03 E0= -.51814135E+03  d E =-.173444E-36
  in kB     -14.81049    -0.15422    -0.25521     0.07372     0.01767    -0.00725
  largest force 9.8 meV/Å
point 6
DAV:  10    -0.518141652000E+03   -0.87721E-06   -0.39482E-06  1208   0.647E-03
   1 F= -.51814165E+03 E0= -.51814165E+03  d E =-.253427E-36
  in kB     -14.90806    -0.18648    -0.22123     0.06687    -0.01772     0.03388
  largest force 6.5 meV/Å
```

The last point's cell, positions and forces are:

```
  volume of cell :      918.54
      direct lattice vectors                 reciprocal lattice vectors
     7.623676527 -0.025067800 -0.010650827     0.130911229 -0.078282638 -0.001198108
     3.708880102  6.203134193 -0.053130570     0.000530726  0.160901663  0.001185891
     0.091801238 -0.143183677 19.386080820     0.000073378  0.000397967  0.051585994

 POSITION                                       TOTAL-FORCE (eV/Angst)
 -----------------------------------------------------------------------------------
      5.97943      3.22599      1.56986         0.002646      0.000392      0.001524
      3.59238      0.57540     18.00473         0.001025     -0.000945      0.001828
      4.55913      5.21083      3.02744         0.000637     -0.002105     -0.001029
      4.34345      1.47110     11.88577         0.005995      0.002506     -0.000201
      6.98878      5.65324     14.51250        -0.000268     -0.002786     -0.001966
      3.85402      5.33503     12.85115        -0.005016     -0.002227      0.000740
      8.89011      5.92329      4.92626         0.000202     -0.000962      0.000147
      5.11099      4.03762     18.97983        -0.000781      0.001018     -0.002189
      3.74307      1.88729      2.18791         0.002121     -0.001349      0.001205
      6.86386      4.37147     11.15737         0.000219     -0.003470     -0.000635
      4.34726      6.14420      6.67122        -0.001469     -0.000813      0.000984
      4.59826      2.63763     15.35011         0.002780      0.002946     -0.000828
      7.48687      2.45685      3.89836         0.000142     -0.000674     -0.000619
      1.19743      1.20507     10.23498        -0.001196      0.000921     -0.000389
      7.71803      3.81318      7.51043         0.002204      0.000676     -0.001103
      6.89186      1.32584      0.43245         0.000893     -0.000472     -0.000681
      3.18382      4.09086      9.32033         0.000311      0.000032     -0.001233
      9.19748      3.54957     17.02483        -0.002033      0.004351      0.000567
      3.08158      2.94087      5.88893         0.000965     -0.000445      0.000508
      0.42468      0.24547     16.44814        -0.002709     -0.000706     -0.000150
      9.07063      2.26268     13.69751        -0.001722      0.004761      0.002390
      8.25525      4.61442      1.24175        -0.000531     -0.000082     -0.000614
      5.22430      0.88196      8.36150         0.001675     -0.002712     -0.001626
      9.81614      3.82139      3.45917        -0.004076      0.002080      0.002390
      2.24247      0.19474     12.16170        -0.001480     -0.000920      0.000837
      2.51215      1.55539     16.08347        -0.001577     -0.001831     -0.001508
      9.84317      5.06841      7.32741         0.001040      0.002813      0.001650
 -----------------------------------------------------------------------------------
    total drift:                               -0.002324      0.003187      0.001607
```

The levels, in eV, are:

```
on the mesh  k = 0.3333 0.0000 0.0000  highest filled -0.6612  lowest empty 1.0436
on the mesh  k = 0.0000 0.0000 0.0000  highest filled -0.6676  lowest empty 0.9726
```

The gap is 0.9726 − (-0.6612) = 1.6338 eV.

Step 6:

```
point 1
DAV:  11    -0.517693212549E+03   -0.76972E-07   -0.39327E-07   832   0.215E-03
   1 F= -.51769321E+03 E0= -.51769321E+03  d E =-.124083E-54
  in kB     -37.10667    -9.03212    -7.13801    -3.77089     1.10930     1.39408
  largest force 704.7 meV/Å
point 2
DAV:  13    -0.517875332880E+03    0.86507E-07   -0.34800E-07   808   0.365E-03
   1 F= -.51787533E+03 E0= -.51787533E+03  d E =-.641647E-21
  in kB     -13.15253     0.32496    -0.02374     1.06431    -0.29667    -0.49301
  largest force 160.8 meV/Å
point 3
DAV:  11    -0.517881391064E+03    0.18522E-06   -0.42584E-07   808   0.429E-03
   1 F= -.51788139E+03 E0= -.51788139E+03  d E =-.957775E-18
  in kB     -16.43019    -0.38578    -0.23686    -0.20510    -0.00575     0.09032
  largest force 33.1 meV/Å
point 4
DAV:   8    -0.517881972480E+03    0.10243E-05   -0.34887E-06  1184   0.693E-03
   1 F= -.51788197E+03 E0= -.51788197E+03  d E =-.690467E-18
  in kB     -16.28973    -0.46237    -0.42364    -0.05413     0.00923     0.04462
  largest force 9.9 meV/Å
point 5
DAV:  11    -0.517882202848E+03   -0.69058E-06   -0.22064E-06   952   0.466E-03
   1 F= -.51788220E+03 E0= -.51788220E+03  d E =-.409145E-18
  in kB     -15.81039    -0.19209    -0.25293     0.04714     0.00425     0.01067
  largest force 11.5 meV/Å
point 6
DAV:  11    -0.517882313797E+03   -0.45425E-06   -0.11256E-07   760   0.114E-03
   1 F= -.51788231E+03 E0= -.51788231E+03  d E =-.298948E-18
  in kB     -15.85689    -0.23710    -0.28149     0.03034    -0.01226     0.02622
  largest force 2.7 meV/Å
```

The last point's cell, positions and forces are:

```
  volume of cell :      930.21
      direct lattice vectors                 reciprocal lattice vectors
     7.852363299  0.002806779 -0.031851183     0.127374200 -0.079743620 -0.001109202
     3.842044281  6.138037057 -0.082920902    -0.000051323  0.162973743  0.001708720
     0.041405041 -0.202404912 19.306159395     0.000209921  0.000568420  0.051802450

 POSITION                                       TOTAL-FORCE (eV/Angst)
 -----------------------------------------------------------------------------------
      6.14296      3.17542      1.56889        -0.000435     -0.000121     -0.000654
      3.61988      0.53282     17.92799        -0.000138      0.001254     -0.001180
      4.65481      5.12301      3.01458         0.000355      0.000859     -0.000299
      4.39797      1.32841     11.79887         0.000266     -0.000857      0.000147
      7.11829      5.52000     14.42427        -0.000378      0.000839      0.000320
      3.97228      5.27621     12.77563         0.000185     -0.000083      0.000379
      9.23921      5.91062      4.83382        -0.000164      0.000009      0.000327
      5.25358      3.93433     18.89135         0.000198     -0.000357      0.000782
      3.86640      1.84735      2.15517        -0.000983     -0.000022      0.000402
      6.94069      4.19101     11.08668        -0.000440      0.001209      0.000672
      4.46944      6.02782      6.61936         0.000806      0.000522     -0.000448
      4.68896      2.54180     15.25457         0.002480      0.000558     -0.000793
      7.74501      2.46047      3.88573        -0.001868     -0.001349      0.000214
      1.24411      1.14464     10.16014         0.000967     -0.001147      0.000048
      7.99584      3.87257      7.44332        -0.001624     -0.000635     -0.000458
      7.01844      1.24230      0.45402        -0.000256      0.000505      0.000688
      3.22379      4.04063      9.28055        -0.001199      0.001086     -0.000738
      9.55286      3.59411     16.89616         0.000891     -0.001581     -0.000581
      3.10484      2.86449      5.84981        -0.000720      0.000352      0.000549
      0.44611      0.28950     16.37684        -0.002034     -0.000922     -0.000222
      9.38446      2.26757     13.58211         0.001076     -0.001228     -0.000066
      8.45400      4.51362      1.18920         0.001273      0.000809     -0.000263
      5.47177      0.98150      8.28037         0.000314     -0.001074     -0.000583
     10.10067      3.77114      3.38609         0.000805      0.000312     -0.000563
      2.25908      0.12230     12.09595         0.000755     -0.000477     -0.000786
      2.56987      1.52995     15.99788         0.000040      0.000816      0.001599
     10.15811      5.05800      7.25087        -0.000171      0.000722      0.001509
 -----------------------------------------------------------------------------------
    total drift:                                0.002213     -0.002747     -0.001120
```

The levels, in eV, are:

```
on the mesh  k = 0.3333 0.0000 0.0000  highest filled -0.7034  lowest empty 0.8647
on the mesh  k = 0.0000 0.0000 0.0000  highest filled -0.7055  lowest empty 0.8061
```

The gap is 0.8061 − (-0.7034) = 1.5095 eV.

Step 7:

```
point 1
DAV:  12    -0.517411607546E+03   -0.29499E-06   -0.22230E-07   784   0.237E-03
   1 F= -.51741161E+03 E0= -.51741161E+03  d E =-.716398E-31
  in kB     -38.02059    -8.64467    -7.01461    -3.65074     1.08947     1.43893
  largest force 722.0 meV/Å
point 2
DAV:  13    -0.517598866863E+03   -0.11911E-05   -0.36675E-07   808   0.215E-03
   1 F= -.51759887E+03 E0= -.51759887E+03  d E =-.320838E-14
  in kB     -14.35900     0.05957     0.15730     0.83345    -0.24063    -0.43283
  largest force 127.0 meV/Å
point 3
DAV:  12    -0.517605092512E+03   -0.54412E-06   -0.16799E-07   784   0.225E-03
   1 F= -.51760509E+03 E0= -.51760509E+03  d E =-.458740E-12
  in kB     -17.17898    -0.38901    -0.29661    -0.14370     0.00568     0.06700
  largest force 50.2 meV/Å
point 4
DAV:  12    -0.517607154801E+03   -0.46430E-06   -0.12544E-07   784   0.140E-03
   1 F= -.51760715E+03 E0= -.51760715E+03  d E =-.401492E-13
  in kB     -17.52646    -0.59218    -0.49773    -0.19936     0.03746     0.13959
  largest force 33.6 meV/Å
point 5
DAV:  13    -0.517609882766E+03    0.24531E-06   -0.15834E-07   784   0.147E-03
   1 F= -.51760988E+03 E0= -.51760988E+03  d E =-.438765E-14
  in kB     -17.06891    -0.68728    -0.60963    -0.12846     0.03364     0.15879
  largest force 34.7 meV/Å
point 6
DAV:  13    -0.517613668104E+03    0.89773E-06   -0.10451E-06   832   0.428E-03
   1 F= -.51761367E+03 E0= -.51761367E+03  d E =-.494293E-16
  in kB     -16.41220    -0.91335    -0.78929    -0.11791    -0.01193     0.25125
  largest force 58.8 meV/Å
point 7
DAV:  12    -0.517620058566E+03   -0.36149E-06   -0.16650E-06  1024   0.702E-03
   1 F= -.51762006E+03 E0= -.51762006E+03  d E =-.379879E-71
  in kB     -15.73865    -0.99799    -0.73577     0.04157    -0.10839     0.25912
  largest force 76.6 meV/Å
point 8
DAV:  13    -0.517630755966E+03    0.10705E-06   -0.22098E-06   856   0.643E-03
   1 F= -.51763076E+03 E0= -.51763076E+03  d E =-.176379E-14
  in kB     -15.34231    -0.72374    -0.56954     0.06950    -0.15879     0.11484
  largest force 66.2 meV/Å
point 9
DAV:  13    -0.517641263496E+03   -0.65091E-06   -0.62528E-07   808   0.275E-03
   1 F= -.51764126E+03 E0= -.51764126E+03  d E =-.268249E-17
  in kB     -15.36281    -0.12620    -0.31362    -0.11090    -0.00093    -0.04357
  largest force 49.3 meV/Å
point 10
DAV:  11    -0.517647574234E+03   -0.64745E-06   -0.89353E-06  1560   0.828E-03
   1 F= -.51764757E+03 E0= -.51764757E+03  d E =-.278736E-17
  in kB     -15.35884    -0.03798    -0.25994    -0.30641     0.05248    -0.24454
  largest force 124.0 meV/Å
point 11
DAV:  10    -0.517648375178E+03   -0.16011E-06   -0.69252E-06  1256   0.101E-02
   1 F= -.51764838E+03 E0= -.51764838E+03  d E =-.336715E-16
  in kB     -14.74849     1.43600     0.42570    -0.25052     0.10863    -0.46394
  largest force 147.4 meV/Å
point 12
DAV:  11    -0.517655081115E+03    0.12191E-06   -0.67748E-07   776   0.350E-03
   1 F= -.51765508E+03 E0= -.51765508E+03  d E =-.134506E-13
  in kB     -16.70694    -1.73004    -1.24561    -0.29134     0.11968     0.09956
  largest force 111.5 meV/Å
point 13
DAV:  12    -0.517659435712E+03   -0.59662E-06   -0.22514E-07   784   0.247E-03
   1 F= -.51765944E+03 E0= -.51765944E+03  d E =-.277207E-16
  in kB     -15.44307    -2.13183    -1.09592    -0.42258     0.06417    -0.08219
  largest force 128.7 meV/Å
point 14
DAV:  12    -0.517664335409E+03    0.10901E-05   -0.44618E-07   832   0.262E-03
   1 F= -.51766434E+03 E0= -.51766434E+03  d E =-.883766E-18
  in kB     -15.34983    -1.14158    -0.64912    -0.37409    -0.01164     0.01975
  largest force 99.1 meV/Å
point 15
DAV:  13    -0.517672630416E+03    0.11715E-05   -0.68286E-07   784   0.353E-03
   1 F= -.51767263E+03 E0= -.51767263E+03  d E =-.205545E-21
  in kB     -14.76070    -0.25396    -0.10420    -0.14109    -0.31033     0.14716
  largest force 85.6 meV/Å
point 16
DAV:  13    -0.517677354472E+03    0.25211E-07   -0.37964E-07   784   0.394E-03
   1 F= -.51767735E+03 E0= -.51767735E+03  d E =-.904675E-28
  in kB     -13.42178     0.11935     0.16721    -0.05070    -0.42836    -0.03668
  largest force 168.6 meV/Å
point 17
DAV:  10    -0.517684079172E+03    0.12722E-05   -0.65798E-06  1400   0.730E-03
   1 F= -.51768408E+03 E0= -.51768408E+03  d E =-.700170E-27
  in kB     -15.56403    -1.26510    -0.85403    -0.28636    -0.28506     0.36926
  largest force 132.8 meV/Å
point 18
DAV:  14    -0.517681332437E+03   -0.41621E-06   -0.22414E-07   760   0.250E-03
   1 F= -.51768133E+03 E0= -.51768133E+03  d E =-.350349E-25
  in kB     -13.60288     1.68518    -0.02413    -0.39412     0.68840    -0.51740
  largest force 333.0 meV/Å
point 19
DAV:  12    -0.517684079729E+03    0.99618E-06   -0.23014E-06   904   0.404E-03
   1 F= -.51768408E+03 E0= -.51768408E+03  d E =-.104932E-26
  in kB     -15.52927    -1.23142    -0.82068    -0.28459    -0.28686     0.36937
  largest force 132.9 meV/Å
```

The last point's cell, positions and forces are:

```
  volume of cell :      900.47
      direct lattice vectors                 reciprocal lattice vectors
     8.087616692  0.220654401  0.169624225     0.126074128 -0.085440131 -0.004636586
     4.120750268  6.080519244 -0.000079069    -0.004622605  0.167592396  0.002392697
     0.515628826 -0.252332341 18.670368973    -0.001145430  0.000776951  0.053602940

 POSITION                                       TOTAL-FORCE (eV/Angst)
 -----------------------------------------------------------------------------------
      6.52734      3.16118      1.63445         0.006663     -0.027733     -0.011839
      3.78083      0.98156     17.48773        -0.031290      0.019268     -0.027295
      4.95795      5.02495      3.04448         0.002302     -0.008031     -0.004045
      5.01790      0.13204     11.56861        -0.109328     -0.003152     -0.007499
      7.34155      5.44492     14.45706        -0.030356      0.026130     -0.013036
      4.37852      5.68623     12.64161         0.119732      0.013829     -0.055925
      9.79451      6.08849      4.90716         0.001864     -0.011259      0.001240
      6.17204      3.81485     18.27190        -0.003955      0.011924      0.002745
      4.18887      1.81872      2.16896        -0.005184     -0.001641     -0.007841
      6.90471      3.46945     11.34962        -0.030377      0.114437      0.023572
      4.80571      5.85195      6.51011        -0.037258     -0.017844      0.004996
      5.51392      2.09437     14.58718        -0.074866      0.003106      0.043299
      8.14730      2.67036      4.02120         0.016037     -0.001343      0.004790
      2.00190      0.67516      9.71178         0.023455     -0.021023      0.035379
      8.44418      4.20516      7.61934         0.026492      0.018827     -0.009197
      7.32320      1.11934      0.63904         0.005002      0.016710      0.002762
      3.44021      4.04489      9.22512        -0.010937     -0.003037      0.007346
     11.15514      4.54238     16.07876         0.016962     -0.059013      0.002401
      3.22203      2.78379      5.78501         0.002723     -0.007386      0.003577
      8.83640      1.87982     15.89638         0.095836     -0.012307     -0.012003
      2.52078      2.35146     12.78786         0.005726     -0.029362      0.013441
      8.88616      4.40917      1.16154         0.000648     -0.000860      0.003391
      5.83892      1.32820      8.19773         0.009700     -0.017626     -0.009205
     10.54675      3.90558      3.47841        -0.006755     -0.000122      0.013661
      6.72070      5.82826     11.86280        -0.001657     -0.042986     -0.019861
      3.17214      1.95886     15.35819        -0.001034      0.024854      0.017537
     10.67151      5.25244      7.35619         0.009853      0.015642     -0.002391
 -----------------------------------------------------------------------------------
    total drift:                                0.003314     -0.001204      0.000429
```

The levels, in eV, are:

```
on the mesh  k = 0.3333 0.0000 0.0000  highest filled -0.4512  lowest empty 0.9159
on the mesh  k = 0.0000 0.0000 0.0000  highest filled -0.4753  lowest empty 0.8718
```

The gap is 0.8718 − (-0.4512) = 1.3230 eV.

The table follows the longest of each kind of bond that the unstrained crystal has, which are the contacts within 1.2 times an atom's nearest distance and under 1 Å longer than the sum of the covalent radii, or else under 1.1 times that sum, counting only a cation's distances to anions. Together, the steps are:

| strain (%) | stress (GPa) | energy (meV/atom) | volume (Å³/atom) | space group | gap on the mesh (eV) | longest Lu–Br (Å) | longest Se–Br (Å) | longest Ta–Br (Å) |
| --- | --- | --- | --- | --- | --- | --- | --- | --- |
| 0.00 | -0.003 | 0.00 | 31.150 | P1 | 2.069 | 2.797 | 2.831 | 2.731 |
| 3.00 | 0.523 | 1.60 | 31.707 | P1 | 1.965 | 2.796 | 2.828 | 2.730 |
| 6.09 | 0.889 | 5.85 | 32.279 | P1 | 1.871 | 2.799 | 2.831 | 2.731 |
| 9.27 | 1.149 | 12.04 | 32.875 | P1 | 1.790 | 2.805 | 2.840 | 2.731 |
| 12.55 | 1.331 | 19.68 | 33.472 | P1 | 1.714 | 2.813 | 2.855 | 2.732 |
| 15.92 | 1.462 | 28.43 | 34.020 | P1 | 1.634 | 2.825 | 2.879 | 2.734 |
| 19.40 | 1.558 | 38.04 | 34.452 | P1 | 1.510 | 2.844 | 2.906 | 2.737 |
| 22.98 | 1.524 | 45.38 | 33.351 | P1 | 1.323 | 2.895 | 2.926 | 2.764 |

At step 7 the atoms were still moving when the relaxation stopped, with a force of 133 meV/Å, so that row is no relaxed state. In the relaxed steps the other five stresses stay within 0.007 GPa of the unstrained cell's. The first step's rise in stress over its strain is 17.5 GPa, where the elastic tensor, calculated separately, gives 21.6 for a very small one. The work of a step is the mean of stress times volume at its two ends, times its logarithmic strain, summed over the components. Up to step 6 that comes to 37.7 meV per atom, against a rise in energy of 38.0.

The stress was at its highest in the last relaxed step, and the next step did not settle, so that stress, 1.56 GPa at a strain of 19.4%, is only a lower bound on this path's strength.

### The shear on (0 0 −1) along [1 0 0]

In Cartesian axes the plane's normal is (0.00, 0.00, -1.00), and the side that it faces slides along (1.00, 0.00, 0.00). Each step adds a strain of 4% to the last cell. Step 4, where the stress falls, started without a guess.

Step 1:

```
point 1
DAV:  10    -0.518879226292E+03    0.63984E-06   -0.27672E-06  1024   0.493E-03
   1 F= -.51887923E+03 E0= -.51887923E+03  d E =-.206297E-16
  in kB      -0.17787    -0.17399    -0.38252    -0.07220    -0.01939     2.30677
  largest force 16.5 meV/Å
point 2
DAV:  10    -0.518880052731E+03    0.40313E-06   -0.93262E-07   784   0.397E-03
   1 F= -.51888005E+03 E0= -.51888005E+03  d E =-.249140E-16
  in kB      -0.26245    -0.25783    -0.30867     0.00746     0.01770     2.77485
  largest force 3.5 meV/Å
```

The last point's cell, positions and forces are:

```
  volume of cell :      842.97
      direct lattice vectors                 reciprocal lattice vectors
     6.576322217  0.016334744 -0.001090153     0.152252289 -0.076788372  0.005316264
     3.238432225  6.420608824 -0.005759967    -0.000387331  0.155943905  0.000081102
    -0.704105810 -0.012144837 19.989440839     0.000008192  0.000040748  0.050026725

 POSITION                                       TOTAL-FORCE (eV/Angst)
 -----------------------------------------------------------------------------------
      5.13980      3.37456      1.55633         0.002038      0.000778      0.001156
      2.44342      0.71725     18.49279         0.000211     -0.001159     -0.000765
      4.03015      5.45816      3.11108        -0.000207     -0.000198      0.000655
      3.47325      1.88523     12.43028        -0.001187      0.000538      0.003239
      5.67737      6.14017     15.01394         0.000471     -0.001225     -0.002055
      2.70774      5.56006     13.19425         0.000450     -0.001144     -0.001695
      7.26393      6.03607      5.22477        -0.000201      0.001876      0.000221
      3.43414      4.32053     19.58667         0.000048      0.001157     -0.001196
      3.02353      1.98885      2.25849         0.000031     -0.000208      0.000665
      5.83616      4.95548     11.59612        -0.000375      0.001163      0.001226
      0.45999      0.06724      6.97596        -0.000429      0.000089      0.002751
      3.40165      2.98946     15.94275         0.000995      0.000405      0.001524
      6.24182      2.47287      3.99525        -0.000379     -0.000738     -0.001346
      0.43495      1.44636     10.66776        -0.000185      0.000540      0.000145
      6.28123      3.75888      7.73830        -0.000997     -0.000114     -0.001937
      6.16194      1.52893      0.43223         0.000011      0.001143     -0.000936
      2.73754      4.21848      9.56264        -0.001354     -0.001360      0.001065
      6.86122      3.63149     17.54421         0.000956     -0.001171     -0.001931
      2.80269      3.17219      6.13779        -0.000986      0.000349     -0.000143
      5.97655      0.25456     16.78027         0.001750      0.000057     -0.002981
      6.98259      2.41853     14.14951         0.000635      0.000718      0.002199
      7.26171      4.91115      1.35855        -0.000752      0.000261      0.000668
      3.93239      0.67121      8.67564        -0.001375     -0.001368      0.000576
      8.41225      4.04689      3.74963         0.000056      0.000075      0.000544
      1.47901      0.43268     12.59813        -0.000034     -0.002342     -0.000927
      1.39293      1.70690     16.55753         0.001149      0.001983      0.000169
      8.27164      5.21638      7.61066        -0.000342     -0.000106     -0.000891
 -----------------------------------------------------------------------------------
    total drift:                                0.000244      0.002892     -0.003611
```

The levels, in eV, are:

```
on the mesh  k = 0.3333 0.3333 0.0000  highest filled -0.0621  lowest empty 2.2064
on the mesh  k = 0.0000 0.0000 0.0000  highest filled -0.1009  lowest empty 1.9690
```

The gap is 1.9690 − (-0.0621) = 2.0311 eV.

Step 2:

```
point 1
DAV:  11    -0.518796935153E+03   -0.71561E-06   -0.16633E-06   896   0.445E-03
   1 F= -.51879694E+03 E0= -.51879694E+03  d E =-.129304E-68
  in kB       0.06616    -0.00812    -0.22687    -0.08839     0.00733     4.49177
  largest force 20.2 meV/Å
point 2
DAV:  10    -0.518798343396E+03   -0.13420E-05   -0.75550E-07   904   0.351E-03
   1 F= -.51879834E+03 E0= -.51879834E+03  d E =-.102687E-70
  in kB      -0.30943    -0.29286    -0.30849     0.00723     0.00716     4.88206
  largest force 4.7 meV/Å
```

The last point's cell, positions and forces are:

```
  volume of cell :      849.17
      direct lattice vectors                 reciprocal lattice vectors
     6.593186627  0.042016823 -0.001060813     0.152166318 -0.077319339  0.011521982
     3.271712646  6.439877551  0.007169672    -0.000992835  0.155787137 -0.000253054
    -1.507631385  0.022984416 20.064937890     0.000008400 -0.000059754  0.049838880

 POSITION                                       TOTAL-FORCE (eV/Angst)
 -----------------------------------------------------------------------------------
      5.07712      3.40783      1.57886         0.002343      0.001441      0.000113
      1.68590      0.72661     18.56254         0.000074      0.000123     -0.001946
      3.94331      5.46644      3.15350        -0.000611      0.000618      0.001741
      2.95747      1.95969     12.58002        -0.000918     -0.001778      0.002394
      5.08589      6.21533     15.10877         0.000588     -0.002437     -0.003922
      2.21576      5.62493     13.17644         0.001767     -0.000381     -0.002986
      7.15354      6.06440      5.22936         0.000170      0.000260      0.001387
      2.58055      4.40348     19.68564         0.000163      0.001829     -0.001675
      2.95550      2.01414      2.26232        -0.000070      0.000658     -0.000333
      5.39974      5.07350     11.66055        -0.001753      0.000227      0.000995
      0.22442      0.04905      7.06754        -0.001599     -0.000529      0.002948
      2.71053      3.05657     16.08012         0.000385     -0.000395      0.002490
      6.17345      2.48778      4.00479         0.000352      0.000371     -0.000587
     -0.02001      1.55043     10.71145         0.000442     -0.001451     -0.000317
      6.08450      3.76608      7.68682        -0.001935      0.000099     -0.001814
      6.11960      1.57748      0.44516         0.000738      0.002169     -0.000889
      2.46518      4.17536      9.60560        -0.002556     -0.001245      0.001689
      6.14226      3.67916     17.61120         0.003197     -0.001985     -0.000880
      2.64788      3.17104      6.18272        -0.001151      0.000720      0.000345
      5.28783      0.32533     16.75330         0.002808      0.001240     -0.002136
      6.40165      2.50010     14.18192         0.000902      0.001725      0.003490
      7.19134      4.95363      1.39469        -0.000613      0.001033     -0.000460
      3.65644      0.63705      8.69339        -0.001343     -0.001732      0.000176
      8.34217      4.07369      3.77512        -0.000384      0.000494      0.000063
      0.96467      0.50103     12.65425        -0.001904     -0.001839      0.000686
      0.69102      1.75364     16.61655         0.001688      0.001401      0.000913
      8.07170      5.22808      7.64054        -0.000779     -0.000635     -0.001485
 -----------------------------------------------------------------------------------
    total drift:                               -0.001640     -0.000659     -0.005564
```

The levels, in eV, are:

```
on the mesh  k = 0.3333 0.3333 0.0000  highest filled -0.0770  lowest empty 2.1358
on the mesh  k = 0.0000 0.0000 0.0000  highest filled -0.1418  lowest empty 1.9050
```

The gap is 1.9050 − (-0.0770) = 1.9820 eV.

Step 3:

```
point 1
DAV:  12    -0.518679371836E+03   -0.14613E-06   -0.53304E-07   824   0.216E-03
   1 F= -.51867937E+03 E0= -.51867937E+03  d E =-.151637E-11
  in kB       0.26634     0.02531    -0.11021     0.04047     0.00115     5.18389
  largest force 26.8 meV/Å
point 2
DAV:  11    -0.518681587839E+03   -0.11675E-05   -0.70608E-07   856   0.273E-03
   1 F= -.51868159E+03 E0= -.51868159E+03  d E =-.599888E-11
  in kB      -0.34994    -0.26351    -0.26133     0.02993     0.01649     5.53657
  largest force 4.8 meV/Å
point 3
DAV:  10    -0.518682036819E+03    0.35848E-06   -0.19079E-06   880   0.401E-03
   1 F= -.51868204E+03 E0= -.51868204E+03  d E =-.692703E-11
  in kB      -0.38554    -0.33411    -0.34550     0.01881     0.00119     5.57590
  largest force 4.8 meV/Å
point 4
DAV:  10    -0.518682171868E+03    0.11544E-05   -0.26207E-07   760   0.292E-03
   1 F= -.51868217E+03 E0= -.51868217E+03  d E =-.562402E-11
  in kB      -0.32402    -0.32476    -0.37089     0.01732    -0.01533     5.61509
  largest force 2.9 meV/Å
```

The last point's cell, positions and forces are:

```
  volume of cell :      859.39
      direct lattice vectors                 reciprocal lattice vectors
     6.625358350  0.067435395 -0.000838210     0.151729923 -0.077854139  0.017878346
     3.311732168  6.462857445  0.037550330    -0.001583352  0.155547628 -0.001025498
    -2.321302188  0.109393014 20.176793931     0.000009250 -0.000292719  0.049564539

 POSITION                                       TOTAL-FORCE (eV/Angst)
 -----------------------------------------------------------------------------------
      5.05503      3.44481      1.60829        -0.000649     -0.000093     -0.000054
      0.90733      0.79521     18.67100        -0.001041     -0.000507     -0.000560
      3.89906      5.47262      3.21293         0.000173     -0.000013     -0.000171
      2.37479      2.11585     12.78621         0.000399     -0.000218     -0.000501
      4.43919      6.35718     15.24933        -0.000328     -0.000103      0.000873
      1.66103      5.78694     13.19727         0.000633     -0.000248     -0.001157
      7.12077      6.08536      5.25509        -0.000354      0.000651      0.000443
      1.74629      4.54678     19.83530        -0.000007     -0.000410      0.000387
      2.92998      2.03969      2.27119        -0.000252     -0.000029      0.000397
      4.89621      5.29105     11.77785         0.001361     -0.000845     -0.001031
      3.33949      6.45198      7.23267         0.000274      0.000602     -0.000244
      1.99112      3.17616     16.25925        -0.000341     -0.000669      0.000482
      6.15879      2.49994      4.01097        -0.000025     -0.000165      0.000702
      6.08321      1.83145     10.80328         0.000901      0.000237     -0.000632
      5.94604      3.73767      7.61289         0.000302      0.000425      0.001175
      6.10799      1.63249      0.45461        -0.000498     -0.000423      0.000156
      2.21798      4.06529      9.65843         0.000095      0.000306      0.000606
      5.41988      3.79046     17.72550        -0.000498     -0.000288      0.000020
      2.53796      3.14652      6.22595        -0.000301      0.000313      0.000665
      4.58467      0.46222     16.77441         0.000545     -0.000205     -0.000464
      5.78782      2.66268     14.27167         0.000527     -0.000869     -0.001847
      7.16546      4.99784      1.44074        -0.000726     -0.000504     -0.000092
      3.42658      0.54628      8.71231        -0.000257      0.001550      0.001079
      1.70239      4.02966      3.80680        -0.000270      0.002558     -0.001337
      0.37964      0.66283     12.74963        -0.000345      0.001063      0.001215
     -0.03905      1.86023     16.72074         0.000297     -0.001742      0.000012
      7.93130      5.19611      7.68549         0.000385     -0.000374     -0.000122
 -----------------------------------------------------------------------------------
    total drift:                                0.001489      0.000225     -0.004497
```

The levels, in eV, are:

```
on the mesh  k = 0.3333 0.3333 0.0000  highest filled -0.1251  lowest empty 2.0293
on the mesh  k = 0.0000 0.0000 0.0000  highest filled -0.2140  lowest empty 1.8029
```

The gap is 1.8029 − (-0.1251) = 1.9280 eV.

Step 4:

```
point 1
DAV:  10    -0.518438813528E+03   -0.93136E-07   -0.29326E-06  1008   0.561E-03
   1 F= -.51843881E+03 E0= -.51843881E+03  d E =-.289060E-55
  in kB      -0.85286    -2.37387     4.65816    -0.13499    -3.58941    17.09357
  largest force 454.2 meV/Å
point 2
DAV:  13    -0.518556917987E+03    0.50350E-08   -0.49864E-07   848   0.278E-03
   1 F= -.51855692E+03 E0= -.51855692E+03  d E =-.271378E-47
  in kB       0.04460    -0.43048     0.20060    -0.22647     0.09113     5.71269
  largest force 50.5 meV/Å
point 3
DAV:  13    -0.518561673772E+03   -0.84197E-07   -0.41109E-07   784   0.220E-03
   1 F= -.51856167E+03 E0= -.51856167E+03  d E =-.196220E-44
  in kB      -0.24314    -0.13775    -0.24831     0.07251     0.12149     5.52289
  largest force 26.3 meV/Å
point 4
DAV:  11    -0.518564617602E+03    0.12532E-05   -0.36297E-06  1312   0.180E-02
   1 F= -.51856462E+03 E0= -.51856462E+03  d E =-.127177E-43
  in kB      -0.49139    -0.36716    -0.58313     0.06887     0.11572     5.19036
  largest force 21.8 meV/Å
point 5
DAV:  12    -0.518568496593E+03   -0.12770E-05   -0.25079E-06  1152   0.113E-02
   1 F= -.51856850E+03 E0= -.51856850E+03  d E =-.402985E-43
  in kB      -0.46251    -0.39827    -0.53574    -0.04969     0.05493     4.78741
  largest force 16.8 meV/Å
point 6
DAV:  11    -0.518574444586E+03   -0.78717E-06   -0.12162E-05  1576   0.129E-02
   1 F= -.51857444E+03 E0= -.51857444E+03  d E =-.135710E-43
  in kB      -0.32371    -0.42408    -0.37121    -0.08050    -0.02447     4.50806
  largest force 15.6 meV/Å
point 7
DAV:  14    -0.518585820369E+03   -0.48918E-06   -0.51167E-07   824   0.298E-03
   1 F= -.51858582E+03 E0= -.51858582E+03  d E =-.983245E-46
  in kB      -0.11375    -0.18446    -0.08385     0.04470    -0.07801     4.22623
  largest force 27.4 meV/Å
point 8
DAV:  13    -0.518598148451E+03   -0.13074E-05   -0.25112E-06  1016   0.527E-03
   1 F= -.51859815E+03 E0= -.51859815E+03  d E =-.451144E-48
  in kB       0.02861    -0.04400    -0.00841     0.13526    -0.09611     3.93068
  largest force 24.9 meV/Å
point 9
DAV:  13    -0.518609241765E+03   -0.34481E-06   -0.57286E-07   848   0.301E-03
   1 F= -.51860924E+03 E0= -.51860924E+03  d E =-.721068E-51
  in kB      -0.08029    -0.23199    -0.20571     0.13310    -0.09164     3.86111
  largest force 16.8 meV/Å
point 10
DAV:  13    -0.518613556737E+03   -0.33050E-06   -0.59360E-07   848   0.395E-03
   1 F= -.51861356E+03 E0= -.51861356E+03  d E =-.455098E-51
  in kB      -0.33999    -0.44948    -0.54194     0.08535    -0.08764     3.58401
  largest force 38.9 meV/Å
point 11
DAV:  10    -0.518614497690E+03    0.84735E-06   -0.72678E-06  1376   0.951E-03
   1 F= -.51861450E+03 E0= -.51861450E+03  d E =-.215853E-50
  in kB      -0.41030    -0.40153    -0.42383    -0.10021    -0.02986     3.59888
  largest force 15.6 meV/Å
```

The last point's cell, positions and forces are:

```
  volume of cell :      867.23
      direct lattice vectors                 reciprocal lattice vectors
     6.680575850 -0.100337480  0.000821431     0.148549180 -0.075597722  0.025138625
     3.175599208  6.297184950  0.171854224     0.002369420  0.157723369 -0.004291754
    -3.157168602  0.604549611 20.474364596    -0.000025848 -0.001320838  0.048876579

 POSITION                                       TOTAL-FORCE (eV/Angst)
 -----------------------------------------------------------------------------------
      5.04586      3.19578      1.68366        -0.000476      0.000739     -0.003070
     -0.08748      1.29891     18.97430        -0.000007      0.003583     -0.007397
      3.92940      5.19403      3.35937        -0.000742     -0.005367      0.000903
      1.48737      2.80599     13.23856        -0.005189     -0.003454      0.008183
      0.10690      0.51546     15.47934        -0.000199      0.001578     -0.003568
      7.21190      6.35056     13.50349         0.010858      0.004578     -0.007835
      7.22249      5.62695      5.43715         0.003353     -0.003756      0.002770
      0.88081      4.86526     20.26079         0.002799     -0.004847      0.005262
      2.89519      1.81343      2.31158        -0.000294      0.001506      0.000751
      3.74027      5.94110     12.07003         0.010192     -0.003518      0.003053
      3.39195      5.93468      7.46423        -0.008263     -0.004556      0.005758
      1.07016      3.73340     16.67293        -0.004844     -0.004135      0.000985
      6.15401      2.15002      4.02281         0.000507      0.001349     -0.002657
      5.30367      2.63478     11.17429        -0.011613      0.010428      0.000960
      5.95097      3.18787      7.60154         0.005344      0.005591     -0.003966
      6.06385      1.41092      0.45271        -0.000623      0.003543      0.001897
      2.12857      3.40641      9.70590         0.008162     -0.009946     -0.006551
      4.55180      4.21657     18.12921         0.000813     -0.000552     -0.002052
      2.49986      2.73482      6.23738        -0.003381      0.004536      0.000172
      3.63621      0.95366     17.04381         0.004818      0.006689     -0.001349
      4.92460      3.23261     14.64834         0.001499     -0.000043     -0.001711
      7.19881      4.70271      1.54994        -0.001097     -0.003318      0.002778
      6.88212      6.34394      9.00975        -0.007468     -0.001043     -0.000230
      1.68728      3.78967      3.87453         0.000159      0.004812      0.000544
     -0.56172      1.44661     13.04874        -0.008548     -0.000059      0.005091
     -1.00242      2.46082     17.06316        -0.003310     -0.000732      0.001937
      1.30741      4.65851      7.80753         0.007547     -0.003606     -0.000659
 -----------------------------------------------------------------------------------
    total drift:                               -0.000227     -0.000027     -0.004171
```

The levels, in eV, are:

```
on the mesh  k = 0.3333 0.3333 0.0000  highest filled -0.1850  lowest empty 1.9648
on the mesh  k = 0.0000 0.0000 0.0000  highest filled -0.2416  lowest empty 1.7126
```

The gap is 1.7126 − (-0.1850) = 1.8976 eV.

The table follows the longest of each kind of bond that the unstrained crystal has, which are the contacts within 1.2 times an atom's nearest distance and under 1 Å longer than the sum of the covalent radii, or else under 1.1 times that sum, counting only a cation's distances to anions. Together, the steps are:

| strain (%) | stress (GPa) | energy (meV/atom) | volume (Å³/atom) | space group | gap on the mesh (eV) | longest Lu–Br (Å) | longest Se–Br (Å) | longest Ta–Br (Å) |
| --- | --- | --- | --- | --- | --- | --- | --- | --- |
| 0.00 | 0.000 | 0.00 | 31.150 | P1 | 2.069 | 2.797 | 2.831 | 2.731 |
| 4.00 | 0.277 | 1.08 | 31.221 | P1 | 2.031 | 2.794 | 2.827 | 2.741 |
| 8.03 | 0.488 | 4.11 | 31.451 | P1 | 1.982 | 2.796 | 2.829 | 2.749 |
| 12.11 | 0.562 | 8.41 | 31.829 | P1 | 1.928 | 2.797 | 2.833 | 2.753 |
| 16.31 | 0.360 | 10.92 | 32.120 | P1 | 1.898 | 2.794 | 2.837 | 2.755 |

In the relaxed steps the other five stresses stay within 0.014 GPa of the unstrained cell's. The first step's rise in stress over its strain is 6.9 GPa, where the elastic tensor, calculated separately, gives 7.3 for a very small one. The work of a step is the mean of stress times volume at its two ends, times its logarithmic strain, summed over the components. Up to step 3 that comes to 8.2 meV per atom, against a rise in energy of 8.4.

The highest stress is 0.56 GPa, at step 3, so the peak lies at a strain between 8.0 and 16.3%. If the curve bends downwards, no step rises by more than the one before it, so the peak is at most 2 × 0.488 − 0.277 = 0.70 GPa. The strength is then 0.56 to 0.70 GPa. At step 4 the bond that has stretched most in proportion, which need not be the longest, is Ta–Br, from 2.71 Å at rest to 2.74.

### All the loads

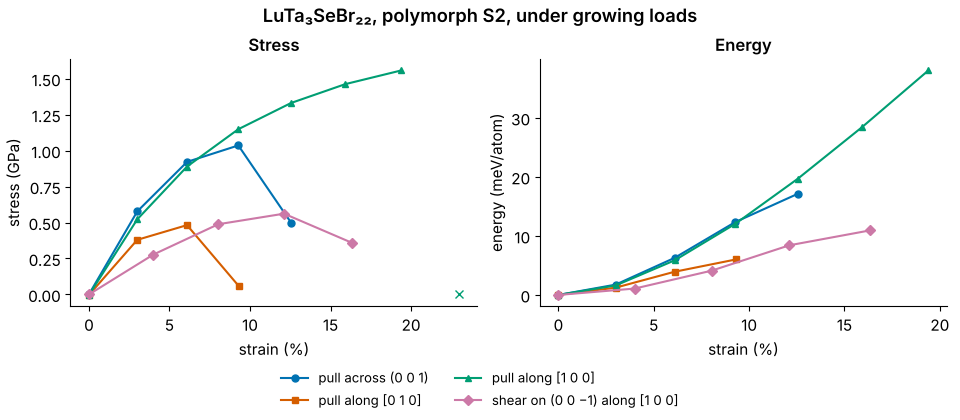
The stress (left) and the energy (right) of polymorph S2 along each load, with the other strains and the atoms relaxed at every step. A curve's peak, which lies near its highest point, is its ideal strength. A curve that ends without a peak gives only a lower bound on its strength. A cross at zero stress marks the strain of a further step, which isn't drawn since its atoms didn't settle.

In the pull along [1 0 0], the atoms were still moving when the last step stopped, with a force of 133 meV/Å. By then the volume had changed by -3.2% in that step, so the structure may have been changing into another. These strengths are for a perfect crystal at 0 K, with its symmetry kept, and along these loads alone. The weakest direction may be another, and vibrations and flaws would lower them all. Their ranges come from the steps' size alone, and leave out the k-mesh and the functional's error.

## Vibrations at the zone centre, in DFT: polymorph S2 of LuTa3SeBr22

### The relaxed cell

Frequencies are curvatures of the energy at its minimum, and a low one moves a lot with a small error in the structure. So the cell and the atoms were relaxed again with the settings that give the forces: r²SCAN+rVV10 in our DFT code, with projector-augmented waves up to 500 eV and a mesh of 4×4×2 k-points through Γ. All the runs here are without spin polarisation or spin–orbit coupling. Our DFT code's steps follow, between which the energy can also shift slightly as the basis follows the cell. The aim was forces under 0.004 eV/Å and stresses under 0.01 GPa.

| Step | Energy above the lowest (meV/atom) | Largest force component (eV/Å) | Pressure (GPa) |
| --- | --- | --- | --- |
| 1 | 0.197 | 0.0479 | -0.108 |
| 2 | 0.021 | 0.0186 | -0.017 |
| 3 | 0.002 | 0.0113 | 0.005 |
| 4 | 0.000 | 0.0019 | 0.000 |

The volume went from 31.276 to 30.987 Å³ per atom. The total energy at rest is -4128.9882 eV per atom, which compares only with runs of the same build and settings. The space group is P1 and the point group 1. The gap on this mesh is 2.04 eV. The primitive cell that it returned, averaged over that symmetry, has these vectors, as rows in Å. They fix the Cartesian axes x, y and z of every tensor below:

```
 6.5648  -0.0041  -0.0006
 3.2129   6.3968  -0.0072
 0.0949  -0.0158  19.9167
```

| Atom | Fractional coordinates in the primitive cell |
| --- | --- |
| Se1 | 0.53632 0.52283 0.07784 |
| Br1 | 0.41498 0.11718 0.92532 |
| Br2 | 0.20824 0.85157 0.15511 |
| Br3 | 0.45367 0.29209 0.61779 |
| Br4 | 0.47562 0.95472 0.75013 |
| Br5 | 0.05316 0.86701 0.66406 |
| Br6 | 0.66385 0.94033 0.26269 |
| Br7 | 0.31005 0.67005 0.97961 |
| Br8 | 0.32007 0.30688 0.11395 |
| Br9 | 0.57304 0.76522 0.58038 |
| Br10 | 0.09597 0.01381 0.34574 |
| Br11 | 0.38400 0.46325 0.79441 |
| Br12 | 0.77207 0.38538 0.20072 |
| Br13 | 0.01961 0.21877 0.53389 |
| Br14 | 0.69785 0.58722 0.39102 |
| Br15 | 0.83171 0.23230 0.02153 |
| Br16 | 0.12870 0.66539 0.47822 |
| Br17 | 0.86318 0.56766 0.87791 |
| Br18 | 0.20581 0.49623 0.30601 |
| Br19 | 0.98512 0.03653 0.84361 |
| Br20 | 0.95864 0.37468 0.70947 |
| Br21 | 0.74439 0.76144 0.06745 |
| Br22 | 0.58238 0.11102 0.43416 |
| Lu1 | 0.98331 0.62901 0.18765 |
| Ta1 | 0.26049 0.06596 0.63005 |
| Ta2 | 0.17588 0.26586 0.82873 |
| Ta3 | 0.89037 0.81432 0.38106 |

### Displaced cells and force constants

Each atom that symmetry doesn't relate to an earlier one was moved by 0.015 Å, in as many directions as its site's symmetry needs, and in both senses unless symmetry turns one into the other. That takes 162 cells, where there would be 162 without symmetry. Our DFT code returned these energies in eV (at zero smearing) and forces along x, y and z in eV/Å, with the shifts in Å:

```
at rest; energy -111482.681962
Se1 0.00100 -0.00018 -0.00080
Br1 0.00040 -0.00054 0.00017
Br2 0.00111 -0.00079 -0.00068
Br3 -0.00014 -0.00021 -0.00021
Br4 -0.00016 -0.00036 -0.00102
Br5 0.00044 0.00038 -0.00003
Br6 0.00049 -0.00014 0.00035
Br7 0.00015 -0.00096 0.00110
Br8 0.00009 -0.00034 0.00049
Br9 -0.00012 -0.00078 0.00019
Br10 -0.00044 -0.00022 0.00004
Br11 0.00059 0.00074 -0.00033
Br12 0.00017 0.00089 -0.00009
Br13 0.00019 0.00039 -0.00041
Br14 -0.00014 0.00018 0.00049
Br15 -0.00145 0.00168 0.00152
Br16 -0.00019 -0.00012 0.00062
Br17 -0.00006 0.00084 -0.00029
Br18 0.00015 -0.00030 0.00091
Br19 -0.00003 0.00068 -0.00071
Br20 -0.00023 -0.00010 -0.00182
Br21 -0.00053 0.00091 -0.00057
Br22 -0.00015 0.00097 -0.00022
Lu1 -0.00036 -0.00042 -0.00059
Ta1 0.00004 -0.00060 0.00185
Ta2 -0.00025 -0.00083 0.00189
Ta3 -0.00054 -0.00075 -0.00187

Se1 moved by 0.01500 -0.00001 0.00000; energy -111482.680978
Se1 -0.13222 0.01154 0.00117
Br1 -0.00052 0.00073 -0.00135
Br2 0.00082 -0.00506 -0.00122
Br3 -0.00017 -0.00024 -0.00024
Br4 -0.00052 -0.00038 -0.00113
Br5 0.00045 0.00039 -0.00009
Br6 -0.00068 0.00076 0.00018
Br7 0.02630 -0.00963 0.02399
Br8 0.02095 0.02164 0.00391
Br9 -0.00009 -0.00085 0.00015
Br10 -0.00056 0.00020 -0.00004
Br11 -0.00062 0.00022 -0.00049
Br12 -0.00022 -0.00041 0.00110
Br13 0.00010 0.00047 -0.00054
Br14 -0.00108 -0.00033 0.00036
Br15 0.02732 -0.02369 -0.01538
Br16 -0.00025 -0.00005 0.00047
Br17 -0.00094 0.00245 0.00051
Br18 -0.00154 0.00068 0.00091
Br19 -0.00036 0.00105 -0.00039
Br20 -0.00022 0.00007 -0.00176
Br21 0.02044 0.01699 -0.01683
Br22 -0.00038 0.00105 -0.00016
Lu1 0.03935 -0.01314 0.00483
Ta1 0.00021 -0.00063 0.00233
Ta2 0.00345 -0.00282 0.00201
Ta3 0.00097 -0.00101 -0.00232

Se1 moved by -0.01500 0.00001 0.00000; energy -111482.680948
Se1 0.13424 -0.01175 -0.00235
Br1 0.00134 -0.00183 0.00174
Br2 0.00106 0.00377 0.00013
Br3 -0.00011 -0.00018 -0.00018
Br4 0.00019 -0.00033 -0.00091
Br5 0.00042 0.00037 0.00004
Br6 0.00163 -0.00104 0.00050
Br7 -0.02632 0.00818 -0.02270
Br8 -0.02241 -0.02343 -0.00251
Br9 -0.00015 -0.00071 0.00022
Br10 -0.00034 -0.00065 0.00010
Br11 0.00179 0.00126 -0.00016
Br12 0.00082 0.00206 -0.00093
Br13 0.00027 0.00031 -0.00028
Br14 0.00081 0.00069 0.00061
Br15 -0.02988 0.02615 0.01784
Br16 -0.00014 -0.00018 0.00077
Br17 0.00082 -0.00077 -0.00108
Br18 0.00185 -0.00128 0.00090
Br19 0.00032 0.00033 -0.00102
Br20 -0.00024 -0.00027 -0.00189
Br21 -0.01987 -0.01406 0.01553
Br22 0.00009 0.00088 -0.00029
Lu1 -0.04005 0.01238 -0.00583
Ta1 -0.00012 -0.00056 0.00139
Ta2 -0.00400 0.00115 0.00174
Ta3 -0.00203 -0.00049 -0.00139

Se1 moved by 0.00673 0.01340 -0.00002; energy -111482.680967
Se1 -0.04889 -0.12424 -0.00028
Br1 -0.00018 0.00182 -0.00251
Br2 0.00645 0.01797 -0.00032
Br3 -0.00003 -0.00014 -0.00038
Br4 -0.00014 -0.00023 -0.00162
Br5 0.00058 0.00048 -0.00020
Br6 0.00098 0.00189 -0.00193
Br7 0.00294 0.01603 -0.00683
Br8 0.02056 0.03958 0.00412
Br9 -0.00002 -0.00095 0.00007
Br10 0.00032 0.00063 -0.00087
Br11 0.00155 0.00167 -0.00055
Br12 0.00225 0.01341 -0.00505
Br13 -0.00005 0.00065 -0.00085
Br14 0.00027 0.00073 0.00033
Br15 -0.00944 0.04290 0.01973
Br16 -0.00039 0.00030 0.00011
Br17 -0.00062 0.00268 0.00033
Br18 -0.00026 0.00235 -0.00001
Br19 0.00085 0.00205 -0.00187
Br20 -0.00020 0.00005 -0.00223
Br21 0.01763 0.03018 -0.02036
Br22 -0.00010 0.00109 -0.00039
Lu1 0.00721 -0.03959 0.01297
Ta1 0.00002 -0.00082 0.00323
Ta2 -0.00027 -0.00673 0.00520
Ta3 -0.00104 -0.00376 0.00018

Se1 moved by -0.00673 -0.01340 0.00002; energy -111482.680957
Se1 0.05007 0.12450 -0.00115
Br1 0.00099 -0.00292 0.00291
Br2 -0.00444 -0.01901 -0.00067
Br3 -0.00026 -0.00029 -0.00004
Br4 -0.00019 -0.00049 -0.00041
Br5 0.00029 0.00027 0.00015
Br6 0.00000 -0.00218 0.00259
Br7 -0.00264 -0.01802 0.00903
Br8 -0.02227 -0.04152 -0.00262
Br9 -0.00022 -0.00061 0.00030
Br10 -0.00121 -0.00109 0.00093
Br11 -0.00039 -0.00020 -0.00010
Br12 -0.00178 -0.01160 0.00503
Br13 0.00042 0.00014 0.00003
Br14 -0.00054 -0.00037 0.00065
Br15 0.00737 -0.04080 -0.01757
Br16 0.00000 -0.00053 0.00114
Br17 0.00050 -0.00100 -0.00088
Br18 0.00056 -0.00294 0.00180
Br19 -0.00089 -0.00066 0.00046
Br20 -0.00026 -0.00025 -0.00142
Br21 -0.01679 -0.02694 0.01886
Br22 -0.00020 0.00085 -0.00005
Lu1 -0.00790 0.03868 -0.01408
Ta1 0.00006 -0.00037 0.00048
Ta2 -0.00027 0.00507 -0.00146
Ta3 -0.00002 0.00225 -0.00389

Se1 moved by 0.00007 -0.00001 0.01500; energy -111482.680700
Se1 0.00266 -0.00088 -0.16713
Br1 -0.00166 0.00183 -0.00506
Br2 0.00190 0.00661 0.01272
Br3 0.00077 0.00029 -0.00187
Br4 -0.00058 -0.00169 -0.00681
Br5 0.00143 0.00083 -0.00180
Br6 0.00007 -0.00086 -0.00344
Br7 0.02793 -0.02546 0.07624
Br8 -0.00273 -0.00133 0.01139
Br9 0.00128 -0.00342 -0.00138
Br10 0.00153 0.00114 -0.00228
Br11 0.00154 0.00110 -0.00178
Br12 -0.00475 -0.01289 0.02164
Br13 -0.00240 0.00283 -0.00526
Br14 0.00013 0.00025 -0.00103
Br15 -0.01983 0.03483 0.03857
Br16 -0.00257 0.00227 -0.00420
Br17 0.00157 -0.00301 -0.00259
Br18 -0.00038 -0.00280 -0.00230
Br19 0.00087 0.00124 -0.00125
Br20 -0.00059 -0.00130 -0.00755
Br21 -0.00952 -0.01082 0.01912
Br22 0.00131 -0.00175 -0.00176
Lu1 0.00530 0.01185 -0.01099
Ta1 -0.00029 -0.00016 0.01776
Ta2 -0.00110 0.00164 0.01773
Ta3 -0.00190 -0.00032 0.01331

Se1 moved by -0.00007 0.00001 -0.01500; energy -111482.680714
Se1 0.00051 -0.00011 0.16760
Br1 0.00246 -0.00291 0.00544
Br2 0.00002 -0.00769 -0.01378
Br3 -0.00105 -0.00071 0.00145
Br4 0.00025 0.00098 0.00478
Br5 -0.00056 -0.00008 0.00175
Br6 0.00089 0.00058 0.00415
Br7 -0.02990 0.02554 -0.07780
Br8 0.00272 0.00061 -0.01035
Br9 -0.00151 0.00186 0.00174
Br10 -0.00242 -0.00158 0.00235
Br11 -0.00036 0.00039 0.00113
Br12 0.00574 0.01409 -0.02035
Br13 0.00277 -0.00204 0.00443
Br14 -0.00041 0.00010 0.00201
Br15 0.01768 -0.03284 -0.03573
Br16 0.00219 -0.00251 0.00547
Br17 -0.00170 0.00471 0.00203
Br18 0.00069 0.00220 0.00413
Br19 -0.00090 0.00016 -0.00018
Br20 0.00013 0.00110 0.00391
Br21 0.00865 0.01268 -0.02002
Br22 -0.00161 0.00369 0.00133
Lu1 -0.00602 -0.01267 0.00962
Ta1 0.00038 -0.00103 -0.01404
Ta2 0.00055 -0.00335 -0.01401
Ta3 0.00084 -0.00117 -0.01706

Br1 moved by 0.01500 -0.00001 0.00000; energy -111482.681428
Se1 0.00008 -0.00037 -0.00285
Br1 -0.07160 0.02714 -0.07143
Br2 0.00095 -0.00076 -0.00036
Br3 -0.00048 -0.00025 0.00006
Br4 -0.00133 0.00019 -0.00144
Br5 0.00007 0.00055 0.00027
Br6 0.00057 0.00003 0.00152
Br7 0.00238 0.00139 0.00229
Br8 0.00001 0.00007 0.00086
Br9 -0.00049 -0.00032 0.00032
Br10 -0.00064 -0.00034 0.00038
Br11 -0.00124 0.00512 -0.00636
Br12 0.00032 0.00082 0.00048
Br13 0.00040 0.00039 0.00041
Br14 -0.00029 0.00009 0.00077
Br15 0.00275 0.00265 0.00452
Br16 0.00028 -0.00054 0.00155
Br17 0.00456 -0.00802 0.00069
Br18 0.00019 -0.00002 0.00202
Br19 0.02026 0.00529 0.00822
Br20 0.00300 -0.00027 0.00500
Br21 0.00000 0.00040 0.00070
Br22 -0.00041 0.00146 0.00012
Lu1 -0.00021 -0.00101 -0.00297
Ta1 0.00187 -0.00290 -0.00033
Ta2 0.03948 -0.03000 0.06045
Ta3 -0.00047 -0.00082 -0.00488

Br1 moved by -0.01500 0.00001 0.00000; energy -111482.681414
Se1 0.00193 0.00002 0.00127
Br1 0.07277 -0.02909 0.07380
Br2 0.00127 -0.00082 -0.00100
Br3 0.00019 -0.00017 -0.00047
Br4 0.00103 -0.00090 -0.00054
Br5 0.00081 0.00021 -0.00032
Br6 0.00041 -0.00032 -0.00080
Br7 -0.00212 -0.00335 -0.00009
Br8 0.00017 -0.00076 0.00011
Br9 0.00025 -0.00124 0.00005
Br10 -0.00024 -0.00011 -0.00031
Br11 0.00238 -0.00367 0.00573
Br12 0.00001 0.00094 -0.00066
Br13 -0.00003 0.00040 -0.00122
Br14 0.00002 0.00027 0.00021
Br15 -0.00555 0.00073 -0.00136
Br16 -0.00066 0.00030 -0.00030
Br17 -0.00470 0.00977 -0.00131
Br18 0.00012 -0.00058 -0.00018
Br19 -0.02064 -0.00405 -0.01001
Br20 -0.00350 0.00006 -0.00858
Br21 -0.00107 0.00140 -0.00183
Br22 0.00011 0.00047 -0.00056
Lu1 -0.00052 0.00016 0.00176
Ta1 -0.00178 0.00169 0.00403
Ta2 -0.04004 0.02929 -0.05855
Ta3 -0.00060 -0.00068 0.00113

Br1 moved by 0.00673 0.01340 -0.00002; energy -111482.681671
Se1 0.00172 0.00151 0.00040
Br1 -0.00686 -0.03953 0.02459
Br2 0.00133 -0.00100 -0.00090
Br3 -0.00036 -0.00061 -0.00017
Br4 0.00032 -0.00106 0.00338
Br5 0.00059 0.00050 -0.00022
Br6 0.00046 -0.00022 -0.00013
Br7 0.00332 0.00516 0.00004
Br8 0.00019 -0.00047 0.00054
Br9 -0.00007 -0.00099 0.00024
Br10 -0.00036 -0.00018 -0.00011
Br11 0.00313 0.00920 -0.01345
Br12 0.00017 0.00077 -0.00014
Br13 0.00028 0.00022 -0.00065
Br14 -0.00008 0.00021 0.00038
Br15 0.00089 0.00121 0.00257
Br16 -0.00039 0.00005 0.00025
Br17 -0.00518 0.00618 -0.00185
Br18 0.00017 -0.00042 0.00051
Br19 0.01059 -0.00104 0.00615
Br20 -0.00088 0.00117 -0.00554
Br21 -0.00130 0.00110 -0.00152
Br22 -0.00003 0.00076 -0.00036
Lu1 -0.00066 -0.00007 0.00025
Ta1 -0.00120 0.00152 0.00192
Ta2 -0.00524 0.01675 -0.01556
Ta3 -0.00055 -0.00072 -0.00063

Br1 moved by -0.00673 -0.01340 0.00002; energy -111482.681678
Se1 0.00027 -0.00192 -0.00200
Br1 0.00759 0.03899 -0.02468
Br2 0.00087 -0.00058 -0.00046
Br3 0.00007 0.00018 -0.00025
Br4 -0.00064 0.00037 -0.00540
Br5 0.00028 0.00027 0.00017
Br6 0.00052 -0.00007 0.00085
Br7 -0.00312 -0.00713 0.00229
Br8 -0.00002 -0.00022 0.00046
Br9 -0.00017 -0.00056 0.00013
Br10 -0.00053 -0.00027 0.00018
Br11 -0.00190 -0.00757 0.01249
Br12 0.00016 0.00101 -0.00005
Br13 0.00009 0.00057 -0.00015
Br14 -0.00019 0.00015 0.00060
Br15 -0.00374 0.00216 0.00052
Br16 0.00001 -0.00029 0.00100
Br17 0.00505 -0.00457 0.00122
Br18 0.00013 -0.00017 0.00134
Br19 -0.01077 0.00247 -0.00767
Br20 0.00046 -0.00136 0.00202
Br21 0.00025 0.00073 0.00038
Br22 -0.00026 0.00118 -0.00007
Lu1 -0.00006 -0.00078 -0.00147
Ta1 0.00131 -0.00275 0.00176
Ta2 0.00487 -0.01903 0.01993
Ta3 -0.00052 -0.00079 -0.00314

Br1 moved by 0.00007 -0.00001 0.01500; energy -111482.680850
Se1 -0.00055 -0.00246 -0.00605
Br1 -0.07051 0.06163 -0.14713
Br2 0.00037 -0.00027 0.00023
Br3 -0.00051 -0.00030 0.00011
Br4 0.00161 0.00159 0.00938
Br5 0.00025 0.00030 0.00056
Br6 0.00064 0.00019 0.00271
Br7 0.00071 -0.00220 0.00462
Br8 -0.00052 0.00074 0.00340
Br9 -0.00058 0.00014 0.00062
Br10 -0.00086 -0.00046 0.00074
Br11 -0.00349 -0.01030 0.00977
Br12 0.00050 0.00089 0.00093
Br13 0.00106 -0.00031 0.00165
Br14 -0.00048 -0.00003 0.00107
Br15 0.00115 0.00465 0.00473
Br16 0.00074 -0.00097 0.00248
Br17 0.00367 -0.00570 -0.00580
Br18 0.00020 0.00026 0.00308
Br19 0.01222 0.00518 0.00042
Br20 0.00185 0.00038 0.00702
Br21 0.00123 -0.00019 0.00203
Br22 -0.00068 0.00198 0.00047
Lu1 0.00001 -0.00145 -0.00517
Ta1 0.00063 -0.00157 -0.00298
Ta2 0.05167 -0.05086 0.11907
Ta3 -0.00032 -0.00085 -0.00795

Br1 moved by -0.00007 0.00001 -0.01500; energy -111482.680815
Se1 0.00256 0.00206 0.00446
Br1 0.07547 -0.06651 0.15338
Br2 0.00184 -0.00130 -0.00159
Br3 0.00022 -0.00013 -0.00051
Br4 -0.00196 -0.00239 -0.01167
Br5 0.00062 0.00045 -0.00061
Br6 0.00034 -0.00047 -0.00198
Br7 -0.00043 0.00027 -0.00245
Br8 0.00069 -0.00139 -0.00231
Br9 0.00034 -0.00169 -0.00024
Br10 -0.00003 0.00001 -0.00066
Br11 0.00478 0.01203 -0.01059
Br12 -0.00017 0.00088 -0.00111
Br13 -0.00068 0.00109 -0.00245
Br14 0.00020 0.00039 -0.00009
Br15 -0.00400 -0.00125 -0.00165
Br16 -0.00112 0.00073 -0.00122
Br17 -0.00378 0.00740 0.00538
Br18 0.00010 -0.00085 -0.00123
Br19 -0.01239 -0.00387 -0.00175
Br20 -0.00231 -0.00060 -0.01076
Br21 -0.00225 0.00195 -0.00309
Br22 0.00038 -0.00003 -0.00090
Lu1 -0.00073 0.00060 0.00394
Ta1 -0.00057 0.00040 0.00662
Ta2 -0.05640 0.05289 -0.12106
Ta3 -0.00075 -0.00066 0.00416

Br2 moved by 0.01500 -0.00001 0.00000; energy -111482.681439
Se1 0.00104 0.00589 0.00008
Br1 0.00024 -0.00020 -0.00056
Br2 -0.07053 -0.02827 0.01741
Br3 0.00003 -0.00012 -0.00051
Br4 -0.00017 -0.00055 -0.00201
Br5 0.00063 0.00047 -0.00035
Br6 0.00506 -0.00119 -0.00205
Br7 0.00031 -0.00133 0.00296
Br8 0.00053 0.00553 0.00238
Br9 0.00012 -0.00122 -0.00008
Br10 -0.00025 -0.00034 -0.00034
Br11 0.00085 0.00089 -0.00060
Br12 0.01206 0.00193 0.00219
Br13 -0.00025 0.00081 -0.00124
Br14 0.00020 0.00045 0.00010
Br15 0.00302 -0.00908 -0.00381
Br16 -0.00052 0.00017 -0.00018
Br17 0.00014 0.00048 -0.00051
Br18 0.00036 0.00039 -0.00189
Br19 0.00055 0.00101 -0.00140
Br20 -0.00028 -0.00026 -0.00280
Br21 0.01195 0.00226 -0.00025
Br22 0.00002 0.00052 -0.00057
Lu1 0.03637 0.02378 -0.01638
Ta1 -0.00005 -0.00056 0.00457
Ta2 -0.00098 -0.00135 0.00442
Ta3 -0.00044 -0.00012 0.00140

Br2 moved by -0.01500 0.00001 0.00000; energy -111482.681395
Se1 0.00126 -0.00639 -0.00180
Br1 0.00056 -0.00087 0.00091
Br2 0.07483 0.02891 -0.01949
Br3 -0.00032 -0.00031 0.00009
Br4 -0.00016 -0.00017 -0.00001
Br5 0.00024 0.00029 0.00030
Br6 -0.00409 0.00092 0.00292
Br7 -0.00005 -0.00055 -0.00075
Br8 -0.00036 -0.00621 -0.00139
Br9 -0.00036 -0.00033 0.00045
Br10 -0.00062 -0.00010 0.00040
Br11 0.00032 0.00059 -0.00005
Br12 -0.01180 -0.00027 -0.00240
Br13 0.00063 -0.00002 0.00043
Br14 -0.00047 -0.00010 0.00088
Br15 -0.00593 0.01242 0.00685
Br16 0.00014 -0.00041 0.00143
Br17 -0.00026 0.00120 -0.00007
Br18 -0.00003 -0.00098 0.00371
Br19 -0.00061 0.00035 -0.00001
Br20 -0.00019 0.00006 -0.00083
Br21 -0.01296 -0.00060 -0.00107
Br22 -0.00031 0.00142 0.00013
Lu1 -0.03942 -0.02653 0.01609
Ta1 0.00015 -0.00063 -0.00088
Ta2 0.00047 -0.00031 -0.00066
Ta3 -0.00067 -0.00137 -0.00518

Br2 moved by 0.00673 0.01340 -0.00002; energy -111482.681251
Se1 -0.00286 0.02278 0.00585
Br1 0.00035 -0.00061 0.00031
Br2 -0.05571 -0.07724 0.00317
Br3 -0.00014 -0.00021 -0.00020
Br4 -0.00017 -0.00037 -0.00099
Br5 0.00042 0.00036 -0.00002
Br6 0.00190 -0.00183 0.00096
Br7 0.00027 -0.00167 0.00291
Br8 0.00242 0.00736 0.00264
Br9 -0.00011 -0.00079 0.00019
Br10 -0.00124 -0.00084 0.00124
Br11 0.00056 0.00072 -0.00032
Br12 0.00552 0.00975 0.00182
Br13 0.00020 0.00036 -0.00038
Br14 -0.00009 -0.00013 0.00051
Br15 -0.00375 0.00444 0.00252
Br16 -0.00007 -0.00048 0.00068
Br17 -0.00003 0.00076 -0.00031
Br18 0.00130 0.00048 -0.00344
Br19 -0.00013 0.00064 -0.00055
Br20 -0.00024 -0.00011 -0.00181
Br21 0.00669 0.00005 -0.00043
Br22 -0.00024 0.00087 -0.00022
Lu1 0.04548 0.03446 -0.01561
Ta1 0.00003 -0.00055 0.00179
Ta2 -0.00018 -0.00058 0.00185
Ta3 -0.00016 0.00238 -0.00215

Br2 moved by -0.00673 -0.01340 0.00002; energy -111482.681242
Se1 0.00511 -0.02368 -0.00781
Br1 0.00044 -0.00046 0.00004
Br2 0.06076 0.07773 -0.00510
Br3 -0.00014 -0.00021 -0.00021
Br4 -0.00016 -0.00035 -0.00104
Br5 0.00045 0.00039 -0.00003
Br6 -0.00087 0.00152 -0.00024
Br7 0.00000 -0.00021 -0.00070
Br8 -0.00218 -0.00827 -0.00180
Br9 -0.00013 -0.00077 0.00019
Br10 0.00035 0.00038 -0.00116
Br11 0.00061 0.00076 -0.00033
Br12 -0.00528 -0.00793 -0.00200
Br13 0.00018 0.00043 -0.00043
Br14 -0.00018 0.00049 0.00047
Br15 0.00081 -0.00102 0.00055
Br16 -0.00031 0.00023 0.00057
Br17 -0.00009 0.00092 -0.00027
Br18 -0.00101 -0.00109 0.00530
Br19 0.00007 0.00072 -0.00085
Br20 -0.00023 -0.00009 -0.00183
Br21 -0.00768 0.00180 -0.00073
Br22 -0.00005 0.00107 -0.00022
Lu1 -0.04931 -0.03680 0.01542
Ta1 0.00006 -0.00064 0.00190
Ta2 -0.00032 -0.00108 0.00192
Ta3 -0.00091 -0.00386 -0.00161

Br2 moved by 0.00007 -0.00001 0.01500; energy -111482.681695
Se1 0.00040 0.00027 0.01236
Br1 0.00072 -0.00094 0.00108
Br2 0.01911 -0.00538 -0.03499
Br3 -0.00035 -0.00032 0.00017
Br4 -0.00012 -0.00009 0.00028
Br5 0.00019 0.00027 0.00038
Br6 -0.00078 0.00000 0.00325
Br7 -0.00148 0.00344 0.00707
Br8 0.00150 -0.00060 -0.00187
Br9 -0.00043 -0.00020 0.00053
Br10 -0.00104 0.00014 0.00237
Br11 0.00042 0.00070 0.00004
Br12 -0.00353 -0.00077 -0.00249
Br13 0.00077 -0.00015 0.00067
Br14 -0.00095 -0.00005 0.00095
Br15 -0.00370 0.00610 0.00693
Br16 0.00036 -0.00057 0.00157
Br17 -0.00036 0.00138 0.00000
Br18 -0.00232 -0.00239 0.00506
Br19 -0.00053 0.00045 -0.00006
Br20 -0.00015 0.00014 -0.00055
Br21 -0.00069 0.00287 -0.00148
Br22 -0.00057 0.00155 0.00007
Lu1 -0.00739 -0.00322 0.00764
Ta1 0.00014 -0.00065 -0.00170
Ta2 0.00021 -0.00065 -0.00129
Ta3 0.00060 -0.00131 -0.00597

Br2 moved by -0.00007 0.00001 -0.01500; energy -111482.681712
Se1 0.00174 -0.00085 -0.01414
Br1 0.00008 -0.00013 -0.00073
Br2 -0.01713 0.00415 0.03416
Br3 0.00006 -0.00010 -0.00058
Br4 -0.00021 -0.00063 -0.00231
Br5 0.00068 0.00049 -0.00044
Br6 0.00175 -0.00029 -0.00252
Br7 0.00182 -0.00554 -0.00520
Br8 -0.00133 -0.00007 0.00288
Br9 0.00019 -0.00136 -0.00015
Br10 0.00014 -0.00056 -0.00221
Br11 0.00075 0.00077 -0.00069
Br12 0.00392 0.00259 0.00232
Br13 -0.00040 0.00094 -0.00149
Br14 0.00067 0.00041 0.00004
Br15 0.00081 -0.00278 -0.00397
Br16 -0.00075 0.00034 -0.00032
Br17 0.00024 0.00030 -0.00058
Br18 0.00256 0.00173 -0.00314
Br19 0.00048 0.00091 -0.00135
Br20 -0.00032 -0.00034 -0.00309
Br21 -0.00035 -0.00106 0.00034
Br22 0.00028 0.00039 -0.00051
Lu1 0.00675 0.00244 -0.00901
Ta1 -0.00005 -0.00054 0.00541
Ta2 -0.00071 -0.00101 0.00506
Ta3 -0.00167 -0.00021 0.00223

Br3 moved by 0.01500 -0.00001 0.00000; energy -111482.681054
Se1 0.00098 -0.00004 0.00011
Br1 0.00007 -0.00062 -0.00019
Br2 0.00128 -0.00088 -0.00088
Br3 -0.12018 -0.06495 0.00911
Br4 -0.00065 0.00267 -0.00609
Br5 0.01998 0.00687 -0.00649
Br6 0.00039 -0.00027 -0.00045
Br7 0.00003 -0.00095 0.00081
Br8 0.00023 -0.00040 0.00031
Br9 -0.00260 0.00790 0.00233
Br10 -0.00004 0.00005 -0.00019
Br11 -0.00156 -0.00016 0.00099
Br12 -0.00001 0.00088 -0.00039
Br13 0.01961 0.00159 0.01133
Br14 -0.00066 -0.00022 0.00055
Br15 -0.00135 0.00146 0.00144
Br16 -0.00022 -0.00053 0.00087
Br17 -0.00054 0.00071 -0.00050
Br18 0.00015 -0.00046 0.00047
Br19 -0.00065 0.00077 -0.00142
Br20 0.01356 -0.00296 -0.01333
Br21 -0.00060 0.00093 -0.00078
Br22 0.00049 0.00013 -0.00068
Lu1 -0.00041 -0.00018 0.00026
Ta1 0.06890 0.04734 -0.00106
Ta2 0.00447 0.00080 0.00390
Ta3 -0.00067 0.00051 -0.00002

Br3 moved by -0.01500 0.00001 0.00000; energy -111482.681032
Se1 0.00103 -0.00033 -0.00171
Br1 0.00073 -0.00046 0.00054
Br2 0.00093 -0.00070 -0.00047
Br3 0.12505 0.06897 -0.01019
Br4 0.00039 -0.00335 0.00401
Br5 -0.01928 -0.00618 0.00647
Br6 0.00059 -0.00002 0.00117
Br7 0.00026 -0.00097 0.00138
Br8 -0.00005 -0.00029 0.00067
Br9 0.00245 -0.00932 -0.00195
Br10 -0.00085 -0.00050 0.00027
Br11 0.00274 0.00163 -0.00168
Br12 0.00035 0.00089 0.00021
Br13 -0.01956 -0.00091 -0.01244
Br14 0.00040 0.00058 0.00043
Br15 -0.00156 0.00189 0.00161
Br16 -0.00014 0.00029 0.00040
Br17 0.00042 0.00097 -0.00007
Br18 0.00015 -0.00014 0.00136
Br19 0.00060 0.00059 0.00001
Br20 -0.01427 0.00282 0.00997
Br21 -0.00047 0.00088 -0.00036
Br22 -0.00078 0.00181 0.00024
Lu1 -0.00031 -0.00067 -0.00145
Ta1 -0.07338 -0.05306 0.00546
Ta2 -0.00500 -0.00245 -0.00011
Ta3 -0.00043 -0.00201 -0.00374

Br3 moved by 0.00673 0.01340 -0.00002; energy -111482.680916
Se1 0.00097 -0.00003 0.00006
Br1 0.00021 -0.00095 -0.00006
Br2 0.00127 -0.00088 -0.00087
Br3 -0.11160 -0.09842 0.00954
Br4 0.00316 0.00536 -0.01387
Br5 0.01834 0.01502 -0.00746
Br6 0.00036 -0.00024 -0.00055
Br7 0.00003 -0.00094 0.00083
Br8 0.00022 -0.00040 0.00032
Br9 0.00429 0.02111 0.00516
Br10 -0.00008 -0.00002 -0.00012
Br11 -0.00154 -0.00040 0.00236
Br12 0.00002 0.00087 -0.00035
Br13 0.01234 -0.00270 0.00833
Br14 -0.00072 -0.00033 0.00060
Br15 -0.00134 0.00145 0.00143
Br16 -0.00089 0.00019 -0.00041
Br17 -0.00035 0.00057 -0.00039
Br18 0.00015 -0.00047 0.00053
Br19 -0.00026 -0.00004 -0.00099
Br20 0.00431 -0.00350 -0.00469
Br21 -0.00060 0.00093 -0.00077
Br22 0.00047 0.00037 0.00006
Lu1 -0.00043 -0.00017 0.00021
Ta1 0.07023 0.05860 -0.00098
Ta2 0.00212 0.00420 0.00248
Ta3 -0.00069 0.00083 -0.00040

Br3 moved by -0.00673 -0.01340 0.00002; energy -111482.680888
Se1 0.00104 -0.00033 -0.00166
Br1 0.00059 -0.00013 0.00042
Br2 0.00094 -0.00071 -0.00048
Br3 0.11831 0.10249 -0.01081
Br4 -0.00350 -0.00616 0.01201
Br5 -0.01771 -0.01443 0.00748
Br6 0.00061 -0.00005 0.00126
Br7 0.00026 -0.00098 0.00136
Br8 -0.00004 -0.00029 0.00066
Br9 -0.00464 -0.02315 -0.00493
Br10 -0.00081 -0.00043 0.00019
Br11 0.00270 0.00186 -0.00301
Br12 0.00032 0.00090 0.00017
Br13 -0.01200 0.00357 -0.00919
Br14 0.00046 0.00070 0.00038
Br15 -0.00156 0.00190 0.00162
Br16 0.00049 -0.00039 0.00161
Br17 0.00023 0.00111 -0.00019
Br18 0.00015 -0.00012 0.00130
Br19 0.00020 0.00141 -0.00042
Br20 -0.00467 0.00333 0.00101
Br21 -0.00047 0.00089 -0.00037
Br22 -0.00079 0.00162 -0.00047
Lu1 -0.00030 -0.00068 -0.00140
Ta1 -0.07683 -0.06369 0.00549
Ta2 -0.00262 -0.00583 0.00131
Ta3 -0.00035 -0.00241 -0.00334

Br3 moved by 0.00007 -0.00001 0.01500; energy -111482.681700
Se1 0.00097 -0.00035 -0.00245
Br1 0.00066 -0.00062 0.00048
Br2 0.00081 -0.00064 -0.00030
Br3 0.00883 0.00583 -0.03481
Br4 -0.00554 -0.00885 0.00996
Br5 0.00123 0.00081 0.00292
Br6 0.00059 -0.00002 0.00141
Br7 0.00039 -0.00116 0.00161
Br8 -0.00014 -0.00026 0.00078
Br9 0.00181 0.00273 -0.00152
Br10 -0.00066 -0.00034 0.00017
Br11 0.00008 0.00177 0.00413
Br12 0.00048 0.00088 0.00046
Br13 0.00929 0.00317 0.00145
Br14 -0.00007 0.00027 0.00048
Br15 -0.00162 0.00205 0.00171
Br16 0.00040 -0.00104 0.00206
Br17 -0.00019 0.00119 -0.00032
Br18 0.00017 -0.00008 0.00159
Br19 -0.00078 0.00066 0.00020
Br20 -0.00885 0.00135 0.00279
Br21 -0.00042 0.00087 -0.00024
Br22 -0.00064 0.00261 0.00228
Lu1 -0.00032 -0.00078 -0.00208
Ta1 -0.00651 -0.00562 0.01038
Ta2 -0.00009 -0.00267 0.00039
Ta3 0.00012 -0.00175 -0.00353

Br3 moved by -0.00007 0.00001 -0.01500; energy -111482.681707
Se1 0.00103 -0.00001 0.00087
Br1 0.00014 -0.00045 -0.00014
Br2 0.00141 -0.00095 -0.00106
Br3 -0.00939 -0.00664 0.03423
Br4 0.00511 0.00792 -0.01178
Br5 -0.00019 0.00003 -0.00306
Br6 0.00039 -0.00027 -0.00072
Br7 -0.00011 -0.00076 0.00058
Br8 0.00032 -0.00043 0.00019
Br9 -0.00205 -0.00422 0.00195
Br10 -0.00023 -0.00010 -0.00010
Br11 0.00107 -0.00023 -0.00456
Br12 -0.00014 0.00089 -0.00065
Br13 -0.00902 -0.00242 -0.00224
Br14 -0.00021 0.00009 0.00050
Br15 -0.00128 0.00130 0.00133
Br16 -0.00081 0.00087 -0.00086
Br17 0.00007 0.00049 -0.00026
Br18 0.00013 -0.00052 0.00023
Br19 0.00072 0.00071 -0.00161
Br20 0.00829 -0.00153 -0.00644
Br21 -0.00065 0.00095 -0.00090
Br22 0.00036 -0.00073 -0.00285
Lu1 -0.00040 -0.00006 0.00091
Ta1 0.00707 0.00482 -0.00683
Ta2 -0.00042 0.00100 0.00346
Ta3 -0.00120 0.00026 -0.00020

Br4 moved by 0.01500 -0.00001 0.00000; energy -111482.681501
Se1 0.00065 0.00002 -0.00121
Br1 -0.00079 0.00059 0.00196
Br2 0.00110 -0.00079 -0.00063
Br3 -0.00068 0.00376 -0.00551
Br4 -0.06125 0.02132 -0.00827
Br5 0.01544 0.00313 0.00692
Br6 0.00049 -0.00012 0.00049
Br7 0.00041 -0.00118 0.00127
Br8 0.00006 -0.00029 0.00059
Br9 -0.00140 -0.00079 -0.00175
Br10 -0.00044 -0.00023 0.00006
Br11 0.00028 0.00842 0.00176
Br12 0.00024 0.00086 0.00002
Br13 0.00320 -0.00183 0.00140
Br14 -0.00021 0.00011 0.00054
Br15 -0.00135 0.00162 0.00158
Br16 -0.00008 -0.00016 0.00069
Br17 0.00330 -0.00304 0.00021
Br18 0.00017 -0.00025 0.00108
Br19 0.01367 -0.00125 -0.00972
Br20 0.00625 -0.01176 0.00085
Br21 -0.00049 0.00092 -0.00050
Br22 -0.00016 0.00105 -0.00014
Lu1 -0.00036 -0.00051 -0.00092
Ta1 0.01137 -0.00580 0.01845
Ta2 0.01112 -0.01304 -0.00697
Ta3 -0.00052 -0.00074 -0.00224

Br4 moved by -0.01500 0.00001 0.00000; energy -111482.681503
Se1 0.00136 -0.00039 -0.00039
Br1 0.00157 -0.00167 -0.00161
Br2 0.00111 -0.00079 -0.00072
Br3 0.00035 -0.00420 0.00511
Br4 0.06141 -0.02258 0.00650
Br5 -0.01484 -0.00249 -0.00729
Br6 0.00049 -0.00017 0.00022
Br7 -0.00012 -0.00074 0.00092
Br8 0.00012 -0.00039 0.00039
Br9 0.00114 -0.00076 0.00213
Br10 -0.00044 -0.00022 0.00001
Br11 0.00084 -0.00697 -0.00241
Br12 0.00010 0.00091 -0.00020
Br13 -0.00284 0.00259 -0.00217
Br14 -0.00006 0.00025 0.00044
Br15 -0.00155 0.00174 0.00146
Br16 -0.00030 -0.00007 0.00056
Br17 -0.00339 0.00461 -0.00083
Br18 0.00013 -0.00034 0.00075
Br19 -0.01402 0.00268 0.00862
Br20 -0.00676 0.01176 -0.00455
Br21 -0.00058 0.00090 -0.00064
Br22 -0.00014 0.00088 -0.00030
Lu1 -0.00036 -0.00033 -0.00027
Ta1 -0.01117 0.00478 -0.01525
Ta2 -0.01152 0.01177 0.01100
Ta3 -0.00055 -0.00077 -0.00150

Br4 moved by 0.00673 0.01340 -0.00002; energy -111482.681513
Se1 0.00082 0.00005 -0.00218
Br1 0.00036 -0.00099 0.00276
Br2 0.00093 -0.00072 -0.00042
Br3 0.00235 0.00603 -0.01020
Br4 -0.00789 -0.06276 -0.01069
Br5 0.01015 -0.00039 0.00601
Br6 0.00053 -0.00006 0.00092
Br7 0.00040 -0.00143 0.00166
Br8 -0.00009 -0.00030 0.00071
Br9 -0.00001 -0.00050 0.00565
Br10 -0.00055 -0.00028 0.00020
Br11 0.00774 0.02068 0.00453
Br12 0.00042 0.00085 0.00034
Br13 0.00145 0.00060 0.00089
Br14 -0.00032 0.00006 0.00070
Br15 -0.00152 0.00182 0.00173
Br16 0.00008 -0.00034 0.00102
Br17 -0.00370 0.00804 -0.00056
Br18 0.00016 -0.00016 0.00148
Br19 0.00352 -0.00223 -0.00339
Br20 -0.00785 0.00611 -0.00602
Br21 -0.00045 0.00083 -0.00030
Br22 -0.00027 0.00122 0.00000
Lu1 -0.00040 -0.00063 -0.00172
Ta1 -0.00320 0.01079 -0.00456
Ta2 -0.00227 0.01437 0.01480
Ta3 -0.00038 -0.00066 -0.00336

Br4 moved by -0.00673 -0.01340 0.00002; energy -111482.681527
Se1 0.00118 -0.00042 0.00056
Br1 0.00044 -0.00008 -0.00238
Br2 0.00128 -0.00086 -0.00094
Br3 -0.00258 -0.00636 0.00960
Br4 0.00799 0.06118 0.00797
Br5 -0.00941 0.00118 -0.00617
Br6 0.00045 -0.00023 -0.00020
Br7 -0.00011 -0.00050 0.00053
Br8 0.00027 -0.00038 0.00026
Br9 -0.00022 -0.00103 -0.00535
Br10 -0.00033 -0.00017 -0.00013
Br11 -0.00644 -0.01867 -0.00497
Br12 -0.00007 0.00092 -0.00052
Br13 -0.00102 0.00012 -0.00164
Br14 0.00005 0.00029 0.00028
Br15 -0.00139 0.00154 0.00132
Br16 -0.00046 0.00010 0.00024
Br17 0.00364 -0.00635 -0.00004
Br18 0.00014 -0.00043 0.00036
Br19 -0.00352 0.00362 0.00195
Br20 0.00732 -0.00634 0.00234
Br21 -0.00061 0.00098 -0.00084
Br22 -0.00003 0.00072 -0.00044
Lu1 -0.00033 -0.00022 0.00052
Ta1 0.00326 -0.01212 0.00845
Ta2 0.00121 -0.01566 -0.01038
Ta3 -0.00069 -0.00085 -0.00040

Br4 moved by 0.00007 -0.00001 0.01500; energy -111482.681216
Se1 0.00089 -0.00081 -0.00658
Br1 -0.00005 0.00471 0.01095
Br2 0.00011 -0.00026 0.00061
Br3 -0.00514 -0.01196 0.01054
Br4 -0.00691 -0.00803 -0.09799
Br5 0.01227 0.00335 0.00301
Br6 0.00067 0.00017 0.00328
Br7 0.00094 -0.00165 0.00291
Br8 -0.00069 0.00000 0.00154
Br9 0.00037 0.00315 0.01106
Br10 -0.00101 -0.00058 0.00088
Br11 0.00391 0.00899 -0.00115
Br12 0.00115 0.00083 0.00178
Br13 0.00721 -0.00728 0.00812
Br14 -0.00082 -0.00038 0.00139
Br15 -0.00205 0.00303 0.00226
Br16 0.00082 -0.00112 0.00282
Br17 -0.00491 0.00874 0.00398
Br18 0.00022 0.00037 0.00343
Br19 -0.01203 0.00321 0.00434
Br20 0.00247 -0.00609 -0.00968
Br21 -0.00014 0.00077 0.00053
Br22 -0.00076 0.00214 0.00057
Lu1 -0.00030 -0.00147 -0.00583
Ta1 -0.00015 0.00468 0.03086
Ta2 0.00366 -0.00390 0.02541
Ta3 0.00026 -0.00059 -0.00907

Br4 moved by -0.00007 0.00001 -0.01500; energy -111482.681235
Se1 0.00111 0.00044 0.00501
Br1 0.00085 -0.00560 -0.01013
Br2 0.00211 -0.00132 -0.00198
Br3 0.00499 0.01187 -0.01120
Br4 0.00854 0.00528 0.09833
Br5 -0.01158 -0.00264 -0.00303
Br6 0.00031 -0.00046 -0.00259
Br7 -0.00066 -0.00026 -0.00074
Br8 0.00087 -0.00069 -0.00057
Br9 -0.00061 -0.00490 -0.01115
Br10 0.00013 0.00013 -0.00081
Br11 -0.00273 -0.00752 0.00040
Br12 -0.00082 0.00095 -0.00197
Br13 -0.00692 0.00817 -0.00913
Br14 0.00055 0.00074 -0.00042
Br15 -0.00085 0.00032 0.00078
Br16 -0.00120 0.00089 -0.00158
Br17 0.00479 -0.00707 -0.00442
Br18 0.00008 -0.00097 -0.00161
Br19 0.01178 -0.00181 -0.00574
Br20 -0.00291 0.00585 0.00609
Br21 -0.00093 0.00105 -0.00167
Br22 0.00047 -0.00020 -0.00101
Lu1 -0.00042 0.00063 0.00466
Ta1 -0.00102 -0.00512 -0.02981
Ta2 -0.00458 0.00316 -0.02107
Ta3 -0.00135 -0.00092 0.00536

Br5 moved by 0.01500 -0.00001 0.00000; energy -111482.680990
Se1 0.00102 -0.00002 0.00020
Br1 0.00003 -0.00018 -0.00001
Br2 0.00130 -0.00091 -0.00093
Br3 0.01958 0.01014 0.00043
Br4 0.01509 0.00305 0.01097
Br5 -0.13101 -0.06376 0.03673
Br6 0.00048 -0.00021 -0.00013
Br7 0.00002 -0.00088 0.00080
Br8 0.00022 -0.00038 0.00034
Br9 0.01795 -0.00558 -0.00944
Br10 -0.00037 -0.00025 -0.00013
Br11 0.00173 0.00188 0.00037
Br12 -0.00001 0.00090 -0.00044
Br13 -0.00179 0.00398 -0.00441
Br14 0.00024 0.00036 0.00031
Br15 -0.00136 0.00143 0.00147
Br16 0.00040 -0.00042 0.00092
Br17 -0.00015 0.00071 0.00000
Br18 0.00019 -0.00042 0.00066
Br19 -0.00194 -0.00039 -0.00117
Br20 -0.00061 0.00769 0.00143
Br21 -0.00060 0.00093 -0.00073
Br22 0.00027 0.00007 -0.00083
Lu1 -0.00040 -0.00022 0.00024
Ta1 0.07964 0.04427 -0.03552
Ta2 0.00201 -0.00232 0.00018
Ta3 -0.00193 0.00053 -0.00130

Br5 moved by -0.01500 0.00001 0.00000; energy -111482.681004
Se1 0.00099 -0.00034 -0.00179
Br1 0.00077 -0.00089 0.00035
Br2 0.00091 -0.00068 -0.00044
Br3 -0.01969 -0.01046 -0.00082
Br4 -0.01519 -0.00366 -0.01274
Br5 0.12642 0.06038 -0.03452
Br6 0.00049 -0.00008 0.00084
Br7 0.00027 -0.00104 0.00139
Br8 -0.00004 -0.00031 0.00063
Br9 -0.01788 0.00394 0.00953
Br10 -0.00052 -0.00019 0.00019
Br11 -0.00055 -0.00038 -0.00104
Br12 0.00035 0.00087 0.00025
Br13 0.00205 -0.00327 0.00365
Br14 -0.00051 0.00000 0.00066
Br15 -0.00154 0.00192 0.00157
Br16 -0.00078 0.00018 0.00034
Br17 0.00003 0.00097 -0.00058
Br18 0.00011 -0.00017 0.00117
Br19 0.00186 0.00174 -0.00027
Br20 0.00008 -0.00799 -0.00507
Br21 -0.00047 0.00089 -0.00041
Br22 -0.00056 0.00186 0.00038
Lu1 -0.00032 -0.00062 -0.00141
Ta1 -0.07461 -0.04129 0.03694
Ta2 -0.00253 0.00064 0.00360
Ta3 0.00085 -0.00202 -0.00242

Br5 moved by 0.00673 0.01340 -0.00002; energy -111482.680966
Se1 0.00102 -0.00001 0.00006
Br1 0.00037 -0.00034 0.00003
Br2 0.00128 -0.00090 -0.00089
Br3 0.01459 0.01626 0.00040
Br4 0.00916 -0.00092 0.00698
Br5 -0.11605 -0.09198 0.03770
Br6 0.00049 -0.00019 -0.00006
Br7 0.00004 -0.00090 0.00086
Br8 0.00020 -0.00037 0.00036
Br9 0.00497 -0.00628 -0.00213
Br10 -0.00045 -0.00029 -0.00011
Br11 0.00214 0.00326 -0.00143
Br12 0.00002 0.00089 -0.00040
Br13 0.00303 0.00845 -0.01203
Br14 0.00025 0.00034 0.00035
Br15 -0.00137 0.00144 0.00149
Br16 0.00042 -0.00036 0.00148
Br17 -0.00010 0.00038 0.00018
Br18 0.00019 -0.00041 0.00075
Br19 -0.00163 -0.00049 -0.00022
Br20 0.00645 0.01977 0.00728
Br21 -0.00059 0.00092 -0.00069
Br22 0.00029 0.00005 -0.00076
Lu1 -0.00041 -0.00024 0.00010
Ta1 0.07820 0.05034 -0.03617
Ta2 -0.00062 0.00092 -0.00156
Ta3 -0.00190 0.00066 -0.00157

Br5 moved by -0.00673 -0.01340 0.00002; energy -111482.680979
Se1 0.00098 -0.00035 -0.00165
Br1 0.00041 -0.00074 0.00033
Br2 0.00094 -0.00068 -0.00047
Br3 -0.01473 -0.01659 -0.00081
Br4 -0.00943 0.00017 -0.00898
Br5 0.11062 0.08936 -0.03549
Br6 0.00049 -0.00010 0.00076
Br7 0.00025 -0.00103 0.00133
Br8 -0.00002 -0.00032 0.00061
Br9 -0.00537 0.00469 0.00255
Br10 -0.00044 -0.00015 0.00018
Br11 -0.00098 -0.00183 0.00081
Br12 0.00032 0.00088 0.00021
Br13 -0.00265 -0.00757 0.01098
Br14 -0.00053 0.00002 0.00063
Br15 -0.00153 0.00191 0.00156
Br16 -0.00081 0.00013 -0.00023
Br17 -0.00002 0.00129 -0.00076
Br18 0.00011 -0.00018 0.00107
Br19 0.00153 0.00180 -0.00121
Br20 -0.00681 -0.01955 -0.01073
Br21 -0.00048 0.00090 -0.00045
Br22 -0.00058 0.00188 0.00032
Lu1 -0.00032 -0.00060 -0.00128
Ta1 -0.07199 -0.04867 0.03753
Ta2 0.00019 -0.00250 0.00534
Ta3 0.00083 -0.00217 -0.00215

Br5 moved by 0.00007 -0.00001 0.01500; energy -111482.681626
Se1 0.00094 -0.00035 -0.00257
Br1 0.00069 -0.00090 0.00077
Br2 0.00078 -0.00062 -0.00026
Br3 -0.00659 -0.00532 0.00278
Br4 0.00704 0.00292 0.00202
Br5 0.03528 0.02298 -0.04500
Br6 0.00053 -0.00004 0.00119
Br7 0.00042 -0.00121 0.00168
Br8 -0.00015 -0.00027 0.00079
Br9 -0.00938 0.00135 0.00305
Br10 -0.00062 -0.00034 0.00025
Br11 0.00121 -0.00092 0.00211
Br12 0.00049 0.00087 0.00050
Br13 -0.00565 -0.01068 0.00895
Br14 -0.00035 0.00012 0.00060
Br15 -0.00160 0.00207 0.00168
Br16 0.00002 -0.00017 0.00306
Br17 -0.00029 0.00144 -0.00039
Br18 0.00018 -0.00008 0.00169
Br19 0.00112 0.00263 0.00307
Br20 0.00190 0.00444 -0.00253
Br21 -0.00041 0.00086 -0.00023
Br22 -0.00015 0.00128 -0.00007
Lu1 -0.00036 -0.00072 -0.00219
Ta1 -0.02480 -0.01622 0.02279
Ta2 0.00020 -0.00235 0.00030
Ta3 -0.00047 -0.00076 -0.00402

Br5 moved by -0.00007 0.00001 -0.01500; energy -111482.681630
Se1 0.00107 -0.00002 0.00096
Br1 0.00011 -0.00018 -0.00041
Br2 0.00143 -0.00096 -0.00109
Br3 0.00620 0.00481 -0.00326
Br4 -0.00731 -0.00361 -0.00407
Br5 -0.03482 -0.02251 0.04442
Br6 0.00045 -0.00025 -0.00047
Br7 -0.00013 -0.00072 0.00052
Br8 0.00033 -0.00042 0.00019
Br9 0.00923 -0.00293 -0.00266
Br10 -0.00027 -0.00011 -0.00018
Br11 -0.00003 0.00231 -0.00271
Br12 -0.00015 0.00091 -0.00068
Br13 0.00614 0.01177 -0.01000
Br14 0.00008 0.00024 0.00039
Br15 -0.00130 0.00129 0.00136
Br16 -0.00040 -0.00010 -0.00189
Br17 0.00017 0.00025 -0.00019
Br18 0.00012 -0.00051 0.00014
Br19 -0.00112 -0.00116 -0.00428
Br20 -0.00238 -0.00470 -0.00118
Br21 -0.00066 0.00096 -0.00091
Br22 -0.00015 0.00066 -0.00037
Lu1 -0.00036 -0.00013 0.00099
Ta1 0.02508 0.01518 -0.01842
Ta2 -0.00071 0.00067 0.00352
Ta3 -0.00061 -0.00074 0.00025

Br6 moved by 0.01500 -0.00001 0.00000; energy -111482.681552
Se1 -0.00016 0.00095 -0.00120
Br1 0.00048 -0.00061 0.00033
Br2 0.00568 -0.00157 -0.00202
Br3 -0.00024 -0.00030 -0.00011
Br4 -0.00017 -0.00031 -0.00084
Br5 0.00043 0.00038 0.00001
Br6 -0.05523 0.03097 -0.00494
Br7 0.00027 -0.00117 0.00146
Br8 0.00189 -0.00256 -0.00021
Br9 -0.00015 -0.00068 0.00028
Br10 0.01634 0.00270 0.00861
Br11 0.00054 0.00072 -0.00026
Br12 0.00121 0.00488 0.00066
Br13 0.00033 0.00032 -0.00030
Br14 -0.00070 0.00455 -0.00523
Br15 -0.00124 0.00127 0.00135
Br16 0.00272 -0.00204 0.00267
Br17 -0.00012 0.00096 -0.00022
Br18 0.00446 -0.00877 0.00235
Br19 -0.00007 0.00064 -0.00063
Br20 -0.00021 -0.00006 -0.00158
Br21 -0.00034 0.00148 0.00006
Br22 -0.00155 0.00074 -0.00136
Lu1 0.01392 -0.02460 -0.01490
Ta1 0.00007 -0.00059 0.00133
Ta2 -0.00020 -0.00087 0.00131
Ta3 0.01204 -0.00645 0.01339

Br6 moved by -0.01500 0.00001 0.00000; energy -111482.681538
Se1 0.00215 -0.00129 -0.00040
Br1 0.00032 -0.00046 0.00002
Br2 -0.00348 -0.00007 0.00055
Br3 -0.00004 -0.00012 -0.00031
Br4 -0.00016 -0.00041 -0.00120
Br5 0.00044 0.00037 -0.00007
Br6 0.05602 -0.03069 0.00527
Br7 0.00002 -0.00075 0.00073
Br8 -0.00171 0.00191 0.00121
Br9 -0.00009 -0.00088 0.00009
Br10 -0.01696 -0.00304 -0.00819
Br11 0.00063 0.00076 -0.00039
Br12 -0.00085 -0.00309 -0.00085
Br13 0.00004 0.00047 -0.00052
Br14 0.00048 -0.00416 0.00617
Br15 -0.00166 0.00208 0.00169
Br16 -0.00309 0.00183 -0.00147
Br17 0.00000 0.00071 -0.00036
Br18 -0.00414 0.00808 -0.00048
Br19 0.00002 0.00073 -0.00078
Br20 -0.00026 -0.00014 -0.00206
Br21 -0.00072 0.00034 -0.00120
Br22 0.00126 0.00117 0.00088
Lu1 -0.01477 0.02332 0.01336
Ta1 0.00001 -0.00060 0.00238
Ta2 -0.00031 -0.00079 0.00248
Ta3 -0.01314 0.00474 -0.01654

Br6 moved by 0.00673 0.01340 -0.00002; energy -111482.681578
Se1 0.00129 0.00195 -0.00162
Br1 0.00059 -0.00072 0.00053
Br2 0.00222 -0.00233 -0.00113
Br3 -0.00030 -0.00029 -0.00005
Br4 -0.00014 -0.00026 -0.00066
Br5 0.00038 0.00037 0.00008
Br6 0.00272 -0.05883 -0.01077
Br7 0.00030 -0.00115 0.00136
Br8 -0.00184 0.00237 0.00189
Br9 -0.00020 -0.00062 0.00034
Br10 0.01025 -0.00120 0.00658
Br11 0.00050 0.00070 -0.00020
Br12 0.00497 0.00955 0.00080
Br13 0.00039 0.00020 -0.00015
Br14 0.00204 0.00660 -0.01025
Br15 -0.00146 0.00136 0.00156
Br16 0.00064 0.00043 0.00140
Br17 -0.00014 0.00101 -0.00018
Br18 -0.00535 0.00479 -0.00159
Br19 -0.00010 0.00060 -0.00056
Br20 -0.00021 -0.00003 -0.00138
Br21 -0.00053 0.00072 -0.00001
Br22 -0.00054 0.00097 0.00495
Lu1 -0.01332 0.02399 0.01577
Ta1 0.00014 -0.00052 0.00084
Ta2 -0.00023 -0.00078 0.00076
Ta3 -0.00207 0.01114 -0.00832

Br6 moved by -0.00673 -0.01340 0.00002; energy -111482.681575
Se1 0.00071 -0.00232 0.00003
Br1 0.00021 -0.00035 -0.00019
Br2 -0.00001 0.00075 -0.00024
Br3 0.00002 -0.00013 -0.00037
Br4 -0.00019 -0.00045 -0.00138
Br5 0.00049 0.00039 -0.00014
Br6 -0.00239 0.05878 0.01201
Br7 -0.00001 -0.00077 0.00082
Br8 0.00201 -0.00304 -0.00091
Br9 -0.00004 -0.00094 0.00002
Br10 -0.01103 0.00070 -0.00642
Br11 0.00067 0.00078 -0.00045
Br12 -0.00456 -0.00781 -0.00115
Br13 -0.00002 0.00059 -0.00067
Br14 -0.00236 -0.00635 0.01144
Br15 -0.00145 0.00199 0.00148
Br16 -0.00108 -0.00062 -0.00022
Br17 0.00003 0.00067 -0.00040
Br18 0.00566 -0.00532 0.00347
Br19 0.00005 0.00076 -0.00085
Br20 -0.00026 -0.00017 -0.00227
Br21 -0.00054 0.00110 -0.00113
Br22 0.00023 0.00093 -0.00537
Lu1 0.01312 -0.02511 -0.01751
Ta1 -0.00005 -0.00067 0.00289
Ta2 -0.00028 -0.00088 0.00304
Ta3 0.00104 -0.01252 0.00446

Br6 moved by 0.00007 -0.00001 0.01500; energy -111482.681306
Se1 0.00084 -0.00262 -0.00463
Br1 0.00156 -0.00166 0.00252
Br2 -0.00136 0.00112 0.00221
Br3 -0.00096 -0.00082 0.00087
Br4 -0.00003 0.00021 0.00193
Br5 -0.00005 0.00016 0.00080
Br6 -0.00585 -0.00921 -0.08833
Br7 0.00055 -0.00135 0.00180
Br8 -0.00209 0.00197 0.00483
Br9 -0.00078 0.00046 0.00093
Br10 0.01155 0.00265 0.00256
Br11 0.00001 0.00046 0.00052
Br12 0.00107 0.00341 0.00085
Br13 0.00126 -0.00067 0.00180
Br14 -0.00478 -0.01168 0.01077
Br15 -0.00205 0.00329 0.00218
Br16 0.00661 -0.00689 0.00976
Br17 -0.00073 0.00215 0.00049
Br18 0.00217 -0.00504 -0.00695
Br19 -0.00062 0.00018 0.00032
Br20 -0.00009 0.00047 0.00109
Br21 0.00054 0.00267 0.00340
Br22 0.00066 0.00537 0.01365
Lu1 -0.00792 0.01457 0.02062
Ta1 0.00092 -0.00062 -0.00561
Ta2 0.00028 -0.00088 -0.00588
Ta3 -0.00070 0.00234 0.02753

Br6 moved by -0.00007 0.00001 -0.01500; energy -111482.681308
Se1 0.00118 0.00228 0.00297
Br1 -0.00076 0.00059 -0.00216
Br2 0.00356 -0.00272 -0.00358
Br3 0.00067 0.00039 -0.00128
Br4 -0.00030 -0.00092 -0.00395
Br5 0.00092 0.00059 -0.00085
Br6 0.00499 0.01089 0.08639
Br7 -0.00025 -0.00058 0.00041
Br8 0.00223 -0.00261 -0.00392
Br9 0.00054 -0.00201 -0.00055
Br10 -0.01226 -0.00306 -0.00253
Br11 0.00116 0.00102 -0.00117
Br12 -0.00072 -0.00163 -0.00097
Br13 -0.00088 0.00146 -0.00261
Br14 0.00439 0.01172 -0.00957
Br15 -0.00086 0.00006 0.00087
Br16 -0.00692 0.00658 -0.00833
Br17 0.00061 -0.00046 -0.00106
Br18 -0.00188 0.00446 0.00872
Br19 0.00056 0.00118 -0.00173
Br20 -0.00038 -0.00066 -0.00472
Br21 -0.00163 -0.00091 -0.00466
Br22 -0.00094 -0.00324 -0.01357
Lu1 0.00775 -0.01637 -0.02221
Ta1 -0.00082 -0.00057 0.00929
Ta2 -0.00078 -0.00078 0.00962
Ta3 0.00082 -0.00471 -0.02886

Br7 moved by 0.01500 -0.00001 0.00000; energy -111482.681625
Se1 0.02742 -0.01047 0.02840
Br1 0.00266 0.00194 0.00074
Br2 0.00129 -0.00073 -0.00234
Br3 -0.00026 -0.00028 0.00004
Br4 0.00010 -0.00020 -0.00022
Br5 0.00031 0.00032 0.00025
Br6 0.00062 -0.00004 0.00076
Br7 -0.04518 0.01530 -0.03548
Br8 -0.00152 0.00076 -0.00351
Br9 -0.00032 -0.00039 0.00041
Br10 -0.00078 -0.00056 0.00046
Br11 0.00148 0.00124 -0.00003
Br12 0.00431 0.00011 0.00395
Br13 0.00059 0.00001 0.00033
Br14 -0.00006 0.00025 0.00073
Br15 0.00338 -0.00706 0.00302
Br16 0.00013 -0.00047 0.00135
Br17 0.00261 0.00002 -0.00106
Br18 0.00038 0.00000 0.00148
Br19 0.00033 0.00003 -0.00003
Br20 -0.00010 0.00005 -0.00100
Br21 0.00827 0.00124 0.00479
Br22 -0.00034 0.00137 -0.00001
Lu1 -0.00329 -0.00181 0.00077
Ta1 -0.00001 -0.00062 -0.00057
Ta2 -0.00173 0.00086 0.00072
Ta3 -0.00030 -0.00089 -0.00394

Br7 moved by -0.01500 0.00001 0.00000; energy -111482.681622
Se1 -0.02520 0.00968 -0.02914
Br1 -0.00184 -0.00300 -0.00038
Br2 0.00093 -0.00085 0.00096
Br3 -0.00003 -0.00014 -0.00046
Br4 -0.00043 -0.00051 -0.00181
Br5 0.00056 0.00044 -0.00030
Br6 0.00036 -0.00025 -0.00004
Br7 0.04508 -0.01668 0.03659
Br8 0.00167 -0.00147 0.00449
Br9 0.00009 -0.00117 -0.00004
Br10 -0.00010 0.00011 -0.00039
Br11 -0.00032 0.00023 -0.00062
Br12 -0.00401 0.00165 -0.00411
Br13 -0.00022 0.00077 -0.00115
Br14 -0.00021 0.00011 0.00024
Br15 -0.00626 0.01026 0.00011
Br16 -0.00052 0.00024 -0.00011
Br17 -0.00269 0.00167 0.00043
Br18 -0.00008 -0.00060 0.00035
Br19 -0.00035 0.00141 -0.00142
Br20 -0.00036 -0.00025 -0.00265
Br21 -0.00922 0.00056 -0.00561
Br22 0.00005 0.00056 -0.00043
Lu1 0.00261 0.00100 -0.00200
Ta1 0.00010 -0.00057 0.00429
Ta2 0.00116 -0.00258 0.00299
Ta3 -0.00078 -0.00062 0.00021

Br7 moved by 0.00673 0.01340 -0.00002; energy -111482.681734
Se1 0.00481 0.01638 -0.01081
Br1 0.00356 0.00566 -0.00078
Br2 0.00082 -0.00132 0.00259
Br3 -0.00018 -0.00023 -0.00027
Br4 -0.00024 -0.00066 -0.00129
Br5 0.00045 0.00038 -0.00013
Br6 0.00036 -0.00019 0.00019
Br7 -0.00587 -0.03023 0.01242
Br8 -0.00020 0.00194 -0.00577
Br9 -0.00005 -0.00094 0.00010
Br10 -0.00039 -0.00020 -0.00004
Br11 0.00025 0.00035 -0.00047
Br12 -0.00151 0.00025 -0.00068
Br13 0.00005 0.00052 -0.00067
Br14 -0.00016 0.00015 0.00041
Br15 -0.00704 0.00684 -0.00075
Br16 -0.00033 0.00000 0.00036
Br17 0.00081 -0.00071 -0.00119
Br18 0.00001 -0.00067 0.00076
Br19 -0.00101 -0.00122 0.00019
Br20 -0.00039 -0.00037 -0.00194
Br21 0.00270 -0.00188 0.00436
Br22 -0.00007 0.00080 -0.00030
Lu1 0.00133 0.00195 -0.00124
Ta1 0.00013 -0.00052 0.00265
Ta2 0.00272 0.00445 0.00339
Ta3 -0.00053 -0.00056 -0.00109

Br7 moved by -0.00673 -0.01340 0.00002; energy -111482.681758
Se1 -0.00286 -0.01661 0.00896
Br1 -0.00271 -0.00671 0.00095
Br2 0.00136 -0.00027 -0.00393
Br3 -0.00010 -0.00020 -0.00014
Br4 -0.00009 -0.00006 -0.00076
Br5 0.00042 0.00038 0.00007
Br6 0.00062 -0.00010 0.00052
Br7 0.00603 0.02822 -0.01008
Br8 0.00036 -0.00271 0.00693
Br9 -0.00019 -0.00062 0.00027
Br10 -0.00049 -0.00024 0.00010
Br11 0.00092 0.00113 -0.00018
Br12 0.00178 0.00153 0.00045
Br13 0.00032 0.00027 -0.00016
Br14 -0.00012 0.00021 0.00057
Br15 0.00422 -0.00349 0.00387
Br16 -0.00006 -0.00023 0.00088
Br17 -0.00092 0.00239 0.00063
Br18 0.00028 0.00007 0.00107
Br19 0.00098 0.00261 -0.00160
Br20 -0.00007 0.00017 -0.00172
Br21 -0.00368 0.00367 -0.00543
Br22 -0.00022 0.00113 -0.00014
Lu1 -0.00199 -0.00276 0.00001
Ta1 -0.00004 -0.00067 0.00109
Ta2 -0.00322 -0.00615 0.00038
Ta3 -0.00055 -0.00095 -0.00261

Br7 moved by 0.00007 -0.00001 0.01500; energy -111482.681231
Se1 0.02557 -0.02181 0.07807
Br1 0.00159 -0.00238 0.00372
Br2 0.00298 0.00035 0.00561
Br3 -0.00042 -0.00036 0.00031
Br4 0.00001 0.00019 0.00083
Br5 0.00014 0.00026 0.00056
Br6 0.00086 -0.00003 0.00105
Br7 -0.03733 0.03087 -0.09908
Br8 -0.00132 -0.00426 0.00394
Br9 -0.00058 0.00011 0.00071
Br10 -0.00129 -0.00087 0.00103
Br11 0.00037 0.00091 0.00189
Br12 0.01036 -0.00071 0.00816
Br13 0.00105 -0.00041 0.00120
Br14 -0.00011 0.00028 0.00098
Br15 0.00155 -0.00362 -0.00506
Br16 0.00054 -0.00091 0.00221
Br17 -0.00113 0.00335 0.00198
Br18 0.00060 0.00057 0.00200
Br19 0.00074 0.00133 -0.00018
Br20 -0.00001 0.00030 0.00012
Br21 0.00385 0.00396 -0.00009
Br22 -0.00064 0.00188 0.00025
Lu1 -0.00633 -0.00505 0.00387
Ta1 0.00011 -0.00080 -0.00340
Ta2 -0.00146 -0.00211 -0.00423
Ta3 0.00031 -0.00102 -0.00646

Br7 moved by -0.00007 0.00001 -0.01500; energy -111482.681219
Se1 -0.02143 0.01939 -0.07602
Br1 -0.00080 0.00131 -0.00334
Br2 -0.00073 -0.00184 -0.00662
Br3 0.00014 -0.00006 -0.00072
Br4 -0.00034 -0.00091 -0.00284
Br5 0.00073 0.00049 -0.00061
Br6 0.00012 -0.00026 -0.00034
Br7 0.03522 -0.03054 0.09706
Br8 0.00149 0.00347 -0.00286
Br9 0.00033 -0.00166 -0.00033
Br10 0.00039 0.00041 -0.00096
Br11 0.00081 0.00056 -0.00262
Br12 -0.00976 0.00240 -0.00800
Br13 -0.00067 0.00119 -0.00201
Br14 -0.00016 0.00008 0.00000
Br15 -0.00444 0.00692 0.00793
Br16 -0.00092 0.00067 -0.00094
Br17 0.00101 -0.00172 -0.00261
Br18 -0.00029 -0.00115 -0.00017
Br19 -0.00081 0.00004 -0.00126
Br20 -0.00046 -0.00050 -0.00375
Br21 -0.00482 -0.00209 -0.00107
Br22 0.00034 0.00007 -0.00069
Lu1 0.00552 0.00414 -0.00494
Ta1 -0.00002 -0.00039 0.00706
Ta2 0.00091 0.00048 0.00796
Ta3 -0.00137 -0.00049 0.00268

Br8 moved by 0.01500 -0.00001 0.00000; energy -111482.681492
Se1 0.02331 0.01332 -0.00387
Br1 0.00032 -0.00038 -0.00043
Br2 0.00152 0.00151 0.00075
Br3 0.00000 -0.00013 -0.00044
Br4 -0.00020 -0.00054 -0.00180
Br5 0.00056 0.00043 -0.00027
Br6 0.00227 -0.00321 -0.00183
Br7 -0.00148 -0.00048 -0.00032
Br8 -0.06304 -0.01192 0.01601
Br9 0.00007 -0.00114 -0.00003
Br10 -0.00062 -0.00043 -0.00001
Br11 0.00081 0.00082 -0.00055
Br12 0.01313 0.00197 0.00059
Br13 -0.00015 0.00071 -0.00105
Br14 0.00010 0.00033 0.00034
Br15 0.00618 0.00020 -0.00127
Br16 -0.00057 0.00015 -0.00008
Br17 0.00040 0.00012 -0.00089
Br18 0.00055 -0.00116 0.00008
Br19 0.00000 0.00062 -0.00079
Br20 -0.00028 -0.00030 -0.00264
Br21 0.01784 0.00216 0.00208
Br22 0.00004 0.00051 -0.00067
Lu1 0.00024 -0.00214 -0.01190
Ta1 -0.00004 -0.00052 0.00397
Ta2 -0.00064 -0.00004 0.00406
Ta3 -0.00031 -0.00044 0.00095

Br8 moved by -0.01500 0.00001 0.00000; energy -111482.681497
Se1 -0.02005 -0.01278 0.00177
Br1 0.00048 -0.00070 0.00078
Br2 0.00064 -0.00318 -0.00207
Br3 -0.00028 -0.00029 0.00002
Br4 -0.00013 -0.00017 -0.00024
Br5 0.00031 0.00032 0.00021
Br6 -0.00133 0.00292 0.00252
Br7 0.00171 -0.00145 0.00247
Br8 0.06165 0.00965 -0.01472
Br9 -0.00031 -0.00042 0.00040
Br10 -0.00027 -0.00002 0.00008
Br11 0.00037 0.00066 -0.00010
Br12 -0.01275 -0.00010 -0.00056
Br13 0.00052 0.00008 0.00023
Br14 -0.00037 0.00003 0.00064
Br15 -0.00896 0.00313 0.00415
Br16 0.00018 -0.00038 0.00132
Br17 -0.00051 0.00155 0.00031
Br18 -0.00023 0.00054 0.00174
Br19 -0.00005 0.00075 -0.00062
Br20 -0.00018 0.00010 -0.00101
Br21 -0.01856 -0.00001 -0.00320
Br22 -0.00033 0.00142 0.00023
Lu1 -0.00104 0.00167 0.01082
Ta1 0.00013 -0.00067 -0.00024
Ta2 0.00013 -0.00161 -0.00026
Ta3 -0.00076 -0.00105 -0.00466

Br8 moved by 0.00673 0.01340 -0.00002; energy -111482.681281
Se1 0.03182 0.03667 -0.00333
Br1 0.00073 -0.00077 0.00085
Br2 0.00657 0.00552 -0.00025
Br3 -0.00013 -0.00021 -0.00024
Br4 -0.00013 -0.00043 -0.00106
Br5 0.00046 0.00039 -0.00007
Br6 -0.00068 0.00217 0.00142
Br7 0.00044 0.00111 -0.00304
Br8 -0.03843 -0.08245 -0.00712
Br9 -0.00008 -0.00084 0.00015
Br10 -0.00049 -0.00040 0.00011
Br11 0.00062 0.00072 -0.00038
Br12 0.00702 -0.00112 -0.00003
Br13 0.00014 0.00043 -0.00050
Br14 -0.00013 0.00017 0.00041
Br15 -0.00116 -0.00209 0.00146
Br16 -0.00032 0.00002 0.00048
Br17 0.00030 0.00027 -0.00063
Br18 0.00041 -0.00086 0.00175
Br19 -0.00002 0.00057 -0.00066
Br20 -0.00024 -0.00015 -0.00200
Br21 0.00775 0.01028 -0.00018
Br22 -0.00005 0.00081 -0.00012
Lu1 -0.01297 0.03070 0.01043
Ta1 -0.00001 -0.00052 0.00218
Ta2 -0.00087 0.00023 0.00203
Ta3 -0.00056 -0.00021 -0.00167

Br8 moved by -0.00673 -0.01340 0.00002; energy -111482.681301
Se1 -0.02797 -0.03591 0.00111
Br1 0.00006 -0.00030 -0.00050
Br2 -0.00433 -0.00695 -0.00100
Br3 -0.00016 -0.00022 -0.00018
Br4 -0.00020 -0.00029 -0.00098
Br5 0.00041 0.00037 0.00001
Br6 0.00170 -0.00250 -0.00074
Br7 -0.00014 -0.00298 0.00513
Br8 0.03694 0.07992 0.00828
Br9 -0.00015 -0.00072 0.00022
Br10 -0.00040 -0.00005 -0.00004
Br11 0.00055 0.00076 -0.00028
Br12 -0.00667 0.00291 -0.00011
Br13 0.00023 0.00036 -0.00032
Br14 -0.00014 0.00019 0.00056
Br15 -0.00186 0.00540 0.00159
Br16 -0.00006 -0.00026 0.00076
Br17 -0.00042 0.00141 0.00005
Br18 -0.00010 0.00023 0.00005
Br19 -0.00004 0.00080 -0.00076
Br20 -0.00023 -0.00005 -0.00165
Br21 -0.00837 -0.00841 -0.00093
Br22 -0.00025 0.00112 -0.00033
Lu1 0.01163 -0.03102 -0.01122
Ta1 0.00010 -0.00067 0.00155
Ta2 0.00037 -0.00189 0.00177
Ta3 -0.00052 -0.00127 -0.00205

Br8 moved by 0.00007 -0.00001 0.01500; energy -111482.681705
Se1 0.00426 0.00198 0.01001
Br1 0.00077 -0.00069 0.00298
Br2 0.00298 0.00074 -0.00307
Br3 -0.00032 -0.00031 0.00009
Br4 -0.00007 -0.00015 0.00003
Br5 0.00029 0.00031 0.00027
Br6 -0.00020 0.00175 0.00475
Br7 -0.00381 -0.00597 0.00445
Br8 0.01528 -0.01700 -0.03483
Br9 -0.00035 -0.00034 0.00045
Br10 -0.00018 0.00009 -0.00004
Br11 0.00034 0.00060 -0.00007
Br12 -0.00069 0.00253 -0.00100
Br13 0.00062 0.00000 0.00040
Br14 -0.00049 0.00006 0.00065
Br15 -0.00597 0.00207 0.00369
Br16 0.00018 -0.00031 0.00160
Br17 -0.00030 0.00124 -0.00008
Br18 -0.00101 0.00253 0.00488
Br19 -0.00012 0.00069 -0.00059
Br20 -0.00019 0.00011 -0.00085
Br21 -0.00409 -0.00057 -0.00274
Br22 -0.00047 0.00170 0.00040
Lu1 -0.00586 0.01277 0.01526
Ta1 0.00010 -0.00063 -0.00081
Ta2 -0.00048 -0.00079 -0.00099
Ta3 -0.00022 -0.00239 -0.00481

Br8 moved by -0.00007 0.00001 -0.01500; energy -111482.681691
Se1 -0.00234 -0.00243 -0.01167
Br1 0.00003 -0.00042 -0.00273
Br2 -0.00079 -0.00235 0.00168
Br3 0.00004 -0.00011 -0.00050
Br4 -0.00026 -0.00056 -0.00206
Br5 0.00058 0.00044 -0.00032
Br6 0.00120 -0.00208 -0.00398
Br7 0.00422 0.00421 -0.00237
Br8 -0.01484 0.01571 0.03569
Br9 0.00011 -0.00122 -0.00008
Br10 -0.00070 -0.00054 0.00011
Br11 0.00083 0.00088 -0.00058
Br12 0.00101 -0.00075 0.00084
Br13 -0.00025 0.00079 -0.00121
Br14 0.00021 0.00030 0.00033
Br15 0.00321 0.00127 -0.00068
Br16 -0.00057 0.00008 -0.00034
Br17 0.00018 0.00045 -0.00048
Br18 0.00128 -0.00304 -0.00293
Br19 0.00007 0.00068 -0.00082
Br20 -0.00028 -0.00031 -0.00279
Br21 0.00297 0.00235 0.00164
Br22 0.00017 0.00024 -0.00083
Lu1 0.00479 -0.01303 -0.01624
Ta1 -0.00001 -0.00056 0.00450
Ta2 -0.00002 -0.00089 0.00475
Ta3 -0.00084 0.00085 0.00108

Br9 moved by 0.01500 -0.00001 0.00000; energy -111482.681466
Se1 0.00103 -0.00009 0.00060
Br1 0.00003 -0.00029 -0.00028
Br2 0.00135 -0.00090 -0.00099
Br3 -0.00268 0.00602 0.00174
Br4 -0.00142 0.00038 -0.00056
Br5 0.01821 -0.00277 -0.00925
Br6 0.00046 -0.00022 -0.00031
Br7 -0.00006 -0.00078 0.00064
Br8 0.00028 -0.00040 0.00025
Br9 -0.06589 0.06161 0.03692
Br10 -0.00003 0.00006 0.00000
Br11 0.00052 0.00075 -0.00057
Br12 -0.00009 0.00091 -0.00056
Br13 0.00473 -0.00763 0.00316
Br14 0.00049 0.00056 0.00009
Br15 -0.00132 0.00138 0.00135
Br16 0.00227 0.00004 0.00002
Br17 -0.00024 0.00088 -0.00081
Br18 0.00024 -0.00043 0.00030
Br19 -0.00041 0.00071 -0.00089
Br20 0.00306 -0.00565 -0.00686
Br21 -0.00063 0.00095 -0.00086
Br22 0.00057 0.00093 -0.00131
Lu1 -0.00037 -0.00020 0.00066
Ta1 0.03987 -0.05214 -0.02574
Ta2 0.00147 -0.00253 0.00403
Ta3 -0.00145 -0.00114 -0.00077

Br9 moved by -0.01500 0.00001 0.00000; energy -111482.681468
Se1 0.00097 -0.00028 -0.00219
Br1 0.00077 -0.00078 0.00063
Br2 0.00087 -0.00068 -0.00037
Br3 0.00237 -0.00648 -0.00215
Br4 0.00112 -0.00113 -0.00154
Br5 -0.01763 0.00367 0.00955
Br6 0.00052 -0.00007 0.00102
Br7 0.00035 -0.00114 0.00155
Br8 -0.00010 -0.00029 0.00072
Br9 0.06604 -0.06499 -0.03757
Br10 -0.00086 -0.00051 0.00007
Br11 0.00065 0.00074 -0.00008
Br12 0.00042 0.00086 0.00038
Br13 -0.00437 0.00850 -0.00398
Br14 -0.00074 -0.00020 0.00089
Br15 -0.00158 0.00197 0.00169
Br16 -0.00265 -0.00031 0.00116
Br17 0.00012 0.00080 0.00023
Br18 0.00006 -0.00017 0.00153
Br19 0.00036 0.00066 -0.00052
Br20 -0.00355 0.00539 0.00318
Br21 -0.00044 0.00086 -0.00028
Br22 -0.00085 0.00099 0.00086
Lu1 -0.00035 -0.00065 -0.00184
Ta1 -0.03984 0.05270 0.03034
Ta2 -0.00200 0.00086 -0.00025
Ta3 0.00034 -0.00034 -0.00300

Br9 moved by 0.00673 0.01340 -0.00002; energy -111482.681364
Se1 0.00095 -0.00028 -0.00253
Br1 0.00065 -0.00085 0.00078
Br2 0.00082 -0.00065 -0.00030
Br3 0.00645 0.02110 0.00386
Br4 -0.00074 0.00022 0.00278
Br5 0.00425 -0.00443 -0.00231
Br6 0.00057 -0.00006 0.00116
Br7 0.00040 -0.00121 0.00168
Br8 -0.00014 -0.00027 0.00077
Br9 0.02764 -0.10250 -0.03828
Br10 -0.00104 -0.00063 0.00033
Br11 0.00036 0.00030 0.00011
Br12 0.00048 0.00085 0.00049
Br13 -0.00565 0.00610 -0.00431
Br14 -0.00050 0.00009 0.00146
Br15 -0.00161 0.00203 0.00174
Br16 0.00130 -0.00078 0.00240
Br17 -0.00007 0.00108 0.00032
Br18 0.00010 -0.00017 0.00168
Br19 -0.00040 0.00035 -0.00039
Br20 -0.00213 0.00601 0.00313
Br21 -0.00042 0.00085 -0.00022
Br22 0.00014 0.00196 -0.00109
Lu1 -0.00036 -0.00068 -0.00211
Ta1 -0.03073 0.07053 0.03453
Ta2 -0.00067 0.00064 -0.00051
Ta3 0.00035 0.00042 -0.00516

Br9 moved by -0.00673 -0.01340 0.00002; energy -111482.681391
Se1 0.00105 -0.00008 0.00093
Br1 0.00015 -0.00022 -0.00043
Br2 0.00140 -0.00093 -0.00106
Br3 -0.00670 -0.02104 -0.00407
Br4 0.00042 -0.00099 -0.00484
Br5 -0.00334 0.00517 0.00227
Br6 0.00041 -0.00023 -0.00046
Br7 -0.00011 -0.00071 0.00051
Br8 0.00032 -0.00041 0.00020
Br9 -0.02608 0.09904 0.03729
Br10 0.00015 0.00019 -0.00027
Br11 0.00080 0.00117 -0.00077
Br12 -0.00014 0.00092 -0.00067
Br13 0.00604 -0.00539 0.00349
Br14 0.00024 0.00029 -0.00049
Br15 -0.00129 0.00132 0.00130
Br16 -0.00173 0.00056 -0.00119
Br17 -0.00005 0.00059 -0.00090
Br18 0.00021 -0.00042 0.00014
Br19 0.00034 0.00101 -0.00102
Br20 0.00172 -0.00622 -0.00681
Br21 -0.00065 0.00097 -0.00092
Br22 -0.00045 0.00004 0.00065
Lu1 -0.00036 -0.00016 0.00093
Ta1 0.02890 -0.07015 -0.02954
Ta2 0.00016 -0.00227 0.00429
Ta3 -0.00140 -0.00202 0.00143

Br9 moved by 0.00007 -0.00001 0.01500; energy -111482.681542
Se1 0.00097 -0.00030 -0.00233
Br1 0.00053 -0.00053 0.00059
Br2 0.00085 -0.00066 -0.00034
Br3 0.00197 0.00433 -0.00196
Br4 -0.00213 0.00689 0.01028
Br5 -0.00900 0.00252 0.00282
Br6 0.00059 -0.00002 0.00108
Br7 0.00037 -0.00117 0.00161
Br8 -0.00012 -0.00027 0.00075
Br9 0.03706 -0.06206 -0.05646
Br10 -0.00100 -0.00052 0.00020
Br11 0.00086 0.00107 -0.00046
Br12 0.00044 0.00087 0.00040
Br13 0.00110 -0.00179 -0.00608
Br14 -0.00033 0.00050 0.00207
Br15 -0.00159 0.00201 0.00172
Br16 0.00070 -0.00043 0.00278
Br17 -0.00054 0.00175 0.00005
Br18 0.00014 -0.00013 0.00155
Br19 -0.00028 0.00062 -0.00066
Br20 0.00017 -0.00068 0.00216
Br21 -0.00043 0.00086 -0.00026
Br22 -0.00124 0.00052 0.00183
Lu1 -0.00036 -0.00068 -0.00196
Ta1 -0.02911 0.05147 0.04224
Ta2 0.00128 -0.00330 0.00163
Ta3 -0.00090 -0.00088 -0.00323

Br9 moved by -0.00007 0.00001 -0.01500; energy -111482.681535
Se1 0.00104 -0.00006 0.00078
Br1 0.00026 -0.00053 -0.00026
Br2 0.00137 -0.00093 -0.00102
Br3 -0.00228 -0.00483 0.00150
Br4 0.00176 -0.00740 -0.01196
Br5 0.00978 -0.00175 -0.00289
Br6 0.00039 -0.00028 -0.00039
Br7 -0.00008 -0.00075 0.00057
Br8 0.00030 -0.00042 0.00022
Br9 -0.03660 0.05917 0.05695
Br10 0.00012 0.00008 -0.00014
Br11 0.00032 0.00041 -0.00021
Br12 -0.00011 0.00090 -0.00060
Br13 -0.00072 0.00257 0.00530
Br14 0.00008 -0.00016 -0.00119
Br15 -0.00131 0.00134 0.00132
Br16 -0.00111 0.00020 -0.00159
Br17 0.00042 -0.00007 -0.00063
Br18 0.00016 -0.00047 0.00026
Br19 0.00022 0.00075 -0.00076
Br20 -0.00058 0.00034 -0.00583
Br21 -0.00064 0.00096 -0.00089
Br22 0.00099 0.00145 -0.00235
Lu1 -0.00036 -0.00015 0.00081
Ta1 0.02850 -0.05131 -0.03874
Ta2 -0.00176 0.00159 0.00224
Ta3 -0.00016 -0.00063 -0.00049

Br10 moved by 0.01500 -0.00001 0.00000; energy -111482.681005
Se1 0.00089 0.00073 0.00116
Br1 0.00020 -0.00035 -0.00024
Br2 0.00129 -0.00177 -0.00126
Br3 0.00027 0.00000 -0.00042
Br4 -0.00017 -0.00048 -0.00158
Br5 0.00051 0.00034 -0.00020
Br6 0.01703 0.00336 0.01204
Br7 -0.00019 -0.00075 0.00026
Br8 -0.00009 -0.00031 0.00075
Br9 0.00029 -0.00165 -0.00037
Br10 -0.12638 -0.06018 0.03530
Br11 0.00070 0.00078 -0.00050
Br12 0.00045 0.00127 0.00004
Br13 0.00070 0.00013 -0.00035
Br14 0.01879 0.01014 0.00193
Br15 -0.00115 0.00112 0.00125
Br16 -0.00223 0.00351 -0.00361
Br17 0.00006 0.00059 -0.00043
Br18 -0.00007 0.00715 0.00384
Br19 0.00013 0.00082 -0.00094
Br20 -0.00019 -0.00025 -0.00227
Br21 -0.00036 0.00097 -0.00029
Br22 0.01597 -0.00336 -0.00976
Lu1 0.00133 -0.00158 -0.00222
Ta1 -0.00128 0.00061 0.00273
Ta2 -0.00047 -0.00078 0.00331
Ta3 0.07397 0.03994 -0.03816

Br10 moved by -0.01500 0.00001 0.00000; energy -111482.680991
Se1 0.00110 -0.00109 -0.00280
Br1 0.00060 -0.00073 0.00060
Br2 0.00092 0.00020 -0.00008
Br3 -0.00055 -0.00042 0.00001
Br4 -0.00016 -0.00023 -0.00044
Br5 0.00036 0.00042 0.00015
Br6 -0.01627 -0.00376 -0.01162
Br7 0.00048 -0.00118 0.00194
Br8 0.00027 -0.00038 0.00023
Br9 -0.00054 0.00010 0.00075
Br10 0.13079 0.06381 -0.03747
Br11 0.00047 0.00069 -0.00016
Br12 -0.00010 0.00049 -0.00021
Br13 -0.00032 0.00066 -0.00047
Br14 -0.01923 -0.00988 -0.00098
Br15 -0.00175 0.00224 0.00180
Br16 0.00194 -0.00369 0.00481
Br17 -0.00018 0.00109 -0.00014
Br18 0.00044 -0.00761 -0.00201
Br19 -0.00019 0.00054 -0.00047
Br20 -0.00027 0.00005 -0.00136
Br21 -0.00071 0.00084 -0.00085
Br22 -0.01654 0.00536 0.00959
Lu1 -0.00206 0.00073 0.00102
Ta1 0.00138 -0.00181 0.00096
Ta2 -0.00003 -0.00088 0.00045
Ta3 -0.07983 -0.04556 0.03676

Br10 moved by 0.00673 0.01340 -0.00002; energy -111482.680990
Se1 0.00135 0.00088 0.00131
Br1 0.00021 -0.00036 -0.00022
Br2 0.00108 -0.00178 -0.00062
Br3 0.00029 -0.00003 -0.00041
Br4 -0.00017 -0.00046 -0.00159
Br5 0.00044 0.00030 -0.00020
Br6 0.01050 -0.00076 0.00818
Br7 -0.00031 -0.00068 0.00014
Br8 -0.00018 -0.00041 0.00089
Br9 0.00032 -0.00171 -0.00033
Br10 -0.11055 -0.08795 0.03600
Br11 0.00070 0.00078 -0.00049
Br12 0.00010 0.00161 -0.00109
Br13 0.00066 0.00019 0.00005
Br14 0.01410 0.01652 0.00207
Br15 -0.00117 0.00112 0.00127
Br16 0.00228 0.00733 -0.01044
Br17 0.00006 0.00059 -0.00043
Br18 0.00686 0.01936 0.00883
Br19 0.00013 0.00082 -0.00094
Br20 -0.00020 -0.00026 -0.00224
Br21 -0.00034 0.00087 -0.00024
Br22 0.00473 -0.00449 -0.00291
Lu1 -0.00006 0.00086 -0.00363
Ta1 -0.00124 0.00076 0.00264
Ta2 -0.00049 -0.00076 0.00328
Ta3 0.07089 0.04765 -0.03887

Br10 moved by -0.00673 -0.01340 0.00002; energy -111482.680973
Se1 0.00069 -0.00128 -0.00290
Br1 0.00059 -0.00072 0.00058
Br2 0.00113 0.00022 -0.00071
Br3 -0.00057 -0.00039 0.00000
Br4 -0.00016 -0.00025 -0.00044
Br5 0.00043 0.00045 0.00015
Br6 -0.00955 0.00052 -0.00751
Br7 0.00059 -0.00123 0.00203
Br8 0.00035 -0.00028 0.00009
Br9 -0.00056 0.00015 0.00070
Br10 0.11585 0.09087 -0.03827
Br11 0.00047 0.00070 -0.00016
Br12 0.00023 0.00017 0.00089
Br13 -0.00028 0.00060 -0.00086
Br14 -0.01451 -0.01625 -0.00111
Br15 -0.00174 0.00224 0.00178
Br16 -0.00267 -0.00765 0.01190
Br17 -0.00018 0.00109 -0.00014
Br18 -0.00664 -0.02032 -0.00716
Br19 -0.00019 0.00054 -0.00047
Br20 -0.00027 0.00006 -0.00140
Br21 -0.00073 0.00094 -0.00089
Br22 -0.00488 0.00647 0.00242
Lu1 -0.00069 -0.00175 0.00239
Ta1 0.00133 -0.00195 0.00106
Ta2 -0.00002 -0.00090 0.00048
Ta3 -0.07801 -0.05205 0.03755

Br10 moved by 0.00007 -0.00001 0.01500; energy -111482.681640
Se1 0.00093 -0.00114 -0.00309
Br1 0.00074 -0.00087 0.00087
Br2 0.00075 0.00070 0.00155
Br3 -0.00037 -0.00027 -0.00007
Br4 -0.00014 -0.00018 -0.00018
Br5 0.00028 0.00030 0.00018
Br6 0.00892 0.00293 0.00293
Br7 0.00057 -0.00125 0.00207
Br8 0.00004 -0.00024 0.00042
Br9 -0.00015 -0.00043 0.00035
Br10 0.03561 0.02290 -0.04310
Br11 0.00043 0.00067 -0.00007
Br12 0.00105 0.00009 0.00184
Br13 0.00039 0.00023 0.00171
Br14 -0.00712 -0.00538 0.00347
Br15 -0.00177 0.00235 0.00187
Br16 -0.00605 -0.01092 0.00996
Br17 -0.00025 0.00122 -0.00005
Br18 0.00218 0.00429 -0.00068
Br19 -0.00025 0.00048 -0.00037
Br20 -0.00017 0.00007 -0.00093
Br21 -0.00053 0.00090 -0.00052
Br22 -0.00972 0.00292 0.00302
Lu1 0.00014 -0.00133 -0.00074
Ta1 0.00011 -0.00070 -0.00043
Ta2 -0.00007 -0.00081 -0.00043
Ta3 -0.02556 -0.01651 0.02043

Br10 moved by -0.00007 0.00001 -0.01500; energy -111482.681637
Se1 0.00107 0.00081 0.00152
Br1 0.00005 -0.00020 -0.00053
Br2 0.00148 -0.00235 -0.00303
Br3 0.00008 -0.00015 -0.00035
Br4 -0.00019 -0.00053 -0.00187
Br5 0.00060 0.00046 -0.00024
Br6 -0.00803 -0.00323 -0.00219
Br7 -0.00028 -0.00067 0.00009
Br8 0.00013 -0.00045 0.00056
Br9 -0.00009 -0.00113 0.00001
Br10 -0.03601 -0.02304 0.04356
Br11 0.00074 0.00081 -0.00058
Br12 -0.00074 0.00174 -0.00207
Br13 -0.00003 0.00059 -0.00247
Br14 0.00695 0.00582 -0.00242
Br15 -0.00112 0.00099 0.00117
Br16 0.00554 0.01039 -0.00848
Br17 0.00013 0.00045 -0.00053
Br18 -0.00186 -0.00483 0.00259
Br19 0.00019 0.00089 -0.00105
Br20 -0.00030 -0.00028 -0.00273
Br21 -0.00054 0.00092 -0.00061
Br22 0.00933 -0.00096 -0.00347
Lu1 -0.00087 0.00049 -0.00050
Ta1 -0.00002 -0.00049 0.00418
Ta2 -0.00045 -0.00085 0.00424
Ta3 0.02422 0.01480 -0.02481

Br11 moved by 0.01500 -0.00001 0.00000; energy -111482.681005
Se1 -0.00020 0.00150 0.00016
Br1 -0.00136 0.00322 -0.00398
Br2 0.00137 -0.00095 -0.00084
Br3 -0.00228 -0.00150 -0.00068
Br4 -0.00042 0.00776 0.00231
Br5 0.00157 0.00154 0.00060
Br6 0.00045 -0.00022 -0.00022
Br7 0.00104 -0.00179 0.00087
Br8 0.00031 -0.00041 0.00024
Br9 -0.00019 -0.00099 0.00045
Br10 -0.00033 -0.00016 -0.00012
Br11 -0.12731 -0.05981 0.03519
Br12 0.00025 0.00081 -0.00019
Br13 -0.00022 0.00078 -0.00065
Br14 -0.00009 0.00020 0.00037
Br15 -0.00120 0.00101 0.00089
Br16 -0.00038 0.00007 0.00022
Br17 0.01746 -0.00388 -0.00947
Br18 0.00014 -0.00042 0.00042
Br19 0.01889 0.01137 -0.00067
Br20 0.01505 0.00309 0.00980
Br21 -0.00058 0.00097 -0.00085
Br22 -0.00001 0.00070 -0.00037
Lu1 -0.00041 -0.00030 0.00056
Ta1 0.00260 -0.00190 0.00013
Ta2 0.07643 0.03997 -0.03372
Ta3 -0.00058 -0.00067 -0.00045

Br11 moved by -0.01500 0.00001 0.00000; energy -111482.680960
Se1 0.00221 -0.00188 -0.00176
Br1 0.00226 -0.00422 0.00426
Br2 0.00084 -0.00063 -0.00051
Br3 0.00202 0.00109 0.00030
Br4 0.00015 -0.00837 -0.00433
Br5 -0.00071 -0.00081 -0.00064
Br6 0.00053 -0.00007 0.00094
Br7 -0.00076 -0.00013 0.00131
Br8 -0.00013 -0.00027 0.00073
Br9 -0.00005 -0.00057 -0.00008
Br10 -0.00056 -0.00029 0.00019
Br11 0.13403 0.06545 -0.03817
Br12 0.00009 0.00097 0.00001
Br13 0.00059 0.00000 -0.00016
Br14 -0.00018 0.00016 0.00061
Br15 -0.00171 0.00234 0.00216
Br16 0.00000 -0.00030 0.00103
Br17 -0.01788 0.00565 0.00918
Br18 0.00016 -0.00018 0.00141
Br19 -0.01913 -0.01012 -0.00076
Br20 -0.01574 -0.00341 -0.01370
Br21 -0.00049 0.00084 -0.00029
Br22 -0.00028 0.00124 -0.00007
Lu1 -0.00031 -0.00055 -0.00176
Ta1 -0.00250 0.00073 0.00357
Ta2 -0.08196 -0.04584 0.03984
Ta3 -0.00049 -0.00083 -0.00330

Br11 moved by 0.00673 0.01340 -0.00002; energy -111482.680997
Se1 0.00000 0.00175 -0.00004
Br1 0.00352 0.00750 -0.01156
Br2 0.00136 -0.00095 -0.00078
Br3 -0.00188 -0.00150 0.00047
Br4 0.00654 0.01928 0.00774
Br5 0.00197 0.00296 -0.00122
Br6 0.00046 -0.00021 -0.00015
Br7 0.00101 -0.00196 0.00114
Br8 0.00026 -0.00043 0.00025
Br9 -0.00014 -0.00131 0.00060
Br10 -0.00036 -0.00017 -0.00010
Br11 -0.11096 -0.08816 0.03593
Br12 0.00035 0.00080 -0.00005
Br13 0.00014 0.00061 -0.00061
Br14 -0.00010 0.00019 0.00040
Br15 -0.00137 0.00092 0.00101
Br16 -0.00035 0.00004 0.00029
Br17 0.00488 -0.00458 -0.00251
Br18 0.00014 -0.00040 0.00048
Br19 0.01399 0.01712 -0.00066
Br20 0.00909 -0.00066 0.00610
Br21 -0.00061 0.00091 -0.00085
Br22 -0.00003 0.00072 -0.00036
Lu1 -0.00047 -0.00031 0.00049
Ta1 -0.00006 0.00122 -0.00154
Ta2 0.07321 0.04728 -0.03384
Ta3 -0.00057 -0.00065 -0.00063

Br11 moved by -0.00673 -0.01340 0.00002; energy -111482.680940
Se1 0.00200 -0.00211 -0.00155
Br1 -0.00273 -0.00867 0.01214
Br2 0.00086 -0.00063 -0.00057
Br3 0.00165 0.00113 -0.00087
Br4 -0.00698 -0.02041 -0.00996
Br5 -0.00108 -0.00216 0.00112
Br6 0.00052 -0.00007 0.00087
Br7 -0.00071 0.00002 0.00104
Br8 -0.00008 -0.00025 0.00072
Br9 -0.00009 -0.00024 -0.00023
Br10 -0.00053 -0.00028 0.00017
Br11 0.11846 0.09299 -0.03888
Br12 0.00000 0.00097 -0.00012
Br13 0.00025 0.00018 -0.00021
Br14 -0.00017 0.00017 0.00058
Br15 -0.00153 0.00243 0.00203
Br16 -0.00003 -0.00027 0.00096
Br17 -0.00484 0.00630 0.00189
Br18 0.00016 -0.00019 0.00136
Br19 -0.01417 -0.01584 -0.00077
Br20 -0.00962 0.00050 -0.00978
Br21 -0.00045 0.00090 -0.00029
Br22 -0.00027 0.00122 -0.00008
Lu1 -0.00026 -0.00054 -0.00169
Ta1 0.00006 -0.00250 0.00525
Ta2 -0.07991 -0.05179 0.03999
Ta3 -0.00050 -0.00086 -0.00312

Br11 moved by 0.00007 -0.00001 0.01500; energy -111482.681614
Se1 0.00083 -0.00035 -0.00223
Br1 -0.00573 -0.01215 0.01049
Br2 0.00083 -0.00065 -0.00032
Br3 0.00116 0.00206 0.00402
Br4 0.00192 0.00396 -0.00175
Br5 0.00114 -0.00118 0.00235
Br6 0.00055 -0.00004 0.00119
Br7 0.00044 -0.00127 0.00338
Br8 -0.00013 -0.00029 0.00074
Br9 -0.00036 -0.00017 0.00007
Br10 -0.00061 -0.00032 0.00029
Br11 0.03688 0.02402 -0.04612
Br12 0.00044 0.00086 0.00044
Br13 0.00050 0.00001 0.00016
Br14 -0.00023 0.00013 0.00068
Br15 -0.00145 0.00209 0.00173
Br16 0.00014 -0.00043 0.00127
Br17 -0.00945 0.00297 0.00239
Br18 0.00018 -0.00010 0.00166
Br19 -0.00605 -0.00420 0.00252
Br20 0.00654 0.00310 0.00106
Br21 -0.00040 0.00090 -0.00030
Br22 -0.00034 0.00133 0.00001
Lu1 -0.00035 -0.00071 -0.00216
Ta1 0.00024 -0.00218 0.00023
Ta2 -0.02621 -0.01660 0.02224
Ta3 -0.00047 -0.00079 -0.00403

Br11 moved by -0.00007 0.00001 -0.01500; energy -111482.681621
Se1 0.00117 -0.00002 0.00067
Br1 0.00640 0.01075 -0.00989
Br2 0.00138 -0.00094 -0.00104
Br3 -0.00150 -0.00260 -0.00466
Br4 -0.00224 -0.00461 -0.00021
Br5 -0.00028 0.00202 -0.00246
Br6 0.00042 -0.00025 -0.00049
Br7 -0.00015 -0.00064 -0.00113
Br8 0.00031 -0.00040 0.00023
Br9 0.00013 -0.00140 0.00031
Br10 -0.00027 -0.00012 -0.00022
Br11 -0.03530 -0.02222 0.04602
Br12 -0.00010 0.00091 -0.00063
Br13 -0.00014 0.00079 -0.00098
Br14 -0.00004 0.00023 0.00030
Br15 -0.00145 0.00126 0.00131
Br16 -0.00052 0.00019 -0.00003
Br17 0.00924 -0.00127 -0.00299
Br18 0.00012 -0.00049 0.00016
Br19 0.00610 0.00565 -0.00387
Br20 -0.00706 -0.00333 -0.00468
Br21 -0.00068 0.00091 -0.00085
Br22 0.00005 0.00060 -0.00045
Lu1 -0.00037 -0.00013 0.00098
Ta1 -0.00015 0.00101 0.00344
Ta2 0.02551 0.01480 -0.01914
Ta3 -0.00060 -0.00071 0.00032

Br12 moved by 0.01500 -0.00001 0.00000; energy -111482.681402
Se1 0.00033 0.00231 -0.00614
Br1 0.00055 -0.00061 0.00051
Br2 0.01307 -0.00070 -0.00449
Br3 -0.00032 -0.00030 0.00011
Br4 -0.00009 -0.00012 -0.00003
Br5 0.00025 0.00030 0.00030
Br6 0.00149 0.00463 0.00126
Br7 0.00431 -0.00488 0.01113
Br8 0.01300 0.00084 -0.00055
Br9 -0.00038 -0.00030 0.00047
Br10 -0.00017 -0.00043 0.00093
Br11 0.00066 0.00090 -0.00006
Br12 -0.07525 -0.03722 0.00265
Br13 0.00065 -0.00003 0.00045
Br14 -0.00003 0.00033 0.00061
Br15 -0.00166 0.00129 0.00099
Br16 0.00020 -0.00041 0.00158
Br17 -0.00014 0.00123 0.00003
Br18 0.00491 0.00075 0.00452
Br19 -0.00067 -0.00024 0.00002
Br20 -0.00025 0.00005 -0.00080
Br21 -0.00081 0.00389 -0.00525
Br22 -0.00031 0.00143 0.00014
Lu1 0.03994 0.03069 -0.00255
Ta1 0.00013 -0.00070 -0.00099
Ta2 0.00064 -0.00093 0.00007
Ta3 -0.00007 -0.00175 -0.00489

Br12 moved by -0.01500 0.00001 0.00000; energy -111482.681407
Se1 0.00137 -0.00269 0.00434
Br1 0.00025 -0.00046 -0.00016
Br2 -0.01079 -0.00078 0.00307
Br3 0.00003 -0.00013 -0.00052
Br4 -0.00024 -0.00059 -0.00200
Br5 0.00062 0.00046 -0.00035
Br6 -0.00056 -0.00499 -0.00052
Br7 -0.00401 0.00297 -0.00895
Br8 -0.01288 -0.00149 0.00127
Br9 0.00013 -0.00125 -0.00009
Br10 -0.00072 -0.00001 -0.00086
Br11 0.00051 0.00058 -0.00059
Br12 0.07351 0.03671 -0.00221
Br13 -0.00027 0.00082 -0.00126
Br14 -0.00026 0.00002 0.00037
Br15 -0.00123 0.00205 0.00211
Br16 -0.00059 0.00018 -0.00033
Br17 0.00002 0.00045 -0.00060
Br18 -0.00457 -0.00126 -0.00254
Br19 0.00061 0.00160 -0.00142
Br20 -0.00022 -0.00025 -0.00284
Br21 -0.00021 -0.00205 0.00413
Br22 0.00002 0.00051 -0.00058
Lu1 -0.03836 -0.02939 0.00102
Ta1 -0.00004 -0.00049 0.00468
Ta2 -0.00114 -0.00073 0.00370
Ta3 -0.00097 0.00020 0.00113

Br12 moved by 0.00673 0.01340 -0.00002; energy -111482.681280
Se1 -0.00041 0.01397 -0.01525
Br1 0.00042 -0.00066 0.00033
Br2 0.00754 0.00757 -0.00393
Br3 -0.00023 -0.00026 -0.00007
Br4 -0.00015 -0.00027 -0.00062
Br5 0.00036 0.00035 0.00010
Br6 0.00450 0.00890 0.00308
Br7 0.00135 -0.00304 0.00427
Br8 0.00676 -0.00229 0.00150
Br9 -0.00022 -0.00060 0.00030
Br10 0.00003 0.00023 -0.00030
Br11 0.00055 0.00076 -0.00023
Br12 -0.06797 -0.06915 0.01786
Br13 0.00037 0.00022 -0.00007
Br14 -0.00047 0.00002 0.00055
Br15 -0.00121 0.00158 0.00536
Br16 0.00010 -0.00024 0.00106
Br17 -0.00009 0.00095 -0.00018
Br18 0.00236 -0.00082 0.00341
Br19 -0.00035 0.00034 -0.00039
Br20 -0.00024 -0.00005 -0.00144
Br21 -0.00138 0.00335 -0.00687
Br22 -0.00022 0.00096 0.00016
Lu1 0.04917 0.03920 -0.00606
Ta1 0.00008 -0.00059 0.00074
Ta2 0.00018 -0.00065 0.00110
Ta3 -0.00083 0.00024 -0.00443

Br12 moved by -0.00673 -0.01340 0.00002; energy -111482.681270
Se1 0.00225 -0.01437 0.01357
Br1 0.00039 -0.00041 0.00002
Br2 -0.00514 -0.00916 0.00246
Br3 -0.00006 -0.00016 -0.00034
Br4 -0.00017 -0.00044 -0.00139
Br5 0.00051 0.00041 -0.00015
Br6 -0.00356 -0.00919 -0.00220
Br7 -0.00100 0.00107 -0.00195
Br8 -0.00670 0.00162 -0.00060
Br9 -0.00003 -0.00094 0.00008
Br10 -0.00092 -0.00068 0.00038
Br11 0.00062 0.00072 -0.00042
Br12 0.06496 0.06902 -0.01752
Br13 0.00001 0.00056 -0.00074
Br14 0.00018 0.00032 0.00044
Br15 -0.00166 0.00176 -0.00235
Br16 -0.00048 0.00000 0.00020
Br17 -0.00003 0.00073 -0.00040
Br18 -0.00203 0.00023 -0.00156
Br19 0.00029 0.00101 -0.00101
Br20 -0.00023 -0.00015 -0.00219
Br21 0.00035 -0.00145 0.00559
Br22 -0.00008 0.00099 -0.00059
Lu1 -0.04654 -0.03813 0.00447
Ta1 0.00001 -0.00060 0.00292
Ta2 -0.00068 -0.00101 0.00265
Ta3 -0.00025 -0.00172 0.00062

Br12 moved by 0.00007 -0.00001 0.01500; energy -111482.681598
Se1 0.00179 -0.00607 0.01961
Br1 0.00097 -0.00087 0.00120
Br2 0.00342 0.00016 -0.00306
Br3 -0.00044 -0.00035 0.00035
Br4 -0.00006 0.00007 0.00086
Br5 0.00009 0.00022 0.00056
Br6 0.00124 0.00057 0.00123
Br7 0.00413 -0.00357 0.00907
Br8 0.00072 -0.00060 -0.00042
Br9 -0.00059 0.00011 0.00069
Br10 -0.00031 -0.00142 0.00202
Br11 0.00048 0.00083 0.00021
Br12 0.00269 0.01908 -0.04829
Br13 0.00103 -0.00039 0.00116
Br14 0.00047 0.00103 0.00244
Br15 -0.00036 0.00274 0.00781
Br16 0.00058 -0.00091 0.00219
Br17 -0.00036 0.00166 0.00029
Br18 0.00238 0.00244 0.00324
Br19 -0.00088 -0.00044 0.00039
Br20 -0.00018 0.00023 0.00010
Br21 -0.00160 -0.00141 0.00006
Br22 -0.00061 0.00204 0.00006
Lu1 -0.01497 -0.01102 0.01061
Ta1 0.00020 -0.00080 -0.00341
Ta2 0.00090 -0.00104 -0.00222
Ta3 -0.00073 -0.00228 -0.00675

Br12 moved by -0.00007 0.00001 -0.01500; energy -111482.681594
Se1 -0.00023 0.00618 -0.02232
Br1 -0.00017 -0.00020 -0.00084
Br2 -0.00129 -0.00178 0.00180
Br3 0.00016 -0.00007 -0.00076
Br4 -0.00027 -0.00079 -0.00290
Br5 0.00079 0.00054 -0.00062
Br6 -0.00027 -0.00089 -0.00058
Br7 -0.00398 0.00176 -0.00715
Br8 -0.00056 -0.00012 0.00144
Br9 0.00035 -0.00167 -0.00032
Br10 -0.00057 0.00091 -0.00189
Br11 0.00069 0.00064 -0.00086
Br12 -0.00151 -0.01770 0.04937
Br13 -0.00066 0.00118 -0.00199
Br14 -0.00072 -0.00064 -0.00139
Br15 -0.00258 0.00055 -0.00504
Br16 -0.00097 0.00068 -0.00095
Br17 0.00024 0.00002 -0.00087
Br18 -0.00205 -0.00300 -0.00141
Br19 0.00084 0.00182 -0.00181
Br20 -0.00028 -0.00043 -0.00375
Br21 0.00055 0.00331 -0.00125
Br22 0.00031 -0.00010 -0.00051
Lu1 0.01403 0.01004 -0.01160
Ta1 -0.00011 -0.00039 0.00714
Ta2 -0.00142 -0.00062 0.00600
Ta3 -0.00033 0.00075 0.00306

Br13 moved by 0.01500 -0.00001 0.00000; energy -111482.681440
Se1 0.00092 -0.00040 -0.00338
Br1 0.00061 -0.00054 0.00104
Br2 0.00067 -0.00056 -0.00010
Br3 0.01960 0.00364 0.00905
Br4 0.00287 -0.00048 0.00601
Br5 -0.00147 0.00452 -0.00591
Br6 0.00064 0.00001 0.00142
Br7 0.00055 -0.00131 0.00195
Br8 -0.00025 -0.00022 0.00092
Br9 0.00444 -0.00964 0.00109
Br10 0.00006 0.00005 0.00025
Br11 0.00017 0.00088 0.00000
Br12 0.00063 0.00086 0.00075
Br13 -0.06982 0.03005 -0.07095
Br14 -0.00019 -0.00052 0.00106
Br15 -0.00169 0.00224 0.00184
Br16 0.00215 0.00166 0.00158
Br17 -0.00043 0.00132 -0.00014
Br18 0.00030 -0.00004 0.00193
Br19 -0.00046 0.00051 -0.00033
Br20 -0.00146 0.00044 -0.00232
Br21 -0.00036 0.00083 -0.00008
Br22 0.00257 0.00145 0.00084
Lu1 -0.00041 -0.00084 -0.00286
Ta1 0.03969 -0.03028 0.06032
Ta2 0.00179 -0.00315 -0.00043
Ta3 -0.00111 -0.00047 -0.00354

Br13 moved by -0.01500 0.00001 0.00000; energy -111482.681437
Se1 0.00109 0.00004 0.00179
Br1 0.00019 -0.00054 -0.00070
Br2 0.00155 -0.00103 -0.00126
Br3 -0.01957 -0.00396 -0.00908
Br4 -0.00317 -0.00022 -0.00810
Br5 0.00237 -0.00375 0.00583
Br6 0.00034 -0.00030 -0.00072
Br7 -0.00026 -0.00061 0.00023
Br8 0.00043 -0.00047 0.00005
Br9 -0.00466 0.00801 -0.00068
Br10 -0.00096 -0.00050 -0.00017
Br11 0.00099 0.00059 -0.00065
Br12 -0.00029 0.00091 -0.00094
Br13 0.06978 -0.02837 0.06815
Br14 -0.00005 0.00090 -0.00008
Br15 -0.00121 0.00111 0.00120
Br16 -0.00251 -0.00185 -0.00034
Br17 0.00032 0.00035 -0.00044
Br18 0.00000 -0.00056 -0.00011
Br19 0.00040 0.00085 -0.00108
Br20 0.00097 -0.00065 -0.00137
Br21 -0.00071 0.00099 -0.00106
Br22 -0.00289 0.00047 -0.00136
Lu1 -0.00032 0.00000 0.00168
Ta1 -0.03954 0.02814 -0.05479
Ta2 -0.00230 0.00151 0.00422
Ta3 0.00001 -0.00109 -0.00024

Br13 moved by 0.00673 0.01340 -0.00002; energy -111482.681687
Se1 0.00104 -0.00006 0.00023
Br1 0.00049 -0.00071 -0.00007
Br2 0.00128 -0.00091 -0.00091
Br3 0.00981 -0.00223 0.00639
Br4 -0.00081 0.00080 -0.00482
Br5 0.00279 0.00854 -0.01257
Br6 0.00049 -0.00024 -0.00012
Br7 -0.00002 -0.00083 0.00076
Br8 0.00022 -0.00039 0.00032
Br9 -0.00528 0.00467 -0.00129
Br10 -0.00046 -0.00019 -0.00004
Br11 0.00075 0.00084 -0.00054
Br12 -0.00001 0.00089 -0.00042
Br13 -0.00498 -0.03913 0.02533
Br14 -0.00047 0.00020 0.00004
Br15 -0.00135 0.00144 0.00140
Br16 0.00256 0.00458 -0.00007
Br17 -0.00001 0.00064 -0.00023
Br18 0.00009 -0.00052 0.00061
Br19 -0.00018 0.00036 -0.00070
Br20 0.00024 -0.00088 0.00244
Br21 -0.00060 0.00093 -0.00074
Br22 0.00130 0.00041 -0.00003
Lu1 -0.00038 -0.00020 0.00023
Ta1 -0.00552 0.01915 -0.01733
Ta2 -0.00161 0.00126 0.00201
Ta3 0.00061 0.00158 0.00011

Br13 moved by -0.00673 -0.01340 0.00002; energy -111482.681676
Se1 0.00097 -0.00030 -0.00180
Br1 0.00031 -0.00037 0.00041
Br2 0.00094 -0.00068 -0.00045
Br3 -0.00998 0.00176 -0.00672
Br4 0.00044 -0.00153 0.00266
Br5 -0.00198 -0.00794 0.01281
Br6 0.00049 -0.00005 0.00082
Br7 0.00030 -0.00110 0.00142
Br8 -0.00004 -0.00030 0.00065
Br9 0.00505 -0.00615 0.00172
Br10 -0.00044 -0.00026 0.00010
Br11 0.00042 0.00063 -0.00012
Br12 0.00034 0.00088 0.00023
Br13 0.00539 0.03939 -0.02575
Br14 0.00020 0.00016 0.00094
Br15 -0.00155 0.00191 0.00164
Br16 -0.00286 -0.00476 0.00119
Br17 -0.00011 0.00104 -0.00035
Br18 0.00021 -0.00008 0.00121
Br19 0.00013 0.00101 -0.00071
Br20 -0.00071 0.00066 -0.00610
Br21 -0.00047 0.00089 -0.00040
Br22 -0.00160 0.00150 -0.00044
Lu1 -0.00034 -0.00063 -0.00140
Ta1 0.00551 -0.01972 0.02051
Ta2 0.00108 -0.00289 0.00180
Ta3 -0.00169 -0.00307 -0.00387

Br13 moved by 0.00007 -0.00001 0.01500; energy -111482.680838
Se1 0.00088 -0.00061 -0.00564
Br1 0.00121 -0.00122 0.00222
Br2 0.00027 -0.00034 0.00040
Br3 0.01189 0.00368 0.00159
Br4 0.00164 0.00018 0.00768
Br5 -0.00367 -0.01056 0.00951
Br6 0.00060 0.00009 0.00256
Br7 0.00088 -0.00161 0.00270
Br8 -0.00055 -0.00012 0.00130
Br9 0.00347 -0.00700 -0.00559
Br10 -0.00039 0.00024 0.00209
Br11 0.00034 0.00064 0.00024
Br12 0.00102 0.00083 0.00148
Br13 -0.07176 0.06585 -0.15010
Br14 0.00007 -0.00087 0.00178
Br15 -0.00189 0.00274 0.00213
Br16 0.00073 -0.00130 0.00385
Br17 -0.00049 0.00175 0.00016
Br18 0.00030 0.00037 0.00276
Br19 -0.00056 0.00034 -0.00019
Br20 0.00153 0.00181 0.00905
Br21 -0.00022 0.00075 0.00038
Br22 -0.00058 0.00332 0.00209
Lu1 -0.00037 -0.00128 -0.00483
Ta1 0.05550 -0.05434 0.12235
Ta2 0.00062 -0.00169 -0.00287
Ta3 -0.00046 -0.00166 -0.00710

Br13 moved by -0.00007 0.00001 -0.01500; energy -111482.680879
Se1 0.00113 0.00025 0.00407
Br1 -0.00042 0.00015 -0.00188
Br2 0.00195 -0.00125 -0.00177
Br3 -0.01206 -0.00404 -0.00208
Br4 -0.00197 -0.00087 -0.00962
Br5 0.00443 0.01108 -0.00942
Br6 0.00038 -0.00038 -0.00186
Br7 -0.00060 -0.00031 -0.00052
Br8 0.00074 -0.00057 -0.00033
Br9 -0.00372 0.00542 0.00581
Br10 -0.00051 -0.00073 -0.00210
Br11 0.00083 0.00083 -0.00090
Br12 -0.00069 0.00094 -0.00167
Br13 0.06806 -0.06125 0.14357
Br14 -0.00034 0.00128 -0.00085
Br15 -0.00101 0.00060 0.00091
Br16 -0.00111 0.00106 -0.00258
Br17 0.00037 -0.00007 -0.00074
Br18 0.00000 -0.00097 -0.00094
Br19 0.00050 0.00103 -0.00123
Br20 -0.00197 -0.00193 -0.01242
Br21 -0.00085 0.00106 -0.00152
Br22 0.00028 -0.00142 -0.00258
Lu1 -0.00035 0.00045 0.00367
Ta1 -0.05130 0.04945 -0.11305
Ta2 -0.00110 0.00000 0.00671
Ta3 -0.00066 0.00017 0.00333

Br14 moved by 0.01500 -0.00001 0.00000; energy -111482.681018
Se1 0.00006 0.00075 -0.00053
Br1 0.00025 -0.00040 -0.00016
Br2 0.00144 -0.00091 -0.00149
Br3 -0.00068 -0.00061 -0.00014
Br4 -0.00024 -0.00053 -0.00170
Br5 0.00081 0.00063 -0.00024
Br6 -0.00014 0.00259 -0.00419
Br7 0.00022 -0.00102 0.00112
Br8 0.00033 -0.00046 0.00014
Br9 0.00049 -0.00150 -0.00003
Br10 0.01865 0.00625 -0.00710
Br11 0.00063 0.00076 -0.00042
Br12 0.00029 0.00047 0.00051
Br13 0.00010 0.00006 -0.00021
Br14 -0.12671 -0.06972 0.00885
Br15 -0.00128 0.00141 0.00151
Br16 0.01753 0.00119 0.01222
Br17 0.00003 0.00066 -0.00040
Br18 0.01580 -0.00320 -0.01026
Br19 0.00005 0.00074 -0.00082
Br20 -0.00024 -0.00021 -0.00221
Br21 -0.00064 0.00091 -0.00084
Br22 -0.00283 0.00937 0.00230
Lu1 0.00159 -0.00007 0.00080
Ta1 0.00005 0.00053 0.00352
Ta2 -0.00036 -0.00071 0.00289
Ta3 0.07480 0.05302 -0.00311

Br14 moved by -0.01500 0.00001 0.00000; energy -111482.681047
Se1 0.00194 -0.00111 -0.00108
Br1 0.00055 -0.00068 0.00051
Br2 0.00077 -0.00068 0.00013
Br3 0.00038 0.00018 -0.00028
Br4 -0.00009 -0.00019 -0.00033
Br5 0.00006 0.00013 0.00018
Br6 0.00105 -0.00292 0.00495
Br7 0.00007 -0.00091 0.00107
Br8 -0.00015 -0.00023 0.00084
Br9 -0.00074 -0.00005 0.00039
Br10 -0.01937 -0.00663 0.00713
Br11 0.00054 0.00072 -0.00023
Br12 0.00006 0.00130 -0.00068
Br13 0.00024 0.00073 -0.00063
Br14 0.12131 0.06562 -0.00728
Br15 -0.00162 0.00194 0.00154
Br16 -0.01763 -0.00132 -0.01070
Br17 -0.00015 0.00102 -0.00018
Br18 -0.01527 0.00252 0.01179
Br19 -0.00011 0.00062 -0.00059
Br20 -0.00023 0.00001 -0.00144
Br21 -0.00043 0.00091 -0.00030
Br22 0.00245 -0.00756 -0.00276
Lu1 -0.00230 -0.00078 -0.00201
Ta1 0.00007 -0.00173 0.00021
Ta2 -0.00015 -0.00095 0.00089
Ta3 -0.07127 -0.04998 -0.00115

Br14 moved by 0.00673 0.01340 -0.00002; energy -111482.680875
Se1 0.00013 0.00101 -0.00061
Br1 0.00025 -0.00041 -0.00016
Br2 0.00150 -0.00128 -0.00125
Br3 -0.00074 -0.00073 -0.00009
Br4 -0.00026 -0.00052 -0.00182
Br5 0.00077 0.00057 -0.00018
Br6 0.00413 0.00564 -0.01227
Br7 0.00024 -0.00105 0.00119
Br8 0.00033 -0.00047 0.00022
Br9 0.00051 -0.00140 0.00037
Br10 0.01716 0.01463 -0.00825
Br11 0.00062 0.00075 -0.00042
Br12 0.00036 0.00049 0.00092
Br13 -0.00047 0.00057 -0.00125
Br14 -0.11987 -0.10340 0.00971
Br15 -0.00126 0.00134 0.00149
Br16 0.01115 -0.00315 0.00942
Br17 0.00003 0.00065 -0.00040
Br18 0.00474 -0.00370 -0.00154
Br19 0.00005 0.00074 -0.00082
Br20 -0.00024 -0.00024 -0.00218
Br21 -0.00066 0.00082 -0.00083
Br22 0.00418 0.02218 0.00567
Lu1 -0.00020 0.00217 -0.00021
Ta1 0.00001 0.00096 0.00320
Ta2 -0.00037 -0.00066 0.00288
Ta3 0.07792 0.06448 -0.00280

Br14 moved by -0.00673 -0.01340 0.00002; energy -111482.680909
Se1 0.00189 -0.00138 -0.00099
Br1 0.00055 -0.00067 0.00051
Br2 0.00071 -0.00030 -0.00011
Br3 0.00045 0.00030 -0.00032
Br4 -0.00006 -0.00020 -0.00021
Br5 0.00010 0.00019 0.00013
Br6 -0.00314 -0.00585 0.01280
Br7 0.00005 -0.00088 0.00100
Br8 -0.00015 -0.00022 0.00076
Br9 -0.00073 -0.00021 -0.00002
Br10 -0.01781 -0.01492 0.00823
Br11 0.00055 0.00073 -0.00024
Br12 -0.00002 0.00129 -0.00110
Br13 0.00086 0.00019 0.00048
Br14 0.11256 0.09921 -0.00804
Br15 -0.00165 0.00202 0.00155
Br16 -0.01150 0.00284 -0.00813
Br17 -0.00015 0.00102 -0.00018
Br18 -0.00457 0.00308 0.00340
Br19 -0.00011 0.00063 -0.00060
Br20 -0.00023 0.00004 -0.00146
Br21 -0.00041 0.00100 -0.00031
Br22 -0.00436 -0.01978 -0.00596
Lu1 -0.00051 -0.00303 -0.00100
Ta1 0.00005 -0.00209 0.00050
Ta2 -0.00014 -0.00100 0.00089
Ta3 -0.07222 -0.06201 -0.00156

Br14 moved by 0.00007 -0.00001 0.01500; energy -111482.681744
Se1 0.00088 -0.00031 -0.00233
Br1 0.00068 -0.00080 0.00076
Br2 0.00071 -0.00057 -0.00022
Br3 -0.00008 -0.00012 -0.00021
Br4 -0.00011 -0.00015 -0.00010
Br5 0.00026 0.00031 0.00008
Br6 -0.00517 -0.00927 0.01044
Br7 0.00039 -0.00117 0.00159
Br8 -0.00006 -0.00035 0.00065
Br9 -0.00052 0.00053 0.00186
Br10 0.00101 0.00080 0.00299
Br11 0.00047 0.00069 -0.00013
Br12 0.00029 0.00088 0.00178
Br13 0.00076 -0.00042 0.00093
Br14 0.00754 0.00592 -0.02962
Br15 -0.00159 0.00206 0.00177
Br16 0.00859 0.00277 0.00237
Br17 -0.00022 0.00117 -0.00010
Br18 -0.00884 0.00116 0.00471
Br19 -0.00020 0.00053 -0.00045
Br20 -0.00020 0.00006 -0.00116
Br21 -0.00045 0.00089 -0.00040
Br22 0.00203 0.00501 -0.00172
Lu1 -0.00034 -0.00180 -0.00125
Ta1 0.00066 -0.00161 0.00034
Ta2 -0.00006 -0.00093 0.00001
Ta3 -0.00642 -0.00530 0.00742

Br14 moved by -0.00007 0.00001 -0.01500; energy -111482.681729
Se1 0.00114 -0.00008 0.00071
Br1 0.00012 -0.00028 -0.00040
Br2 0.00149 -0.00101 -0.00113
Br3 -0.00019 -0.00030 -0.00020
Br4 -0.00022 -0.00056 -0.00191
Br5 0.00061 0.00045 -0.00013
Br6 0.00625 0.00923 -0.00992
Br7 -0.00010 -0.00075 0.00060
Br8 0.00024 -0.00033 0.00033
Br9 0.00027 -0.00205 -0.00140
Br10 -0.00207 -0.00134 -0.00282
Br11 0.00070 0.00078 -0.00052
Br12 0.00005 0.00087 -0.00205
Br13 -0.00037 0.00115 -0.00170
Br14 -0.00751 -0.00524 0.03064
Br15 -0.00132 0.00129 0.00128
Br16 -0.00887 -0.00297 -0.00115
Br17 0.00010 0.00052 -0.00048
Br18 0.00924 -0.00178 -0.00285
Br19 0.00014 0.00083 -0.00096
Br20 -0.00027 -0.00026 -0.00248
Br21 -0.00062 0.00092 -0.00073
Br22 -0.00232 -0.00313 0.00121
Lu1 -0.00037 0.00096 0.00001
Ta1 -0.00057 0.00040 0.00335
Ta2 -0.00044 -0.00074 0.00374
Ta3 0.00488 0.00341 -0.01107

Br15 moved by 0.01500 -0.00001 0.00000; energy -111482.681589
Se1 0.02950 -0.02358 -0.01950
Br1 0.00451 -0.00005 0.00269
Br2 0.00561 -0.00560 -0.00296
Br3 -0.00004 -0.00014 -0.00038
Br4 -0.00006 -0.00048 -0.00162
Br5 0.00053 0.00042 -0.00018
Br6 0.00070 -0.00026 -0.00025
Br7 0.00496 -0.00962 0.00408
Br8 0.00759 -0.00366 -0.00402
Br9 0.00001 -0.00102 0.00004
Br10 -0.00014 -0.00006 -0.00029
Br11 0.00085 0.00070 -0.00033
Br12 -0.00005 0.00123 0.00101
Br13 -0.00006 0.00063 -0.00085
Br14 0.00003 0.00031 0.00035
Br15 -0.04817 0.03715 0.02239
Br16 -0.00040 0.00013 0.00017
Br17 0.00081 0.00065 -0.00195
Br18 0.00022 -0.00037 0.00057
Br19 0.00118 0.00104 -0.00157
Br20 -0.00017 -0.00019 -0.00226
Br21 -0.00156 0.00526 0.00191
Br22 0.00001 0.00073 -0.00038
Lu1 -0.00281 -0.00152 -0.00117
Ta1 0.00000 -0.00060 0.00335
Ta2 -0.00214 -0.00006 0.00141
Ta3 -0.00091 -0.00105 -0.00027

Br15 moved by -0.01500 0.00001 0.00000; energy -111482.681631
Se1 -0.02770 0.02406 0.01836
Br1 -0.00380 -0.00108 -0.00242
Br2 -0.00336 0.00402 0.00162
Br3 -0.00025 -0.00028 -0.00004
Br4 -0.00026 -0.00023 -0.00042
Br5 0.00034 0.00033 0.00012
Br6 0.00028 -0.00003 0.00095
Br7 -0.00468 0.00782 -0.00185
Br8 -0.00754 0.00316 0.00525
Br9 -0.00025 -0.00054 0.00033
Br10 -0.00074 -0.00039 0.00036
Br11 0.00033 0.00078 -0.00032
Br12 0.00038 0.00051 -0.00121
Br13 0.00043 0.00016 0.00003
Br14 -0.00031 0.00005 0.00063
Br15 0.04570 -0.03485 -0.01993
Br16 0.00002 -0.00036 0.00107
Br17 -0.00092 0.00102 0.00135
Br18 0.00008 -0.00022 0.00126
Br19 -0.00121 0.00034 0.00014
Br20 -0.00029 -0.00001 -0.00139
Br21 0.00052 -0.00343 -0.00305
Br22 -0.00031 0.00120 -0.00006
Lu1 0.00207 0.00063 -0.00002
Ta1 0.00008 -0.00059 0.00037
Ta2 0.00156 -0.00160 0.00232
Ta3 -0.00016 -0.00046 -0.00345

Br15 moved by 0.00673 0.01340 -0.00002; energy -111482.681575
Se1 -0.00883 0.04274 0.02147
Br1 0.00309 -0.00120 0.00393
Br2 -0.00648 0.00460 0.00234
Br3 -0.00029 -0.00031 0.00005
Br4 -0.00017 -0.00024 -0.00007
Br5 0.00025 0.00028 0.00026
Br6 0.00022 -0.00033 0.00153
Br7 -0.00547 0.00419 -0.00223
Br8 0.00215 -0.00500 -0.00122
Br9 -0.00033 -0.00040 0.00042
Br10 -0.00081 -0.00045 0.00049
Br11 0.00011 0.00027 0.00005
Br12 -0.00027 0.00111 0.00138
Br13 0.00058 0.00001 0.00035
Br14 -0.00030 0.00002 0.00077
Br15 0.01014 -0.06400 -0.02405
Br16 0.00019 -0.00052 0.00138
Br17 0.00110 0.00177 -0.00266
Br18 0.00011 -0.00031 0.00142
Br19 -0.00017 0.00109 0.00065
Br20 -0.00004 0.00008 -0.00093
Br21 0.00348 0.01088 0.00358
Br22 -0.00037 0.00133 0.00004
Lu1 0.00296 0.00385 -0.00158
Ta1 0.00011 -0.00054 -0.00058
Ta2 -0.00063 0.00132 -0.00237
Ta3 -0.00035 -0.00025 -0.00443

Br15 moved by -0.00673 -0.01340 0.00002; energy -111482.681553
Se1 0.00995 -0.04195 -0.02224
Br1 -0.00235 0.00014 -0.00362
Br2 0.00870 -0.00618 -0.00364
Br3 0.00001 -0.00011 -0.00047
Br4 -0.00015 -0.00047 -0.00196
Br5 0.00062 0.00048 -0.00031
Br6 0.00076 0.00004 -0.00082
Br7 0.00568 -0.00610 0.00442
Br8 -0.00203 0.00425 0.00223
Br9 0.00009 -0.00116 -0.00005
Br10 -0.00008 0.00001 -0.00043
Br11 0.00107 0.00122 -0.00070
Br12 0.00060 0.00063 -0.00157
Br13 -0.00021 0.00077 -0.00116
Br14 0.00002 0.00034 0.00021
Br15 -0.01195 0.06591 0.02615
Br16 -0.00058 0.00029 -0.00013
Br17 -0.00121 -0.00003 0.00203
Br18 0.00019 -0.00028 0.00041
Br19 0.00014 0.00029 -0.00210
Br20 -0.00043 -0.00028 -0.00272
Br21 -0.00459 -0.00875 -0.00454
Br22 0.00008 0.00060 -0.00048
Lu1 -0.00368 -0.00469 0.00039
Ta1 -0.00002 -0.00065 0.00429
Ta2 0.00010 -0.00305 0.00614
Ta3 -0.00072 -0.00126 0.00070

Br15 moved by 0.00007 -0.00001 0.01500; energy -111482.681598
Se1 -0.01574 0.02946 0.03640
Br1 0.00332 -0.00086 0.00332
Br2 -0.00421 0.00302 0.00482
Br3 -0.00023 -0.00028 -0.00002
Br4 -0.00011 -0.00016 -0.00029
Br5 0.00039 0.00036 0.00013
Br6 0.00032 -0.00001 0.00100
Br7 0.00165 -0.00438 -0.00538
Br8 -0.00262 0.00096 0.00268
Br9 -0.00029 -0.00045 0.00038
Br10 -0.00071 -0.00037 0.00038
Br11 -0.00004 0.00049 -0.00011
Br12 -0.00037 0.00557 0.00653
Br13 0.00051 0.00010 0.00020
Br14 -0.00015 0.00016 0.00073
Br15 0.01974 -0.03752 -0.05026
Br16 0.00012 -0.00042 0.00118
Br17 -0.00173 0.00068 0.00255
Br18 0.00009 -0.00024 0.00108
Br19 0.00069 0.00204 0.00036
Br20 -0.00003 0.00022 -0.00111
Br21 0.00084 0.00262 -0.00148
Br22 -0.00032 0.00127 -0.00004
Lu1 0.00164 0.00141 0.00107
Ta1 0.00001 -0.00070 -0.00009
Ta2 -0.00226 -0.00247 -0.00027
Ta3 -0.00050 -0.00052 -0.00377

Br15 moved by -0.00007 0.00001 -0.01500; energy -111482.681555
Se1 0.01713 -0.02871 -0.03788
Br1 -0.00259 -0.00021 -0.00305
Br2 0.00639 -0.00448 -0.00610
Br3 -0.00006 -0.00015 -0.00040
Br4 -0.00023 -0.00056 -0.00175
Br5 0.00048 0.00039 -0.00018
Br6 0.00066 -0.00027 -0.00030
Br7 -0.00131 0.00237 0.00760
Br8 0.00272 -0.00160 -0.00167
Br9 0.00005 -0.00111 -0.00001
Br10 -0.00017 -0.00008 -0.00032
Br11 0.00122 0.00099 -0.00055
Br12 0.00074 -0.00363 -0.00633
Br13 -0.00014 0.00069 -0.00102
Br14 -0.00012 0.00020 0.00025
Br15 -0.02202 0.03951 0.05283
Br16 -0.00051 0.00019 0.00006
Br17 0.00167 0.00103 -0.00323
Br18 0.00021 -0.00035 0.00074
Br19 -0.00079 -0.00074 -0.00178
Br20 -0.00044 -0.00043 -0.00253
Br21 -0.00190 -0.00082 0.00031
Br22 0.00003 0.00066 -0.00040
Lu1 -0.00242 -0.00229 -0.00222
Ta1 0.00009 -0.00049 0.00380
Ta2 0.00187 0.00088 0.00408
Ta3 -0.00057 -0.00099 0.00005

Br16 moved by 0.01500 -0.00001 0.00000; energy -111482.681456
Se1 0.00095 -0.00038 -0.00319
Br1 0.00087 -0.00099 0.00111
Br2 0.00078 -0.00049 -0.00012
Br3 -0.00020 -0.00097 0.00040
Br4 -0.00005 -0.00011 0.00000
Br5 0.00103 0.00077 0.00017
Br6 0.00338 -0.00064 0.00714
Br7 0.00047 -0.00128 0.00183
Br8 -0.00029 -0.00030 0.00087
Br9 0.00235 -0.00031 0.00112
Br10 -0.00254 0.00357 -0.00573
Br11 0.00039 0.00065 0.00001
Br12 0.00057 0.00102 0.00068
Br13 0.00251 0.00223 0.00051
Br14 0.01731 0.00399 0.00896
Br15 -0.00166 0.00221 0.00184
Br16 -0.06725 0.02862 -0.06649
Br17 -0.00031 0.00135 0.00002
Br18 -0.00107 -0.00027 0.00041
Br19 -0.00027 0.00046 -0.00027
Br20 -0.00005 0.00012 -0.00072
Br21 -0.00037 0.00093 -0.00006
Br22 0.00511 -0.00903 0.00112
Lu1 0.00072 -0.00239 -0.00239
Ta1 -0.00058 -0.00055 0.00040
Ta2 -0.00011 -0.00082 -0.00121
Ta3 0.03832 -0.02739 0.05361

Br16 moved by -0.01500 0.00001 0.00000; energy -111482.681460
Se1 0.00106 0.00001 0.00158
Br1 -0.00007 -0.00008 -0.00075
Br2 0.00143 -0.00109 -0.00123
Br3 -0.00011 0.00053 -0.00081
Br4 -0.00028 -0.00060 -0.00202
Br5 -0.00015 -0.00001 -0.00023
Br6 -0.00243 0.00034 -0.00636
Br7 -0.00018 -0.00065 0.00036
Br8 0.00046 -0.00039 0.00011
Br9 -0.00257 -0.00123 -0.00067
Br10 0.00163 -0.00404 0.00582
Br11 0.00077 0.00082 -0.00066
Br12 -0.00022 0.00076 -0.00086
Br13 -0.00216 -0.00149 -0.00131
Br14 -0.01785 -0.00372 -0.00834
Br15 -0.00124 0.00114 0.00121
Br16 0.06724 -0.02973 0.06965
Br17 0.00019 0.00033 -0.00059
Br18 0.00139 -0.00031 0.00149
Br19 0.00021 0.00091 -0.00114
Br20 -0.00042 -0.00032 -0.00292
Br21 -0.00070 0.00089 -0.00107
Br22 -0.00542 0.01107 -0.00161
Lu1 -0.00144 0.00154 0.00119
Ta1 0.00069 -0.00060 0.00335
Ta2 -0.00039 -0.00084 0.00498
Ta3 -0.03944 0.02677 -0.05913

Br16 moved by 0.00673 0.01340 -0.00002; energy -111482.681689
Se1 0.00104 0.00011 0.00026
Br1 0.00023 -0.00038 -0.00016
Br2 0.00122 -0.00114 -0.00084
Br3 -0.00053 -0.00007 -0.00079
Br4 -0.00015 -0.00045 -0.00146
Br5 0.00043 0.00044 0.00003
Br6 0.00009 0.00103 -0.00257
Br7 -0.00003 -0.00083 0.00072
Br8 0.00015 -0.00030 0.00048
Br9 0.00114 -0.00131 0.00031
Br10 0.00187 0.00742 -0.01224
Br11 0.00066 0.00077 -0.00045
Br12 0.00009 0.00096 -0.00045
Br13 0.00276 0.00509 -0.00100
Br14 0.00881 -0.00162 0.00688
Br15 -0.00133 0.00140 0.00139
Br16 -0.00428 -0.03823 0.02319
Br17 0.00004 0.00064 -0.00040
Br18 -0.00002 -0.00055 0.00609
Br19 0.00004 0.00074 -0.00086
Br20 -0.00028 -0.00030 -0.00216
Br21 -0.00050 0.00087 -0.00056
Br22 -0.00616 0.00671 -0.00206
Lu1 -0.00119 0.00079 -0.00077
Ta1 0.00129 0.00166 0.00392
Ta2 -0.00035 -0.00075 0.00297
Ta3 -0.00503 0.01730 -0.01948

Br16 moved by -0.00673 -0.01340 0.00002; energy -111482.681693
Se1 0.00097 -0.00048 -0.00188
Br1 0.00057 -0.00070 0.00052
Br2 0.00099 -0.00044 -0.00052
Br3 0.00024 -0.00035 0.00037
Br4 -0.00018 -0.00027 -0.00056
Br5 0.00044 0.00032 -0.00008
Br6 0.00094 -0.00131 0.00341
Br7 0.00032 -0.00110 0.00148
Br8 0.00002 -0.00038 0.00050
Br9 -0.00138 -0.00023 0.00008
Br10 -0.00271 -0.00774 0.01203
Br11 0.00050 0.00071 -0.00020
Br12 0.00026 0.00082 0.00028
Br13 -0.00247 -0.00435 0.00031
Br14 -0.00919 0.00203 -0.00599
Br15 -0.00157 0.00195 0.00166
Br16 0.00385 0.03850 -0.02239
Br17 -0.00016 0.00104 -0.00017
Br18 0.00034 -0.00002 -0.00425
Br19 -0.00010 0.00062 -0.00055
Br20 -0.00018 0.00011 -0.00147
Br21 -0.00056 0.00095 -0.00057
Br22 0.00584 -0.00484 0.00157
Lu1 0.00049 -0.00166 -0.00045
Ta1 -0.00119 -0.00287 -0.00020
Ta2 -0.00015 -0.00091 0.00077
Ta3 0.00407 -0.01939 0.01630

Br16 moved by 0.00007 -0.00001 0.01500; energy -111482.680873
Se1 0.00085 -0.00069 -0.00566
Br1 0.00133 -0.00142 0.00203
Br2 0.00030 -0.00032 0.00028
Br3 0.00009 -0.00149 0.00128
Br4 -0.00009 0.00005 0.00120
Br5 0.00073 0.00122 0.00250
Br6 0.00257 -0.00027 0.00938
Br7 0.00088 -0.00163 0.00268
Br8 -0.00062 -0.00015 0.00147
Br9 -0.00068 0.00154 0.00240
Br10 -0.00461 -0.01047 0.00917
Br11 0.00018 0.00057 0.00033
Br12 0.00113 0.00089 0.00148
Br13 0.00116 -0.00078 0.00280
Br14 0.01134 0.00424 0.00227
Br15 -0.00190 0.00275 0.00209
Br16 -0.06659 0.05779 -0.14447
Br17 -0.00056 0.00186 0.00032
Br18 0.00148 0.00322 0.01397
Br19 -0.00053 0.00025 0.00014
Br20 -0.00002 0.00049 0.00032
Br21 -0.00005 0.00087 0.00074
Br22 0.00381 -0.00555 -0.00573
Lu1 0.00008 -0.00201 -0.00469
Ta1 -0.00005 -0.00174 -0.00330
Ta2 0.00015 -0.00092 -0.00422
Ta3 0.04961 -0.04828 0.11121

Br16 moved by -0.00007 0.00001 -0.01500; energy -111482.680825
Se1 0.00116 0.00032 0.00403
Br1 -0.00053 0.00035 -0.00167
Br2 0.00191 -0.00126 -0.00162
Br3 -0.00038 0.00101 -0.00164
Br4 -0.00023 -0.00076 -0.00322
Br5 0.00015 -0.00041 -0.00245
Br6 -0.00160 -0.00002 -0.00876
Br7 -0.00059 -0.00030 -0.00048
Br8 0.00079 -0.00054 -0.00049
Br9 0.00043 -0.00306 -0.00199
Br10 0.00384 0.01025 -0.00925
Br11 0.00099 0.00091 -0.00098
Br12 -0.00078 0.00088 -0.00165
Br13 -0.00079 0.00158 -0.00364
Br14 -0.01174 -0.00394 -0.00122
Br15 -0.00100 0.00061 0.00096
Br16 0.07026 -0.06168 0.15155
Br17 0.00044 -0.00018 -0.00090
Br18 -0.00119 -0.00396 -0.01249
Br19 0.00046 0.00112 -0.00155
Br20 -0.00044 -0.00068 -0.00395
Br21 -0.00101 0.00095 -0.00188
Br22 -0.00408 0.00748 0.00544
Lu1 -0.00082 0.00118 0.00344
Ta1 0.00019 0.00053 0.00705
Ta2 -0.00065 -0.00074 0.00796
Ta3 -0.05478 0.05040 -0.12061

Br17 moved by 0.01500 -0.00001 0.00000; energy -111482.681465
Se1 0.00014 -0.00038 0.00085
Br1 0.00504 -0.00862 0.00387
Br2 0.00131 -0.00085 -0.00098
Br3 -0.00062 -0.00029 -0.00033
Br4 0.00319 -0.00612 -0.00587
Br5 0.00034 0.00037 -0.00026
Br6 0.00043 -0.00021 -0.00032
Br7 0.00277 -0.00130 0.00005
Br8 0.00054 -0.00017 0.00025
Br9 -0.00030 -0.00070 -0.00029
Br10 -0.00032 -0.00015 -0.00016
Br11 0.01841 -0.00278 -0.00993
Br12 0.00009 0.00089 -0.00039
Br13 -0.00019 0.00064 -0.00084
Br14 -0.00004 0.00024 0.00033
Br15 -0.00059 0.00254 -0.00017
Br16 -0.00044 0.00012 0.00012
Br17 -0.06626 0.06546 0.03738
Br18 0.00013 -0.00042 0.00035
Br19 -0.00226 0.00682 0.00088
Br20 -0.00162 0.00072 -0.00120
Br21 -0.00053 0.00117 -0.00109
Br22 0.00000 0.00070 -0.00041
Lu1 -0.00023 -0.00039 0.00072
Ta1 0.00190 -0.00225 0.00388
Ta2 0.03973 -0.05424 -0.02623
Ta3 -0.00059 -0.00077 -0.00022

Br17 moved by -0.01500 0.00001 0.00000; energy -111482.681468
Se1 0.00190 -0.00001 -0.00244
Br1 -0.00423 0.00747 -0.00352
Br2 0.00091 -0.00073 -0.00038
Br3 0.00033 -0.00013 -0.00008
Br4 -0.00349 0.00546 0.00388
Br5 0.00053 0.00038 0.00020
Br6 0.00055 -0.00008 0.00103
Br7 -0.00253 -0.00058 0.00221
Br8 -0.00037 -0.00052 0.00073
Br9 0.00006 -0.00086 0.00067
Br10 -0.00057 -0.00030 0.00023
Br11 -0.01694 0.00411 0.00893
Br12 0.00025 0.00088 0.00021
Br13 0.00056 0.00015 0.00002
Br14 -0.00023 0.00012 0.00065
Br15 -0.00232 0.00081 0.00324
Br16 0.00006 -0.00035 0.00113
Br17 0.06579 -0.06195 -0.03695
Br18 0.00018 -0.00017 0.00148
Br19 0.00224 -0.00541 -0.00229
Br20 0.00113 -0.00088 -0.00237
Br21 -0.00055 0.00065 -0.00005
Br22 -0.00029 0.00124 -0.00003
Lu1 -0.00049 -0.00045 -0.00192
Ta1 -0.00179 0.00106 -0.00017
Ta2 -0.04020 0.05084 0.02913
Ta3 -0.00048 -0.00074 -0.00352

Br17 moved by 0.00673 0.01340 -0.00002; energy -111482.681395
Se1 0.00204 0.00089 -0.00352
Br1 -0.00547 0.00526 -0.00396
Br2 0.00088 -0.00074 -0.00033
Br3 -0.00047 -0.00046 0.00005
Br4 -0.00211 0.00597 0.00389
Br5 0.00028 -0.00002 0.00040
Br6 0.00057 -0.00006 0.00122
Br7 0.00060 -0.00231 0.00289
Br8 -0.00035 -0.00052 0.00073
Br9 -0.00017 -0.00051 0.00079
Br10 -0.00061 -0.00033 0.00030
Br11 0.00425 -0.00410 -0.00265
Br12 0.00048 0.00082 0.00051
Br13 0.00045 0.00009 0.00021
Br14 -0.00026 0.00010 0.00071
Br15 -0.00122 0.00302 0.00060
Br16 0.00015 -0.00044 0.00131
Br17 0.02624 -0.09843 -0.03584
Br18 0.00018 -0.00012 0.00165
Br19 0.00705 0.02177 0.00188
Br20 -0.00086 0.00084 0.00237
Br21 -0.00054 0.00069 0.00062
Br22 -0.00033 0.00132 0.00003
Lu1 -0.00055 -0.00052 -0.00221
Ta1 -0.00040 0.00063 -0.00055
Ta2 -0.02934 0.06787 0.03296
Ta3 -0.00047 -0.00072 -0.00406

Br17 moved by -0.00673 -0.01340 0.00002; energy -111482.681369
Se1 -0.00005 -0.00116 0.00191
Br1 0.00626 -0.00625 0.00432
Br2 0.00134 -0.00085 -0.00103
Br3 0.00019 0.00004 -0.00047
Br4 0.00172 -0.00667 -0.00589
Br5 0.00060 0.00078 -0.00046
Br6 0.00041 -0.00023 -0.00051
Br7 -0.00031 0.00036 -0.00067
Br8 0.00052 -0.00017 0.00024
Br9 -0.00008 -0.00104 -0.00041
Br10 -0.00028 -0.00012 -0.00023
Br11 -0.00312 0.00560 0.00199
Br12 -0.00013 0.00094 -0.00068
Br13 -0.00008 0.00070 -0.00103
Br14 -0.00002 0.00026 0.00027
Br15 -0.00167 0.00027 0.00245
Br16 -0.00053 0.00020 -0.00006
Br17 -0.02815 0.10204 0.03662
Br18 0.00012 -0.00047 0.00018
Br19 -0.00712 -0.02085 -0.00348
Br20 0.00040 -0.00098 -0.00599
Br21 -0.00054 0.00112 -0.00174
Br22 0.00004 0.00062 -0.00046
Lu1 -0.00018 -0.00032 0.00101
Ta1 0.00050 -0.00185 0.00426
Ta2 0.03075 -0.07116 -0.03047
Ta3 -0.00060 -0.00078 0.00031

Br17 moved by 0.00007 -0.00001 0.01500; energy -111482.681537
Se1 0.00181 0.00009 -0.00313
Br1 0.00142 -0.00280 -0.00542
Br2 0.00089 -0.00070 -0.00038
Br3 -0.00036 -0.00022 -0.00024
Br4 0.00035 -0.00087 0.00317
Br5 0.00072 0.00076 -0.00013
Br6 0.00056 -0.00006 0.00113
Br7 -0.00059 -0.00161 0.00341
Br8 -0.00052 -0.00043 0.00069
Br9 -0.00064 0.00016 0.00053
Br10 -0.00059 -0.00031 0.00028
Br11 -0.00861 0.00294 0.00238
Br12 0.00049 0.00085 0.00050
Br13 0.00034 0.00038 0.00005
Br14 -0.00025 0.00011 0.00068
Br15 -0.00313 -0.00015 0.00447
Br16 0.00012 -0.00040 0.00124
Br17 0.03637 -0.05733 -0.05663
Br18 0.00018 -0.00012 0.00158
Br19 0.00210 0.00522 -0.00261
Br20 -0.00220 0.00739 0.00971
Br21 -0.00036 0.00143 0.00139
Br22 -0.00032 0.00130 0.00000
Lu1 -0.00044 -0.00065 -0.00197
Ta1 0.00161 -0.00315 0.00147
Ta2 -0.02848 0.04891 0.04170
Ta3 -0.00047 -0.00074 -0.00388

Br17 moved by -0.00007 0.00001 -0.01500; energy -111482.681546
Se1 0.00022 -0.00045 0.00148
Br1 -0.00063 0.00174 0.00573
Br2 0.00132 -0.00088 -0.00097
Br3 0.00007 -0.00021 -0.00017
Br4 -0.00074 0.00030 -0.00517
Br5 0.00014 -0.00001 0.00008
Br6 0.00042 -0.00023 -0.00040
Br7 0.00087 -0.00033 -0.00117
Br8 0.00067 -0.00026 0.00029
Br9 0.00040 -0.00172 -0.00015
Br10 -0.00030 -0.00014 -0.00020
Br11 0.00986 -0.00147 -0.00301
Br12 -0.00014 0.00092 -0.00067
Br13 0.00005 0.00039 -0.00085
Br14 -0.00003 0.00024 0.00030
Br15 0.00017 0.00342 -0.00132
Br16 -0.00049 0.00016 0.00003
Br17 -0.03714 0.06033 0.05596
Br18 0.00013 -0.00046 0.00027
Br19 -0.00213 -0.00377 0.00123
Br20 0.00177 -0.00779 -0.01371
Br21 -0.00071 0.00042 -0.00243
Br22 0.00002 0.00065 -0.00044
Lu1 -0.00029 -0.00020 0.00074
Ta1 -0.00156 0.00200 0.00214
Ta2 0.02863 -0.05190 -0.03770
Ta3 -0.00060 -0.00076 0.00009

Br18 moved by 0.01500 -0.00001 0.00000; energy -111482.681571
Se1 -0.00070 0.00020 -0.00132
Br1 0.00043 -0.00053 0.00022
Br2 0.00129 0.00041 -0.00312
Br3 -0.00014 -0.00021 -0.00019
Br4 -0.00015 -0.00035 -0.00095
Br5 0.00048 0.00040 0.00001
Br6 0.00478 -0.00842 0.00235
Br7 0.00038 -0.00123 0.00153
Br8 0.00048 -0.00026 -0.00067
Br9 -0.00003 -0.00088 0.00018
Br10 -0.00072 0.00741 0.00205
Br11 0.00057 0.00074 -0.00030
Br12 0.00490 0.00096 0.00204
Br13 0.00034 0.00025 -0.00026
Br14 0.01526 -0.00237 -0.00846
Br15 -0.00138 0.00159 0.00146
Br16 -0.00142 0.00029 0.00194
Br17 -0.00008 0.00089 -0.00026
Br18 -0.05221 0.02739 -0.01347
Br19 -0.00005 0.00065 -0.00067
Br20 -0.00022 -0.00009 -0.00172
Br21 0.00128 0.00069 0.00102
Br22 0.00321 -0.00331 -0.00050
Lu1 0.01291 -0.01214 0.02489
Ta1 -0.00023 -0.00042 0.00162
Ta2 -0.00022 -0.00086 0.00169
Ta3 0.01124 -0.01080 -0.00911

Br18 moved by -0.01500 0.00001 0.00000; energy -111482.681566
Se1 0.00269 -0.00058 -0.00026
Br1 0.00036 -0.00054 0.00013
Br2 0.00091 -0.00198 0.00175
Br3 -0.00014 -0.00021 -0.00023
Br4 -0.00018 -0.00036 -0.00108
Br5 0.00039 0.00036 -0.00006
Br6 -0.00382 0.00822 -0.00166
Br7 -0.00009 -0.00069 0.00065
Br8 -0.00030 -0.00043 0.00164
Br9 -0.00021 -0.00067 0.00019
Br10 -0.00021 -0.00792 -0.00200
Br11 0.00060 0.00074 -0.00035
Br12 -0.00457 0.00079 -0.00235
Br13 0.00003 0.00053 -0.00056
Br14 -0.01581 0.00284 0.00977
Br15 -0.00152 0.00176 0.00158
Br16 0.00103 -0.00054 -0.00074
Br17 -0.00003 0.00079 -0.00031
Br18 0.05267 -0.02862 0.01530
Br19 -0.00001 0.00072 -0.00075
Br20 -0.00025 -0.00011 -0.00192
Br21 -0.00233 0.00112 -0.00212
Br22 -0.00350 0.00515 0.00001
Lu1 -0.01344 0.01144 -0.02654
Ta1 0.00032 -0.00078 0.00210
Ta2 -0.00029 -0.00080 0.00209
Ta3 -0.01229 0.00976 0.00571

Br18 moved by 0.00673 0.01340 -0.00002; energy -111482.681614
Se1 0.00111 0.00217 -0.00327
Br1 0.00067 -0.00078 0.00069
Br2 0.00181 0.00024 -0.00365
Br3 -0.00028 -0.00031 0.00000
Br4 -0.00012 -0.00024 -0.00039
Br5 0.00034 0.00033 0.00018
Br6 -0.00512 0.00493 -0.00296
Br7 0.00052 -0.00158 0.00205
Br8 -0.00049 -0.00046 0.00245
Br9 -0.00019 -0.00065 0.00034
Br10 0.00609 0.02000 0.00510
Br11 0.00047 0.00069 -0.00014
Br12 0.00316 -0.00004 0.00329
Br13 0.00049 -0.00001 0.00025
Br14 0.00433 -0.00310 -0.00230
Br15 -0.00148 0.00166 0.00154
Br16 -0.00073 -0.00021 0.00443
Br17 -0.00018 0.00109 -0.00013
Br18 0.00177 -0.05267 -0.00280
Br19 -0.00018 0.00052 -0.00046
Br20 -0.00020 0.00001 -0.00117
Br21 -0.00073 0.00108 -0.00068
Br22 -0.00380 0.00842 0.00042
Lu1 -0.00627 0.00722 -0.01016
Ta1 -0.00003 -0.00036 0.00008
Ta2 -0.00014 -0.00079 0.00021
Ta3 -0.00082 0.01285 0.00705

Br18 moved by -0.00673 -0.01340 0.00002; energy -111482.681622
Se1 0.00088 -0.00258 0.00168
Br1 0.00014 -0.00029 -0.00034
Br2 0.00041 -0.00180 0.00224
Br3 0.00000 -0.00011 -0.00041
Br4 -0.00021 -0.00048 -0.00164
Br5 0.00053 0.00043 -0.00023
Br6 0.00608 -0.00527 0.00364
Br7 -0.00023 -0.00034 0.00012
Br8 0.00068 -0.00021 -0.00150
Br9 -0.00005 -0.00091 0.00004
Br10 -0.00690 -0.01993 -0.00483
Br11 0.00070 0.00079 -0.00051
Br12 -0.00287 0.00183 -0.00352
Br13 -0.00011 0.00079 -0.00107
Br14 -0.00452 0.00346 0.00324
Br15 -0.00142 0.00170 0.00150
Br16 0.00033 -0.00004 -0.00317
Br17 0.00006 0.00059 -0.00045
Br18 -0.00117 0.05143 0.00371
Br19 0.00012 0.00085 -0.00095
Br20 -0.00027 -0.00021 -0.00247
Br21 -0.00030 0.00073 -0.00041
Br22 0.00357 -0.00647 -0.00088
Lu1 0.00559 -0.00833 0.00923
Ta1 0.00012 -0.00083 0.00361
Ta2 -0.00037 -0.00087 0.00355
Ta3 -0.00079 -0.01391 -0.01019

Br18 moved by 0.00007 -0.00001 0.01500; energy -111482.681266
Se1 0.00100 -0.00119 -0.00403
Br1 0.00150 -0.00155 0.00232
Br2 -0.00168 -0.00423 0.00339
Br3 -0.00058 -0.00042 0.00047
Br4 0.00000 0.00019 0.00149
Br5 0.00018 0.00034 0.00075
Br6 0.00194 -0.00376 -0.00745
Br7 0.00072 -0.00143 0.00218
Br8 -0.00074 0.00101 0.00433
Br9 -0.00074 0.00039 0.00083
Br10 0.00249 0.00726 -0.00165
Br11 0.00009 0.00050 0.00042
Br12 0.00371 0.00189 0.00223
Br13 0.00120 -0.00045 0.00143
Br14 -0.01116 0.00297 0.00427
Br15 -0.00180 0.00241 0.00169
Br16 -0.00073 0.00607 0.01414
Br17 -0.00062 0.00195 0.00037
Br18 -0.01351 0.00228 -0.09325
Br19 -0.00052 0.00023 0.00019
Br20 -0.00008 0.00040 0.00077
Br21 0.00305 -0.00047 0.00539
Br22 -0.00439 0.00792 0.00494
Lu1 0.01672 -0.01409 0.04557
Ta1 0.00018 -0.00103 -0.00469
Ta2 0.00010 -0.00081 -0.00499
Ta3 0.00367 -0.00636 0.01886

Br18 moved by -0.00007 0.00001 -0.01500; energy -111482.681228
Se1 0.00101 0.00084 0.00240
Br1 -0.00070 0.00048 -0.00198
Br2 0.00393 0.00272 -0.00481
Br3 0.00030 0.00000 -0.00089
Br4 -0.00033 -0.00090 -0.00354
Br5 0.00069 0.00043 -0.00080
Br6 -0.00093 0.00343 0.00822
Br7 -0.00043 -0.00050 0.00001
Br8 0.00092 -0.00174 -0.00347
Br9 0.00050 -0.00195 -0.00046
Br10 -0.00336 -0.00772 0.00163
Br11 0.00108 0.00098 -0.00108
Br12 -0.00340 -0.00013 -0.00241
Br13 -0.00084 0.00124 -0.00227
Br14 0.01073 -0.00257 -0.00331
Br15 -0.00111 0.00094 0.00135
Br16 0.00035 -0.00608 -0.01234
Br17 0.00050 -0.00027 -0.00095
Br18 0.01584 -0.00507 0.09721
Br19 0.00046 0.00113 -0.00160
Br20 -0.00039 -0.00061 -0.00443
Br21 -0.00417 0.00230 -0.00663
Br22 0.00413 -0.00604 -0.00524
Lu1 -0.01896 0.01449 -0.04959
Ta1 -0.00010 -0.00017 0.00844
Ta2 -0.00060 -0.00085 0.00879
Ta3 -0.00514 0.00563 -0.02224

Br19 moved by 0.01500 -0.00001 0.00000; energy -111482.681070
Se1 0.00068 0.00096 0.00010
Br1 0.02103 0.00123 0.01254
Br2 0.00169 -0.00119 -0.00119
Br3 -0.00077 -0.00015 -0.00096
Br4 0.01380 -0.00342 -0.01313
Br5 -0.00147 -0.00043 0.00111
Br6 0.00044 -0.00021 -0.00024
Br7 0.00046 -0.00225 0.00186
Br8 0.00011 -0.00035 0.00039
Br9 -0.00050 -0.00100 -0.00006
Br10 -0.00028 -0.00013 -0.00019
Br11 0.01968 0.00695 -0.00650
Br12 -0.00048 0.00085 -0.00095
Br13 -0.00025 0.00043 -0.00094
Br14 -0.00006 0.00023 0.00032
Br15 -0.00025 0.00090 0.00225
Br16 -0.00044 0.00008 0.00013
Br17 -0.00235 0.00981 0.00184
Br18 0.00013 -0.00046 0.00042
Br19 -0.11980 -0.06386 0.01006
Br20 -0.00081 0.00262 -0.00658
Br21 -0.00061 0.00084 -0.00043
Br22 0.00003 0.00066 -0.00041
Lu1 -0.00032 -0.00022 0.00003
Ta1 0.00456 0.00089 0.00432
Ta2 0.06644 0.04792 -0.00357
Ta3 -0.00068 -0.00071 -0.00022

Br19 moved by -0.01500 0.00001 0.00000; energy -111482.681094
Se1 0.00136 -0.00132 -0.00168
Br1 -0.01987 -0.00217 -0.01187
Br2 0.00053 -0.00039 -0.00017
Br3 0.00048 -0.00027 0.00054
Br4 -0.01388 0.00264 0.01082
Br5 0.00233 0.00119 -0.00113
Br6 0.00054 -0.00008 0.00095
Br7 -0.00022 0.00032 0.00032
Br8 0.00006 -0.00034 0.00058
Br9 0.00026 -0.00056 0.00043
Br10 -0.00060 -0.00032 0.00026
Br11 -0.01833 -0.00543 0.00582
Br12 0.00081 0.00092 0.00076
Br13 0.00061 0.00036 0.00012
Br14 -0.00022 0.00013 0.00066
Br15 -0.00265 0.00244 0.00080
Br16 0.00005 -0.00032 0.00112
Br17 0.00215 -0.00827 -0.00243
Br18 0.00017 -0.00014 0.00140
Br19 0.11496 0.06106 -0.01075
Br20 0.00029 -0.00285 0.00298
Br21 -0.00046 0.00097 -0.00071
Br22 -0.00032 0.00127 -0.00003
Lu1 -0.00040 -0.00062 -0.00122
Ta1 -0.00445 -0.00209 -0.00062
Ta2 -0.06280 -0.04534 0.00656
Ta3 -0.00039 -0.00080 -0.00351

Br19 moved by 0.00673 0.01340 -0.00002; energy -111482.680958
Se1 0.00116 0.00156 0.00009
Br1 0.01376 -0.00366 0.00970
Br2 0.00167 -0.00116 -0.00112
Br3 -0.00035 -0.00095 -0.00057
Br4 0.00425 -0.00377 -0.00412
Br5 -0.00137 -0.00065 0.00217
Br6 0.00043 -0.00023 -0.00036
Br7 -0.00034 -0.00314 0.00200
Br8 0.00004 -0.00043 0.00045
Br9 -0.00027 -0.00122 0.00002
Br10 -0.00025 -0.00011 -0.00024
Br11 0.01885 0.01526 -0.00758
Br12 -0.00093 0.00094 -0.00147
Br13 -0.00016 0.00016 -0.00095
Br14 -0.00005 0.00023 0.00028
Br15 -0.00058 0.00153 0.00308
Br16 -0.00050 0.00013 0.00002
Br17 0.00447 0.02369 0.00474
Br18 0.00011 -0.00052 0.00029
Br19 -0.11191 -0.09553 0.00955
Br20 0.00294 0.00539 -0.01454
Br21 -0.00062 0.00069 -0.00033
Br22 0.00008 0.00057 -0.00046
Lu1 -0.00015 0.00000 0.00009
Ta1 0.00215 0.00424 0.00336
Ta2 0.06829 0.05763 -0.00428
Ta3 -0.00071 -0.00066 0.00019

Br19 moved by -0.00673 -0.01340 0.00002; energy -111482.680975
Se1 0.00082 -0.00185 -0.00168
Br1 -0.01291 0.00251 -0.00930
Br2 0.00056 -0.00043 -0.00025
Br3 0.00006 0.00052 0.00016
Br4 -0.00468 0.00303 0.00214
Br5 0.00224 0.00141 -0.00222
Br6 0.00055 -0.00006 0.00107
Br7 0.00059 0.00123 0.00015
Br8 0.00014 -0.00026 0.00052
Br9 0.00003 -0.00034 0.00035
Br10 -0.00064 -0.00034 0.00032
Br11 -0.01744 -0.01361 0.00684
Br12 0.00130 0.00082 0.00131
Br13 0.00053 0.00063 0.00014
Br14 -0.00023 0.00013 0.00070
Br15 -0.00229 0.00174 -0.00005
Br16 0.00012 -0.00037 0.00124
Br17 -0.00447 -0.02155 -0.00520
Br18 0.00019 -0.00008 0.00154
Br19 0.10526 0.09253 -0.00991
Br20 -0.00339 -0.00551 0.01072
Br21 -0.00045 0.00113 -0.00081
Br22 -0.00037 0.00137 0.00002
Lu1 -0.00059 -0.00086 -0.00128
Ta1 -0.00206 -0.00545 0.00031
Ta2 -0.06250 -0.05550 0.00711
Ta3 -0.00036 -0.00084 -0.00394

Br19 moved by 0.00007 -0.00001 0.01500; energy -111482.681709
Se1 0.00131 -0.00166 -0.00132
Br1 0.00965 0.00265 0.00125
Br2 0.00041 -0.00027 -0.00002
Br3 -0.00086 -0.00017 0.00070
Br4 -0.00921 0.00124 0.00402
Br5 -0.00001 0.00113 0.00356
Br6 0.00057 -0.00002 0.00139
Br7 0.00086 -0.00031 0.00165
Br8 0.00001 -0.00024 0.00060
Br9 -0.00031 -0.00033 0.00024
Br10 -0.00068 -0.00037 0.00038
Br11 0.00063 0.00076 0.00288
Br12 0.00090 0.00087 0.00101
Br13 0.00056 0.00021 0.00011
Br14 -0.00025 0.00011 0.00075
Br15 -0.00231 0.00367 0.00262
Br16 0.00024 -0.00051 0.00147
Br17 0.00151 0.00302 -0.00224
Br18 0.00019 -0.00004 0.00182
Br19 0.00996 0.00619 -0.03310
Br20 -0.00526 -0.00805 0.00879
Br21 -0.00045 0.00095 -0.00054
Br22 -0.00040 0.00144 0.00009
Lu1 -0.00039 -0.00080 -0.00214
Ta1 0.00024 -0.00245 -0.00060
Ta2 -0.00648 -0.00624 0.01126
Ta3 -0.00043 -0.00079 -0.00465

Br19 moved by -0.00007 0.00001 -0.01500; energy -111482.681729
Se1 0.00069 0.00126 -0.00025
Br1 -0.00877 -0.00369 -0.00095
Br2 0.00179 -0.00130 -0.00132
Br3 0.00058 -0.00025 -0.00111
Br4 0.00899 -0.00197 -0.00604
Br5 0.00090 -0.00042 -0.00380
Br6 0.00041 -0.00027 -0.00066
Br7 -0.00054 -0.00161 0.00057
Br8 0.00018 -0.00044 0.00037
Br9 0.00007 -0.00122 0.00014
Br10 -0.00021 -0.00008 -0.00030
Br11 0.00037 0.00064 -0.00346
Br12 -0.00054 0.00090 -0.00117
Br13 -0.00019 0.00057 -0.00092
Br14 -0.00002 0.00024 0.00024
Br15 -0.00062 -0.00026 0.00047
Br16 -0.00062 0.00027 -0.00021
Br17 -0.00164 -0.00143 0.00160
Br18 0.00011 -0.00055 0.00002
Br19 -0.00982 -0.00457 0.03184
Br20 0.00489 0.00807 -0.01264
Br21 -0.00062 0.00086 -0.00060
Br22 0.00011 0.00050 -0.00053
Lu1 -0.00034 -0.00005 0.00094
Ta1 -0.00015 0.00127 0.00422
Ta2 0.00561 0.00426 -0.00730
Ta3 -0.00064 -0.00071 0.00087

Br20 moved by 0.01500 -0.00001 0.00000; energy -111482.681489
Se1 0.00101 -0.00015 -0.00116
Br1 0.00366 -0.00291 0.00221
Br2 0.00106 -0.00077 -0.00060
Br3 0.01392 -0.00222 -0.00900
Br4 0.00636 -0.01221 0.00167
Br5 0.00012 0.00797 0.00212
Br6 0.00051 -0.00013 0.00050
Br7 0.00027 -0.00121 0.00132
Br8 0.00004 -0.00033 0.00053
Br9 0.00317 -0.00454 0.00056
Br10 -0.00040 -0.00020 0.00010
Br11 0.01612 0.00354 0.00656
Br12 0.00016 0.00088 -0.00004
Br13 -0.00103 0.00154 0.00134
Br14 -0.00014 0.00018 0.00052
Br15 -0.00139 0.00186 0.00173
Br16 -0.00001 -0.00026 0.00083
Br17 -0.00142 0.00082 -0.00229
Br18 0.00016 -0.00027 0.00107
Br19 -0.00056 0.00449 -0.00578
Br20 -0.06285 0.02279 -0.01130
Br21 -0.00052 0.00087 -0.00047
Br22 -0.00008 0.00088 -0.00022
Lu1 -0.00035 -0.00047 -0.00095
Ta1 0.01149 -0.01303 -0.00722
Ta2 0.01152 -0.00656 0.02024
Ta3 -0.00083 -0.00056 -0.00229

Br20 moved by -0.01500 0.00001 0.00000; energy -111482.681499
Se1 0.00099 -0.00021 -0.00044
Br1 -0.00285 0.00186 -0.00191
Br2 0.00115 -0.00081 -0.00076
Br3 -0.01391 0.00173 0.00828
Br4 -0.00665 0.01130 -0.00365
Br5 0.00080 -0.00719 -0.00217
Br6 0.00047 -0.00016 0.00021
Br7 0.00002 -0.00072 0.00087
Br8 0.00014 -0.00036 0.00044
Br9 -0.00344 0.00309 -0.00015
Br10 -0.00048 -0.00025 -0.00003
Br11 -0.01468 -0.00195 -0.00690
Br12 0.00019 0.00089 -0.00014
Br13 0.00141 -0.00075 -0.00216
Br14 -0.00013 0.00018 0.00046
Br15 -0.00151 0.00149 0.00131
Br16 -0.00038 0.00003 0.00042
Br17 0.00132 0.00085 0.00169
Br18 0.00014 -0.00033 0.00076
Br19 0.00054 -0.00312 0.00435
Br20 0.06188 -0.02243 0.00736
Br21 -0.00055 0.00095 -0.00067
Br22 -0.00022 0.00105 -0.00022
Lu1 -0.00037 -0.00038 -0.00024
Ta1 -0.01150 0.01143 0.01066
Ta2 -0.01214 0.00472 -0.01591
Ta3 -0.00025 -0.00094 -0.00145

Br20 moved by 0.00673 0.01340 -0.00002; energy -111482.681530
Se1 0.00115 -0.00010 -0.00202
Br1 0.00168 -0.00023 0.00149
Br2 0.00095 -0.00072 -0.00043
Br3 0.00350 -0.00323 -0.00278
Br4 -0.00772 0.00588 -0.00507
Br5 0.00724 0.01964 0.00489
Br6 0.00054 -0.00009 0.00092
Br7 0.00033 -0.00141 0.00155
Br8 -0.00011 -0.00030 0.00069
Br9 -0.00360 0.00609 -0.00007
Br10 -0.00056 -0.00031 0.00022
Br11 0.01045 -0.00009 0.00559
Br12 0.00029 0.00087 0.00022
Br13 0.00013 -0.00012 0.00202
Br14 -0.00023 0.00009 0.00064
Br15 -0.00150 0.00198 0.00190
Br16 0.00008 -0.00048 0.00123
Br17 0.00003 0.00138 0.00563
Br18 0.00017 -0.00018 0.00143
Br19 0.00216 0.00657 -0.01011
Br20 -0.00824 -0.06006 -0.01195
Br21 -0.00049 0.00084 -0.00025
Br22 -0.00019 0.00105 -0.00009
Lu1 -0.00036 -0.00059 -0.00169
Ta1 -0.00153 0.01382 0.01381
Ta2 -0.00354 0.01012 -0.00435
Ta3 -0.00062 -0.00045 -0.00343

Br20 moved by -0.00673 -0.01340 0.00002; energy -111482.681533
Se1 0.00085 -0.00027 0.00044
Br1 -0.00093 -0.00078 -0.00121
Br2 0.00127 -0.00086 -0.00093
Br3 -0.00384 0.00278 0.00239
Br4 0.00746 -0.00657 0.00308
Br5 -0.00650 -0.01943 -0.00517
Br6 0.00044 -0.00021 -0.00022
Br7 -0.00005 -0.00052 0.00064
Br8 0.00029 -0.00039 0.00028
Br9 0.00329 -0.00766 0.00047
Br10 -0.00033 -0.00014 -0.00015
Br11 -0.00915 0.00153 -0.00615
Br12 0.00004 0.00090 -0.00041
Br13 0.00025 0.00090 -0.00286
Br14 -0.00004 0.00027 0.00033
Br15 -0.00140 0.00137 0.00114
Br16 -0.00047 0.00025 0.00001
Br17 -0.00016 0.00028 -0.00613
Br18 0.00013 -0.00042 0.00039
Br19 -0.00226 -0.00529 0.00888
Br20 0.00738 0.06067 0.00900
Br21 -0.00058 0.00098 -0.00089
Br22 -0.00010 0.00088 -0.00035
Lu1 -0.00036 -0.00025 0.00052
Ta1 0.00216 -0.01534 -0.01071
Ta2 0.00304 -0.01166 0.00792
Ta3 -0.00044 -0.00106 -0.00029

Br20 moved by 0.00007 -0.00001 0.01500; energy -111482.681184
Se1 0.00107 -0.00068 -0.00654
Br1 0.00724 -0.00823 0.00914
Br2 0.00012 -0.00028 0.00060
Br3 -0.01163 0.00243 0.00442
Br4 0.00256 -0.00644 -0.00893
Br5 0.00367 0.00885 -0.00066
Br6 0.00073 0.00023 0.00326
Br7 0.00097 -0.00150 0.00303
Br8 -0.00073 -0.00013 0.00146
Br9 -0.00511 0.00728 0.00414
Br10 -0.00090 -0.00047 0.00094
Br11 0.01249 0.00376 0.00250
Br12 0.00119 0.00079 0.00183
Br13 -0.00029 0.00534 0.01010
Br14 -0.00052 -0.00003 0.00115
Br15 -0.00189 0.00290 0.00224
Br16 0.00091 -0.00106 0.00277
Br17 0.00053 0.00533 0.01165
Br18 0.00025 0.00039 0.00352
Br19 -0.00488 -0.01118 0.01013
Br20 -0.01092 -0.00606 -0.10223
Br21 -0.00015 0.00057 0.00088
Br22 -0.00084 0.00227 0.00061
Lu1 -0.00043 -0.00142 -0.00600
Ta1 0.00436 -0.00527 0.02414
Ta2 0.00254 0.00360 0.03515
Ta3 -0.00032 -0.00100 -0.00930

Br20 moved by -0.00007 0.00001 -0.01500; energy -111482.681251
Se1 0.00094 0.00031 0.00492
Br1 -0.00637 0.00706 -0.00859
Br2 0.00209 -0.00130 -0.00195
Br3 0.01153 -0.00289 -0.00484
Br4 -0.00291 0.00576 0.00685
Br5 -0.00282 -0.00808 0.00070
Br6 0.00025 -0.00052 -0.00254
Br7 -0.00068 -0.00042 -0.00084
Br8 0.00090 -0.00056 -0.00048
Br9 0.00488 -0.00884 -0.00391
Br10 0.00001 0.00001 -0.00087
Br11 -0.01115 -0.00224 -0.00320
Br12 -0.00085 0.00098 -0.00201
Br13 0.00066 -0.00473 -0.01140
Br14 0.00025 0.00038 -0.00017
Br15 -0.00102 0.00045 0.00081
Br16 -0.00129 0.00081 -0.00150
Br17 -0.00064 -0.00345 -0.01175
Br18 0.00005 -0.00098 -0.00168
Br19 0.00470 0.01223 -0.01130
Br20 0.00841 0.00787 0.09619
Br21 -0.00092 0.00125 -0.00202
Br22 0.00055 -0.00033 -0.00105
Lu1 -0.00029 0.00058 0.00479
Ta1 -0.00384 0.00316 -0.02102
Ta2 -0.00171 -0.00602 -0.02866
Ta3 -0.00075 -0.00049 0.00552

Br21 moved by 0.01500 -0.00001 0.00000; energy -111482.681505
Se1 0.02053 0.00843 -0.00990
Br1 0.00094 -0.00167 0.00191
Br2 0.01355 0.00101 -0.00080
Br3 -0.00021 -0.00025 -0.00009
Br4 -0.00012 -0.00029 -0.00062
Br5 0.00037 0.00035 0.00010
Br6 0.00067 -0.00023 0.00143
Br7 0.00883 -0.00180 0.00530
Br8 0.01811 -0.00063 -0.00303
Br9 -0.00021 -0.00061 0.00029
Br10 -0.00027 -0.00010 0.00004
Br11 0.00054 0.00067 -0.00019
Br12 -0.00014 0.00008 -0.00117
Br13 0.00036 0.00024 -0.00009
Br14 -0.00024 0.00009 0.00057
Br15 -0.00244 0.00673 0.00288
Br16 -0.00003 -0.00017 0.00111
Br17 -0.00005 0.00084 -0.00011
Br18 0.00196 -0.00143 0.00451
Br19 -0.00010 0.00062 -0.00062
Br20 -0.00022 -0.00005 -0.00143
Br21 -0.06014 -0.01479 -0.00597
Br22 -0.00017 0.00107 -0.00007
Lu1 -0.00037 0.00406 0.00761
Ta1 0.00006 -0.00061 0.00081
Ta2 -0.00053 -0.00040 0.00068
Ta3 -0.00069 -0.00116 -0.00313

Br21 moved by -0.01500 0.00001 0.00000; energy -111482.681513
Se1 -0.01978 -0.00979 0.00843
Br1 -0.00013 0.00060 -0.00156
Br2 -0.01136 -0.00257 -0.00034
Br3 -0.00008 -0.00018 -0.00032
Br4 -0.00021 -0.00042 -0.00141
Br5 0.00050 0.00041 -0.00015
Br6 0.00029 -0.00005 -0.00074
Br7 -0.00865 -0.00018 -0.00328
Br8 -0.01829 -0.00037 0.00420
Br9 -0.00003 -0.00095 0.00008
Br10 -0.00062 -0.00035 0.00003
Br11 0.00063 0.00080 -0.00047
Br12 0.00046 0.00171 0.00097
Br13 0.00002 0.00055 -0.00072
Br14 -0.00003 0.00027 0.00041
Br15 -0.00037 -0.00332 0.00012
Br16 -0.00036 -0.00007 0.00014
Br17 -0.00007 0.00084 -0.00046
Br18 -0.00165 0.00085 -0.00269
Br19 0.00005 0.00074 -0.00079
Br20 -0.00025 -0.00014 -0.00220
Br21 0.06062 0.01806 0.00423
Br22 -0.00013 0.00087 -0.00037
Lu1 -0.00025 -0.00512 -0.00848
Ta1 0.00003 -0.00058 0.00289
Ta2 0.00002 -0.00126 0.00309
Ta3 -0.00037 -0.00035 -0.00062

Br21 moved by 0.00673 0.01340 -0.00002; energy -111482.681465
Se1 0.02308 0.02493 -0.01534
Br1 0.00018 -0.00063 -0.00001
Br2 0.00803 -0.00151 0.00099
Br3 -0.00015 -0.00022 -0.00019
Br4 -0.00013 -0.00041 -0.00097
Br5 0.00042 0.00037 -0.00001
Br6 0.00108 -0.00063 0.00244
Br7 0.00437 -0.00423 0.00569
Br8 0.00896 0.00844 -0.00232
Br9 -0.00012 -0.00078 0.00019
Br10 -0.00031 -0.00024 0.00003
Br11 0.00062 0.00069 -0.00027
Br12 0.00266 0.00156 -0.00264
Br13 0.00019 0.00038 -0.00040
Br14 -0.00018 0.00005 0.00052
Br15 0.00195 0.01169 0.00361
Br16 -0.00010 -0.00019 0.00080
Br17 0.00017 0.00051 0.00024
Br18 0.00075 -0.00053 0.00125
Br19 -0.00012 0.00047 -0.00063
Br20 -0.00027 -0.00013 -0.00196
Br21 -0.04122 -0.05364 0.02129
Br22 -0.00008 0.00091 -0.00008
Lu1 -0.00785 0.01321 -0.01317
Ta1 0.00002 -0.00052 0.00183
Ta2 -0.00074 0.00034 0.00150
Ta3 -0.00122 0.00011 -0.00237

Br21 moved by -0.00673 -0.01340 0.00002; energy -111482.681437
Se1 -0.02283 -0.02644 0.01404
Br1 0.00060 -0.00044 0.00034
Br2 -0.00571 -0.00008 -0.00230
Br3 -0.00014 -0.00020 -0.00022
Br4 -0.00019 -0.00030 -0.00106
Br5 0.00045 0.00039 -0.00004
Br6 -0.00010 0.00033 -0.00172
Br7 -0.00408 0.00235 -0.00356
Br8 -0.00932 -0.00916 0.00353
Br9 -0.00012 -0.00077 0.00018
Br10 -0.00058 -0.00022 0.00004
Br11 0.00055 0.00079 -0.00038
Br12 -0.00239 0.00015 0.00257
Br13 0.00018 0.00041 -0.00041
Br14 -0.00009 0.00031 0.00047
Br15 -0.00490 -0.00855 -0.00068
Br16 -0.00028 -0.00005 0.00045
Br17 -0.00030 0.00118 -0.00081
Br18 -0.00048 -0.00004 0.00050
Br19 0.00006 0.00090 -0.00078
Br20 -0.00020 -0.00007 -0.00169
Br21 0.04239 0.05682 -0.02276
Br22 -0.00022 0.00103 -0.00036
Lu1 0.00724 -0.01404 0.01188
Ta1 0.00007 -0.00067 0.00188
Ta2 0.00025 -0.00203 0.00229
Ta3 0.00014 -0.00159 -0.00137

Br21 moved by 0.00007 -0.00001 0.01500; energy -111482.681462
Se1 -0.01511 -0.01399 0.01864
Br1 0.00165 -0.00221 0.00271
Br2 0.00157 -0.00080 -0.00159
Br3 -0.00035 -0.00032 0.00012
Br4 -0.00010 -0.00009 0.00009
Br5 0.00028 0.00033 0.00031
Br6 0.00113 0.00017 0.00444
Br7 0.00531 0.00188 0.00158
Br8 0.00287 -0.00125 -0.00177
Br9 -0.00041 -0.00024 0.00050
Br10 -0.00016 0.00001 0.00008
Br11 0.00031 0.00057 -0.00005
Br12 -0.00454 -0.00380 0.00061
Br13 0.00068 -0.00005 0.00054
Br14 -0.00041 0.00003 0.00065
Br15 0.00101 0.00500 0.00064
Br16 0.00031 -0.00036 0.00194
Br17 -0.00057 0.00240 0.00158
Br18 0.00174 -0.00125 0.00697
Br19 0.00010 0.00088 -0.00067
Br20 -0.00014 0.00021 -0.00037
Br21 -0.00644 0.02849 -0.06634
Br22 -0.00031 0.00145 0.00029
Lu1 0.01219 -0.01284 0.03700
Ta1 0.00020 -0.00082 -0.00122
Ta2 0.00002 -0.00189 -0.00120
Ta3 -0.00085 -0.00151 -0.00548

Br21 moved by -0.00007 0.00001 -0.01500; energy -111482.681488
Se1 0.01709 0.01354 -0.02056
Br1 -0.00088 0.00119 -0.00241
Br2 0.00063 -0.00075 0.00024
Br3 0.00007 -0.00010 -0.00054
Br4 -0.00023 -0.00063 -0.00212
Br5 0.00059 0.00043 -0.00037
Br6 -0.00013 -0.00045 -0.00363
Br7 -0.00516 -0.00385 0.00061
Br8 -0.00258 0.00060 0.00267
Br9 0.00017 -0.00131 -0.00013
Br10 -0.00072 -0.00045 -0.00001
Br11 0.00086 0.00091 -0.00060
Br12 0.00485 0.00544 -0.00072
Br13 -0.00031 0.00083 -0.00136
Br14 0.00014 0.00033 0.00032
Br15 -0.00393 -0.00162 0.00245
Br16 -0.00070 0.00013 -0.00068
Br17 0.00046 -0.00077 -0.00225
Br18 -0.00142 0.00064 -0.00506
Br19 -0.00017 0.00048 -0.00073
Br20 -0.00033 -0.00042 -0.00328
Br21 0.00432 -0.02570 0.06339
Br22 0.00002 0.00049 -0.00072
Lu1 -0.01175 0.01115 -0.03613
Ta1 -0.00012 -0.00037 0.00493
Ta2 -0.00054 0.00026 0.00496
Ta3 -0.00022 -0.00001 0.00174

Br22 moved by 0.01500 -0.00001 0.00000; energy -111482.681478
Se1 0.00077 -0.00001 0.00066
Br1 0.00014 -0.00028 -0.00036
Br2 0.00127 -0.00098 -0.00111
Br3 0.00049 0.00016 -0.00071
Br4 -0.00018 -0.00049 -0.00163
Br5 0.00085 0.00066 -0.00003
Br6 -0.00093 0.00015 0.00120
Br7 -0.00005 -0.00078 0.00061
Br8 0.00028 -0.00033 0.00017
Br9 0.00059 -0.00080 -0.00093
Br10 0.01595 -0.00308 -0.00974
Br11 0.00072 0.00080 -0.00052
Br12 0.00001 0.00089 -0.00055
Br13 0.00291 0.00067 -0.00082
Br14 -0.00276 0.00629 0.00268
Br15 -0.00129 0.00135 0.00134
Br16 0.00508 -0.00953 0.00454
Br17 0.00009 0.00056 -0.00046
Br18 0.00352 -0.00608 -0.00335
Br19 0.00015 0.00084 -0.00096
Br20 -0.00016 -0.00019 -0.00252
Br21 -0.00055 0.00100 -0.00073
Br22 -0.06442 0.06403 0.03778
Lu1 0.00062 -0.00138 0.00094
Ta1 -0.00089 -0.00104 0.00289
Ta2 -0.00042 -0.00089 0.00364
Ta3 0.03824 -0.05154 -0.03204

Br22 moved by -0.01500 0.00001 0.00000; energy -111482.681484
Se1 0.00124 -0.00035 -0.00227
Br1 0.00066 -0.00080 0.00071
Br2 0.00094 -0.00060 -0.00025
Br3 -0.00079 -0.00060 0.00029
Br4 -0.00015 -0.00023 -0.00040
Br5 0.00002 0.00010 -0.00003
Br6 0.00188 -0.00041 -0.00041
Br7 0.00034 -0.00114 0.00158
Br8 -0.00010 -0.00036 0.00081
Br9 -0.00084 -0.00075 0.00131
Br10 -0.01657 0.00250 0.00948
Br11 0.00045 0.00067 -0.00013
Br12 0.00034 0.00088 0.00037
Br13 -0.00254 0.00016 0.00007
Br14 0.00252 -0.00589 -0.00170
Br15 -0.00161 0.00201 0.00170
Br16 -0.00546 0.00919 -0.00329
Br17 -0.00021 0.00112 -0.00011
Br18 -0.00319 0.00556 0.00523
Br19 -0.00021 0.00052 -0.00045
Br20 -0.00030 -0.00001 -0.00112
Br21 -0.00052 0.00082 -0.00040
Br22 0.06379 -0.06039 -0.03722
Lu1 -0.00134 0.00054 -0.00215
Ta1 0.00102 -0.00018 0.00086
Ta2 -0.00008 -0.00077 0.00012
Ta3 -0.03929 0.04839 0.02738

Br22 moved by 0.00673 0.01340 -0.00002; energy -111482.681408
Se1 0.00097 -0.00003 -0.00258
Br1 0.00072 -0.00086 0.00083
Br2 0.00078 -0.00078 -0.00035
Br3 -0.00061 -0.00030 0.00107
Br4 -0.00009 -0.00021 -0.00024
Br5 -0.00018 -0.00002 0.00025
Br6 -0.00033 0.00012 0.00457
Br7 0.00042 -0.00123 0.00168
Br8 -0.00023 -0.00029 0.00100
Br9 0.00018 0.00015 -0.00073
Br10 0.00295 -0.00500 -0.00253
Br11 0.00040 0.00064 -0.00009
Br12 0.00050 0.00067 0.00065
Br13 0.00187 -0.00026 0.00153
Br14 0.00624 0.01986 0.00498
Br15 -0.00159 0.00200 0.00172
Br16 -0.00681 0.00600 -0.00338
Br17 -0.00024 0.00118 -0.00008
Br18 -0.00215 0.00646 0.00527
Br19 -0.00022 0.00050 -0.00040
Br20 -0.00028 -0.00002 -0.00097
Br21 -0.00045 0.00084 -0.00021
Br22 0.02571 -0.09630 -0.03886
Lu1 -0.00085 0.00016 -0.00264
Ta1 0.00105 0.00066 -0.00147
Ta2 -0.00006 -0.00074 -0.00026
Ta3 -0.02770 0.06677 0.03124

Br22 moved by -0.00673 -0.01340 0.00002; energy -111482.681380
Se1 0.00104 -0.00034 0.00097
Br1 0.00008 -0.00022 -0.00048
Br2 0.00143 -0.00081 -0.00100
Br3 0.00031 -0.00015 -0.00147
Br4 -0.00023 -0.00051 -0.00178
Br5 0.00105 0.00076 -0.00030
Br6 0.00131 -0.00035 -0.00382
Br7 -0.00013 -0.00070 0.00051
Br8 0.00041 -0.00040 -0.00002
Br9 -0.00041 -0.00177 0.00111
Br10 -0.00387 0.00456 0.00260
Br11 0.00077 0.00084 -0.00057
Br12 -0.00016 0.00111 -0.00084
Br13 -0.00145 0.00104 -0.00230
Br14 -0.00655 -0.01996 -0.00422
Br15 -0.00132 0.00135 0.00133
Br16 0.00642 -0.00616 0.00464
Br17 0.00012 0.00049 -0.00050
Br18 0.00238 -0.00702 -0.00340
Br19 0.00017 0.00087 -0.00101
Br20 -0.00019 -0.00018 -0.00266
Br21 -0.00062 0.00098 -0.00092
Br22 -0.02773 0.10001 0.03982
Lu1 0.00013 -0.00101 0.00144
Ta1 -0.00097 -0.00176 0.00517
Ta2 -0.00044 -0.00092 0.00403
Ta3 0.02847 -0.06975 -0.03630

Br22 moved by 0.00007 -0.00001 0.01500; energy -111482.681481
Se1 0.00107 -0.00041 -0.00236
Br1 0.00074 -0.00087 0.00086
Br2 0.00075 -0.00061 -0.00039
Br3 -0.00061 0.00034 0.00243
Br4 -0.00009 -0.00015 -0.00022
Br5 -0.00018 0.00007 0.00013
Br6 -0.00063 0.00612 0.01376
Br7 0.00036 -0.00116 0.00157
Br8 -0.00036 0.00000 0.00111
Br9 -0.00122 -0.00122 0.00232
Br10 -0.00998 0.00164 0.00329
Br11 0.00043 0.00066 -0.00009
Br12 0.00053 0.00112 0.00020
Br13 0.00132 0.00007 0.00194
Br14 0.00238 0.00546 -0.00095
Br15 -0.00161 0.00206 0.00171
Br16 0.00119 -0.00288 -0.00497
Br17 -0.00025 0.00121 -0.00007
Br18 -0.00011 0.00059 0.00599
Br19 -0.00022 0.00050 -0.00039
Br20 -0.00023 0.00005 -0.00098
Br21 -0.00039 0.00099 -0.00006
Br22 0.03654 -0.06074 -0.06418
Lu1 0.00052 -0.00204 -0.00183
Ta1 -0.00025 -0.00059 0.00042
Ta2 -0.00008 -0.00080 -0.00037
Ta3 -0.02962 0.05057 0.04117

Br22 moved by -0.00007 0.00001 -0.01500; energy -111482.681487
Se1 0.00094 0.00004 0.00071
Br1 0.00007 -0.00021 -0.00050
Br2 0.00145 -0.00097 -0.00096
Br3 0.00030 -0.00073 -0.00270
Br4 -0.00024 -0.00056 -0.00179
Br5 0.00103 0.00068 -0.00018
Br6 0.00161 -0.00658 -0.01348
Br7 -0.00006 -0.00077 0.00064
Br8 0.00053 -0.00069 -0.00012
Br9 0.00094 -0.00037 -0.00186
Br10 0.00920 -0.00210 -0.00320
Br11 0.00074 0.00081 -0.00056
Br12 -0.00019 0.00065 -0.00036
Br13 -0.00091 0.00072 -0.00271
Br14 -0.00264 -0.00503 0.00198
Br15 -0.00129 0.00131 0.00134
Br16 -0.00159 0.00266 0.00617
Br17 0.00013 0.00048 -0.00051
Br18 0.00036 -0.00106 -0.00415
Br19 0.00016 0.00086 -0.00101
Br20 -0.00023 -0.00024 -0.00264
Br21 -0.00068 0.00082 -0.00107
Br22 -0.03767 0.06426 0.06382
Lu1 -0.00126 0.00121 0.00057
Ta1 0.00033 -0.00060 0.00328
Ta2 -0.00042 -0.00086 0.00410
Ta3 0.02941 -0.05369 -0.04481

Lu1 moved by 0.01500 -0.00001 0.00000; energy -111482.680962
Se1 0.04070 -0.01170 0.00450
Br1 0.00056 -0.00095 0.00055
Br2 0.04024 0.03419 -0.00830
Br3 -0.00019 -0.00026 -0.00016
Br4 -0.00017 -0.00039 -0.00095
Br5 0.00039 0.00035 -0.00003
Br6 0.01484 -0.02201 -0.00742
Br7 -0.00281 0.00237 -0.00482
Br8 0.00072 -0.01458 -0.00496
Br9 -0.00013 -0.00077 0.00019
Br10 0.00126 -0.00071 0.00052
Br11 0.00053 0.00065 -0.00032
Br12 0.03810 0.03365 -0.01453
Br13 0.00014 0.00040 -0.00041
Br14 0.00180 -0.00064 0.00050
Br15 -0.00388 0.00661 0.00357
Br16 0.00089 -0.00160 0.00108
Br17 0.00007 0.00057 -0.00036
Br18 0.01330 -0.01359 0.01886
Br19 0.00001 0.00090 -0.00073
Br20 -0.00022 -0.00011 -0.00189
Br21 -0.00058 -0.00745 0.01124
Br22 0.00083 -0.00007 0.00067
Lu1 -0.13305 -0.01648 0.00694
Ta1 0.00018 -0.00052 0.00185
Ta2 -0.00077 -0.00012 0.00145
Ta3 -0.01277 0.01225 -0.00705

Lu1 moved by -0.01500 0.00001 0.00000; energy -111482.680972
Se1 -0.03870 0.01121 -0.00641
Br1 0.00025 -0.00013 -0.00019
Br2 -0.03556 -0.03375 0.00617
Br3 -0.00009 -0.00016 -0.00025
Br4 -0.00016 -0.00032 -0.00107
Br5 0.00048 0.00041 -0.00002
Br6 -0.01385 0.02205 0.00844
Br7 0.00308 -0.00428 0.00700
Br8 -0.00056 0.01364 0.00573
Br9 -0.00011 -0.00078 0.00018
Br10 -0.00213 0.00029 -0.00047
Br11 0.00064 0.00083 -0.00033
Br12 -0.04021 -0.03403 0.01479
Br13 0.00023 0.00039 -0.00040
Br14 -0.00209 0.00098 0.00049
Br15 0.00099 -0.00326 -0.00052
Br16 -0.00127 0.00136 0.00019
Br17 -0.00019 0.00111 -0.00021
Br18 -0.01305 0.01289 -0.01666
Br19 -0.00007 0.00046 -0.00068
Br20 -0.00025 -0.00009 -0.00174
Br21 -0.00045 0.00936 -0.01267
Br22 -0.00113 0.00201 -0.00110
Lu1 0.13234 0.01583 -0.00761
Ta1 -0.00009 -0.00067 0.00182
Ta2 0.00027 -0.00154 0.00230
Ta3 0.01168 -0.01380 0.00321

Lu1 moved by 0.00673 0.01340 -0.00002; energy -111482.680944
Se1 0.00740 -0.03870 0.01253
Br1 -0.00005 -0.00010 -0.00056
Br2 0.04212 0.03963 -0.00699
Br3 0.00005 -0.00009 -0.00051
Br4 -0.00025 -0.00054 -0.00191
Br5 0.00059 0.00046 -0.00029
Br6 -0.01470 0.02545 0.01098
Br7 -0.00244 0.00350 -0.00564
Br8 -0.00116 0.02488 0.00948
Br9 0.00007 -0.00113 -0.00005
Br10 -0.00069 0.00140 -0.00055
Br11 0.00067 0.00076 -0.00058
Br12 0.04296 0.04022 -0.01593
Br13 -0.00021 0.00080 -0.00117
Br14 0.00105 0.00226 -0.00074
Br15 -0.00350 0.00865 0.00411
Br16 -0.00146 0.00132 -0.00058
Br17 0.00003 0.00061 -0.00052
Br18 -0.00456 0.00695 -0.00403
Br19 0.00017 0.00112 -0.00104
Br20 -0.00027 -0.00025 -0.00273
Br21 0.00360 0.00861 -0.00580
Br22 -0.00057 0.00153 -0.00126
Lu1 -0.07416 -0.11395 -0.00271
Ta1 -0.00006 -0.00063 0.00424
Ta2 -0.00029 -0.00088 0.00412
Ta3 0.00565 -0.01187 0.00815

Lu1 moved by -0.00673 -0.01340 0.00002; energy -111482.680958
Se1 -0.00538 0.03840 -0.01437
Br1 0.00086 -0.00097 0.00092
Br2 -0.03695 -0.03955 0.00476
Br3 -0.00034 -0.00034 0.00010
Br4 -0.00008 -0.00017 -0.00010
Br5 0.00028 0.00030 0.00024
Br6 0.01519 -0.02537 -0.00977
Br7 0.00272 -0.00544 0.00787
Br8 0.00162 -0.02588 -0.00882
Br9 -0.00032 -0.00042 0.00042
Br10 -0.00015 -0.00181 0.00061
Br11 0.00050 0.00072 -0.00007
Br12 -0.04595 -0.04052 0.01630
Br13 0.00059 -0.00002 0.00037
Br14 -0.00134 -0.00189 0.00172
Br15 0.00060 -0.00530 -0.00106
Br16 0.00108 -0.00156 0.00184
Br17 -0.00015 0.00108 -0.00005
Br18 0.00472 -0.00731 0.00552
Br19 -0.00023 0.00024 -0.00036
Br20 -0.00020 0.00005 -0.00089
Br21 -0.00454 -0.00698 0.00499
Br22 0.00027 0.00042 0.00083
Lu1 0.07401 0.11338 0.00193
Ta1 0.00015 -0.00056 -0.00058
Ta2 -0.00021 -0.00078 -0.00038
Ta3 -0.00675 0.01026 -0.01197

Lu1 moved by 0.00007 -0.00001 0.01500; energy -111482.680827
Se1 0.00648 0.01218 -0.01101
Br1 -0.00196 0.00160 -0.00436
Br2 -0.01503 -0.00990 0.00786
Br3 0.00072 0.00026 -0.00171
Br4 -0.00049 -0.00146 -0.00626
Br5 0.00126 0.00073 -0.00162
Br6 -0.01376 0.02588 0.02196
Br7 0.00149 -0.00233 0.00542
Br8 -0.01106 0.01707 0.01618
Br9 0.00113 -0.00311 -0.00121
Br10 -0.00205 -0.00278 -0.00009
Br11 0.00175 0.00137 -0.00190
Br12 -0.00124 -0.00379 0.01094
Br13 -0.00209 0.00244 -0.00465
Br14 0.00127 -0.00011 -0.00014
Br15 -0.00202 0.00087 0.00315
Br16 -0.00197 0.00058 -0.00342
Br17 0.00126 -0.00163 -0.00165
Br18 0.02672 -0.02472 0.04992
Br19 0.00060 0.00113 -0.00225
Br20 -0.00059 -0.00116 -0.00722
Br21 0.00696 -0.01667 0.03491
Br22 0.00140 -0.00210 -0.00143
Lu1 0.00600 -0.00687 -0.15098
Ta1 -0.00033 -0.00016 0.01578
Ta2 -0.00057 -0.00051 0.01656
Ta3 -0.00386 0.01318 0.01723

Lu1 moved by -0.00007 0.00001 -0.01500; energy -111482.680852
Se1 -0.00460 -0.01266 0.00960
Br1 0.00276 -0.00268 0.00472
Br2 0.01710 0.00820 -0.00887
Br3 -0.00100 -0.00068 0.00129
Br4 0.00016 0.00074 0.00422
Br5 -0.00039 0.00002 0.00157
Br6 0.01428 -0.02531 -0.02094
Br7 -0.00125 0.00043 -0.00333
Br8 0.01162 -0.01840 -0.01538
Br9 -0.00136 0.00155 0.00157
Br10 0.00118 0.00233 0.00014
Br11 -0.00057 0.00011 0.00124
Br12 0.00201 0.00589 -0.01116
Br13 0.00245 -0.00165 0.00382
Br14 -0.00156 0.00044 0.00113
Br15 -0.00085 0.00245 -0.00016
Br16 0.00159 -0.00082 0.00468
Br17 -0.00138 0.00331 0.00108
Br18 -0.02487 0.02288 -0.04516
Br19 -0.00065 0.00023 0.00084
Br20 0.00012 0.00096 0.00356
Br21 -0.00913 0.01947 -0.03825
Br22 -0.00170 0.00403 0.00098
Lu1 -0.00720 0.00590 0.14842
Ta1 0.00042 -0.00103 -0.01203
Ta2 0.00006 -0.00115 -0.01277
Ta3 0.00276 -0.01454 -0.02080

Ta1 moved by 0.01500 -0.00001 0.00000; energy -111482.680140
Se1 0.00117 -0.00029 -0.00111
Br1 0.00222 -0.00286 0.00076
Br2 0.00101 -0.00076 -0.00059
Br3 0.07335 0.04829 -0.00768
Br4 0.01107 -0.00967 -0.00075
Br5 0.07501 0.04362 -0.02440
Br6 0.00052 -0.00005 0.00121
Br7 0.00009 -0.00084 0.00115
Br8 0.00000 -0.00036 0.00054
Br9 0.03981 -0.05491 -0.02928
Br10 -0.00177 -0.00099 0.00010
Br11 0.00313 -0.00061 -0.00017
Br12 0.00025 0.00089 0.00005
Br13 0.03970 -0.02527 0.05205
Br14 -0.00015 0.00016 0.00111
Br15 -0.00149 0.00176 0.00148
Br16 -0.00083 0.00159 0.00051
Br17 0.00179 -0.00059 0.00129
Br18 -0.00013 -0.00024 0.00105
Br19 0.00448 0.00077 -0.00054
Br20 0.01130 -0.00801 0.00211
Br21 -0.00052 0.00088 -0.00041
Br22 -0.00110 0.00258 -0.00049
Lu1 -0.00022 -0.00060 -0.00094
Ta1 -0.24289 -0.00912 0.00985
Ta2 -0.01917 0.01701 -0.00351
Ta3 0.00336 -0.00235 -0.00339

Ta1 moved by -0.01500 0.00001 0.00000; energy -111482.680136
Se1 0.00084 -0.00007 -0.00043
Br1 -0.00142 0.00179 -0.00041
Br2 0.00121 -0.00083 -0.00078
Br3 -0.06894 -0.04469 0.00652
Br4 -0.01147 0.00890 -0.00147
Br5 -0.07926 -0.04686 0.02617
Br6 0.00046 -0.00024 -0.00053
Br7 0.00019 -0.00108 0.00102
Br8 0.00018 -0.00033 0.00043
Br9 -0.03991 0.05201 0.02888
Br10 0.00089 0.00055 -0.00004
Br11 -0.00196 0.00209 -0.00053
Br12 0.00008 0.00089 -0.00025
Br13 -0.03955 0.02679 -0.05431
Br14 -0.00012 0.00020 -0.00012
Br15 -0.00141 0.00158 0.00156
Br16 0.00045 -0.00182 0.00074
Br17 -0.00191 0.00227 -0.00186
Br18 0.00043 -0.00036 0.00076
Br19 -0.00454 0.00058 -0.00089
Br20 -0.01170 0.00769 -0.00596
Br21 -0.00055 0.00094 -0.00074
Br22 0.00081 -0.00064 0.00007
Lu1 -0.00050 -0.00023 -0.00019
Ta1 0.24351 0.00867 -0.00466
Ta2 0.01864 -0.01863 0.00735
Ta3 -0.00443 0.00084 -0.00032

Ta1 moved by 0.00673 0.01340 -0.00002; energy -111482.680087
Se1 0.00104 -0.00043 -0.00055
Br1 -0.00083 0.00158 -0.00043
Br2 0.00109 -0.00075 -0.00069
Br3 0.07999 0.06123 -0.00869
Br4 0.00001 0.00940 0.00316
Br5 0.07033 0.04930 -0.02458
Br6 0.00051 -0.00004 0.00072
Br7 0.00010 -0.00083 0.00094
Br8 0.00012 -0.00031 0.00048
Br9 -0.02825 0.06831 0.03276
Br10 0.00004 0.00025 -0.00003
Br11 0.00056 0.00261 -0.00167
Br12 0.00011 0.00094 -0.00021
Br13 -0.00798 0.02090 -0.02247
Br14 0.00086 0.00118 -0.00012
Br15 -0.00147 0.00177 0.00141
Br16 -0.00046 0.00291 -0.00044
Br17 -0.00072 0.00219 -0.00187
Br18 0.00018 -0.00012 0.00059
Br19 0.00332 0.00490 -0.00232
Br20 -0.00607 0.01647 -0.00373
Br21 -0.00054 0.00098 -0.00070
Br22 -0.00096 0.00310 -0.00032
Lu1 -0.00023 -0.00057 -0.00036
Ta1 -0.11822 -0.21977 0.01503
Ta2 0.00720 -0.01920 0.01453
Ta3 0.00027 -0.00599 -0.00042

Ta1 moved by -0.00673 -0.01340 0.00002; energy -111482.680100
Se1 0.00096 0.00007 -0.00099
Br1 0.00162 -0.00266 0.00077
Br2 0.00113 -0.00084 -0.00068
Br3 -0.07371 -0.05773 0.00742
Br4 -0.00063 -0.00997 -0.00594
Br5 -0.07551 -0.05195 0.02658
Br6 0.00047 -0.00026 -0.00003
Br7 0.00018 -0.00109 0.00123
Br8 0.00007 -0.00038 0.00049
Br9 0.02951 -0.07146 -0.03355
Br10 -0.00093 -0.00069 0.00010
Br11 0.00062 -0.00109 0.00100
Br12 0.00022 0.00083 0.00001
Br13 0.00874 -0.02084 0.02244
Br14 -0.00114 -0.00084 0.00112
Br15 -0.00143 0.00157 0.00162
Br16 0.00007 -0.00312 0.00168
Br17 0.00059 -0.00049 0.00130
Br18 0.00012 -0.00048 0.00122
Br19 -0.00339 -0.00353 0.00085
Br20 0.00544 -0.01659 0.00009
Br21 -0.00053 0.00084 -0.00045
Br22 0.00066 -0.00116 -0.00009
Lu1 -0.00049 -0.00026 -0.00078
Ta1 0.11631 0.22013 -0.01148
Ta2 -0.00765 0.01746 -0.01063
Ta3 -0.00131 0.00449 -0.00329

Ta1 moved by 0.00007 -0.00001 0.01500; energy -111482.680089
Se1 0.00148 0.00114 0.01516
Br1 -0.00178 0.00063 -0.00460
Br2 0.00384 -0.00223 -0.00425
Br3 -0.00355 -0.00229 0.00840
Br4 0.01744 -0.01661 0.03050
Br5 -0.03540 -0.02235 0.02021
Br6 -0.00004 -0.00104 -0.00711
Br7 -0.00230 0.00114 -0.00416
Br8 0.00220 -0.00106 -0.00219
Br9 -0.02753 0.04815 0.04061
Br10 0.00045 0.00022 -0.00228
Br11 -0.00114 -0.00223 -0.00192
Br12 -0.00268 0.00108 -0.00536
Br13 0.05583 -0.04788 0.11421
Br14 0.00153 0.00086 -0.00103
Br15 0.00004 -0.00182 -0.00045
Br16 -0.00169 0.00294 -0.00456
Br17 0.00198 -0.00289 -0.00062
Br18 -0.00009 -0.00216 -0.00568
Br19 0.00247 0.00114 -0.00310
Br20 -0.00937 0.01857 0.02094
Br21 -0.00158 0.00140 -0.00365
Br22 0.00087 -0.00325 -0.00167
Lu1 -0.00034 0.00229 0.01336
Ta1 0.00783 0.00948 -0.25099
Ta2 -0.00628 0.01568 0.02327
Ta3 -0.00221 0.00106 0.01696

Ta1 moved by -0.00007 0.00001 -0.01500; energy -111482.680013
Se1 0.00053 -0.00150 -0.01663
Br1 0.00257 -0.00170 0.00497
Br2 -0.00161 0.00064 0.00288
Br3 0.00236 0.00127 -0.00877
Br4 -0.01640 0.01494 -0.02999
Br5 0.03637 0.02326 -0.02109
Br6 0.00101 0.00074 0.00777
Br7 0.00256 -0.00304 0.00628
Br8 -0.00201 0.00036 0.00314
Br9 0.02801 -0.05109 -0.04036
Br10 -0.00131 -0.00064 0.00233
Br11 0.00228 0.00367 0.00127
Br12 0.00300 0.00068 0.00515
Br13 -0.05973 0.05237 -0.12117
Br14 -0.00178 -0.00049 0.00199
Br15 -0.00293 0.00513 0.00346
Br16 0.00126 -0.00315 0.00577
Br17 -0.00209 0.00455 0.00006
Br18 0.00039 0.00156 0.00745
Br19 -0.00251 0.00022 0.00173
Br20 0.00835 -0.01778 -0.02438
Br21 0.00051 0.00042 0.00249
Br22 -0.00114 0.00519 0.00122
Lu1 -0.00038 -0.00311 -0.01445
Ta1 -0.00417 -0.01267 0.25881
Ta2 0.00575 -0.01721 -0.01934
Ta3 0.00110 -0.00262 -0.02060

Ta2 moved by 0.01500 -0.00001 0.00000; energy -111482.680170
Se1 0.00472 -0.00205 -0.00164
Br1 0.04027 -0.02648 0.05471
Br2 0.00038 -0.00035 -0.00021
Br3 0.00459 0.00007 -0.00005
Br4 0.01113 -0.00793 0.00315
Br5 0.00271 -0.00122 0.00043
Br6 0.00055 -0.00014 0.00091
Br7 -0.00131 0.00310 -0.00012
Br8 -0.00030 -0.00085 0.00026
Br9 0.00162 -0.00212 0.00170
Br10 -0.00067 -0.00038 0.00023
Br11 0.08240 0.04860 -0.02749
Br12 0.00107 0.00092 0.00108
Br13 0.00223 -0.00214 0.00045
Br14 -0.00024 0.00010 0.00069
Br15 -0.00329 0.00218 -0.00054
Br16 -0.00005 -0.00031 0.00104
Br17 0.03986 -0.05227 -0.02874
Br18 0.00019 -0.00018 0.00128
Br19 0.06246 0.03948 -0.00662
Br20 0.01164 -0.00969 0.00030
Br21 -0.00081 0.00050 -0.00028
Br22 -0.00032 0.00127 -0.00005
Lu1 -0.00088 -0.00021 -0.00094
Ta1 -0.01885 0.01718 -0.00411
Ta2 -0.23889 -0.00636 0.00787
Ta3 -0.00021 -0.00074 -0.00332

Ta2 moved by -0.01500 0.00001 0.00000; energy -111482.680183
Se1 -0.00273 0.00168 0.00006
Br1 -0.03926 0.02469 -0.05291
Br2 0.00183 -0.00123 -0.00114
Br3 -0.00487 -0.00047 -0.00034
Br4 -0.01152 0.00735 -0.00497
Br5 -0.00184 0.00197 -0.00045
Br6 0.00043 -0.00015 -0.00016
Br7 0.00157 -0.00499 0.00223
Br8 0.00047 0.00016 0.00072
Br9 -0.00186 0.00056 -0.00133
Br10 -0.00023 -0.00008 -0.00015
Br11 -0.07602 -0.04307 0.02495
Br12 -0.00071 0.00085 -0.00123
Br13 -0.00186 0.00293 -0.00126
Br14 -0.00003 0.00025 0.00030
Br15 0.00040 0.00114 0.00356
Br16 -0.00033 0.00006 0.00024
Br17 -0.04008 0.05529 0.02892
Br18 0.00011 -0.00040 0.00058
Br19 -0.06679 -0.04186 0.00604
Br20 -0.01202 0.00957 -0.00379
Br21 -0.00025 0.00133 -0.00085
Br22 0.00002 0.00068 -0.00038
Lu1 0.00016 -0.00065 -0.00031
Ta1 0.01896 -0.01843 0.00774
Ta2 0.23730 0.00359 -0.00557
Ta3 -0.00086 -0.00077 -0.00051

Ta2 moved by 0.00673 0.01340 -0.00002; energy -111482.680126
Se1 0.00089 -0.00603 0.00105
Br1 -0.00851 0.01955 -0.02241
Br2 0.00031 -0.00011 -0.00030
Br3 0.00344 0.00419 -0.00176
Br4 -0.00606 0.01672 -0.00231
Br5 0.00013 0.00202 -0.00117
Br6 0.00048 -0.00007 0.00057
Br7 0.00103 0.00538 -0.00062
Br8 0.00061 0.00014 0.00043
Br9 -0.00085 0.00083 -0.00131
Br10 -0.00050 -0.00024 0.00014
Br11 0.07760 0.05332 -0.02737
Br12 0.00050 0.00112 0.00026
Br13 -0.00097 0.00237 -0.00075
Br14 -0.00008 0.00026 0.00049
Br15 -0.00158 0.00374 -0.00091
Br16 -0.00011 -0.00013 0.00074
Br17 -0.02975 0.07064 0.03269
Br18 0.00014 -0.00019 0.00111
Br19 0.06764 0.05269 -0.00794
Br20 0.00018 0.00895 0.00379
Br21 -0.00027 0.00172 -0.00140
Br22 -0.00028 0.00123 -0.00011
Lu1 0.00004 -0.00071 -0.00050
Ta1 0.00745 -0.01889 0.01370
Ta2 -0.11096 -0.21743 0.01650
Ta3 -0.00051 -0.00106 -0.00262

Ta2 moved by -0.00673 -0.01340 0.00002; energy -111482.680157
Se1 0.00110 0.00566 -0.00263
Br1 0.00887 -0.01988 0.02190
Br2 0.00189 -0.00147 -0.00105
Br3 -0.00372 -0.00462 0.00140
Br4 0.00592 -0.01755 0.00026
Br5 0.00073 -0.00131 0.00112
Br6 0.00050 -0.00021 0.00017
Br7 -0.00076 -0.00730 0.00276
Br8 -0.00044 -0.00083 0.00056
Br9 0.00062 -0.00241 0.00168
Br10 -0.00039 -0.00021 -0.00006
Br11 -0.07033 -0.04841 0.02462
Br12 -0.00014 0.00064 -0.00041
Br13 0.00135 -0.00159 -0.00004
Br14 -0.00020 0.00010 0.00049
Br15 -0.00130 -0.00041 0.00392
Br16 -0.00026 -0.00011 0.00053
Br17 0.02813 -0.06729 -0.03208
Br18 0.00016 -0.00040 0.00075
Br19 -0.07383 -0.05510 0.00751
Br20 -0.00033 -0.00929 -0.00667
Br21 -0.00079 0.00011 0.00026
Br22 -0.00002 0.00072 -0.00032
Lu1 -0.00076 -0.00015 -0.00075
Ta1 -0.00743 0.01778 -0.01014
Ta2 0.11198 0.21398 -0.01257
Ta3 -0.00055 -0.00045 -0.00120

Ta2 moved by 0.00007 -0.00001 0.01500; energy -111482.680033
Se1 0.00116 0.00350 0.01502
Br1 0.06232 -0.05216 0.12337
Br2 0.00363 -0.00210 -0.00385
Br3 0.00187 -0.00058 -0.00178
Br4 -0.00881 0.01771 0.02222
Br5 -0.00126 -0.00261 -0.00163
Br6 -0.00010 -0.00113 -0.00736
Br7 -0.00099 0.00130 -0.00498
Br8 0.00223 -0.00129 -0.00238
Br9 0.00203 -0.00455 -0.00013
Br10 0.00099 0.00062 -0.00230
Br11 -0.03589 -0.02193 0.02082
Br12 -0.00163 0.00093 -0.00416
Br13 -0.00213 0.00166 -0.00520
Br14 0.00086 0.00078 -0.00137
Br15 -0.00192 -0.00286 -0.00066
Br16 -0.00327 0.00265 -0.00541
Br17 -0.02782 0.05059 0.03945
Br18 -0.00005 -0.00206 -0.00595
Br19 -0.00440 -0.00268 0.00852
Br20 0.01718 -0.01558 0.02869
Br21 -0.00174 0.00107 -0.00363
Br22 0.00160 -0.00230 -0.00245
Lu1 -0.00079 0.00232 0.01402
Ta1 -0.00546 0.01628 0.02308
Ta2 0.00345 0.01298 -0.25984
Ta3 -0.00109 -0.00053 0.01789

Ta2 moved by -0.00007 0.00001 -0.01500; energy -111482.679997
Se1 0.00084 -0.00384 -0.01671
Br1 -0.05715 0.04740 -0.11672
Br2 -0.00143 0.00053 0.00252
Br3 -0.00218 0.00015 0.00131
Br4 0.00902 -0.01943 -0.02442
Br5 0.00215 0.00341 0.00157
Br6 0.00108 0.00085 0.00813
Br7 0.00130 -0.00323 0.00720
Br8 -0.00208 0.00060 0.00338
Br9 -0.00227 0.00300 0.00049
Br10 -0.00188 -0.00107 0.00238
Br11 0.03696 0.02326 -0.02065
Br12 0.00199 0.00084 0.00403
Br13 0.00250 -0.00087 0.00436
Br14 -0.00115 -0.00043 0.00237
Br15 -0.00099 0.00620 0.00371
Br16 0.00291 -0.00291 0.00673
Br17 0.02702 -0.04757 -0.03994
Br18 0.00035 0.00148 0.00783
Br19 0.00518 0.00461 -0.01004
Br20 -0.01911 0.01637 -0.03494
Br21 0.00068 0.00075 0.00252
Br22 -0.00191 0.00426 0.00204
Lu1 0.00006 -0.00318 -0.01531
Ta1 0.00558 -0.01759 -0.01953
Ta2 -0.00751 -0.01260 0.25950
Ta3 0.00001 -0.00098 -0.02179

Ta3 moved by 0.01500 -0.00001 0.00000; energy -111482.680134
Se1 0.00251 -0.00151 -0.00221
Br1 0.00047 -0.00059 0.00040
Br2 0.00122 -0.00043 0.00048
Br3 -0.00027 -0.00034 0.00045
Br4 -0.00015 -0.00018 -0.00019
Br5 -0.00096 -0.00045 0.00005
Br6 0.01310 -0.00817 -0.00042
Br7 0.00039 -0.00107 0.00194
Br8 0.00031 -0.00047 0.00081
Br9 -0.00102 0.00065 -0.00018
Br10 0.07897 0.04639 -0.02613
Br11 0.00054 0.00073 -0.00026
Br12 0.00063 0.00033 -0.00027
Br13 -0.00037 0.00196 -0.00030
Br14 0.07053 0.04538 -0.00515
Br15 -0.00183 0.00208 0.00156
Br16 0.03881 -0.02503 0.05330
Br17 -0.00012 0.00095 -0.00022
Br18 0.01191 -0.00619 0.00536
Br19 -0.00018 0.00056 -0.00059
Br20 -0.00052 -0.00005 -0.00159
Br21 -0.00069 0.00022 -0.00087
Br22 0.03855 -0.04939 -0.02962
Lu1 -0.01258 0.01264 -0.00389
Ta1 0.00393 -0.00167 0.00015
Ta2 0.00007 -0.00097 0.00129
Ta3 -0.24326 -0.01536 0.00610

Ta3 moved by -0.01500 0.00001 0.00000; energy -111482.680152
Se1 -0.00049 0.00113 0.00054
Br1 0.00034 -0.00049 -0.00002
Br2 0.00098 -0.00114 -0.00179
Br3 -0.00002 -0.00008 -0.00088
Br4 -0.00018 -0.00053 -0.00181
Br5 0.00182 0.00120 -0.00010
Br6 -0.01208 0.00798 0.00127
Br7 -0.00010 -0.00085 0.00026
Br8 -0.00014 -0.00021 0.00019
Br9 0.00078 -0.00221 0.00054
Br10 -0.07485 -0.04287 0.02434
Br11 0.00063 0.00075 -0.00039
Br12 -0.00027 0.00144 0.00014
Br13 0.00074 -0.00118 -0.00051
Br14 -0.07556 -0.04914 0.00679
Br15 -0.00108 0.00129 0.00149
Br16 -0.03897 0.02412 -0.05066
Br17 -0.00001 0.00074 -0.00035
Br18 -0.01164 0.00568 -0.00334
Br19 0.00011 0.00080 -0.00081
Br20 0.00006 -0.00014 -0.00202
Br21 -0.00037 0.00159 -0.00024
Br22 -0.03899 0.05257 0.02994
Lu1 0.01187 -0.01352 0.00261
Ta1 -0.00385 0.00047 0.00351
Ta2 -0.00057 -0.00069 0.00240
Ta3 0.24183 0.01327 -0.01109

Ta3 moved by 0.00673 0.01340 -0.00002; energy -111482.680072
Se1 0.00145 -0.00367 -0.00108
Br1 0.00038 -0.00050 0.00020
Br2 0.00172 0.00221 -0.00063
Br3 0.00093 0.00079 -0.00081
Br4 -0.00014 -0.00019 -0.00049
Br5 0.00095 0.00085 0.00000
Br6 0.00126 0.01049 0.00350
Br7 0.00014 -0.00076 0.00124
Br8 0.00046 -0.00002 -0.00081
Br9 -0.00088 0.00126 -0.00010
Br10 0.07536 0.05221 -0.02653
Br11 0.00063 0.00080 -0.00033
Br12 -0.00049 0.00205 -0.00150
Br13 0.00022 0.00326 -0.00116
Br14 0.07539 0.05952 -0.00591
Br15 -0.00189 0.00250 0.00175
Br16 -0.00719 0.01969 -0.02050
Br17 -0.00010 0.00093 -0.00025
Br18 -0.00367 0.01497 -0.00245
Br19 -0.00006 0.00069 -0.00069
Br20 -0.00019 0.00014 -0.00193
Br21 -0.00096 0.00163 -0.00136
Br22 -0.02803 0.06954 0.03385
Lu1 0.00577 -0.01144 0.01018
Ta1 0.00035 -0.00561 0.00271
Ta2 -0.00009 -0.00121 0.00178
Ta3 -0.12130 -0.22017 0.01134

Ta3 moved by -0.00673 -0.01340 0.00002; energy -111482.680100
Se1 0.00057 0.00330 -0.00058
Br1 0.00043 -0.00059 0.00017
Br2 0.00049 -0.00379 -0.00068
Br3 -0.00121 -0.00120 0.00038
Br4 -0.00018 -0.00052 -0.00152
Br5 -0.00008 -0.00009 -0.00004
Br6 -0.00003 -0.01098 -0.00207
Br7 0.00015 -0.00117 0.00095
Br8 -0.00029 -0.00068 0.00181
Br9 0.00064 -0.00282 0.00044
Br10 -0.07022 -0.04921 0.02450
Br11 0.00053 0.00067 -0.00032
Br12 0.00085 -0.00029 0.00137
Br13 0.00016 -0.00251 0.00037
Br14 -0.08233 -0.06317 0.00764
Br15 -0.00102 0.00086 0.00130
Br16 0.00638 -0.01925 0.02092
Br17 -0.00002 0.00076 -0.00032
Br18 0.00411 -0.01567 0.00429
Br19 0.00000 0.00066 -0.00072
Br20 -0.00027 -0.00034 -0.00168
Br21 -0.00010 0.00018 0.00025
Br22 0.02633 -0.06609 -0.03312
Lu1 -0.00653 0.01064 -0.01151
Ta1 -0.00029 0.00441 0.00095
Ta2 -0.00041 -0.00045 0.00191
Ta3 0.12233 0.21733 -0.01470

Ta3 moved by 0.00007 -0.00001 0.01500; energy -111482.680030
Se1 0.00056 0.00233 0.01433
Br1 -0.00259 0.00235 -0.00583
Br2 0.00437 -0.00274 -0.00478
Br3 0.00171 0.00050 -0.00187
Br4 -0.00053 -0.00183 -0.00820
Br5 0.00097 0.00040 -0.00216
Br6 0.01490 -0.01435 0.02732
Br7 -0.00192 0.00092 -0.00346
Br8 0.00288 -0.00153 -0.00244
Br9 0.00098 -0.00502 -0.00119
Br10 -0.03754 -0.02397 0.02313
Br11 0.00201 0.00141 -0.00250
Br12 -0.00283 -0.00043 -0.00497
Br13 -0.00144 0.00344 -0.00559
Br14 -0.00035 0.00048 0.00975
Br15 0.00013 -0.00198 -0.00040
Br16 0.05852 -0.05029 0.11961
Br17 0.00158 -0.00242 -0.00226
Br18 -0.00699 0.01272 0.02152
Br19 0.00160 0.00215 -0.00346
Br20 -0.00065 -0.00165 -0.00919
Br21 -0.00178 0.00098 -0.00415
Br22 -0.03002 0.05418 0.04287
Lu1 -0.00553 0.01341 0.01823
Ta1 -0.00145 0.00182 0.02058
Ta2 -0.00165 -0.00090 0.02164
Ta3 0.00508 0.01004 -0.25652

Ta3 moved by -0.00007 0.00001 -0.01500; energy -111482.680110
Se1 0.00146 -0.00271 -0.01603
Br1 0.00341 -0.00345 0.00625
Br2 -0.00220 0.00117 0.00345
Br3 -0.00202 -0.00092 0.00147
Br4 0.00020 0.00113 0.00622
Br5 -0.00013 0.00034 0.00212
Br6 -0.01518 0.01503 -0.02890
Br7 0.00222 -0.00285 0.00565
Br8 -0.00273 0.00087 0.00347
Br9 -0.00124 0.00346 0.00157
Br10 0.03668 0.02345 -0.02221
Br11 -0.00084 0.00007 0.00186
Br12 0.00319 0.00222 0.00482
Br13 0.00186 -0.00268 0.00482
Br14 0.00098 0.00049 -0.00870
Br15 -0.00304 0.00535 0.00344
Br16 -0.05467 0.04645 -0.11218
Br17 -0.00172 0.00413 0.00172
Br18 0.00769 -0.01397 -0.01973
Br19 -0.00168 -0.00081 0.00208
Br20 0.00019 0.00146 0.00562
Br21 0.00073 0.00085 0.00305
Br22 0.02889 -0.05066 -0.04312
Lu1 0.00485 -0.01445 -0.01981
Ta1 0.00157 -0.00297 -0.01698
Ta2 0.00116 -0.00076 -0.01804
Ta3 -0.00963 -0.01020 0.24812
```

The force constants are Φ(iα, jβ) = −ΔF(jβ)/Δu(iα), with the forces at rest taken off. In the first cell the force on Se1 changes by -0.13323 eV/Å along its shift, so its spring that way is 0.13323/0.015 = 8.882 eV/Å² from this one sense. The two senses are averaged, and symmetry supplies the other atoms.

An exact Φ is symmetric, and each row sums to zero over the atoms, since moving the whole crystal costs nothing. The raw one is asymmetric by 0.00031 eV/Å² in root mean square and 0.0057 at most, and its sums miss zero by up to 0.00013. Both faults were taken out. That repair, weighted by the masses and applied to a mode's eigenvector, measures the mode's noise, which is taken as no less than the root-mean-square asymmetry divided by the mode's mean mass, weighted by the squared displacements. For the lowest mode its size is 3.6e-06 eV/Å²/amu, which is worth 521.47 × √3.6e-06 = 1.0 cm⁻¹. A mode whose frequency is under its own noise can't be told from zero.

Each site's own block of Φ gives the springs that hold it when all other atoms stand still, and the frequencies at which it would rattle alone:

| Site | Atoms | Principal springs (eV/Å²) | Lone frequencies (cm⁻¹) |
| --- | --- | --- | --- |
| Se1 | 1 | 8.41 10.13 11.17 | 170 187 196 |
| Br1 | 1 | 1.38 2.45 14.84 | 68 91 225 |
| Br2 | 1 | 1.44 3.70 6.84 | 70 112 153 |
| Br3 | 1 | 2.01 2.24 11.48 | 83 87 198 |
| Br4 | 1 | 3.01 6.28 6.70 | 101 146 151 |
| Br5 | 1 | 2.05 2.12 12.09 | 83 85 203 |
| Br6 | 1 | 2.22 5.80 6.93 | 87 141 154 |
| Br7 | 1 | 1.78 1.83 8.64 | 78 79 171 |
| Br8 | 1 | 1.50 4.59 6.12 | 71 125 144 |
| Br9 | 1 | 1.55 2.11 14.17 | 73 85 220 |
| Br10 | 1 | 1.98 2.01 12.08 | 82 83 203 |
| Br11 | 1 | 2.04 2.17 12.25 | 83 86 204 |
| Br12 | 1 | 1.47 3.49 7.17 | 71 109 156 |
| Br13 | 1 | 1.47 2.33 14.52 | 71 89 222 |
| Br14 | 1 | 1.96 2.03 11.58 | 82 83 199 |
| Br15 | 1 | 1.77 1.89 8.97 | 78 80 175 |
| Br16 | 1 | 1.67 2.19 14.29 | 75 86 221 |
| Br17 | 1 | 1.57 2.12 14.08 | 73 85 219 |
| Br18 | 1 | 2.08 5.54 7.04 | 84 137 155 |
| Br19 | 1 | 1.91 2.15 10.86 | 81 85 192 |
| Br20 | 1 | 2.94 6.31 6.78 | 100 147 152 |
| Br21 | 1 | 1.62 4.39 5.91 | 74 122 142 |
| Br22 | 1 | 1.78 2.05 14.13 | 78 84 219 |
| Lu1 | 1 | 7.08 9.52 10.16 | 105 122 126 |
| Ta1 | 1 | 15.50 16.07 17.75 | 153 155 163 |
| Ta2 | 1 | 15.47 15.78 17.86 | 152 154 164 |
| Ta3 | 1 | 15.01 16.05 17.77 | 150 155 163 |

### The modes

Dividing Φ by the square roots of the two masses gives the dynamical matrix, whose eigenvalues are the squared frequencies. Three are the crystal's rigid translations, which leaves 78 optical modes. The matrix was first split by the point group's representations, so that each mode has a label however close two frequencies lie. By symmetry the optical modes are 78A, allowed in both Raman and infrared spectra.

For the highest mode the eigenvalue is 0.2575 eV/Å²/amu, and 521.47 × √0.2575 = 264.6 cm⁻¹. These are transverse frequencies, without the field of a long polar wave. The number of atoms that take part is the inverse of the sum of the squares of their shares of the kinetic energy.

| Mode | cm⁻¹ | THz | Symmetry | Allowed in | Atoms taking part | Kinetic energy and motion |
| --- | --- | --- | --- | --- | --- | --- |
| 1 | 17.6 | 0.53 | A | Raman and infrared | 21.0 | Br 68%, Ta 20% |
| 2 | 19.1 | 0.57 | A | Raman and infrared | 18.2 | Br 72% |
| 3 | 20.8 | 0.62 | A | Raman and infrared | 15.5 | Br 71%, Ta 25% |
| 4 | 22.2 | 0.67 | A | Raman and infrared | 18.1 | Br 74%, Ta 22% |
| 5 | 29.7 | 0.89 | A | Raman and infrared | 20.5 | Br 68%, Ta 24% |
| 6 | 30.2 | 0.90 | A | Raman and infrared | 19.6 | Br 69%, Ta 25% |
| 7 | 36.7 | 1.10 | A | Raman and infrared | 16.6 | Br 68%, Ta 22% |
| 8 | 39.4 | 1.18 | A | Raman and infrared | 15.1 | Br 81% |
| 9 | 43.8 | 1.31 | A | Raman and infrared | 17.6 | Br 93% |
| 10 | 45.0 | 1.35 | A | Raman and infrared | 6.7 | Br 97% |
| 11 | 46.1 | 1.38 | A | Raman and infrared | 13.3 | Br 86% |
| 12 | 47.8 | 1.43 | A | Raman and infrared | 15.7 | Br 80% |
| 13 | 49.6 | 1.49 | A | Raman and infrared | 10.4 | Br 92% |
| 14 | 50.8 | 1.52 | A | Raman and infrared | 9.6 | Br 94% |
| 15 | 52.6 | 1.58 | A | Raman and infrared | 13.5 | Br 98% |
| 16 | 53.9 | 1.62 | A | Raman and infrared | 10.1 | Br 97% |
| 17 | 55.3 | 1.66 | A | Raman and infrared | 10.8 | Br 96% |
| 18 | 57.3 | 1.72 | A | Raman and infrared | 6.1 | Br 98% |
| 19 | 59.6 | 1.79 | A | Raman and infrared | 8.9 | Br 89% |
| 20 | 64.1 | 1.92 | A | Raman and infrared | 6.7 | Br 96% |
| 21 | 67.6 | 2.03 | A | Raman and infrared | 14.1 | Br 81% |
| 22 | 68.3 | 2.05 | A | Raman and infrared | 14.9 | Br 76%, Ta 17% |
| 23 | 72.3 | 2.17 | A | Raman and infrared | 13.8 | Br 82%, Ta 17% |
| 24 | 73.9 | 2.22 | A | Raman and infrared | 10.6 | Br 92% |
| 25 | 75.4 | 2.26 | A | Raman and infrared | 14.7 | Br 81% |
| 26 | 77.5 | 2.32 | A | Raman and infrared | 14.1 | Br 80%, Lu 15% |
| 27 | 80.3 | 2.41 | A | Raman and infrared | 9.9 | Br 96% |
| 28 | 82.9 | 2.48 | A | Raman and infrared | 18.9 | Br 93% |
| 29 | 84.0 | 2.52 | A | Raman and infrared | 16.3 | Br 89% |
| 30 | 87.3 | 2.62 | A | Raman and infrared | 7.1 | Br 72%, Ta 27% |
| 31 | 88.7 | 2.66 | A | Raman and infrared | 11.3 | Br 92% |
| 32 | 88.9 | 2.67 | A | Raman and infrared | 10.2 | Br 85% |
| 33 | 89.9 | 2.69 | A | Raman and infrared | 6.8 | Br 82% |
| 34 | 93.7 | 2.81 | A | Raman and infrared | 11.9 | Br 86% |
| 35 | 95.0 | 2.85 | A | Raman and infrared | 13.2 | Br 83%, Ta 15% |
| 36 | 101.8 | 3.05 | A | Raman and infrared | 14.9 | Br 75%, Ta 24% |
| 37 | 103.5 | 3.10 | A | Raman and infrared | 11.0 | Br 85% |
| 38 | 106.3 | 3.19 | A | Raman and infrared | 7.8 | Br 88% |
| 39 | 108.0 | 3.24 | A | Raman and infrared | 8.4 | Br 73%, Ta 25% |
| 40 | 110.9 | 3.32 | A | Raman and infrared | 9.6 | Br 80%, Ta 20% |
| 41 | 111.9 | 3.35 | A | Raman and infrared | 11.6 | Br 89% |
| 42 | 112.9 | 3.39 | A | Raman and infrared | 17.3 | Br 81%, Ta 17% |
| 43 | 113.0 | 3.39 | A | Raman and infrared | 12.7 | Br 73%, Ta 26% |
| 44 | 115.1 | 3.45 | A | Raman and infrared | 13.9 | Br 89% |
| 45 | 116.0 | 3.48 | A | Raman and infrared | 12.7 | Br 83%, Ta 17% |
| 46 | 117.7 | 3.53 | A | Raman and infrared | 6.6 | Br 97% |
| 47 | 121.0 | 3.63 | A | Raman and infrared | 8.1 | Br 91% |
| 48 | 125.4 | 3.76 | A | Raman and infrared | 5.9 | Br 78%, Se 19% |
| 49 | 126.2 | 3.78 | A | Raman and infrared | 7.6 | Br 99% |
| 50 | 127.9 | 3.83 | A | Raman and infrared | 7.3 | Br 94% |
| 51 | 128.6 | 3.85 | A | Raman and infrared | 8.9 | Br 91% |
| 52 | 135.1 | 4.05 | A | Raman and infrared | 2.5 | Br 98%; stretches Ta–Br |
| 53 | 143.6 | 4.30 | A | Raman and infrared | 3.8 | Br 84%, Ta 16%; stretches Ta–Br |
| 54 | 145.8 | 4.37 | A | Raman and infrared | 7.3 | Br 91% |
| 55 | 151.0 | 4.53 | A | Raman and infrared | 2.6 | Br 100%; stretches Ta–Br |
| 56 | 151.2 | 4.53 | A | Raman and infrared | 6.0 | Br 96% |
| 57 | 154.1 | 4.62 | A | Raman and infrared | 8.3 | Br 92% |
| 58 | 163.0 | 4.89 | A | Raman and infrared | 7.0 | Br 91%; stretches Ta–Br |
| 59 | 164.5 | 4.93 | A | Raman and infrared | 4.6 | Br 79% |
| 60 | 166.4 | 4.99 | A | Raman and infrared | 3.3 | Br 96%; stretches Ta–Br |
| 61 | 170.5 | 5.11 | A | Raman and infrared | 4.4 | Br 95% |
| 62 | 177.3 | 5.32 | A | Raman and infrared | 3.8 | Br 68%, Lu 29% |
| 63 | 183.8 | 5.51 | A | Raman and infrared | 3.9 | Br 72%, Lu 28% |
| 64 | 205.5 | 6.16 | A | Raman and infrared | 2.8 | Se 56%, Br 34%; stretches Se–Br |
| 65 | 214.3 | 6.42 | A | Raman and infrared | 2.5 | Br 80%, Ta 18%; stretches Ta–Br |
| 66 | 219.2 | 6.57 | A | Raman and infrared | 4.8 | Br 85%; stretches Ta–Br |
| 67 | 220.6 | 6.61 | A | Raman and infrared | 4.1 | Br 86%; stretches Ta–Br |
| 68 | 231.5 | 6.94 | A | Raman and infrared | 6.5 | Br 63%, Ta 22%; stretches Ta–Br |
| 69 | 232.3 | 6.96 | A | Raman and infrared | 6.5 | Br 63%, Ta 34%; stretches Ta–Br |
| 70 | 235.6 | 7.06 | A | Raman and infrared | 8.0 | Br 60%, Ta 28%; stretches Ta–Br |
| 71 | 236.3 | 7.08 | A | Raman and infrared | 6.3 | Br 50%, Se 31%, Ta 16%; stretches Se–Br and Ta–Br |
| 72 | 241.6 | 7.24 | A | Raman and infrared | 7.8 | Br 67%, Se 29%; stretches Se–Br and Ta–Br |
| 73 | 248.4 | 7.45 | A | Raman and infrared | 6.1 | Br 73%, Ta 27%; stretches Ta–Br |
| 74 | 249.6 | 7.48 | A | Raman and infrared | 3.4 | Br 70%, Ta 29%; stretches Ta–Br |
| 75 | 254.8 | 7.64 | A | Raman and infrared | 4.6 | Br 68%, Ta 27%; stretches Ta–Br |
| 76 | 258.7 | 7.75 | A | Raman and infrared | 7.2 | Br 66%, Ta 21%; stretches Ta–Br |
| 77 | 262.8 | 7.88 | A | Raman and infrared | 4.9 | Br 75%, Ta 25%; stretches Ta–Br |
| 78 | 264.6 | 7.93 | A | Raman and infrared | 3.2 | Br 71%, Ta 26%; stretches Ta–Br |

The eigenvectors of the lowest and highest modes follow, weighted by mass and of unit length, with one partner of any degenerate set:

| Atom | 18 cm⁻¹ (A) | 19 cm⁻¹ (A) | 21 cm⁻¹ (A) | 263 cm⁻¹ (A) | 265 cm⁻¹ (A) |
| --- | --- | --- | --- | --- | --- |
| Se1 | 0.131 -0.136 0.005 | -0.174 -0.082 0.004 | 0.018 -0.008 -0.002 | 0.003 -0.007 0.005 | 0.005 0.027 0.143 |
| Br1 | -0.118 0.100 -0.002 | -0.108 0.001 0.007 | 0.246 0.056 -0.052 | -0.083 0.068 -0.148 | 0.325 -0.274 0.568 |
| Br2 | 0.143 -0.143 0.020 | -0.192 -0.107 -0.011 | -0.039 -0.080 0.058 | 0.001 0.001 -0.001 | 0.001 -0.004 -0.008 |
| Br3 | -0.133 0.159 0.006 | 0.187 0.121 0.053 | -0.015 0.062 -0.131 | -0.117 -0.083 0.010 | -0.011 -0.009 0.004 |
| Br4 | -0.127 0.144 -0.003 | 0.101 0.113 0.025 | 0.131 0.091 -0.050 | 0.016 -0.020 -0.001 | 0.008 -0.005 0.010 |
| Br5 | -0.134 0.159 -0.002 | 0.187 0.080 -0.067 | 0.009 0.117 0.122 | 0.018 0.014 -0.012 | -0.018 -0.011 0.007 |
| Br6 | 0.112 -0.126 -0.036 | -0.088 -0.110 0.033 | -0.138 -0.135 -0.024 | -0.008 0.011 0.003 | -0.006 0.004 -0.011 |
| Br7 | 0.108 -0.109 0.027 | -0.151 -0.054 0.012 | 0.082 0.076 0.003 | -0.005 0.000 -0.001 | -0.030 0.031 -0.083 |
| Br8 | 0.137 -0.146 0.015 | -0.180 -0.110 -0.016 | -0.008 -0.039 -0.075 | -0.001 0.002 0.002 | 0.001 -0.012 -0.013 |
| Br9 | -0.118 0.160 0.005 | 0.241 0.111 0.023 | -0.068 0.033 0.010 | -0.133 0.248 0.137 | 0.040 -0.066 -0.032 |
| Br10 | 0.080 -0.094 0.005 | 0.021 -0.067 -0.146 | -0.189 -0.088 0.020 | -0.010 -0.007 0.004 | 0.000 0.000 0.001 |
| Br11 | -0.128 0.141 0.015 | -0.006 0.123 0.111 | 0.218 0.066 -0.074 | -0.026 -0.018 0.012 | 0.005 0.008 -0.012 |
| Br12 | 0.141 -0.150 -0.014 | -0.188 -0.103 0.020 | -0.042 -0.111 -0.021 | 0.000 0.002 -0.003 | 0.008 0.010 -0.013 |
| Br13 | -0.124 0.138 -0.010 | 0.229 0.071 -0.041 | -0.101 0.000 0.011 | 0.276 -0.244 0.492 | 0.036 -0.036 0.064 |
| Br14 | 0.077 -0.099 -0.033 | 0.063 -0.032 0.138 | -0.185 -0.099 0.002 | 0.066 0.051 -0.008 | 0.047 0.034 -0.004 |
| Br15 | 0.096 -0.139 -0.018 | -0.162 -0.073 -0.013 | 0.056 0.028 -0.035 | 0.002 0.002 0.003 | 0.015 -0.058 -0.047 |
| Br16 | 0.047 -0.056 0.016 | 0.167 0.034 -0.032 | -0.209 -0.018 0.046 | -0.152 0.136 -0.280 | -0.121 0.104 -0.215 |
| Br17 | -0.108 0.127 0.026 | -0.058 0.054 0.026 | 0.268 0.104 0.013 | 0.073 -0.131 -0.069 | -0.098 0.182 0.101 |
| Br18 | 0.107 -0.108 0.023 | -0.050 -0.089 -0.007 | -0.141 -0.117 0.069 | -0.004 0.005 0.000 | -0.005 0.004 -0.014 |
| Br19 | -0.127 0.136 -0.011 | -0.044 0.094 -0.127 | 0.210 0.118 0.040 | 0.036 0.025 -0.002 | -0.118 -0.082 0.010 |
| Br20 | -0.126 0.153 0.009 | 0.109 0.105 -0.044 | 0.131 0.110 0.018 | 0.000 0.005 0.009 | 0.022 -0.026 0.003 |
| Br21 | 0.134 -0.147 -0.011 | -0.179 -0.094 0.037 | 0.003 -0.010 0.060 | 0.002 0.000 0.002 | 0.002 0.015 -0.024 |
| Br22 | 0.040 -0.094 -0.032 | 0.121 -0.002 -0.006 | -0.224 -0.073 -0.037 | 0.100 -0.191 -0.111 | 0.074 -0.135 -0.077 |
| Lu1 | 0.208 -0.211 -0.002 | -0.251 -0.211 0.034 | -0.028 -0.188 0.040 | 0.003 -0.009 -0.002 | -0.003 -0.006 0.027 |
| Ta1 | -0.199 0.237 0.002 | 0.298 0.147 -0.009 | -0.015 0.110 -0.007 | -0.031 0.039 -0.411 | -0.043 0.096 -0.021 |
| Ta2 | -0.186 0.191 0.015 | -0.038 0.128 -0.002 | 0.337 0.137 -0.026 | -0.009 0.049 0.137 | -0.078 0.112 -0.441 |
| Ta3 | 0.107 -0.135 -0.016 | 0.087 -0.057 -0.007 | -0.303 -0.118 0.012 | -0.001 0.006 0.246 | 0.003 -0.004 0.199 |

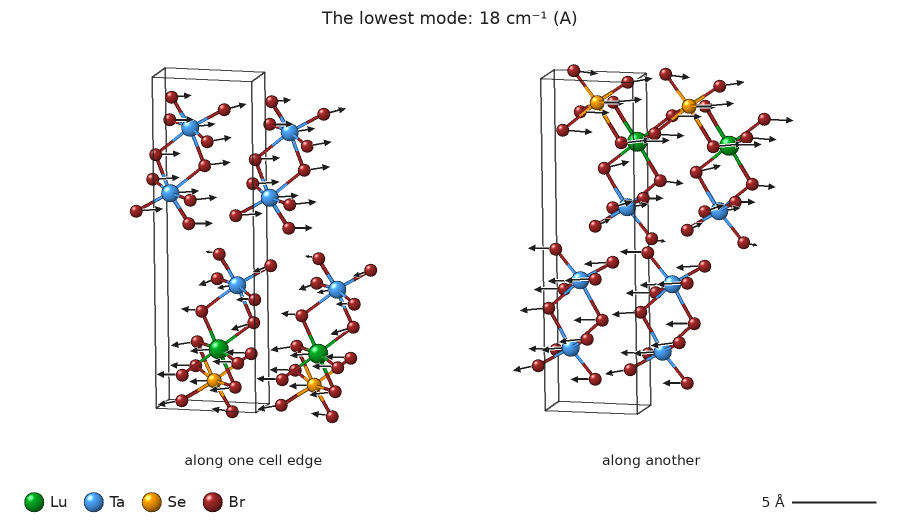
The lowest mode of polymorph S2 of LuTa3SeBr22, at 18 cm⁻¹ (A). Its kinetic energy and motion: Br 68%, Ta 20%. The arrows give the atoms' displacements, much enlarged and seen along two edges of the cell. Those under 15% of the largest are left out.

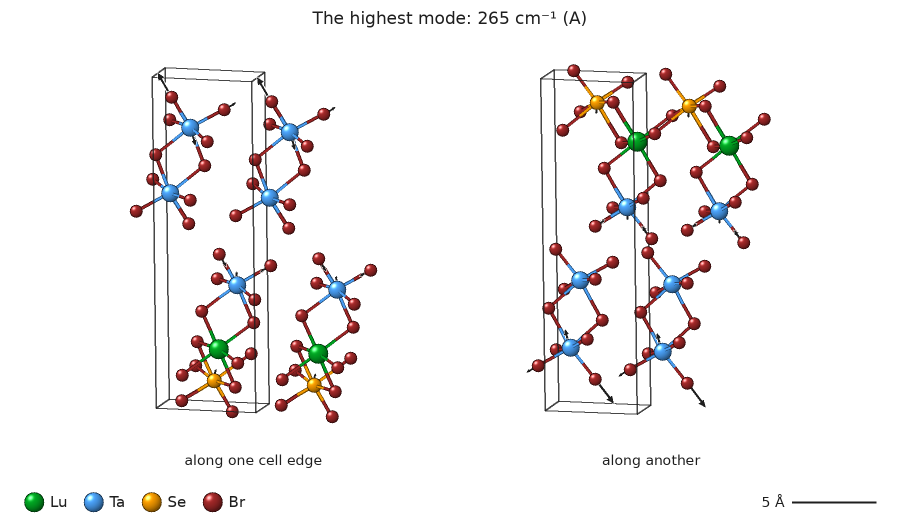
The highest mode of polymorph S2 of LuTa3SeBr22, at 265 cm⁻¹ (A). Its kinetic energy and motion: Br 71%, Ta 26%; stretches Ta–Br. The arrows give the atoms' displacements, much enlarged and seen along two edges of the cell. Those under 15% of the largest are left out.

### Convergence and error bars

To test the settings, a mode was frozen in, by 0.03 Å for the atom that moves most, in both senses. The table has its normal coordinate Q in Å √amu, and the returned forces projected on it, in eV/(Å √amu). The frequency is 521.47 times the root of (F₋ − F₊)/2Q.

| Mode | k-mesh | Cutoff (eV) | Q | F₊ | F₋ | cm⁻¹ |
| --- | --- | --- | --- | --- | --- | --- |
| 146 cm⁻¹ (A) | 4×4×2 | 500 | 0.55375 | -0.042267 | 0.044439 | 145.91 |
| 146 cm⁻¹ (A) | 6×6×2 | 500 | 0.55375 | -0.042261 | 0.044443 | 145.91 |
| 146 cm⁻¹ (A) | 4×4×2 | 650 | 0.55375 | -0.042341 | 0.044321 | 145.87 |
| 265 cm⁻¹ (A) | 4×4×2 | 500 | 0.37834 | -0.092171 | 0.103226 | 264.99 |
| 265 cm⁻¹ (A) | 6×6×2 | 500 | 0.37834 | -0.092172 | 0.103225 | 264.99 |
| 265 cm⁻¹ (A) | 4×4×2 | 650 | 0.37834 | -0.092185 | 0.103155 | 264.95 |

So the mode at 146 cm⁻¹ (A) moves by 0.00 for the finer mesh, 0.04 for the higher cutoff, 0.09 for freezing the mode in place of single atoms and 0.01 for the noise in the force constants, which add in quadrature to ±0.1 cm⁻¹.

So the mode at 265 cm⁻¹ (A) moves by 0.00 for the finer mesh, 0.04 for the higher cutoff, 0.40 for freezing the mode in place of single atoms and 0.01 for the noise in the force constants, which add in quadrature to ±0.4 cm⁻¹.

The error bars are numerical, and rounded up. They leave out the functional's own error, which is usually the larger, and all effects of temperature.

### Against the learned potential

The search for structures calculated the same modes in its learned interatomic potential, which is neither PET-MAD nor PET-OMat, and returned the frequencies in the last column.

| Place | DFT (cm⁻¹) | Potential (cm⁻¹) |
| --- | --- | --- |
| 1 | 18 | 18 |
| 2 | 19 | 19 |
| 3 | 21 | 21 |
| 4 | 22 | 22 |
| 5 | 30 | 30 |
| 6 | 30 | 30 |
| 7 | 37 | 36 |
| 8 | 39 | 39 |
| 9 | 44 | 43 |
| 10 | 45 | 44 |
| 11 | 46 | 46 |
| 12 | 48 | 47 |
| 13 | 50 | 49 |
| 14 | 51 | 51 |
| 15 | 53 | 52 |
| 16 | 54 | 53 |
| 17 | 55 | 55 |
| 18 | 57 | 57 |
| 19 | 60 | 60 |
| 20 | 64 | 64 |
| 21 | 68 | 68 |
| 22 | 68 | 69 |
| 23 | 72 | 73 |
| 24 | 74 | 74 |
| 25 | 75 | 76 |
| 26 | 78 | 78 |
| 27 | 80 | 80 |
| 28 | 83 | 82 |
| 29 | 84 | 84 |
| 30 | 87 | 88 |
| 31 | 89 | 88 |
| 32 | 89 | 89 |
| 33 | 90 | 90 |
| 34 | 94 | 94 |
| 35 | 95 | 95 |
| 36 | 102 | 102 |
| 37 | 103 | 104 |
| 38 | 106 | 107 |
| 39 | 108 | 109 |
| 40 | 111 | 110 |
| 41 | 112 | 111 |
| 42 | 113 | 113 |
| 43 | 113 | 114 |
| 44 | 115 | 115 |
| 45 | 116 | 115 |
| 46 | 118 | 117 |
| 47 | 121 | 120 |
| 48 | 125 | 126 |
| 49 | 126 | 129 |
| 50 | 128 | 129 |
| 51 | 129 | 132 |
| 52 | 135 | 138 |
| 53 | 144 | 147 |
| 54 | 146 | 152 |
| 55 | 151 | 154 |
| 56 | 151 | 157 |
| 57 | 154 | 161 |
| 58 | 163 | 167 |
| 59 | 164 | 168 |
| 60 | 166 | 168 |
| 61 | 170 | 173 |
| 62 | 177 | 183 |
| 63 | 184 | 187 |
| 64 | 205 | 214 |
| 65 | 214 | 218 |
| 66 | 219 | 223 |
| 67 | 221 | 224 |
| 68 | 231 | 237 |
| 69 | 232 | 238 |
| 70 | 236 | 242 |
| 71 | 236 | 249 |
| 72 | 242 | 250 |
| 73 | 248 | 252 |
| 74 | 250 | 254 |
| 75 | 255 | 259 |
| 76 | 259 | 267 |
| 77 | 263 | 268 |
| 78 | 265 | 270 |

Paired in order of frequency, the learned potential's 78 optical modes differ from DFT's by 3 cm⁻¹ in root mean square, and by 13 at most. Above 100 cm⁻¹ the potential is 1.8% higher at the median. Its lowest is 18 cm⁻¹ and its highest 270. Each method is on its own relaxed cell.

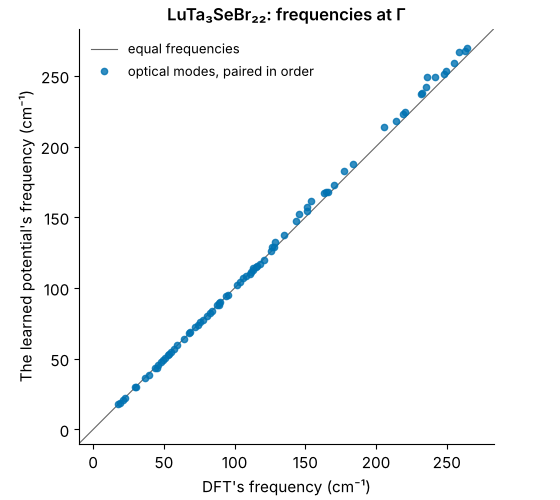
The optical frequencies at Γ of polymorph S2 of LuTa3SeBr22, in the learned potential against DFT, paired in order of frequency and not by symmetry. An imaginary frequency is drawn as negative.


```
Our DFT code, r²SCAN+rVV10, a relaxation of the cell and the atoms: 27 atoms (P1 at rest), 4×4×2 k-points, 500 eV, 7 s on one NVIDIA H100 GPU
Our DFT code, r²SCAN+rVV10, the forces and stress at rest: 27 atoms (P1 at rest), 4×4×2 k-points, 500 eV, 4 s on one NVIDIA H100 GPU
Our DFT code, r²SCAN+rVV10, the forces of a displaced cell: 27 atoms (P1 at rest), 4×4×2 k-points, 500 eV, 4 s (median of 162 runs) on one NVIDIA H100 GPU
Our DFT code, r²SCAN+rVV10, the forces of a frozen mode: 27 atoms (P1 at rest), 4×4×2 k-points, 500 eV, 5 s (median of 4 runs) on one NVIDIA H100 GPU
Our DFT code, r²SCAN+rVV10, the forces of a frozen mode: 27 atoms (P1 at rest), 6×6×2 k-points, 500 eV, 6 s (median of 4 runs) on one NVIDIA H100 GPU
Our DFT code, r²SCAN+rVV10, the forces of a frozen mode: 27 atoms (P1 at rest), 4×4×2 k-points, 650 eV, 5 s (median of 4 runs) on one NVIDIA H100 GPU
```

### Limits

Only Γ was calculated, so these modes say nothing of distortions that enlarge the cell. They are harmonic, at 0 K.

## The vibrations under pressure: polymorph S2 of LuTa3SeBr22

The modes are from r²SCAN+rVV10, in our DFT code.

Pressure shortens bonds and usually raises their frequencies, and a mode that falls instead may point to a coming distortion. The elastic constants and the atoms' shifts under strain, from strained cells, gave the cell and the atoms for a small pressure of each sign. Each of those cells then had its force constants calculated as the relaxed one had, by displacements of 0.015 Å in r²SCAN+rVV10, in our DFT code.

### The squeezed cell

Its vectors, as rows in Å, are:

```
 6.5380  -0.0022  -0.0007
 3.2016   6.3676  -0.0063
 0.0943  -0.0128  19.8529
```

It returned this stress in GPa, positive in tension:

```
-0.1597  -0.0003   0.0002
-0.0003  -0.1614   0.0015
 0.0002   0.0015  -0.1599
```

So its pressure is +0.1607 GPa from the relaxed cell's -0.0004, at a volume -1.20% from it. The largest force left on an atom is 3.4 meV/Å. Its displaced cells returned these forces in eV/Å, with the shifts in Å:

```
at rest
Se1 0.00105 -0.00022 -0.00075
Br1 0.00004 -0.00006 -0.00056
Br2 0.00072 -0.00133 -0.00062
Br3 -0.00058 -0.00064 0.00013
Br4 -0.00044 0.00017 -0.00116
Br5 0.00093 0.00078 -0.00001
Br6 0.00086 -0.00082 0.00056
Br7 0.00042 -0.00113 0.00154
Br8 0.00025 0.00026 0.00064
Br9 -0.00048 0.00004 0.00054
Br10 -0.00091 -0.00073 0.00012
Br11 0.00007 0.00028 -0.00031
Br12 0.00045 0.00133 -0.00019
Br13 0.00053 -0.00004 0.00028
Br14 0.00027 0.00073 0.00020
Br15 -0.00169 0.00218 0.00192
Br16 -0.00055 0.00023 -0.00003
Br17 0.00024 0.00004 -0.00058
Br18 -0.00023 0.00046 0.00074
Br19 0.00036 0.00108 -0.00106
Br20 0.00007 -0.00060 -0.00165
Br21 -0.00057 0.00042 -0.00005
Br22 0.00024 0.00018 -0.00062
Lu1 -0.00043 -0.00037 -0.00058
Ta1 0.00004 -0.00055 0.00208
Ta2 -0.00014 -0.00088 0.00157
Ta3 -0.00056 -0.00078 -0.00215

Se1 moved by 0.01500 0.00000 0.00000
Se1 -0.13288 0.01131 0.00152
Br1 -0.00087 0.00125 -0.00213
Br2 0.00048 -0.00588 -0.00132
Br3 -0.00061 -0.00067 0.00010
Br4 -0.00080 0.00015 -0.00127
Br5 0.00094 0.00079 -0.00008
Br6 -0.00026 0.00009 0.00041
Br7 0.02646 -0.00973 0.02442
Br8 0.02152 0.02258 0.00396
Br9 -0.00045 -0.00003 0.00051
Br10 -0.00100 -0.00027 0.00002
Br11 -0.00115 -0.00025 -0.00049
Br12 0.00011 0.00003 0.00119
Br13 0.00045 0.00004 0.00015
Br14 -0.00067 0.00022 0.00006
Br15 0.02705 -0.02340 -0.01505
Br16 -0.00059 0.00030 -0.00018
Br17 -0.00066 0.00170 0.00025
Br18 -0.00190 0.00143 0.00073
Br19 0.00003 0.00148 -0.00073
Br20 0.00009 -0.00043 -0.00158
Br21 0.02083 0.01677 -0.01650
Br22 0.00001 0.00026 -0.00055
Lu1 0.03915 -0.01315 0.00493
Ta1 0.00021 -0.00059 0.00255
Ta2 0.00362 -0.00295 0.00169
Ta3 0.00089 -0.00104 -0.00262

Se1 moved by -0.01500 0.00000 0.00000
Se1 0.13502 -0.01161 -0.00261
Br1 0.00098 -0.00139 0.00106
Br2 0.00063 0.00351 0.00037
Br3 -0.00055 -0.00061 0.00016
Br4 -0.00008 0.00020 -0.00106
Br5 0.00091 0.00077 0.00005
Br6 0.00196 -0.00173 0.00067
Br7 -0.02593 0.00796 -0.02223
Br8 -0.02267 -0.02317 -0.00225
Br9 -0.00050 0.00010 0.00058
Br10 -0.00082 -0.00120 0.00021
Br11 0.00130 0.00081 -0.00013
Br12 0.00105 0.00251 -0.00122
Br13 0.00061 -0.00012 0.00040
Br14 0.00121 0.00123 0.00034
Br15 -0.03009 0.02687 0.01830
Br16 -0.00051 0.00017 0.00011
Br17 0.00114 -0.00162 -0.00139
Br18 0.00146 -0.00052 0.00073
Br19 0.00072 0.00069 -0.00139
Br20 0.00006 -0.00078 -0.00173
Br21 -0.02032 -0.01481 0.01624
Br22 0.00047 0.00009 -0.00069
Lu1 -0.03998 0.01249 -0.00589
Ta1 -0.00013 -0.00051 0.00163
Ta2 -0.00395 0.00119 0.00141
Ta3 -0.00199 -0.00053 -0.00166

Se1 moved by 0.00674 0.01340 -0.00001
Se1 -0.04934 -0.12449 -0.00011
Br1 -0.00054 0.00237 -0.00332
Br2 0.00593 0.01742 -0.00016
Br3 -0.00046 -0.00057 -0.00004
Br4 -0.00042 0.00031 -0.00177
Br5 0.00108 0.00089 -0.00020
Br6 0.00136 0.00121 -0.00171
Br7 0.00312 0.01580 -0.00634
Br8 0.02111 0.04050 0.00420
Br9 -0.00038 -0.00013 0.00043
Br10 -0.00014 0.00014 -0.00081
Br11 0.00106 0.00124 -0.00053
Br12 0.00247 0.01371 -0.00516
Br13 0.00030 0.00021 -0.00016
Br14 0.00069 0.00128 0.00004
Br15 -0.00981 0.04324 0.02011
Br16 -0.00074 0.00064 -0.00054
Br17 -0.00033 0.00196 0.00008
Br18 -0.00064 0.00309 -0.00018
Br19 0.00126 0.00249 -0.00228
Br20 0.00011 -0.00044 -0.00205
Br21 0.01802 0.02993 -0.02004
Br22 0.00029 0.00030 -0.00079
Lu1 0.00718 -0.03953 0.01306
Ta1 0.00002 -0.00079 0.00346
Ta2 -0.00012 -0.00698 0.00493
Ta3 -0.00111 -0.00379 -0.00012

Se1 moved by -0.00674 -0.01340 0.00001
Se1 0.05062 0.12466 -0.00123
Br1 0.00064 -0.00251 0.00225
Br2 -0.00469 -0.01954 -0.00071
Br3 -0.00069 -0.00072 0.00030
Br4 -0.00047 0.00003 -0.00055
Br5 0.00078 0.00067 0.00017
Br6 0.00037 -0.00286 0.00277
Br7 -0.00228 -0.01811 0.00943
Br8 -0.02251 -0.04124 -0.00239
Br9 -0.00057 0.00020 0.00066
Br10 -0.00169 -0.00161 0.00104
Br11 -0.00092 -0.00069 -0.00010
Br12 -0.00144 -0.01102 0.00494
Br13 0.00076 -0.00030 0.00072
Br14 -0.00013 0.00018 0.00035
Br15 0.00724 -0.04011 -0.01715
Br16 -0.00036 -0.00017 0.00048
Br17 0.00082 -0.00189 -0.00121
Br18 0.00018 -0.00217 0.00163
Br19 -0.00051 -0.00031 0.00016
Br20 0.00004 -0.00076 -0.00125
Br21 -0.01724 -0.02765 0.01957
Br22 0.00019 0.00005 -0.00045
Lu1 -0.00800 0.03872 -0.01414
Ta1 0.00006 -0.00032 0.00071
Ta2 -0.00021 0.00523 -0.00184
Ta3 0.00000 0.00222 -0.00416

Se1 moved by 0.00007 -0.00001 0.01500
Se1 0.00301 -0.00094 -0.16737
Br1 -0.00202 0.00234 -0.00587
Br2 0.00140 0.00632 0.01298
Br3 0.00034 -0.00013 -0.00155
Br4 -0.00086 -0.00116 -0.00699
Br5 0.00193 0.00124 -0.00180
Br6 0.00044 -0.00154 -0.00326
Br7 0.02820 -0.02560 0.07651
Br8 -0.00276 -0.00078 0.01156
Br9 0.00092 -0.00261 -0.00103
Br10 0.00110 0.00068 -0.00225
Br11 0.00107 0.00066 -0.00177
Br12 -0.00437 -0.01262 0.02184
Br13 -0.00206 0.00240 -0.00460
Br14 0.00056 0.00081 -0.00134
Br15 -0.02012 0.03527 0.03886
Br16 -0.00293 0.00263 -0.00488
Br17 0.00188 -0.00386 -0.00291
Br18 -0.00075 -0.00205 -0.00248
Br19 0.00126 0.00163 -0.00155
Br20 -0.00029 -0.00181 -0.00741
Br21 -0.00964 -0.01137 0.01968
Br22 0.00170 -0.00255 -0.00216
Lu1 0.00526 0.01195 -0.01101
Ta1 -0.00030 -0.00014 0.01810
Ta2 -0.00101 0.00163 0.01758
Ta3 -0.00197 -0.00041 0.01312

Se1 moved by -0.00007 0.00001 -0.01500
Se1 0.00026 -0.00014 0.16789
Br1 0.00212 -0.00248 0.00478
Br2 -0.00026 -0.00847 -0.01391
Br3 -0.00149 -0.00115 0.00180
Br4 -0.00003 0.00152 0.00468
Br5 -0.00009 0.00032 0.00177
Br6 0.00127 -0.00010 0.00438
Br7 -0.02961 0.02534 -0.07714
Br8 0.00306 0.00127 -0.01021
Br9 -0.00187 0.00268 0.00211
Br10 -0.00292 -0.00214 0.00249
Br11 -0.00091 -0.00010 0.00114
Br12 0.00592 0.01471 -0.02073
Br13 0.00312 -0.00249 0.00514
Br14 -0.00001 0.00063 0.00175
Br15 0.01749 -0.03227 -0.03521
Br16 0.00184 -0.00217 0.00484
Br17 -0.00140 0.00396 0.00176
Br18 0.00031 0.00296 0.00396
Br19 -0.00051 0.00055 -0.00060
Br20 0.00044 0.00060 0.00412
Br21 0.00870 0.01225 -0.01954
Br22 -0.00122 0.00290 0.00093
Lu1 -0.00612 -0.01266 0.00968
Ta1 0.00038 -0.00096 -0.01392
Ta2 0.00067 -0.00343 -0.01451
Ta3 0.00086 -0.00115 -0.01744

Br1 moved by 0.01500 0.00000 0.00000
Se1 0.00013 -0.00041 -0.00281
Br1 -0.07255 0.02758 -0.07250
Br2 0.00057 -0.00131 -0.00030
Br3 -0.00091 -0.00068 0.00039
Br4 -0.00158 0.00068 -0.00157
Br5 0.00057 0.00095 0.00028
Br6 0.00094 -0.00065 0.00172
Br7 0.00279 0.00145 0.00274
Br8 0.00017 0.00069 0.00100
Br9 -0.00084 0.00049 0.00068
Br10 -0.00111 -0.00085 0.00047
Br11 -0.00171 0.00467 -0.00637
Br12 0.00060 0.00126 0.00039
Br13 0.00075 -0.00006 0.00110
Br14 0.00012 0.00064 0.00048
Br15 0.00290 0.00317 0.00505
Br16 -0.00008 -0.00019 0.00090
Br17 0.00493 -0.00895 0.00038
Br18 -0.00019 0.00073 0.00185
Br19 0.02075 0.00572 0.00774
Br20 0.00333 -0.00079 0.00517
Br21 -0.00002 -0.00016 0.00132
Br22 -0.00002 0.00067 -0.00028
Lu1 -0.00027 -0.00097 -0.00296
Ta1 0.00183 -0.00283 -0.00011
Ta2 0.03939 -0.03003 0.06041
Ta3 -0.00049 -0.00085 -0.00516

Br1 moved by -0.01500 0.00000 0.00000
Se1 0.00198 -0.00002 0.00133
Br1 0.07300 -0.02857 0.07339
Br2 0.00088 -0.00136 -0.00094
Br3 -0.00025 -0.00060 -0.00014
Br4 0.00072 -0.00033 -0.00069
Br5 0.00129 0.00061 -0.00031
Br6 0.00078 -0.00100 -0.00060
Br7 -0.00198 -0.00374 0.00035
Br8 0.00033 -0.00017 0.00027
Br9 -0.00011 -0.00041 0.00041
Br10 -0.00071 -0.00062 -0.00023
Br11 0.00182 -0.00413 0.00576
Br12 0.00030 0.00139 -0.00076
Br13 0.00031 -0.00003 -0.00053
Br14 0.00043 0.00082 -0.00008
Br15 -0.00618 0.00123 -0.00107
Br16 -0.00102 0.00065 -0.00095
Br17 -0.00447 0.00910 -0.00158
Br18 -0.00026 0.00018 -0.00036
Br19 -0.02035 -0.00370 -0.01026
Br20 -0.00321 -0.00042 -0.00841
Br21 -0.00112 0.00099 -0.00140
Br22 0.00050 -0.00032 -0.00095
Lu1 -0.00059 0.00022 0.00178
Ta1 -0.00175 0.00171 0.00426
Ta2 -0.03973 0.02922 -0.05915
Ta3 -0.00063 -0.00072 0.00084

Br1 moved by 0.00674 0.01340 -0.00001
Se1 0.00182 0.00151 0.00048
Br1 -0.00756 -0.03977 0.02383
Br2 0.00095 -0.00155 -0.00083
Br3 -0.00080 -0.00103 0.00017
Br4 0.00001 -0.00051 0.00325
Br5 0.00108 0.00091 -0.00021
Br6 0.00083 -0.00090 0.00008
Br7 0.00389 0.00549 0.00046
Br8 0.00035 0.00015 0.00074
Br9 -0.00043 -0.00017 0.00060
Br10 -0.00083 -0.00069 -0.00003
Br11 0.00264 0.00872 -0.01340
Br12 0.00046 0.00120 -0.00022
Br13 0.00062 -0.00020 0.00003
Br14 0.00033 0.00076 0.00009
Br15 0.00083 0.00169 0.00305
Br16 -0.00074 0.00040 -0.00040
Br17 -0.00494 0.00560 -0.00207
Br18 -0.00021 0.00034 0.00033
Br19 0.01103 -0.00060 0.00576
Br20 -0.00058 0.00068 -0.00536
Br21 -0.00141 0.00068 -0.00111
Br22 0.00035 -0.00004 -0.00076
Lu1 -0.00073 -0.00001 0.00027
Ta1 -0.00120 0.00154 0.00215
Ta2 -0.00522 0.01655 -0.01596
Ta3 -0.00057 -0.00075 -0.00092

Br1 moved by -0.00674 -0.01340 0.00001
Se1 0.00028 -0.00201 -0.00198
Br1 0.00757 0.04019 -0.02542
Br2 0.00049 -0.00111 -0.00040
Br3 -0.00036 -0.00025 0.00009
Br4 -0.00090 0.00088 -0.00556
Br5 0.00077 0.00066 0.00019
Br6 0.00089 -0.00074 0.00105
Br7 -0.00314 -0.00780 0.00277
Br8 0.00013 0.00038 0.00057
Br9 -0.00053 0.00025 0.00049
Br10 -0.00099 -0.00078 0.00026
Br11 -0.00244 -0.00802 0.01247
Br12 0.00044 0.00145 -0.00016
Br13 0.00044 0.00012 0.00054
Br14 0.00022 0.00070 0.00031
Br15 -0.00416 0.00269 0.00085
Br16 -0.00035 0.00006 0.00035
Br17 0.00542 -0.00561 0.00086
Br18 -0.00025 0.00058 0.00116
Br19 -0.01043 0.00281 -0.00798
Br20 0.00077 -0.00186 0.00218
Br21 0.00029 0.00018 0.00102
Br22 0.00012 0.00039 -0.00047
Lu1 -0.00011 -0.00074 -0.00146
Ta1 0.00131 -0.00268 0.00199
Ta2 0.00507 -0.01892 0.01970
Ta3 -0.00055 -0.00082 -0.00342

Br1 moved by 0.00007 -0.00001 0.01500
Se1 -0.00054 -0.00257 -0.00608
Br1 -0.07121 0.06232 -0.14933
Br2 -0.00002 -0.00080 0.00030
Br3 -0.00094 -0.00073 0.00045
Br4 0.00135 0.00210 0.00929
Br5 0.00074 0.00069 0.00059
Br6 0.00102 -0.00049 0.00292
Br7 0.00094 -0.00243 0.00512
Br8 -0.00036 0.00144 0.00382
Br9 -0.00093 0.00094 0.00098
Br10 -0.00133 -0.00098 0.00083
Br11 -0.00402 -0.01074 0.00980
Br12 0.00078 0.00133 0.00084
Br13 0.00140 -0.00075 0.00234
Br14 -0.00007 0.00051 0.00079
Br15 0.00103 0.00528 0.00528
Br16 0.00039 -0.00063 0.00184
Br17 0.00398 -0.00648 -0.00606
Br18 -0.00018 0.00101 0.00292
Br19 0.01258 0.00561 0.00012
Br20 0.00220 -0.00015 0.00726
Br21 0.00132 -0.00085 0.00275
Br22 -0.00030 0.00118 0.00007
Lu1 -0.00005 -0.00141 -0.00518
Ta1 0.00063 -0.00150 -0.00277
Ta2 0.05192 -0.05105 0.11936
Ta3 -0.00034 -0.00087 -0.00826

Br1 moved by -0.00007 0.00001 -0.01500
Se1 0.00266 0.00209 0.00458
Br1 0.07546 -0.06626 0.15414
Br2 0.00146 -0.00186 -0.00153
Br3 -0.00021 -0.00056 -0.00018
Br4 -0.00227 -0.00185 -0.01187
Br5 0.00111 0.00087 -0.00062
Br6 0.00071 -0.00115 -0.00179
Br7 -0.00011 0.00017 -0.00206
Br8 0.00085 -0.00087 -0.00241
Br9 -0.00003 -0.00086 0.00011
Br10 -0.00049 -0.00049 -0.00059
Br11 0.00428 0.01155 -0.01060
Br12 0.00013 0.00132 -0.00121
Br13 -0.00033 0.00066 -0.00178
Br14 0.00062 0.00094 -0.00038
Br15 -0.00436 -0.00087 -0.00139
Br16 -0.00148 0.00108 -0.00188
Br17 -0.00348 0.00657 0.00505
Br18 -0.00028 -0.00009 -0.00142
Br19 -0.01197 -0.00352 -0.00217
Br20 -0.00205 -0.00107 -0.01066
Br21 -0.00241 0.00163 -0.00277
Br22 0.00077 -0.00083 -0.00130
Lu1 -0.00080 0.00066 0.00398
Ta1 -0.00057 0.00042 0.00687
Ta2 -0.05645 0.05301 -0.12204
Ta3 -0.00078 -0.00070 0.00391

Br2 moved by 0.01500 0.00000 0.00000
Se1 0.00112 0.00568 0.00002
Br1 -0.00011 0.00027 -0.00129
Br2 -0.07212 -0.02900 0.01753
Br3 -0.00040 -0.00055 -0.00017
Br4 -0.00045 -0.00001 -0.00215
Br5 0.00112 0.00087 -0.00034
Br6 0.00561 -0.00185 -0.00168
Br7 0.00062 -0.00149 0.00344
Br8 0.00084 0.00624 0.00247
Br9 -0.00024 -0.00040 0.00028
Br10 -0.00070 -0.00085 -0.00026
Br11 0.00034 0.00043 -0.00059
Br12 0.01245 0.00214 0.00204
Br13 0.00009 0.00037 -0.00055
Br14 0.00061 0.00100 -0.00019
Br15 0.00274 -0.00854 -0.00324
Br16 -0.00087 0.00052 -0.00082
Br17 0.00044 -0.00032 -0.00080
Br18 0.00000 0.00114 -0.00209
Br19 0.00094 0.00140 -0.00177
Br20 0.00003 -0.00076 -0.00263
Br21 0.01217 0.00180 0.00020
Br22 0.00041 -0.00027 -0.00097
Lu1 0.03677 0.02423 -0.01643
Ta1 -0.00006 -0.00052 0.00480
Ta2 -0.00087 -0.00140 0.00410
Ta3 -0.00048 -0.00011 0.00109

Br2 moved by -0.01500 0.00000 0.00000
Se1 0.00127 -0.00627 -0.00165
Br1 0.00020 -0.00039 0.00018
Br2 0.07566 0.02857 -0.01949
Br3 -0.00075 -0.00074 0.00043
Br4 -0.00044 0.00036 -0.00016
Br5 0.00073 0.00069 0.00031
Br6 -0.00389 0.00022 0.00296
Br7 0.00020 -0.00071 -0.00033
Br8 -0.00035 -0.00570 -0.00117
Br9 -0.00072 0.00048 0.00081
Br10 -0.00110 -0.00061 0.00048
Br11 -0.00020 0.00013 -0.00004
Br12 -0.01162 0.00040 -0.00243
Br13 0.00097 -0.00046 0.00112
Br14 -0.00006 0.00045 0.00059
Br15 -0.00614 0.01290 0.00709
Br16 -0.00022 -0.00006 0.00078
Br17 0.00004 0.00039 -0.00036
Br18 -0.00042 -0.00022 0.00356
Br19 -0.00022 0.00075 -0.00035
Br20 0.00012 -0.00044 -0.00066
Br21 -0.01324 -0.00112 -0.00048
Br22 0.00007 0.00063 -0.00026
Lu1 -0.03996 -0.02690 0.01617
Ta1 0.00015 -0.00058 -0.00066
Ta2 0.00059 -0.00034 -0.00099
Ta3 -0.00068 -0.00144 -0.00544

Br2 moved by 0.00674 0.01340 -0.00001
Se1 -0.00304 0.02278 0.00607
Br1 0.00000 -0.00014 -0.00042
Br2 -0.05680 -0.07881 0.00327
Br3 -0.00058 -0.00065 0.00013
Br4 -0.00045 0.00016 -0.00113
Br5 0.00091 0.00076 -0.00001
Br6 0.00241 -0.00251 0.00125
Br7 0.00055 -0.00180 0.00333
Br8 0.00286 0.00801 0.00263
Br9 -0.00047 0.00003 0.00055
Br10 -0.00170 -0.00134 0.00136
Br11 0.00005 0.00025 -0.00031
Br12 0.00567 0.01054 0.00178
Br13 0.00054 -0.00008 0.00031
Br14 0.00032 0.00042 0.00022
Br15 -0.00408 0.00505 0.00283
Br16 -0.00043 -0.00013 0.00003
Br17 0.00028 -0.00005 -0.00060
Br18 0.00094 0.00125 -0.00365
Br19 0.00026 0.00104 -0.00090
Br20 0.00007 -0.00061 -0.00164
Br21 0.00687 -0.00035 0.00009
Br22 0.00014 0.00007 -0.00061
Lu1 0.04591 0.03482 -0.01570
Ta1 0.00003 -0.00051 0.00202
Ta2 -0.00008 -0.00061 0.00152
Ta3 -0.00020 0.00237 -0.00244

Br2 moved by -0.00674 -0.01340 0.00001
Se1 0.00540 -0.02377 -0.00793
Br1 0.00009 0.00002 -0.00070
Br2 0.06110 0.07823 -0.00508
Br3 -0.00058 -0.00064 0.00013
Br4 -0.00044 0.00018 -0.00118
Br5 0.00094 0.00079 -0.00002
Br6 -0.00063 0.00085 -0.00013
Br7 0.00027 -0.00041 -0.00023
Br8 -0.00229 -0.00769 -0.00149
Br9 -0.00049 0.00005 0.00055
Br10 -0.00012 -0.00013 -0.00112
Br11 0.00010 0.00030 -0.00032
Br12 -0.00487 -0.00784 -0.00215
Br13 0.00052 -0.00001 0.00025
Br14 0.00023 0.00104 0.00019
Br15 0.00065 -0.00062 0.00104
Br16 -0.00067 0.00059 -0.00008
Br17 0.00021 0.00012 -0.00056
Br18 -0.00141 -0.00036 0.00516
Br19 0.00046 0.00111 -0.00122
Br20 0.00008 -0.00059 -0.00165
Br21 -0.00793 0.00124 -0.00020
Br22 0.00034 0.00028 -0.00062
Lu1 -0.04990 -0.03707 0.01555
Ta1 0.00006 -0.00060 0.00212
Ta2 -0.00020 -0.00114 0.00160
Ta3 -0.00092 -0.00392 -0.00189

Br2 moved by 0.00007 -0.00001 0.01500
Se1 0.00028 0.00042 0.01261
Br1 0.00036 -0.00046 0.00036
Br2 0.01877 -0.00591 -0.03542
Br3 -0.00078 -0.00076 0.00051
Br4 -0.00040 0.00044 0.00014
Br5 0.00068 0.00066 0.00040
Br6 -0.00027 -0.00066 0.00354
Br7 -0.00115 0.00325 0.00749
Br8 0.00158 -0.00012 -0.00171
Br9 -0.00078 0.00062 0.00089
Br10 -0.00151 -0.00034 0.00254
Br11 -0.00009 0.00024 0.00005
Br12 -0.00321 -0.00023 -0.00255
Br13 0.00112 -0.00060 0.00137
Br14 -0.00055 0.00049 0.00066
Br15 -0.00384 0.00645 0.00746
Br16 0.00001 -0.00023 0.00092
Br17 -0.00006 0.00057 -0.00028
Br18 -0.00271 -0.00166 0.00492
Br19 -0.00015 0.00085 -0.00040
Br20 0.00016 -0.00036 -0.00037
Br21 -0.00073 0.00243 -0.00090
Br22 -0.00019 0.00076 -0.00033
Lu1 -0.00757 -0.00325 0.00754
Ta1 0.00014 -0.00060 -0.00151
Ta2 0.00032 -0.00068 -0.00163
Ta3 0.00058 -0.00133 -0.00629

Br2 moved by -0.00007 0.00001 -0.01500
Se1 0.00196 -0.00110 -0.01429
Br1 -0.00027 0.00034 -0.00147
Br2 -0.01756 0.00360 0.03472
Br3 -0.00037 -0.00053 -0.00025
Br4 -0.00049 -0.00010 -0.00246
Br5 0.00117 0.00089 -0.00043
Br6 0.00198 -0.00098 -0.00240
Br7 0.00204 -0.00567 -0.00473
Br8 -0.00110 0.00066 0.00302
Br9 -0.00017 -0.00054 0.00020
Br10 -0.00032 -0.00110 -0.00221
Br11 0.00023 0.00031 -0.00068
Br12 0.00416 0.00294 0.00218
Br13 -0.00005 0.00051 -0.00081
Br14 0.00108 0.00096 -0.00025
Br15 0.00047 -0.00211 -0.00370
Br16 -0.00111 0.00069 -0.00098
Br17 0.00054 -0.00050 -0.00087
Br18 0.00220 0.00250 -0.00336
Br19 0.00087 0.00130 -0.00172
Br20 -0.00001 -0.00084 -0.00293
Br21 -0.00039 -0.00160 0.00080
Br22 0.00067 -0.00040 -0.00090
Lu1 0.00680 0.00257 -0.00888
Ta1 -0.00005 -0.00050 0.00567
Ta2 -0.00061 -0.00107 0.00476
Ta3 -0.00170 -0.00025 0.00198

Br3 moved by 0.01500 0.00000 0.00000
Se1 0.00103 -0.00008 0.00016
Br1 -0.00028 -0.00014 -0.00092
Br2 0.00089 -0.00142 -0.00082
Br3 -0.12126 -0.06540 0.00937
Br4 -0.00090 0.00323 -0.00627
Br5 0.02070 0.00719 -0.00651
Br6 0.00076 -0.00095 -0.00027
Br7 0.00031 -0.00112 0.00126
Br8 0.00039 0.00021 0.00046
Br9 -0.00286 0.00889 0.00268
Br10 -0.00050 -0.00046 -0.00011
Br11 -0.00205 -0.00060 0.00102
Br12 0.00028 0.00132 -0.00049
Br13 0.02006 0.00111 0.01197
Br14 -0.00027 0.00032 0.00027
Br15 -0.00159 0.00197 0.00184
Br16 -0.00058 -0.00021 0.00027
Br17 -0.00023 -0.00010 -0.00079
Br18 -0.00023 0.00030 0.00030
Br19 -0.00025 0.00117 -0.00179
Br20 0.01406 -0.00345 -0.01311
Br21 -0.00063 0.00045 -0.00026
Br22 0.00089 -0.00068 -0.00110
Lu1 -0.00048 -0.00012 0.00029
Ta1 0.06888 0.04731 -0.00072
Ta2 0.00455 0.00076 0.00357
Ta3 -0.00069 0.00051 -0.00028

Br3 moved by -0.01500 0.00000 0.00000
Se1 0.00108 -0.00037 -0.00167
Br1 0.00037 0.00002 -0.00020
Br2 0.00055 -0.00124 -0.00041
Br3 0.12526 0.06857 -0.00977
Br4 0.00007 -0.00284 0.00391
Br5 -0.01902 -0.00570 0.00652
Br6 0.00097 -0.00069 0.00139
Br7 0.00054 -0.00113 0.00182
Br8 0.00011 0.00032 0.00082
Br9 0.00199 -0.00867 -0.00158
Br10 -0.00132 -0.00101 0.00035
Br11 0.00221 0.00115 -0.00169
Br12 0.00063 0.00133 0.00011
Br13 -0.01932 -0.00131 -0.01171
Br14 0.00082 0.00114 0.00014
Br15 -0.00180 0.00240 0.00201
Br16 -0.00050 0.00067 -0.00030
Br17 0.00072 0.00017 -0.00036
Br18 -0.00023 0.00062 0.00119
Br19 0.00098 0.00098 -0.00033
Br20 -0.01416 0.00231 0.01009
Br21 -0.00051 0.00040 0.00016
Br22 -0.00040 0.00103 -0.00013
Lu1 -0.00038 -0.00062 -0.00144
Ta1 -0.07337 -0.05294 0.00556
Ta2 -0.00486 -0.00251 -0.00043
Ta3 -0.00046 -0.00207 -0.00406

Br3 moved by 0.00674 0.01340 -0.00001
Se1 0.00102 -0.00007 0.00011
Br1 -0.00014 -0.00047 -0.00080
Br2 0.00089 -0.00142 -0.00081
Br3 -0.11234 -0.09948 0.00984
Br4 0.00292 0.00595 -0.01408
Br5 0.01892 0.01570 -0.00748
Br6 0.00073 -0.00092 -0.00038
Br7 0.00031 -0.00111 0.00128
Br8 0.00038 0.00021 0.00047
Br9 0.00403 0.02210 0.00551
Br10 -0.00054 -0.00052 -0.00004
Br11 -0.00204 -0.00084 0.00243
Br12 0.00030 0.00131 -0.00045
Br13 0.01275 -0.00313 0.00901
Br14 -0.00033 0.00021 0.00032
Br15 -0.00159 0.00196 0.00183
Br16 -0.00131 0.00062 -0.00118
Br17 -0.00005 -0.00023 -0.00068
Br18 -0.00023 0.00028 0.00036
Br19 0.00014 0.00036 -0.00136
Br20 0.00474 -0.00398 -0.00448
Br21 -0.00063 0.00044 -0.00025
Br22 0.00086 -0.00042 -0.00028
Lu1 -0.00049 -0.00011 0.00024
Ta1 0.07019 0.05857 -0.00062
Ta2 0.00221 0.00415 0.00216
Ta3 -0.00072 0.00083 -0.00067

Br3 moved by -0.00674 -0.01340 0.00001
Se1 0.00109 -0.00038 -0.00162
Br1 0.00023 0.00035 -0.00032
Br2 0.00056 -0.00125 -0.00042
Br3 0.11819 0.10267 -0.01043
Br4 -0.00382 -0.00569 0.01194
Br5 -0.01732 -0.01431 0.00753
Br6 0.00099 -0.00072 0.00149
Br7 0.00054 -0.00114 0.00180
Br8 0.00012 0.00032 0.00082
Br9 -0.00509 -0.02250 -0.00456
Br10 -0.00128 -0.00094 0.00027
Br11 0.00217 0.00138 -0.00306
Br12 0.00061 0.00134 0.00008
Br13 -0.01172 0.00313 -0.00850
Br14 0.00088 0.00126 0.00009
Br15 -0.00180 0.00241 0.00202
Br16 0.00019 -0.00012 0.00108
Br17 0.00053 0.00030 -0.00048
Br18 -0.00023 0.00063 0.00113
Br19 0.00058 0.00179 -0.00076
Br20 -0.00449 0.00280 0.00114
Br21 -0.00051 0.00040 0.00015
Br22 -0.00041 0.00083 -0.00092
Lu1 -0.00036 -0.00063 -0.00140
Ta1 -0.07680 -0.06357 0.00558
Ta2 -0.00249 -0.00587 0.00099
Ta3 -0.00037 -0.00248 -0.00364

Br3 moved by 0.00007 -0.00001 0.01500
Se1 0.00102 -0.00040 -0.00241
Br1 0.00031 -0.00015 -0.00026
Br2 0.00042 -0.00118 -0.00024
Br3 0.00830 0.00539 -0.03510
Br4 -0.00584 -0.00837 0.00986
Br5 0.00176 0.00125 0.00291
Br6 0.00096 -0.00069 0.00164
Br7 0.00067 -0.00132 0.00205
Br8 0.00002 0.00034 0.00094
Br9 0.00143 0.00348 -0.00112
Br10 -0.00113 -0.00085 0.00025
Br11 -0.00047 0.00133 0.00431
Br12 0.00077 0.00132 0.00037
Br13 0.00950 0.00273 0.00221
Br14 0.00035 0.00082 0.00019
Br15 -0.00186 0.00256 0.00211
Br16 0.00009 -0.00081 0.00153
Br17 0.00011 0.00039 -0.00062
Br18 -0.00021 0.00068 0.00141
Br19 -0.00040 0.00104 -0.00016
Br20 -0.00848 0.00086 0.00297
Br21 -0.00045 0.00038 0.00028
Br22 -0.00027 0.00193 0.00215
Lu1 -0.00038 -0.00073 -0.00208
Ta1 -0.00639 -0.00547 0.01052
Ta2 0.00005 -0.00269 0.00009
Ta3 0.00014 -0.00182 -0.00380

Br3 moved by -0.00007 0.00001 -0.01500
Se1 0.00108 -0.00005 0.00093
Br1 -0.00022 0.00003 -0.00087
Br2 0.00102 -0.00149 -0.00100
Br3 -0.00973 -0.00706 0.03521
Br4 0.00485 0.00850 -0.01196
Br5 0.00026 0.00039 -0.00303
Br6 0.00076 -0.00095 -0.00055
Br7 0.00017 -0.00093 0.00103
Br8 0.00048 0.00018 0.00034
Br9 -0.00237 -0.00334 0.00227
Br10 -0.00069 -0.00061 -0.00002
Br11 0.00059 -0.00071 -0.00471
Br12 0.00014 0.00133 -0.00075
Br13 -0.00854 -0.00285 -0.00162
Br14 0.00020 0.00063 0.00022
Br15 -0.00152 0.00180 0.00173
Br16 -0.00122 0.00134 -0.00165
Br17 0.00037 -0.00032 -0.00054
Br18 -0.00025 0.00023 0.00006
Br19 0.00112 0.00112 -0.00197
Br20 0.00854 -0.00204 -0.00627
Br21 -0.00069 0.00046 -0.00038
Br22 0.00076 -0.00164 -0.00351
Lu1 -0.00047 0.00000 0.00094
Ta1 0.00696 0.00477 -0.00650
Ta2 -0.00034 0.00092 0.00311
Ta3 -0.00127 0.00027 -0.00049

Br4 moved by 0.01500 0.00000 0.00000
Se1 0.00070 -0.00002 -0.00117
Br1 -0.00111 0.00103 0.00125
Br2 0.00071 -0.00133 -0.00057
Br3 -0.00108 0.00336 -0.00520
Br4 -0.06208 0.02201 -0.00847
Br5 0.01615 0.00351 0.00684
Br6 0.00086 -0.00080 0.00069
Br7 0.00069 -0.00135 0.00172
Br8 0.00022 0.00032 0.00074
Br9 -0.00173 -0.00002 -0.00140
Br10 -0.00091 -0.00074 0.00014
Br11 -0.00016 0.00808 0.00174
Br12 0.00052 0.00130 -0.00008
Br13 0.00356 -0.00228 0.00213
Br14 0.00020 0.00065 0.00026
Br15 -0.00159 0.00212 0.00198
Br16 -0.00044 0.00019 0.00004
Br17 0.00364 -0.00399 -0.00002
Br18 -0.00021 0.00050 0.00090
Br19 0.01427 -0.00082 -0.01004
Br20 0.00652 -0.01223 0.00098
Br21 -0.00053 0.00044 0.00002
Br22 0.00023 0.00026 -0.00054
Lu1 -0.00043 -0.00046 -0.00091
Ta1 0.01135 -0.00578 0.01890
Ta2 0.01118 -0.01318 -0.00743
Ta3 -0.00054 -0.00077 -0.00252

Br4 moved by -0.01500 0.00000 0.00000
Se1 0.00142 -0.00044 -0.00034
Br1 0.00119 -0.00115 -0.00237
Br2 0.00073 -0.00133 -0.00066
Br3 -0.00011 -0.00466 0.00547
Br4 0.06167 -0.02220 0.00641
Br5 -0.01457 -0.00207 -0.00718
Br6 0.00086 -0.00085 0.00042
Br7 0.00015 -0.00090 0.00137
Br8 0.00028 0.00021 0.00054
Br9 0.00076 0.00010 0.00250
Br10 -0.00091 -0.00073 0.00009
Br11 0.00026 -0.00754 -0.00237
Br12 0.00038 0.00135 -0.00030
Br13 -0.00250 0.00216 -0.00152
Br14 0.00035 0.00081 0.00015
Br15 -0.00180 0.00225 0.00187
Br16 -0.00066 0.00027 -0.00009
Br17 -0.00313 0.00395 -0.00118
Br18 -0.00024 0.00041 0.00058
Br19 -0.01383 0.00303 0.00824
Br20 -0.00642 0.01123 -0.00433
Br21 -0.00061 0.00041 -0.00012
Br22 0.00025 0.00009 -0.00069
Lu1 -0.00042 -0.00028 -0.00025
Ta1 -0.01115 0.00485 -0.01525
Ta2 -0.01136 0.01182 0.01081
Ta3 -0.00058 -0.00080 -0.00178

Br4 moved by 0.00674 0.01340 -0.00001
Se1 0.00087 0.00002 -0.00214
Br1 -0.00002 -0.00050 0.00202
Br2 0.00055 -0.00126 -0.00035
Br3 0.00195 0.00566 -0.00992
Br4 -0.00829 -0.06277 -0.01078
Br5 0.01070 -0.00001 0.00600
Br6 0.00091 -0.00074 0.00112
Br7 0.00068 -0.00161 0.00212
Br8 0.00007 0.00030 0.00087
Br9 -0.00039 0.00035 0.00604
Br10 -0.00102 -0.00079 0.00029
Br11 0.00740 0.02047 0.00450
Br12 0.00070 0.00129 0.00025
Br13 0.00178 0.00016 0.00157
Br14 0.00008 0.00061 0.00042
Br15 -0.00176 0.00232 0.00213
Br16 -0.00028 0.00002 0.00036
Br17 -0.00349 0.00735 -0.00092
Br18 -0.00021 0.00059 0.00130
Br19 0.00402 -0.00180 -0.00372
Br20 -0.00753 0.00564 -0.00579
Br21 -0.00049 0.00034 0.00022
Br22 0.00012 0.00042 -0.00040
Lu1 -0.00046 -0.00058 -0.00171
Ta1 -0.00323 0.01078 -0.00441
Ta2 -0.00226 0.01439 0.01459
Ta3 -0.00040 -0.00068 -0.00365

Br4 moved by -0.00674 -0.01340 0.00001
Se1 0.00124 -0.00047 0.00062
Br1 0.00011 0.00038 -0.00311
Br2 0.00089 -0.00140 -0.00088
Br3 -0.00305 -0.00686 0.00999
Br4 0.00783 0.06227 0.00777
Br5 -0.00897 0.00161 -0.00613
Br6 0.00082 -0.00091 0.00000
Br7 0.00017 -0.00065 0.00097
Br8 0.00043 0.00022 0.00042
Br9 -0.00055 -0.00025 -0.00502
Br10 -0.00080 -0.00068 -0.00005
Br11 -0.00713 -0.01938 -0.00491
Br12 0.00021 0.00136 -0.00062
Br13 -0.00067 -0.00031 -0.00095
Br14 0.00046 0.00084 -0.00001
Br15 -0.00163 0.00205 0.00172
Br16 -0.00082 0.00045 -0.00041
Br17 0.00404 -0.00727 -0.00027
Br18 -0.00024 0.00032 0.00019
Br19 -0.00324 0.00397 0.00157
Br20 0.00762 -0.00688 0.00245
Br21 -0.00065 0.00050 -0.00032
Br22 0.00036 -0.00007 -0.00084
Lu1 -0.00039 -0.00017 0.00054
Ta1 0.00329 -0.01202 0.00876
Ta2 0.00141 -0.01577 -0.01081
Ta3 -0.00072 -0.00088 -0.00069

Br4 moved by 0.00007 -0.00001 0.01500
Se1 0.00095 -0.00086 -0.00657
Br1 -0.00040 0.00520 0.01028
Br2 -0.00027 -0.00080 0.00069
Br3 -0.00561 -0.01245 0.01091
Br4 -0.00724 -0.00742 -0.09900
Br5 0.01271 0.00376 0.00307
Br6 0.00104 -0.00051 0.00350
Br7 0.00121 -0.00181 0.00335
Br8 -0.00053 0.00061 0.00171
Br9 0.00002 0.00399 0.01150
Br10 -0.00149 -0.00109 0.00097
Br11 0.00337 0.00849 -0.00113
Br12 0.00143 0.00127 0.00170
Br13 0.00756 -0.00772 0.00886
Br14 -0.00043 0.00015 0.00113
Br15 -0.00229 0.00354 0.00265
Br16 0.00046 -0.00078 0.00218
Br17 -0.00452 0.00778 0.00390
Br18 -0.00016 0.00112 0.00326
Br19 -0.01162 0.00361 0.00401
Br20 0.00274 -0.00650 -0.00948
Br21 -0.00018 0.00028 0.00106
Br22 -0.00037 0.00134 0.00017
Lu1 -0.00036 -0.00142 -0.00585
Ta1 0.00004 0.00460 0.03141
Ta2 0.00366 -0.00380 0.02509
Ta3 0.00027 -0.00059 -0.00939

Br4 moved by -0.00007 0.00001 -0.01500
Se1 0.00116 0.00040 0.00510
Br1 0.00049 -0.00513 -0.01092
Br2 0.00172 -0.00186 -0.00193
Br3 0.00459 0.01150 -0.01090
Br4 0.00831 0.00572 0.09907
Br5 -0.01104 -0.00225 -0.00306
Br6 0.00068 -0.00113 -0.00240
Br7 -0.00037 -0.00044 -0.00028
Br8 0.00103 -0.00009 -0.00043
Br9 -0.00097 -0.00411 -0.01087
Br10 -0.00033 -0.00037 -0.00074
Br11 -0.00321 -0.00795 0.00040
Br12 -0.00053 0.00138 -0.00209
Br13 -0.00658 0.00774 -0.00850
Br14 0.00098 0.00131 -0.00073
Br15 -0.00109 0.00082 0.00119
Br16 -0.00156 0.00125 -0.00225
Br17 0.00501 -0.00772 -0.00491
Br18 -0.00030 -0.00021 -0.00179
Br19 0.01216 -0.00142 -0.00612
Br20 -0.00256 0.00526 0.00624
Br21 -0.00096 0.00057 -0.00116
Br22 0.00085 -0.00099 -0.00140
Lu1 -0.00049 0.00068 0.00471
Ta1 -0.00122 -0.00494 -0.02992
Ta2 -0.00437 0.00297 -0.02140
Ta3 -0.00140 -0.00098 0.00510

Br5 moved by 0.01500 0.00000 0.00000
Se1 0.00107 -0.00006 0.00027
Br1 -0.00032 0.00030 -0.00075
Br2 0.00092 -0.00145 -0.00087
Br3 0.01937 0.00970 0.00080
Br4 0.01503 0.00353 0.01077
Br5 -0.13135 -0.06345 0.03677
Br6 0.00086 -0.00089 0.00006
Br7 0.00030 -0.00105 0.00125
Br8 0.00038 0.00023 0.00049
Br9 0.01774 -0.00474 -0.00901
Br10 -0.00083 -0.00076 -0.00005
Br11 0.00125 0.00139 0.00043
Br12 0.00027 0.00134 -0.00055
Br13 -0.00140 0.00355 -0.00373
Br14 0.00065 0.00092 0.00002
Br15 -0.00160 0.00193 0.00188
Br16 0.00005 -0.00006 0.00027
Br17 0.00016 -0.00011 -0.00029
Br18 -0.00018 0.00033 0.00049
Br19 -0.00153 0.00002 -0.00156
Br20 -0.00022 0.00735 0.00158
Br21 -0.00063 0.00044 -0.00021
Br22 0.00065 -0.00074 -0.00124
Lu1 -0.00047 -0.00017 0.00026
Ta1 0.07975 0.04428 -0.03539
Ta2 0.00207 -0.00235 -0.00011
Ta3 -0.00198 0.00052 -0.00158

Br5 moved by -0.01500 0.00000 0.00000
Se1 0.00104 -0.00039 -0.00175
Br1 0.00041 -0.00041 -0.00038
Br2 0.00053 -0.00121 -0.00037
Br3 -0.02035 -0.01088 -0.00052
Br4 -0.01569 -0.00307 -0.01283
Br5 0.12773 0.06086 -0.03453
Br6 0.00087 -0.00076 0.00105
Br7 0.00054 -0.00120 0.00183
Br8 0.00012 0.00030 0.00079
Br9 -0.01839 0.00473 0.00981
Br10 -0.00098 -0.00071 0.00028
Br11 -0.00109 -0.00081 -0.00108
Br12 0.00064 0.00132 0.00017
Br13 0.00236 -0.00371 0.00435
Br14 -0.00010 0.00054 0.00038
Br15 -0.00179 0.00243 0.00197
Br16 -0.00115 0.00052 -0.00032
Br17 0.00033 0.00017 -0.00087
Br18 -0.00027 0.00058 0.00099
Br19 0.00223 0.00212 -0.00059
Br20 0.00031 -0.00865 -0.00488
Br21 -0.00051 0.00040 0.00011
Br22 -0.00017 0.00108 0.00000
Lu1 -0.00038 -0.00057 -0.00141
Ta1 -0.07470 -0.04119 0.03726
Ta2 -0.00237 0.00057 0.00325
Ta3 0.00085 -0.00207 -0.00272

Br5 moved by 0.00674 0.01340 -0.00001
Se1 0.00107 -0.00005 0.00012
Br1 0.00003 0.00014 -0.00072
Br2 0.00089 -0.00144 -0.00083
Br3 0.01418 0.01614 0.00079
Br4 0.00897 -0.00042 0.00683
Br5 -0.11601 -0.09220 0.03777
Br6 0.00087 -0.00087 0.00013
Br7 0.00032 -0.00107 0.00131
Br8 0.00036 0.00023 0.00051
Br9 0.00476 -0.00542 -0.00173
Br10 -0.00091 -0.00080 -0.00004
Br11 0.00161 0.00290 -0.00153
Br12 0.00030 0.00133 -0.00050
Br13 0.00339 0.00800 -0.01131
Br14 0.00067 0.00089 0.00005
Br15 -0.00161 0.00194 0.00189
Br16 0.00008 0.00000 0.00090
Br17 0.00021 -0.00043 -0.00011
Br18 -0.00019 0.00034 0.00059
Br19 -0.00121 -0.00007 -0.00058
Br20 0.00688 0.01952 0.00741
Br21 -0.00062 0.00043 -0.00017
Br22 0.00068 -0.00077 -0.00118
Lu1 -0.00047 -0.00019 0.00012
Ta1 0.07829 0.05030 -0.03605
Ta2 -0.00056 0.00088 -0.00184
Ta3 -0.00196 0.00066 -0.00185

Br5 moved by -0.00674 -0.01340 0.00001
Se1 0.00104 -0.00040 -0.00161
Br1 0.00005 -0.00027 -0.00039
Br2 0.00055 -0.00122 -0.00040
Br3 -0.01519 -0.01733 -0.00052
Br4 -0.00980 0.00074 -0.00911
Br5 0.11155 0.09038 -0.03554
Br6 0.00086 -0.00078 0.00097
Br7 0.00053 -0.00119 0.00177
Br8 0.00014 0.00029 0.00076
Br9 -0.00587 0.00545 0.00286
Br10 -0.00091 -0.00066 0.00027
Br11 -0.00148 -0.00239 0.00094
Br12 0.00061 0.00132 0.00012
Br13 -0.00231 -0.00799 0.01164
Br14 -0.00012 0.00057 0.00035
Br15 -0.00178 0.00242 0.00195
Br16 -0.00118 0.00047 -0.00096
Br17 0.00028 0.00050 -0.00105
Br18 -0.00027 0.00057 0.00089
Br19 0.00190 0.00217 -0.00156
Br20 -0.00663 -0.02030 -0.01052
Br21 -0.00052 0.00041 0.00007
Br22 -0.00020 0.00112 -0.00006
Lu1 -0.00038 -0.00055 -0.00127
Ta1 -0.07206 -0.04854 0.03786
Ta2 0.00035 -0.00255 0.00498
Ta3 0.00084 -0.00223 -0.00244

Br5 moved by 0.00007 -0.00001 0.01500
Se1 0.00099 -0.00040 -0.00254
Br1 0.00034 -0.00044 0.00005
Br2 0.00040 -0.00116 -0.00020
Br3 -0.00706 -0.00576 0.00310
Br4 0.00667 0.00347 0.00192
Br5 0.03578 0.02343 -0.04552
Br6 0.00090 -0.00072 0.00139
Br7 0.00069 -0.00137 0.00212
Br8 0.00001 0.00034 0.00094
Br9 -0.00964 0.00217 0.00345
Br10 -0.00109 -0.00085 0.00033
Br11 0.00074 -0.00153 0.00227
Br12 0.00078 0.00131 0.00041
Br13 -0.00531 -0.01106 0.00963
Br14 0.00006 0.00067 0.00030
Br15 -0.00184 0.00258 0.00208
Br16 -0.00033 0.00022 0.00263
Br17 0.00001 0.00064 -0.00069
Br18 -0.00019 0.00067 0.00153
Br19 0.00152 0.00307 0.00287
Br20 0.00218 0.00391 -0.00235
Br21 -0.00045 0.00037 0.00030
Br22 0.00025 0.00047 -0.00047
Lu1 -0.00043 -0.00067 -0.00219
Ta1 -0.02483 -0.01621 0.02299
Ta2 0.00034 -0.00239 -0.00003
Ta3 -0.00051 -0.00078 -0.00433

Br5 moved by -0.00007 0.00001 -0.01500
Se1 0.00112 -0.00006 0.00102
Br1 -0.00025 0.00031 -0.00116
Br2 0.00104 -0.00150 -0.00103
Br3 0.00580 0.00439 -0.00291
Br4 -0.00750 -0.00309 -0.00425
Br5 -0.03433 -0.02215 0.04496
Br6 0.00082 -0.00092 -0.00027
Br7 0.00015 -0.00088 0.00097
Br8 0.00049 0.00018 0.00034
Br9 0.00877 -0.00212 -0.00234
Br10 -0.00073 -0.00062 -0.00009
Br11 -0.00059 0.00200 -0.00284
Br12 0.00013 0.00134 -0.00078
Br13 0.00649 0.01129 -0.00930
Br14 0.00049 0.00079 0.00010
Br15 -0.00155 0.00179 0.00177
Br16 -0.00076 0.00021 -0.00277
Br17 0.00048 -0.00056 -0.00048
Br18 -0.00026 0.00024 -0.00004
Br19 -0.00074 -0.00081 -0.00479
Br20 -0.00205 -0.00518 -0.00102
Br21 -0.00069 0.00047 -0.00039
Br22 0.00022 -0.00012 -0.00076
Lu1 -0.00042 -0.00007 0.00102
Ta1 0.02510 0.01525 -0.01816
Ta2 -0.00062 0.00062 0.00320
Ta3 -0.00062 -0.00079 -0.00001

Br6 moved by 0.01500 0.00000 0.00000
Se1 -0.00006 0.00090 -0.00116
Br1 0.00012 -0.00013 -0.00041
Br2 0.00546 -0.00205 -0.00182
Br3 -0.00068 -0.00074 0.00023
Br4 -0.00045 0.00022 -0.00098
Br5 0.00092 0.00078 0.00002
Br6 -0.05571 0.03060 -0.00472
Br7 0.00055 -0.00134 0.00191
Br8 0.00206 -0.00204 -0.00003
Br9 -0.00050 0.00014 0.00065
Br10 0.01616 0.00220 0.00856
Br11 0.00003 0.00026 -0.00025
Br12 0.00162 0.00552 0.00049
Br13 0.00068 -0.00012 0.00039
Br14 -0.00027 0.00512 -0.00553
Br15 -0.00149 0.00179 0.00176
Br16 0.00238 -0.00170 0.00206
Br17 0.00018 0.00016 -0.00051
Br18 0.00410 -0.00808 0.00212
Br19 0.00032 0.00103 -0.00098
Br20 0.00010 -0.00056 -0.00141
Br21 -0.00038 0.00097 0.00056
Br22 -0.00113 -0.00009 -0.00176
Lu1 0.01398 -0.02484 -0.01505
Ta1 0.00008 -0.00054 0.00156
Ta2 -0.00008 -0.00091 0.00098
Ta3 0.01201 -0.00655 0.01334

Br6 moved by -0.01500 0.00000 0.00000
Se1 0.00215 -0.00133 -0.00035
Br1 -0.00004 0.00001 -0.00072
Br2 -0.00404 -0.00067 0.00048
Br3 -0.00047 -0.00055 0.00003
Br4 -0.00044 0.00012 -0.00134
Br5 0.00093 0.00077 -0.00005
Br6 0.05726 -0.03167 0.00546
Br7 0.00030 -0.00092 0.00117
Br8 -0.00156 0.00261 0.00133
Br9 -0.00045 -0.00007 0.00044
Br10 -0.01771 -0.00356 -0.00797
Br11 0.00011 0.00030 -0.00038
Br12 -0.00069 -0.00284 -0.00088
Br13 0.00038 0.00003 0.00017
Br14 0.00086 -0.00364 0.00589
Br15 -0.00190 0.00257 0.00209
Br16 -0.00347 0.00219 -0.00216
Br17 0.00031 -0.00009 -0.00065
Br18 -0.00454 0.00890 -0.00060
Br19 0.00041 0.00113 -0.00114
Br20 0.00005 -0.00064 -0.00189
Br21 -0.00075 -0.00013 -0.00065
Br22 0.00161 0.00043 0.00048
Lu1 -0.01497 0.02366 0.01353
Ta1 0.00001 -0.00056 0.00261
Ta2 -0.00020 -0.00084 0.00216
Ta3 -0.01316 0.00477 -0.01705

Br6 moved by 0.00674 0.01340 -0.00001
Se1 0.00137 0.00190 -0.00157
Br1 0.00023 -0.00024 -0.00020
Br2 0.00193 -0.00285 -0.00099
Br3 -0.00074 -0.00072 0.00029
Br4 -0.00042 0.00027 -0.00081
Br5 0.00087 0.00077 0.00009
Br6 0.00297 -0.06022 -0.01053
Br7 0.00057 -0.00131 0.00180
Br8 -0.00169 0.00301 0.00200
Br9 -0.00055 0.00019 0.00070
Br10 0.00990 -0.00171 0.00661
Br11 -0.00001 0.00023 -0.00019
Br12 0.00551 0.01035 0.00059
Br13 0.00073 -0.00024 0.00053
Br14 0.00248 0.00721 -0.01061
Br15 -0.00170 0.00188 0.00197
Br16 0.00028 0.00078 0.00074
Br17 0.00016 0.00020 -0.00047
Br18 -0.00577 0.00568 -0.00165
Br19 0.00029 0.00099 -0.00091
Br20 0.00010 -0.00053 -0.00121
Br21 -0.00057 0.00025 0.00050
Br22 -0.00017 0.00022 0.00459
Lu1 -0.01363 0.02413 0.01587
Ta1 0.00014 -0.00047 0.00107
Ta2 -0.00011 -0.00082 0.00043
Ta3 -0.00215 0.01105 -0.00864

Br6 moved by -0.00674 -0.01340 0.00001
Se1 0.00075 -0.00235 0.00009
Br1 -0.00015 0.00013 -0.00093
Br2 -0.00049 0.00019 -0.00025
Br3 -0.00041 -0.00056 -0.00003
Br4 -0.00047 0.00008 -0.00152
Br5 0.00099 0.00079 -0.00012
Br6 -0.00189 0.05879 0.01219
Br7 0.00027 -0.00094 0.00128
Br8 0.00217 -0.00248 -0.00072
Br9 -0.00040 -0.00012 0.00038
Br10 -0.01160 0.00019 -0.00629
Br11 0.00016 0.00032 -0.00044
Br12 -0.00452 -0.00772 -0.00114
Br13 0.00032 0.00015 0.00002
Br14 -0.00198 -0.00586 0.01122
Br15 -0.00168 0.00248 0.00188
Br16 -0.00144 -0.00027 -0.00087
Br17 0.00033 -0.00014 -0.00069
Br18 0.00533 -0.00470 0.00318
Br19 0.00044 0.00116 -0.00121
Br20 0.00005 -0.00067 -0.00210
Br21 -0.00057 0.00060 -0.00060
Br22 0.00063 0.00010 -0.00580
Lu1 0.01331 -0.02514 -0.01757
Ta1 -0.00005 -0.00063 0.00312
Ta2 -0.00017 -0.00093 0.00273
Ta3 0.00107 -0.01248 0.00421

Br6 moved by 0.00007 -0.00001 0.01500
Se1 0.00092 -0.00265 -0.00461
Br1 0.00121 -0.00119 0.00179
Br2 -0.00158 0.00060 0.00235
Br3 -0.00141 -0.00127 0.00123
Br4 -0.00031 0.00073 0.00180
Br5 0.00043 0.00056 0.00082
Br6 -0.00546 -0.00986 -0.08901
Br7 0.00081 -0.00151 0.00223
Br8 -0.00188 0.00250 0.00514
Br9 -0.00113 0.00127 0.00128
Br10 0.01099 0.00216 0.00265
Br11 -0.00052 -0.00001 0.00053
Br12 0.00127 0.00376 0.00081
Br13 0.00160 -0.00111 0.00249
Br14 -0.00439 -0.01121 0.01055
Br15 -0.00228 0.00379 0.00256
Br16 0.00626 -0.00654 0.00915
Br17 -0.00043 0.00134 0.00020
Br18 0.00179 -0.00422 -0.00708
Br19 -0.00024 0.00056 -0.00002
Br20 0.00022 -0.00004 0.00128
Br21 0.00049 0.00217 0.00391
Br22 0.00106 0.00461 0.01335
Lu1 -0.00826 0.01484 0.02064
Ta1 0.00095 -0.00055 -0.00540
Ta2 0.00041 -0.00091 -0.00624
Ta3 -0.00051 0.00217 0.02758

Br6 moved by -0.00007 0.00001 -0.01500
Se1 0.00121 0.00223 0.00304
Br1 -0.00111 0.00106 -0.00290
Br2 0.00301 -0.00328 -0.00360
Br3 0.00025 -0.00002 -0.00096
Br4 -0.00058 -0.00038 -0.00411
Br5 0.00142 0.00100 -0.00085
Br6 0.00534 0.01020 0.08746
Br7 0.00005 -0.00075 0.00087
Br8 0.00233 -0.00193 -0.00393
Br9 0.00018 -0.00120 -0.00019
Br10 -0.01262 -0.00359 -0.00247
Br11 0.00066 0.00057 -0.00116
Br12 -0.00035 -0.00110 -0.00112
Br13 -0.00054 0.00102 -0.00193
Br14 0.00482 0.01234 -0.00992
Br15 -0.00111 0.00058 0.00129
Br16 -0.00729 0.00693 -0.00902
Br17 0.00091 -0.00127 -0.00135
Br18 -0.00225 0.00514 0.00849
Br19 0.00096 0.00159 -0.00210
Br20 -0.00007 -0.00116 -0.00456
Br21 -0.00164 -0.00139 -0.00413
Br22 -0.00057 -0.00406 -0.01406
Lu1 0.00795 -0.01655 -0.02219
Ta1 -0.00085 -0.00055 0.00954
Ta2 -0.00069 -0.00084 0.00934
Ta3 0.00059 -0.00460 -0.02948

Br7 moved by 0.01500 0.00000 0.00000
Se1 0.02736 -0.01057 0.02844
Br1 0.00244 0.00269 -0.00004
Br2 0.00093 -0.00128 -0.00223
Br3 -0.00069 -0.00071 0.00038
Br4 -0.00017 0.00033 -0.00037
Br5 0.00081 0.00072 0.00026
Br6 0.00099 -0.00072 0.00094
Br7 -0.04569 0.01482 -0.03495
Br8 -0.00134 0.00137 -0.00336
Br9 -0.00068 0.00042 0.00077
Br10 -0.00125 -0.00109 0.00056
Br11 0.00099 0.00081 -0.00001
Br12 0.00455 0.00055 0.00383
Br13 0.00093 -0.00042 0.00101
Br14 0.00035 0.00080 0.00045
Br15 0.00313 -0.00651 0.00332
Br16 -0.00023 -0.00012 0.00069
Br17 0.00322 -0.00083 -0.00140
Br18 0.00000 0.00075 0.00129
Br19 0.00075 0.00036 -0.00031
Br20 0.00021 -0.00045 -0.00083
Br21 0.00857 0.00081 0.00521
Br22 0.00004 0.00057 -0.00041
Lu1 -0.00330 -0.00173 0.00081
Ta1 -0.00001 -0.00057 -0.00033
Ta2 -0.00161 0.00090 0.00048
Ta3 -0.00030 -0.00090 -0.00420

Br7 moved by -0.01500 0.00000 0.00000
Se1 -0.02503 0.00969 -0.02907
Br1 -0.00232 -0.00278 -0.00107
Br2 0.00051 -0.00138 0.00097
Br3 -0.00046 -0.00057 -0.00012
Br4 -0.00071 0.00002 -0.00195
Br5 0.00105 0.00084 -0.00029
Br6 0.00074 -0.00093 0.00018
Br7 0.04615 -0.01653 0.03695
Br8 0.00180 -0.00087 0.00465
Br9 -0.00027 -0.00035 0.00032
Br10 -0.00056 -0.00037 -0.00033
Br11 -0.00085 -0.00026 -0.00062
Br12 -0.00368 0.00208 -0.00418
Br13 0.00013 0.00033 -0.00045
Br14 0.00020 0.00066 -0.00005
Br15 -0.00649 0.01073 0.00062
Br16 -0.00087 0.00059 -0.00075
Br17 -0.00269 0.00090 0.00018
Br18 -0.00046 0.00016 0.00019
Br19 0.00001 0.00187 -0.00186
Br20 -0.00005 -0.00075 -0.00248
Br21 -0.00960 0.00001 -0.00498
Br22 0.00043 -0.00022 -0.00083
Lu1 0.00249 0.00103 -0.00201
Ta1 0.00010 -0.00053 0.00450
Ta2 0.00126 -0.00272 0.00257
Ta3 -0.00083 -0.00066 -0.00011

Br7 moved by 0.00674 0.01340 -0.00001
Se1 0.00488 0.01622 -0.01071
Br1 0.00346 0.00667 -0.00160
Br2 0.00045 -0.00183 0.00265
Br3 -0.00062 -0.00066 0.00006
Br4 -0.00053 -0.00014 -0.00142
Br5 0.00094 0.00078 -0.00011
Br6 0.00073 -0.00087 0.00039
Br7 -0.00625 -0.03091 0.01272
Br8 -0.00006 0.00256 -0.00563
Br9 -0.00041 -0.00012 0.00046
Br10 -0.00086 -0.00070 0.00004
Br11 -0.00025 -0.00010 -0.00044
Br12 -0.00121 0.00069 -0.00075
Br13 0.00040 0.00008 0.00002
Br14 0.00025 0.00070 0.00012
Br15 -0.00727 0.00737 -0.00023
Br16 -0.00069 0.00035 -0.00029
Br17 0.00121 -0.00156 -0.00149
Br18 -0.00036 0.00009 0.00058
Br19 -0.00067 -0.00088 -0.00015
Br20 -0.00009 -0.00088 -0.00175
Br21 0.00279 -0.00237 0.00484
Br22 0.00031 0.00001 -0.00070
Lu1 0.00126 0.00199 -0.00123
Ta1 0.00013 -0.00048 0.00287
Ta2 0.00301 0.00461 0.00316
Ta3 -0.00055 -0.00059 -0.00139

Br7 moved by -0.00674 -0.01340 0.00001
Se1 -0.00282 -0.01653 0.00896
Br1 -0.00332 -0.00676 0.00029
Br2 0.00096 -0.00084 -0.00387
Br3 -0.00053 -0.00062 0.00019
Br4 -0.00037 0.00048 -0.00091
Br5 0.00091 0.00078 0.00008
Br6 0.00099 -0.00078 0.00072
Br7 0.00696 0.02858 -0.00947
Br8 0.00053 -0.00212 0.00710
Br9 -0.00054 0.00019 0.00063
Br10 -0.00095 -0.00076 0.00019
Br11 0.00040 0.00067 -0.00018
Br12 0.00205 0.00197 0.00033
Br13 0.00066 -0.00016 0.00052
Br14 0.00029 0.00075 0.00028
Br15 0.00396 -0.00300 0.00415
Br16 -0.00042 0.00012 0.00023
Br17 -0.00072 0.00164 0.00035
Br18 -0.00010 0.00081 0.00089
Br19 0.00141 0.00306 -0.00197
Br20 0.00024 -0.00033 -0.00156
Br21 -0.00384 0.00319 -0.00487
Br22 0.00017 0.00034 -0.00054
Lu1 -0.00205 -0.00269 0.00003
Ta1 -0.00004 -0.00063 0.00133
Ta2 -0.00328 -0.00640 -0.00004
Ta3 -0.00057 -0.00098 -0.00289

Br7 moved by 0.00007 -0.00001 0.01500
Se1 0.02560 -0.02182 0.07791
Br1 0.00125 -0.00194 0.00305
Br2 0.00263 -0.00024 0.00564
Br3 -0.00086 -0.00079 0.00065
Br4 -0.00027 0.00073 0.00067
Br5 0.00063 0.00067 0.00057
Br6 0.00123 -0.00071 0.00124
Br7 -0.03698 0.03052 -0.09894
Br8 -0.00112 -0.00366 0.00411
Br9 -0.00093 0.00091 0.00106
Br10 -0.00176 -0.00140 0.00114
Br11 -0.00014 0.00051 0.00210
Br12 0.01052 -0.00026 0.00801
Br13 0.00139 -0.00084 0.00188
Br14 0.00029 0.00082 0.00070
Br15 0.00129 -0.00301 -0.00465
Br16 0.00018 -0.00056 0.00154
Br17 -0.00087 0.00265 0.00183
Br18 0.00021 0.00130 0.00180
Br19 0.00121 0.00169 -0.00045
Br20 0.00030 -0.00020 0.00029
Br21 0.00372 0.00348 0.00050
Br22 -0.00025 0.00107 -0.00016
Lu1 -0.00633 -0.00494 0.00392
Ta1 0.00011 -0.00075 -0.00314
Ta2 -0.00137 -0.00221 -0.00455
Ta3 0.00031 -0.00102 -0.00670

Br7 moved by -0.00007 0.00001 -0.01500
Se1 -0.02136 0.01932 -0.07579
Br1 -0.00117 0.00182 -0.00413
Br2 -0.00115 -0.00234 -0.00653
Br3 -0.00030 -0.00049 -0.00038
Br4 -0.00062 -0.00038 -0.00296
Br5 0.00122 0.00089 -0.00059
Br6 0.00049 -0.00093 -0.00012
Br7 0.03542 -0.03052 0.09785
Br8 0.00162 0.00408 -0.00272
Br9 -0.00003 -0.00083 0.00003
Br10 -0.00007 -0.00006 -0.00090
Br11 0.00029 0.00003 -0.00280
Br12 -0.00935 0.00282 -0.00803
Br13 -0.00032 0.00075 -0.00131
Br14 0.00025 0.00063 -0.00029
Br15 -0.00466 0.00732 0.00833
Br16 -0.00127 0.00102 -0.00158
Br17 0.00135 -0.00263 -0.00304
Br18 -0.00066 -0.00038 -0.00031
Br19 -0.00050 0.00047 -0.00170
Br20 -0.00016 -0.00100 -0.00357
Br21 -0.00477 -0.00259 -0.00061
Br22 0.00072 -0.00071 -0.00107
Lu1 0.00539 0.00413 -0.00496
Ta1 -0.00002 -0.00035 0.00726
Ta2 0.00104 0.00049 0.00763
Ta3 -0.00142 -0.00055 0.00235

Br8 moved by 0.01500 0.00000 0.00000
Se1 0.02379 0.01352 -0.00401
Br1 -0.00003 0.00010 -0.00116
Br2 0.00129 0.00120 0.00074
Br3 -0.00044 -0.00056 -0.00010
Br4 -0.00048 -0.00001 -0.00194
Br5 0.00106 0.00083 -0.00025
Br6 0.00266 -0.00390 -0.00157
Br7 -0.00118 -0.00067 0.00017
Br8 -0.06402 -0.01145 0.01630
Br9 -0.00028 -0.00032 0.00033
Br10 -0.00109 -0.00094 0.00008
Br11 0.00030 0.00036 -0.00054
Br12 0.01368 0.00247 0.00049
Br13 0.00019 0.00027 -0.00036
Br14 0.00052 0.00088 0.00005
Br15 0.00618 0.00080 -0.00080
Br16 -0.00093 0.00049 -0.00074
Br17 0.00071 -0.00069 -0.00119
Br18 0.00017 -0.00039 -0.00008
Br19 0.00038 0.00100 -0.00114
Br20 0.00002 -0.00080 -0.00247
Br21 0.01781 0.00140 0.00262
Br22 0.00043 -0.00028 -0.00106
Lu1 0.00017 -0.00226 -0.01195
Ta1 -0.00005 -0.00048 0.00419
Ta2 -0.00053 -0.00007 0.00374
Ta3 -0.00032 -0.00048 0.00067

Br8 moved by -0.01500 0.00000 0.00000
Se1 -0.02041 -0.01306 0.00201
Br1 0.00012 -0.00022 0.00005
Br2 0.00010 -0.00396 -0.00194
Br3 -0.00072 -0.00072 0.00036
Br4 -0.00041 0.00036 -0.00038
Br5 0.00080 0.00072 0.00022
Br6 -0.00097 0.00225 0.00266
Br7 0.00196 -0.00159 0.00288
Br8 0.06293 0.01039 -0.01471
Br9 -0.00067 0.00039 0.00075
Br10 -0.00073 -0.00052 0.00016
Br11 -0.00015 0.00020 -0.00009
Br12 -0.01273 0.00028 -0.00064
Br13 0.00087 -0.00035 0.00092
Br14 0.00004 0.00058 0.00035
Br15 -0.00945 0.00355 0.00448
Br16 -0.00018 -0.00003 0.00067
Br17 -0.00022 0.00076 0.00003
Br18 -0.00061 0.00129 0.00156
Br19 0.00034 0.00115 -0.00099
Br20 0.00013 -0.00040 -0.00084
Br21 -0.01859 -0.00021 -0.00270
Br22 0.00005 0.00062 -0.00017
Lu1 -0.00110 0.00189 0.01090
Ta1 0.00013 -0.00062 -0.00001
Ta2 0.00024 -0.00168 -0.00059
Ta3 -0.00079 -0.00108 -0.00495

Br8 moved by 0.00674 0.01340 -0.00001
Se1 0.03236 0.03690 -0.00342
Br1 0.00039 -0.00029 0.00020
Br2 0.00633 0.00506 -0.00033
Br3 -0.00056 -0.00064 0.00010
Br4 -0.00041 0.00010 -0.00120
Br5 0.00095 0.00079 -0.00005
Br6 -0.00038 0.00156 0.00158
Br7 0.00073 0.00095 -0.00259
Br8 -0.03890 -0.08304 -0.00709
Br9 -0.00044 -0.00003 0.00051
Br10 -0.00096 -0.00091 0.00019
Br11 0.00011 0.00026 -0.00037
Br12 0.00748 -0.00067 -0.00014
Br13 0.00049 -0.00001 0.00019
Br14 0.00028 0.00072 0.00012
Br15 -0.00122 -0.00152 0.00191
Br16 -0.00068 0.00037 -0.00017
Br17 0.00062 -0.00056 -0.00094
Br18 0.00002 -0.00009 0.00159
Br19 0.00037 0.00095 -0.00100
Br20 0.00007 -0.00065 -0.00183
Br21 0.00747 0.01014 0.00038
Br22 0.00034 0.00002 -0.00051
Lu1 -0.01310 0.03107 0.01073
Ta1 -0.00001 -0.00048 0.00240
Ta2 -0.00078 0.00022 0.00170
Ta3 -0.00056 -0.00026 -0.00196

Br8 moved by -0.00674 -0.01340 0.00001
Se1 -0.02839 -0.03622 0.00130
Br1 -0.00031 0.00018 -0.00132
Br2 -0.00487 -0.00759 -0.00079
Br3 -0.00059 -0.00065 0.00016
Br4 -0.00048 0.00024 -0.00113
Br5 0.00090 0.00077 0.00002
Br6 0.00214 -0.00325 -0.00049
Br7 0.00013 -0.00314 0.00557
Br8 0.03773 0.08172 0.00855
Br9 -0.00051 0.00010 0.00057
Br10 -0.00086 -0.00056 0.00004
Br11 0.00004 0.00030 -0.00026
Br12 -0.00655 0.00334 -0.00019
Br13 0.00057 -0.00008 0.00036
Br14 0.00027 0.00073 0.00028
Br15 -0.00228 0.00584 0.00193
Br16 -0.00042 0.00009 0.00011
Br17 -0.00014 0.00063 -0.00022
Br18 -0.00047 0.00097 -0.00015
Br19 0.00036 0.00120 -0.00112
Br20 0.00008 -0.00055 -0.00148
Br21 -0.00816 -0.00925 -0.00045
Br22 0.00014 0.00032 -0.00073
Lu1 0.01162 -0.03127 -0.01147
Ta1 0.00010 -0.00062 0.00179
Ta2 0.00050 -0.00198 0.00146
Ta3 -0.00057 -0.00129 -0.00232

Br8 moved by 0.00007 -0.00001 0.01500
Se1 0.00422 0.00191 0.01008
Br1 0.00041 -0.00016 0.00249
Br2 0.00252 0.00005 -0.00300
Br3 -0.00076 -0.00075 0.00043
Br4 -0.00034 0.00038 -0.00009
Br5 0.00078 0.00071 0.00029
Br6 0.00020 0.00101 0.00512
Br7 -0.00353 -0.00615 0.00491
Br8 0.01558 -0.01662 -0.03542
Br9 -0.00071 0.00048 0.00081
Br10 -0.00065 -0.00041 0.00004
Br11 -0.00018 0.00014 -0.00006
Br12 -0.00033 0.00299 -0.00101
Br13 0.00097 -0.00044 0.00110
Br14 -0.00008 0.00060 0.00036
Br15 -0.00618 0.00258 0.00415
Br16 -0.00017 0.00003 0.00096
Br17 0.00001 0.00042 -0.00038
Br18 -0.00138 0.00328 0.00472
Br19 0.00027 0.00109 -0.00095
Br20 0.00012 -0.00039 -0.00067
Br21 -0.00409 -0.00100 -0.00222
Br22 -0.00008 0.00091 0.00000
Lu1 -0.00605 0.01316 0.01547
Ta1 0.00010 -0.00058 -0.00061
Ta2 -0.00039 -0.00082 -0.00135
Ta3 -0.00026 -0.00241 -0.00515

Br8 moved by -0.00007 0.00001 -0.01500
Se1 -0.00219 -0.00244 -0.01164
Br1 -0.00032 0.00001 -0.00372
Br2 -0.00111 -0.00274 0.00173
Br3 -0.00040 -0.00054 -0.00017
Br4 -0.00055 -0.00003 -0.00222
Br5 0.00107 0.00084 -0.00032
Br6 0.00154 -0.00270 -0.00394
Br7 0.00450 0.00407 -0.00194
Br8 -0.01482 0.01655 0.03658
Br9 -0.00024 -0.00040 0.00028
Br10 -0.00117 -0.00105 0.00019
Br11 0.00032 0.00042 -0.00056
Br12 0.00122 -0.00033 0.00067
Br13 0.00010 0.00036 -0.00054
Br14 0.00063 0.00085 0.00004
Br15 0.00293 0.00177 -0.00033
Br16 -0.00093 0.00044 -0.00101
Br17 0.00047 -0.00034 -0.00077
Br18 0.00089 -0.00228 -0.00311
Br19 0.00046 0.00107 -0.00117
Br20 0.00003 -0.00081 -0.00262
Br21 0.00290 0.00180 0.00216
Br22 0.00056 -0.00055 -0.00123
Lu1 0.00485 -0.01330 -0.01642
Ta1 -0.00001 -0.00052 0.00476
Ta2 0.00011 -0.00095 0.00446
Ta3 -0.00084 0.00081 0.00084

Br9 moved by 0.01500 0.00000 0.00000
Se1 0.00108 -0.00013 0.00065
Br1 -0.00032 0.00018 -0.00101
Br2 0.00096 -0.00144 -0.00093
Br3 -0.00302 0.00565 0.00204
Br4 -0.00167 0.00087 -0.00069
Br5 0.01885 -0.00228 -0.00913
Br6 0.00083 -0.00090 -0.00010
Br7 0.00022 -0.00095 0.00109
Br8 0.00044 0.00020 0.00040
Br9 -0.06686 0.06260 0.03740
Br10 -0.00049 -0.00044 0.00010
Br11 0.00001 0.00029 -0.00056
Br12 0.00020 0.00135 -0.00066
Br13 0.00513 -0.00818 0.00384
Br14 0.00091 0.00112 -0.00021
Br15 -0.00157 0.00189 0.00176
Br16 0.00223 0.00038 -0.00065
Br17 0.00007 0.00007 -0.00110
Br18 -0.00013 0.00033 0.00012
Br19 -0.00001 0.00110 -0.00125
Br20 0.00341 -0.00627 -0.00661
Br21 -0.00066 0.00047 -0.00034
Br22 0.00098 0.00018 -0.00176
Lu1 -0.00044 -0.00015 0.00067
Ta1 0.03977 -0.05219 -0.02564
Ta2 0.00155 -0.00255 0.00370
Ta3 -0.00147 -0.00119 -0.00113

Br9 moved by -0.01500 0.00000 0.00000
Se1 0.00103 -0.00032 -0.00214
Br1 0.00041 -0.00030 -0.00011
Br2 0.00048 -0.00122 -0.00031
Br3 0.00184 -0.00698 -0.00179
Br4 0.00081 -0.00056 -0.00169
Br5 -0.01728 0.00399 0.00946
Br6 0.00089 -0.00075 0.00121
Br7 0.00062 -0.00130 0.00199
Br8 0.00006 0.00032 0.00088
Br9 0.06629 -0.06434 -0.03733
Br10 -0.00132 -0.00103 0.00013
Br11 0.00013 0.00027 -0.00007
Br12 0.00071 0.00131 0.00028
Br13 -0.00407 0.00818 -0.00328
Br14 -0.00034 0.00035 0.00062
Br15 -0.00182 0.00248 0.00209
Br16 -0.00332 0.00005 0.00052
Br17 0.00042 0.00000 -0.00007
Br18 -0.00032 0.00058 0.00136
Br19 0.00074 0.00105 -0.00087
Br20 -0.00329 0.00500 0.00327
Br21 -0.00048 0.00037 0.00024
Br22 -0.00049 0.00016 0.00051
Lu1 -0.00041 -0.00059 -0.00182
Ta1 -0.03973 0.05284 0.03070
Ta2 -0.00185 0.00080 -0.00056
Ta3 0.00031 -0.00036 -0.00323

Br9 moved by 0.00674 0.01340 -0.00001
Se1 0.00101 -0.00032 -0.00248
Br1 0.00028 -0.00036 0.00004
Br2 0.00043 -0.00119 -0.00024
Br3 0.00620 0.02079 0.00412
Br4 -0.00105 0.00078 0.00266
Br5 0.00484 -0.00395 -0.00225
Br6 0.00094 -0.00074 0.00136
Br7 0.00068 -0.00138 0.00212
Br8 0.00002 0.00033 0.00093
Br9 0.02717 -0.10236 -0.03802
Br10 -0.00152 -0.00115 0.00042
Br11 -0.00015 -0.00017 0.00013
Br12 0.00076 0.00129 0.00040
Br13 -0.00540 0.00591 -0.00359
Br14 -0.00010 0.00065 0.00125
Br15 -0.00185 0.00254 0.00214
Br16 0.00110 -0.00046 0.00182
Br17 0.00023 0.00028 0.00003
Br18 -0.00028 0.00057 0.00151
Br19 -0.00001 0.00074 -0.00075
Br20 -0.00192 0.00562 0.00322
Br21 -0.00046 0.00036 0.00030
Br22 0.00057 0.00122 -0.00160
Lu1 -0.00042 -0.00063 -0.00209
Ta1 -0.03086 0.07057 0.03491
Ta2 -0.00053 0.00058 -0.00082
Ta3 0.00033 0.00045 -0.00551

Br9 moved by -0.00674 -0.01340 0.00001
Se1 0.00110 -0.00013 0.00098
Br1 -0.00019 0.00024 -0.00116
Br2 0.00101 -0.00147 -0.00100
Br3 -0.00733 -0.02160 -0.00365
Br4 0.00017 -0.00050 -0.00501
Br5 -0.00294 0.00549 0.00223
Br6 0.00078 -0.00090 -0.00025
Br7 0.00017 -0.00088 0.00097
Br8 0.00048 0.00019 0.00035
Br9 -0.02631 0.10055 0.03774
Br10 -0.00030 -0.00030 -0.00018
Br11 0.00029 0.00072 -0.00076
Br12 0.00015 0.00136 -0.00077
Br13 0.00648 -0.00608 0.00414
Br14 0.00067 0.00083 -0.00085
Br15 -0.00154 0.00183 0.00170
Br16 -0.00224 0.00093 -0.00192
Br17 0.00026 -0.00021 -0.00119
Br18 -0.00017 0.00034 -0.00003
Br19 0.00073 0.00141 -0.00138
Br20 0.00213 -0.00683 -0.00655
Br21 -0.00068 0.00048 -0.00040
Br22 -0.00011 -0.00080 0.00036
Lu1 -0.00043 -0.00011 0.00094
Ta1 0.02903 -0.07011 -0.02946
Ta2 0.00025 -0.00231 0.00395
Ta3 -0.00143 -0.00211 0.00121

Br9 moved by 0.00007 -0.00001 0.01500
Se1 0.00102 -0.00034 -0.00229
Br1 0.00017 -0.00005 -0.00014
Br2 0.00046 -0.00120 -0.00028
Br3 0.00153 0.00390 -0.00159
Br4 -0.00242 0.00746 0.01022
Br5 -0.00844 0.00294 0.00287
Br6 0.00096 -0.00070 0.00128
Br7 0.00064 -0.00133 0.00205
Br8 0.00004 0.00033 0.00090
Br9 0.03685 -0.06145 -0.05700
Br10 -0.00147 -0.00104 0.00029
Br11 0.00034 0.00061 -0.00045
Br12 0.00073 0.00131 0.00031
Br13 0.00141 -0.00212 -0.00536
Br14 0.00006 0.00110 0.00197
Br15 -0.00183 0.00251 0.00212
Br16 0.00038 -0.00007 0.00227
Br17 -0.00024 0.00095 -0.00024
Br18 -0.00023 0.00062 0.00137
Br19 0.00011 0.00102 -0.00102
Br20 0.00053 -0.00128 0.00252
Br21 -0.00047 0.00037 0.00026
Br22 -0.00091 -0.00035 0.00154
Lu1 -0.00042 -0.00063 -0.00194
Ta1 -0.02923 0.05168 0.04247
Ta2 0.00141 -0.00335 0.00132
Ta3 -0.00100 -0.00090 -0.00345

Br9 moved by -0.00007 0.00001 -0.01500
Se1 0.00109 -0.00011 0.00083
Br1 -0.00009 -0.00005 -0.00100
Br2 0.00099 -0.00147 -0.00096
Br3 -0.00270 -0.00527 0.00180
Br4 0.00149 -0.00691 -0.01218
Br5 0.01020 -0.00137 -0.00292
Br6 0.00076 -0.00096 -0.00019
Br7 0.00020 -0.00092 0.00102
Br8 0.00046 0.00019 0.00037
Br9 -0.03711 0.06019 0.05822
Br10 -0.00033 -0.00042 -0.00006
Br11 -0.00019 -0.00005 -0.00019
Br12 0.00017 0.00134 -0.00070
Br13 -0.00035 0.00203 0.00595
Br14 0.00051 0.00033 -0.00168
Br15 -0.00155 0.00185 0.00173
Br16 -0.00151 0.00053 -0.00238
Br17 0.00072 -0.00087 -0.00093
Br18 -0.00022 0.00028 0.00009
Br19 0.00062 0.00114 -0.00111
Br20 -0.00032 -0.00006 -0.00585
Br21 -0.00067 0.00047 -0.00037
Br22 0.00143 0.00075 -0.00286
Lu1 -0.00043 -0.00010 0.00083
Ta1 0.02861 -0.05143 -0.03852
Ta2 -0.00166 0.00155 0.00190
Ta3 -0.00012 -0.00067 -0.00085

Br10 moved by 0.01500 0.00000 0.00000
Se1 0.00096 0.00068 0.00124
Br1 -0.00015 0.00013 -0.00098
Br2 0.00092 -0.00231 -0.00120
Br3 -0.00017 -0.00043 -0.00009
Br4 -0.00045 0.00005 -0.00173
Br5 0.00100 0.00074 -0.00019
Br6 0.01769 0.00265 0.01213
Br7 0.00008 -0.00091 0.00070
Br8 0.00007 0.00030 0.00090
Br9 -0.00006 -0.00085 -0.00003
Br10 -0.12744 -0.06080 0.03546
Br11 0.00019 0.00032 -0.00049
Br12 0.00075 0.00168 -0.00002
Br13 0.00105 -0.00030 0.00033
Br14 0.01935 0.01067 0.00164
Br15 -0.00140 0.00162 0.00165
Br16 -0.00256 0.00384 -0.00424
Br17 0.00037 -0.00021 -0.00072
Br18 -0.00034 0.00808 0.00365
Br19 0.00053 0.00122 -0.00130
Br20 0.00012 -0.00075 -0.00210
Br21 -0.00039 0.00048 0.00023
Br22 0.01650 -0.00412 -0.01012
Lu1 0.00125 -0.00151 -0.00220
Ta1 -0.00130 0.00067 0.00298
Ta2 -0.00037 -0.00083 0.00300
Ta3 0.07381 0.03987 -0.03849

Br10 moved by -0.01500 0.00000 0.00000
Se1 0.00114 -0.00114 -0.00278
Br1 0.00025 -0.00025 -0.00013
Br2 0.00051 -0.00034 -0.00001
Br3 -0.00099 -0.00085 0.00035
Br4 -0.00044 0.00030 -0.00057
Br5 0.00085 0.00082 0.00017
Br6 -0.01618 -0.00441 -0.01132
Br7 0.00077 -0.00135 0.00239
Br8 0.00043 0.00023 0.00038
Br9 -0.00089 0.00093 0.00112
Br10 0.13090 0.06342 -0.03747
Br11 -0.00004 0.00023 -0.00014
Br12 0.00017 0.00096 -0.00034
Br13 0.00002 0.00021 0.00022
Br14 -0.01897 -0.00932 -0.00127
Br15 -0.00199 0.00275 0.00220
Br16 0.00156 -0.00332 0.00414
Br17 0.00012 0.00029 -0.00043
Br18 -0.00003 -0.00703 -0.00216
Br19 0.00020 0.00093 -0.00082
Br20 0.00003 -0.00045 -0.00119
Br21 -0.00075 0.00036 -0.00032
Br22 -0.01629 0.00454 0.00916
Lu1 -0.00210 0.00077 0.00103
Ta1 0.00139 -0.00178 0.00117
Ta2 0.00009 -0.00092 0.00011
Ta3 -0.07972 -0.04556 0.03652

Br10 moved by 0.00674 0.01340 -0.00001
Se1 0.00144 0.00083 0.00141
Br1 -0.00015 0.00012 -0.00096
Br2 0.00070 -0.00231 -0.00053
Br3 -0.00014 -0.00046 -0.00008
Br4 -0.00045 0.00007 -0.00174
Br5 0.00094 0.00070 -0.00020
Br6 0.01102 -0.00146 0.00836
Br7 -0.00006 -0.00083 0.00055
Br8 -0.00002 0.00020 0.00105
Br9 -0.00002 -0.00092 0.00001
Br10 -0.11139 -0.08919 0.03617
Br11 0.00019 0.00032 -0.00048
Br12 0.00035 0.00209 -0.00129
Br13 0.00102 -0.00024 0.00079
Br14 0.01454 0.01742 0.00183
Br15 -0.00141 0.00163 0.00168
Br16 0.00191 0.00767 -0.01107
Br17 0.00037 -0.00021 -0.00073
Br18 0.00664 0.02043 0.00862
Br19 0.00053 0.00122 -0.00131
Br20 0.00011 -0.00077 -0.00207
Br21 -0.00038 0.00038 0.00029
Br22 0.00526 -0.00521 -0.00328
Lu1 -0.00013 0.00094 -0.00364
Ta1 -0.00127 0.00084 0.00289
Ta2 -0.00039 -0.00080 0.00298
Ta3 0.07080 0.04754 -0.03926

Br10 moved by -0.00674 -0.01340 0.00001
Se1 0.00069 -0.00132 -0.00291
Br1 0.00024 -0.00024 -0.00015
Br2 0.00074 -0.00033 -0.00067
Br3 -0.00101 -0.00082 0.00034
Br4 -0.00044 0.00028 -0.00057
Br5 0.00092 0.00085 0.00017
Br6 -0.00933 -0.00015 -0.00728
Br7 0.00089 -0.00141 0.00251
Br8 0.00052 0.00033 0.00024
Br9 -0.00093 0.00099 0.00108
Br10 0.11576 0.09110 -0.03828
Br11 -0.00004 0.00024 -0.00014
Br12 0.00055 0.00057 0.00089
Br13 0.00005 0.00014 -0.00023
Br14 -0.01413 -0.01604 -0.00145
Br15 -0.00198 0.00275 0.00218
Br16 -0.00301 -0.00729 0.01122
Br17 0.00012 0.00029 -0.00043
Br18 -0.00716 -0.01989 -0.00730
Br19 0.00020 0.00093 -0.00082
Br20 0.00004 -0.00043 -0.00122
Br21 -0.00076 0.00046 -0.00038
Br22 -0.00464 0.00562 0.00200
Lu1 -0.00075 -0.00172 0.00243
Ta1 0.00135 -0.00194 0.00126
Ta2 0.00010 -0.00095 0.00014
Ta3 -0.07799 -0.05203 0.03738

Br10 moved by 0.00007 -0.00001 0.01500
Se1 0.00096 -0.00120 -0.00310
Br1 0.00039 -0.00039 0.00014
Br2 0.00036 0.00021 0.00170
Br3 -0.00081 -0.00070 0.00026
Br4 -0.00042 0.00035 -0.00031
Br5 0.00076 0.00069 0.00020
Br6 0.00916 0.00226 0.00315
Br7 0.00086 -0.00143 0.00254
Br8 0.00021 0.00037 0.00057
Br9 -0.00049 0.00037 0.00071
Br10 0.03520 0.02245 -0.04346
Br11 -0.00009 0.00021 -0.00006
Br12 0.00140 0.00042 0.00190
Br13 0.00074 -0.00018 0.00260
Br14 -0.00675 -0.00484 0.00318
Br15 -0.00202 0.00286 0.00227
Br16 -0.00639 -0.01053 0.00930
Br17 0.00005 0.00042 -0.00034
Br18 0.00176 0.00502 -0.00087
Br19 0.00014 0.00087 -0.00071
Br20 0.00014 -0.00043 -0.00074
Br21 -0.00056 0.00041 0.00000
Br22 -0.00928 0.00213 0.00267
Lu1 0.00007 -0.00129 -0.00070
Ta1 0.00010 -0.00064 -0.00024
Ta2 0.00005 -0.00085 -0.00079
Ta3 -0.02555 -0.01659 0.02014

Br10 moved by -0.00007 0.00001 -0.01500
Se1 0.00115 0.00079 0.00163
Br1 -0.00031 0.00028 -0.00127
Br2 0.00110 -0.00294 -0.00306
Br3 -0.00035 -0.00058 -0.00001
Br4 -0.00047 0.00000 -0.00202
Br5 0.00109 0.00087 -0.00023
Br6 -0.00753 -0.00392 -0.00200
Br7 -0.00002 -0.00082 0.00052
Br8 0.00029 0.00015 0.00072
Br9 -0.00046 -0.00031 0.00037
Br10 -0.03654 -0.02360 0.04408
Br11 0.00023 0.00035 -0.00057
Br12 -0.00052 0.00228 -0.00233
Br13 0.00031 0.00012 -0.00198
Br14 0.00740 0.00637 -0.00270
Br15 -0.00136 0.00149 0.00157
Br16 0.00517 0.01070 -0.00913
Br17 0.00044 -0.00036 -0.00082
Br18 -0.00220 -0.00406 0.00244
Br19 0.00059 0.00129 -0.00142
Br20 0.00001 -0.00078 -0.00257
Br21 -0.00057 0.00043 -0.00009
Br22 0.00966 -0.00175 -0.00392
Lu1 -0.00093 0.00055 -0.00051
Ta1 0.00000 -0.00046 0.00445
Ta2 -0.00034 -0.00090 0.00395
Ta3 0.02416 0.01482 -0.02509

Br11 moved by 0.01500 0.00000 0.00000
Se1 -0.00016 0.00149 0.00024
Br1 -0.00167 0.00370 -0.00473
Br2 0.00099 -0.00150 -0.00078
Br3 -0.00270 -0.00192 -0.00038
Br4 -0.00062 0.00846 0.00214
Br5 0.00208 0.00191 0.00066
Br6 0.00082 -0.00090 -0.00003
Br7 0.00134 -0.00195 0.00132
Br8 0.00047 0.00019 0.00039
Br9 -0.00053 -0.00018 0.00081
Br10 -0.00079 -0.00066 -0.00004
Br11 -0.12873 -0.06045 0.03523
Br12 0.00053 0.00124 -0.00029
Br13 0.00013 0.00035 0.00003
Br14 0.00032 0.00075 0.00008
Br15 -0.00144 0.00151 0.00128
Br16 -0.00074 0.00042 -0.00043
Br17 0.01790 -0.00465 -0.00967
Br18 -0.00024 0.00033 0.00024
Br19 0.01945 0.01179 -0.00100
Br20 0.01561 0.00253 0.00991
Br21 -0.00062 0.00049 -0.00033
Br22 0.00037 -0.00010 -0.00077
Lu1 -0.00048 -0.00024 0.00060
Ta1 0.00255 -0.00183 0.00041
Ta2 0.07676 0.03992 -0.03416
Ta3 -0.00061 -0.00070 -0.00071

Br11 moved by -0.01500 0.00000 0.00000
Se1 0.00228 -0.00196 -0.00175
Br1 0.00187 -0.00375 0.00355
Br2 0.00045 -0.00117 -0.00045
Br3 0.00157 0.00065 0.00067
Br4 -0.00020 -0.00801 -0.00445
Br5 -0.00025 -0.00038 -0.00066
Br6 0.00090 -0.00075 0.00115
Br7 -0.00050 -0.00029 0.00176
Br8 0.00002 0.00033 0.00089
Br9 -0.00042 0.00026 0.00028
Br10 -0.00103 -0.00080 0.00028
Br11 0.13443 0.06519 -0.03820
Br12 0.00038 0.00141 -0.00008
Br13 0.00093 -0.00044 0.00053
Br14 0.00023 0.00071 0.00032
Br15 -0.00195 0.00286 0.00257
Br16 -0.00036 0.00004 0.00038
Br17 -0.01771 0.00480 0.00880
Br18 -0.00022 0.00058 0.00125
Br19 -0.01891 -0.00976 -0.00115
Br20 -0.01568 -0.00385 -0.01348
Br21 -0.00052 0.00036 0.00023
Br22 0.00010 0.00045 -0.00046
Lu1 -0.00037 -0.00050 -0.00176
Ta1 -0.00245 0.00076 0.00376
Ta2 -0.08209 -0.04589 0.03964
Ta3 -0.00052 -0.00087 -0.00361

Br11 moved by 0.00674 0.01340 -0.00001
Se1 0.00003 0.00175 0.00004
Br1 0.00318 0.00796 -0.01229
Br2 0.00097 -0.00150 -0.00072
Br3 -0.00229 -0.00191 0.00081
Br4 0.00639 0.02008 0.00755
Br5 0.00244 0.00347 -0.00132
Br6 0.00083 -0.00089 0.00004
Br7 0.00132 -0.00213 0.00165
Br8 0.00042 0.00017 0.00040
Br9 -0.00049 -0.00050 0.00096
Br10 -0.00082 -0.00068 -0.00002
Br11 -0.11205 -0.08933 0.03602
Br12 0.00063 0.00123 -0.00015
Br13 0.00049 0.00018 0.00006
Br14 0.00031 0.00074 0.00011
Br15 -0.00162 0.00141 0.00140
Br16 -0.00071 0.00039 -0.00036
Br17 0.00533 -0.00532 -0.00275
Br18 -0.00023 0.00035 0.00030
Br19 0.01438 0.01785 -0.00096
Br20 0.00949 -0.00121 0.00626
Br21 -0.00065 0.00042 -0.00034
Br22 0.00036 -0.00008 -0.00076
Lu1 -0.00053 -0.00025 0.00052
Ta1 -0.00011 0.00127 -0.00127
Ta2 0.07352 0.04720 -0.03430
Ta3 -0.00059 -0.00068 -0.00090

Br11 moved by -0.00674 -0.01340 0.00001
Se1 0.00207 -0.00220 -0.00154
Br1 -0.00311 -0.00817 0.01140
Br2 0.00047 -0.00117 -0.00051
Br3 0.00119 0.00068 -0.00053
Br4 -0.00739 -0.02014 -0.01006
Br5 -0.00057 -0.00186 0.00125
Br6 0.00090 -0.00075 0.00108
Br7 -0.00046 -0.00014 0.00142
Br8 0.00008 0.00035 0.00088
Br9 -0.00046 0.00059 0.00013
Br10 -0.00100 -0.00079 0.00025
Br11 0.11854 0.09324 -0.03895
Br12 0.00028 0.00142 -0.00022
Br13 0.00058 -0.00026 0.00049
Br14 0.00024 0.00072 0.00029
Br15 -0.00177 0.00296 0.00245
Br16 -0.00039 0.00008 0.00031
Br17 -0.00468 0.00543 0.00155
Br18 -0.00022 0.00056 0.00119
Br19 -0.01378 -0.01578 -0.00118
Br20 -0.00940 0.00004 -0.00960
Br21 -0.00049 0.00042 0.00024
Br22 0.00012 0.00043 -0.00048
Lu1 -0.00032 -0.00049 -0.00169
Ta1 0.00011 -0.00246 0.00543
Ta2 -0.08001 -0.05181 0.03980
Ta3 -0.00053 -0.00090 -0.00343

Br11 moved by 0.00007 -0.00001 0.01500
Se1 0.00087 -0.00037 -0.00219
Br1 -0.00610 -0.01162 0.00978
Br2 0.00045 -0.00119 -0.00025
Br3 0.00073 0.00169 0.00451
Br4 0.00161 0.00446 -0.00188
Br5 0.00168 -0.00093 0.00251
Br6 0.00093 -0.00072 0.00139
Br7 0.00073 -0.00142 0.00403
Br8 0.00003 0.00031 0.00089
Br9 -0.00072 0.00065 0.00042
Br10 -0.00108 -0.00084 0.00037
Br11 0.03638 0.02361 -0.04668
Br12 0.00072 0.00130 0.00035
Br13 0.00085 -0.00044 0.00085
Br14 0.00018 0.00067 0.00039
Br15 -0.00168 0.00260 0.00214
Br16 -0.00022 -0.00008 0.00062
Br17 -0.00903 0.00217 0.00213
Br18 -0.00020 0.00065 0.00149
Br19 -0.00570 -0.00381 0.00215
Br20 0.00675 0.00261 0.00128
Br21 -0.00043 0.00042 0.00022
Br22 0.00005 0.00054 -0.00039
Lu1 -0.00042 -0.00066 -0.00215
Ta1 0.00025 -0.00213 0.00045
Ta2 -0.02614 -0.01667 0.02188
Ta3 -0.00050 -0.00082 -0.00432

Br11 moved by -0.00007 0.00001 -0.01500
Se1 0.00124 -0.00008 0.00072
Br1 0.00606 0.01118 -0.01065
Br2 0.00100 -0.00148 -0.00099
Br3 -0.00195 -0.00310 -0.00449
Br4 -0.00249 -0.00405 -0.00036
Br5 0.00016 0.00257 -0.00260
Br6 0.00080 -0.00093 -0.00029
Br7 0.00011 -0.00081 -0.00087
Br8 0.00047 0.00021 0.00039
Br9 -0.00022 -0.00059 0.00067
Br10 -0.00074 -0.00063 -0.00014
Br11 -0.03583 -0.02274 0.04660
Br12 0.00018 0.00135 -0.00073
Br13 0.00021 0.00036 -0.00031
Br14 0.00037 0.00078 0.00001
Br15 -0.00170 0.00176 0.00171
Br16 -0.00088 0.00054 -0.00068
Br17 0.00943 -0.00207 -0.00331
Br18 -0.00025 0.00026 -0.00002
Br19 0.00653 0.00605 -0.00421
Br20 -0.00665 -0.00384 -0.00456
Br21 -0.00071 0.00042 -0.00032
Br22 0.00043 -0.00019 -0.00085
Lu1 -0.00044 -0.00007 0.00101
Ta1 -0.00016 0.00105 0.00367
Ta2 0.02567 0.01478 -0.01944
Ta3 -0.00063 -0.00075 0.00004

Br12 moved by 0.01500 0.00000 0.00000
Se1 0.00044 0.00219 -0.00599
Br1 0.00020 -0.00012 -0.00023
Br2 0.01279 -0.00144 -0.00439
Br3 -0.00075 -0.00073 0.00044
Br4 -0.00037 0.00041 -0.00018
Br5 0.00074 0.00070 0.00031
Br6 0.00199 0.00417 0.00138
Br7 0.00454 -0.00500 0.01144
Br8 0.01343 0.00149 -0.00032
Br9 -0.00073 0.00051 0.00082
Br10 -0.00062 -0.00099 0.00108
Br11 0.00015 0.00044 -0.00004
Br12 -0.07623 -0.03711 0.00273
Br13 0.00099 -0.00047 0.00113
Br14 0.00040 0.00088 0.00031
Br15 -0.00188 0.00181 0.00138
Br16 -0.00016 -0.00006 0.00093
Br17 0.00017 0.00041 -0.00026
Br18 0.00469 0.00146 0.00427
Br19 -0.00029 0.00011 -0.00031
Br20 0.00006 -0.00046 -0.00063
Br21 -0.00084 0.00334 -0.00469
Br22 0.00008 0.00063 -0.00026
Lu1 0.04039 0.03117 -0.00278
Ta1 0.00013 -0.00066 -0.00076
Ta2 0.00079 -0.00095 -0.00023
Ta3 -0.00010 -0.00175 -0.00516

Br12 moved by -0.01500 0.00000 0.00000
Se1 0.00138 -0.00265 0.00430
Br1 -0.00011 0.00000 -0.00088
Br2 -0.01128 -0.00112 0.00309
Br3 -0.00040 -0.00056 -0.00018
Br4 -0.00052 -0.00006 -0.00214
Br5 0.00111 0.00086 -0.00033
Br6 -0.00032 -0.00589 -0.00024
Br7 -0.00369 0.00277 -0.00837
Br8 -0.01299 -0.00093 0.00134
Br9 -0.00022 -0.00043 0.00027
Br10 -0.00120 -0.00048 -0.00084
Br11 -0.00001 0.00012 -0.00058
Br12 0.07505 0.03746 -0.00248
Br13 0.00007 0.00038 -0.00057
Br14 0.00013 0.00056 0.00009
Br15 -0.00149 0.00255 0.00253
Br16 -0.00095 0.00053 -0.00098
Br17 0.00032 -0.00034 -0.00089
Br18 -0.00512 -0.00047 -0.00264
Br19 0.00101 0.00204 -0.00181
Br20 0.00009 -0.00074 -0.00266
Br21 -0.00025 -0.00248 0.00461
Br22 0.00039 -0.00027 -0.00097
Lu1 -0.03893 -0.02975 0.00127
Ta1 -0.00005 -0.00045 0.00490
Ta2 -0.00106 -0.00080 0.00335
Ta3 -0.00099 0.00014 0.00083

Br12 moved by 0.00674 0.01340 -0.00001
Se1 -0.00034 0.01376 -0.01531
Br1 0.00006 -0.00019 -0.00041
Br2 0.00700 0.00739 -0.00377
Br3 -0.00066 -0.00069 0.00027
Br4 -0.00043 0.00026 -0.00076
Br5 0.00085 0.00075 0.00012
Br6 0.00510 0.00859 0.00317
Br7 0.00161 -0.00319 0.00467
Br8 0.00710 -0.00168 0.00171
Br9 -0.00057 0.00021 0.00066
Br10 -0.00045 -0.00025 -0.00028
Br11 0.00003 0.00030 -0.00021
Br12 -0.06855 -0.06973 0.01800
Br13 0.00072 -0.00022 0.00062
Br14 -0.00004 0.00059 0.00026
Br15 -0.00151 0.00218 0.00576
Br16 -0.00025 0.00011 0.00041
Br17 0.00021 0.00014 -0.00047
Br18 0.00203 -0.00009 0.00322
Br19 0.00003 0.00072 -0.00073
Br20 0.00006 -0.00055 -0.00127
Br21 -0.00142 0.00275 -0.00622
Br22 0.00017 0.00016 -0.00024
Lu1 0.04971 0.03967 -0.00623
Ta1 0.00008 -0.00054 0.00096
Ta2 0.00031 -0.00068 0.00078
Ta3 -0.00085 0.00023 -0.00470

Br12 moved by -0.00674 -0.01340 0.00001
Se1 0.00229 -0.01425 0.01373
Br1 0.00003 0.00007 -0.00071
Br2 -0.00537 -0.01007 0.00242
Br3 -0.00049 -0.00059 0.00000
Br4 -0.00045 0.00009 -0.00154
Br5 0.00100 0.00081 -0.00014
Br6 -0.00342 -0.01024 -0.00187
Br7 -0.00072 0.00090 -0.00147
Br8 -0.00672 0.00221 -0.00050
Br9 -0.00038 -0.00013 0.00043
Br10 -0.00136 -0.00122 0.00052
Br11 0.00011 0.00026 -0.00041
Br12 0.06609 0.07048 -0.01785
Br13 0.00035 0.00012 -0.00005
Br14 0.00058 0.00085 0.00015
Br15 -0.00185 0.00217 -0.00194
Br16 -0.00084 0.00035 -0.00045
Br17 0.00027 -0.00007 -0.00068
Br18 -0.00247 0.00101 -0.00172
Br19 0.00069 0.00141 -0.00138
Br20 0.00008 -0.00065 -0.00202
Br21 0.00032 -0.00183 0.00599
Br22 0.00031 0.00020 -0.00099
Lu1 -0.04719 -0.03849 0.00467
Ta1 0.00000 -0.00056 0.00315
Ta2 -0.00058 -0.00107 0.00232
Ta3 -0.00028 -0.00178 0.00032

Br12 moved by 0.00007 -0.00001 0.01500
Se1 0.00204 -0.00623 0.01994
Br1 0.00062 -0.00039 0.00047
Br2 0.00297 -0.00028 -0.00296
Br3 -0.00088 -0.00079 0.00069
Br4 -0.00034 0.00060 0.00074
Br5 0.00057 0.00061 0.00059
Br6 0.00155 -0.00019 0.00149
Br7 0.00438 -0.00370 0.00945
Br8 0.00087 0.00000 -0.00018
Br9 -0.00095 0.00093 0.00105
Br10 -0.00074 -0.00206 0.00227
Br11 -0.00004 0.00037 0.00023
Br12 0.00314 0.01969 -0.04889
Br13 0.00138 -0.00084 0.00187
Br14 0.00088 0.00160 0.00225
Br15 -0.00066 0.00327 0.00813
Br16 0.00023 -0.00058 0.00156
Br17 -0.00005 0.00085 0.00001
Br18 0.00194 0.00324 0.00314
Br19 -0.00051 -0.00011 0.00008
Br20 0.00012 -0.00027 0.00030
Br21 -0.00162 -0.00180 0.00047
Br22 -0.00023 0.00126 -0.00034
Lu1 -0.01520 -0.01108 0.01057
Ta1 0.00020 -0.00075 -0.00324
Ta2 0.00107 -0.00107 -0.00257
Ta3 -0.00074 -0.00229 -0.00712

Br12 moved by -0.00007 0.00001 -0.01500
Se1 -0.00038 0.00626 -0.02257
Br1 -0.00053 0.00026 -0.00158
Br2 -0.00161 -0.00242 0.00183
Br3 -0.00027 -0.00050 -0.00043
Br4 -0.00055 -0.00026 -0.00306
Br5 0.00128 0.00094 -0.00062
Br6 0.00017 -0.00148 -0.00044
Br7 -0.00367 0.00157 -0.00664
Br8 -0.00039 0.00050 0.00151
Br9 0.00000 -0.00086 0.00003
Br10 -0.00106 0.00054 -0.00197
Br11 0.00018 0.00018 -0.00086
Br12 -0.00138 -0.01743 0.04977
Br13 -0.00032 0.00076 -0.00132
Br14 -0.00031 -0.00010 -0.00177
Br15 -0.00277 0.00103 -0.00455
Br16 -0.00133 0.00104 -0.00162
Br17 0.00054 -0.00079 -0.00117
Br18 -0.00236 -0.00229 -0.00165
Br19 0.00125 0.00228 -0.00222
Br20 0.00003 -0.00093 -0.00360
Br21 0.00050 0.00272 -0.00062
Br22 0.00071 -0.00090 -0.00090
Lu1 0.01413 0.01020 -0.01152
Ta1 -0.00011 -0.00035 0.00743
Ta2 -0.00137 -0.00068 0.00570
Ta3 -0.00037 0.00071 0.00286

Br13 moved by 0.01500 0.00000 0.00000
Se1 0.00097 -0.00044 -0.00334
Br1 0.00026 -0.00007 0.00031
Br2 0.00028 -0.00110 -0.00003
Br3 0.01927 0.00321 0.00925
Br4 0.00260 0.00003 0.00586
Br5 -0.00094 0.00491 -0.00591
Br6 0.00101 -0.00067 0.00162
Br7 0.00082 -0.00147 0.00239
Br8 -0.00009 0.00038 0.00108
Br9 0.00413 -0.00896 0.00142
Br10 -0.00040 -0.00045 0.00033
Br11 -0.00033 0.00042 0.00001
Br12 0.00091 0.00130 0.00066
Br13 -0.07001 0.02961 -0.07042
Br14 0.00022 -0.00004 0.00082
Br15 -0.00193 0.00274 0.00224
Br16 0.00193 0.00220 0.00094
Br17 -0.00012 0.00051 -0.00043
Br18 -0.00007 0.00072 0.00176
Br19 -0.00006 0.00090 -0.00068
Br20 -0.00113 -0.00010 -0.00215
Br21 -0.00040 0.00034 0.00044
Br22 0.00329 0.00066 0.00047
Lu1 -0.00047 -0.00079 -0.00285
Ta1 0.03949 -0.03023 0.06073
Ta2 0.00188 -0.00317 -0.00076
Ta3 -0.00111 -0.00046 -0.00376

Br13 moved by -0.01500 0.00000 0.00000
Se1 0.00114 -0.00001 0.00185
Br1 -0.00017 -0.00005 -0.00143
Br2 0.00116 -0.00157 -0.00120
Br3 -0.02012 -0.00439 -0.00860
Br4 -0.00346 0.00032 -0.00825
Br5 0.00282 -0.00334 0.00586
Br6 0.00071 -0.00098 -0.00052
Br7 0.00002 -0.00078 0.00069
Br8 0.00059 0.00014 0.00020
Br9 -0.00507 0.00896 -0.00029
Br10 -0.00143 -0.00102 -0.00009
Br11 0.00047 0.00013 -0.00064
Br12 -0.00001 0.00135 -0.00104
Br13 0.07068 -0.02880 0.06901
Br14 0.00036 0.00152 -0.00043
Br15 -0.00145 0.00162 0.00160
Br16 -0.00300 -0.00169 -0.00100
Br17 0.00061 -0.00044 -0.00072
Br18 -0.00038 0.00019 -0.00028
Br19 0.00079 0.00125 -0.00144
Br20 0.00125 -0.00111 -0.00120
Br21 -0.00074 0.00050 -0.00054
Br22 -0.00284 -0.00033 -0.00179
Lu1 -0.00038 0.00005 0.00170
Ta1 -0.03935 0.02818 -0.05475
Ta2 -0.00216 0.00144 0.00389
Ta3 -0.00003 -0.00116 -0.00059

Br13 moved by 0.00674 0.01340 -0.00001
Se1 0.00109 -0.00010 0.00029
Br1 0.00013 -0.00022 -0.00081
Br2 0.00090 -0.00145 -0.00085
Br3 0.00939 -0.00264 0.00667
Br4 -0.00109 0.00133 -0.00495
Br5 0.00330 0.00892 -0.01251
Br6 0.00086 -0.00092 0.00007
Br7 0.00026 -0.00099 0.00121
Br8 0.00038 0.00021 0.00048
Br9 -0.00572 0.00573 -0.00085
Br10 -0.00091 -0.00068 0.00007
Br11 0.00024 0.00039 -0.00053
Br12 0.00028 0.00133 -0.00052
Br13 -0.00491 -0.04031 0.02600
Br14 -0.00007 0.00081 -0.00032
Br15 -0.00159 0.00195 0.00180
Br16 0.00244 0.00534 -0.00073
Br17 0.00029 -0.00016 -0.00052
Br18 -0.00029 0.00023 0.00044
Br19 0.00021 0.00076 -0.00106
Br20 0.00052 -0.00137 0.00263
Br21 -0.00063 0.00044 -0.00022
Br22 0.00183 -0.00040 -0.00039
Lu1 -0.00044 -0.00015 0.00025
Ta1 -0.00561 0.01908 -0.01721
Ta2 -0.00150 0.00119 0.00169
Ta3 0.00064 0.00165 -0.00011

Br13 moved by -0.00674 -0.01340 0.00001
Se1 0.00102 -0.00035 -0.00176
Br1 -0.00004 0.00010 -0.00032
Br2 0.00055 -0.00121 -0.00039
Br3 -0.01044 0.00130 -0.00632
Br4 0.00016 -0.00100 0.00251
Br5 -0.00151 -0.00752 0.01278
Br6 0.00086 -0.00073 0.00103
Br7 0.00058 -0.00126 0.00187
Br8 0.00012 0.00031 0.00080
Br9 0.00477 -0.00558 0.00200
Br10 -0.00091 -0.00079 0.00015
Br11 -0.00010 0.00016 -0.00010
Br12 0.00062 0.00132 0.00014
Br13 0.00601 0.03968 -0.02503
Br14 0.00063 0.00064 0.00073
Br15 -0.00179 0.00242 0.00204
Br16 -0.00345 -0.00482 0.00054
Br17 0.00020 0.00022 -0.00064
Br18 -0.00017 0.00068 0.00103
Br19 0.00052 0.00140 -0.00106
Br20 -0.00038 0.00014 -0.00595
Br21 -0.00051 0.00040 0.00012
Br22 -0.00137 0.00073 -0.00087
Lu1 -0.00041 -0.00059 -0.00138
Ta1 0.00560 -0.01956 0.02083
Ta2 0.00119 -0.00291 0.00147
Ta3 -0.00177 -0.00320 -0.00422

Br13 moved by 0.00007 -0.00001 0.01500
Se1 0.00093 -0.00066 -0.00562
Br1 0.00086 -0.00075 0.00150
Br2 -0.00011 -0.00088 0.00047
Br3 0.01142 0.00325 0.00199
Br4 0.00139 0.00068 0.00760
Br5 -0.00318 -0.01013 0.00952
Br6 0.00097 -0.00059 0.00276
Br7 0.00115 -0.00177 0.00313
Br8 -0.00039 0.00049 0.00146
Br9 0.00310 -0.00614 -0.00520
Br10 -0.00086 -0.00020 0.00236
Br11 -0.00018 0.00017 0.00027
Br12 0.00130 0.00128 0.00140
Br13 -0.07161 0.06554 -0.15065
Br14 0.00053 -0.00048 0.00163
Br15 -0.00213 0.00325 0.00253
Br16 0.00038 -0.00096 0.00327
Br17 -0.00018 0.00093 -0.00013
Br18 -0.00008 0.00113 0.00259
Br19 -0.00017 0.00072 -0.00054
Br20 0.00186 0.00129 0.00930
Br21 -0.00026 0.00026 0.00091
Br22 -0.00023 0.00263 0.00184
Lu1 -0.00043 -0.00124 -0.00483
Ta1 0.05559 -0.05444 0.12303
Ta2 0.00074 -0.00170 -0.00321
Ta3 -0.00042 -0.00170 -0.00738

Br13 moved by -0.00007 0.00001 -0.01500
Se1 0.00118 0.00021 0.00415
Br1 -0.00077 0.00063 -0.00262
Br2 0.00156 -0.00179 -0.00171
Br3 -0.01245 -0.00448 -0.00181
Br4 -0.00229 -0.00032 -0.00982
Br5 0.00492 0.01145 -0.00940
Br6 0.00075 -0.00106 -0.00167
Br7 -0.00031 -0.00048 -0.00006
Br8 0.00089 0.00004 -0.00018
Br9 -0.00406 0.00619 0.00613
Br10 -0.00098 -0.00130 -0.00222
Br11 0.00032 0.00039 -0.00090
Br12 -0.00040 0.00137 -0.00178
Br13 0.06858 -0.06181 0.14547
Br14 0.00002 0.00200 -0.00128
Br15 -0.00126 0.00111 0.00131
Br16 -0.00148 0.00142 -0.00331
Br17 0.00067 -0.00087 -0.00104
Br18 -0.00037 -0.00022 -0.00111
Br19 0.00090 0.00144 -0.00160
Br20 -0.00169 -0.00241 -0.01233
Br21 -0.00089 0.00058 -0.00101
Br22 0.00071 -0.00232 -0.00312
Lu1 -0.00042 0.00050 0.00370
Ta1 -0.05139 0.04963 -0.11324
Ta2 -0.00100 -0.00008 0.00641
Ta3 -0.00076 0.00015 0.00303

Br14 moved by 0.01500 0.00000 0.00000
Se1 0.00011 0.00071 -0.00047
Br1 -0.00011 0.00008 -0.00091
Br2 0.00105 -0.00145 -0.00143
Br3 -0.00113 -0.00105 0.00021
Br4 -0.00052 0.00000 -0.00186
Br5 0.00130 0.00104 -0.00023
Br6 0.00026 0.00193 -0.00402
Br7 0.00050 -0.00118 0.00156
Br8 0.00049 0.00015 0.00029
Br9 0.00015 -0.00071 0.00031
Br10 0.01833 0.00570 -0.00707
Br11 0.00012 0.00030 -0.00041
Br12 0.00059 0.00091 0.00041
Br13 0.00045 -0.00040 0.00052
Br14 -0.12685 -0.06923 0.00856
Br15 -0.00153 0.00192 0.00191
Br16 0.01732 0.00150 0.01152
Br17 0.00034 -0.00015 -0.00069
Br18 0.01567 -0.00240 -0.01033
Br19 0.00045 0.00114 -0.00118
Br20 0.00007 -0.00071 -0.00204
Br21 -0.00067 0.00043 -0.00032
Br22 -0.00236 0.00872 0.00190
Lu1 0.00151 -0.00001 0.00081
Ta1 0.00005 0.00060 0.00378
Ta2 -0.00025 -0.00075 0.00258
Ta3 0.07467 0.05291 -0.00340

Br14 moved by -0.01500 0.00000 0.00000
Se1 0.00199 -0.00116 -0.00104
Br1 0.00020 -0.00020 -0.00021
Br2 0.00039 -0.00122 0.00020
Br3 -0.00004 -0.00024 0.00005
Br4 -0.00037 0.00035 -0.00046
Br5 0.00055 0.00052 0.00020
Br6 0.00139 -0.00362 0.00518
Br7 0.00035 -0.00107 0.00152
Br8 0.00001 0.00038 0.00099
Br9 -0.00110 0.00078 0.00077
Br10 -0.01998 -0.00709 0.00726
Br11 0.00002 0.00026 -0.00022
Br12 0.00032 0.00174 -0.00077
Br13 0.00058 0.00032 0.00001
Br14 0.12229 0.06622 -0.00757
Br15 -0.00186 0.00245 0.00194
Br16 -0.01814 -0.00093 -0.01131
Br17 0.00015 0.00022 -0.00047
Br18 -0.01590 0.00323 0.01152
Br19 0.00028 0.00101 -0.00094
Br20 0.00008 -0.00049 -0.00126
Br21 -0.00047 0.00042 0.00023
Br22 0.00276 -0.00849 -0.00315
Lu1 -0.00234 -0.00074 -0.00199
Ta1 0.00006 -0.00171 0.00040
Ta2 -0.00003 -0.00100 0.00055
Ta3 -0.07120 -0.04994 -0.00143

Br14 moved by 0.00674 0.01340 -0.00001
Se1 0.00019 0.00097 -0.00054
Br1 -0.00010 0.00007 -0.00091
Br2 0.00111 -0.00182 -0.00119
Br3 -0.00119 -0.00117 0.00025
Br4 -0.00055 0.00001 -0.00199
Br5 0.00126 0.00097 -0.00016
Br6 0.00453 0.00503 -0.01215
Br7 0.00052 -0.00121 0.00163
Br8 0.00049 0.00014 0.00037
Br9 0.00016 -0.00059 0.00077
Br10 0.01675 0.01445 -0.00819
Br11 0.00011 0.00029 -0.00041
Br12 0.00065 0.00094 0.00084
Br13 -0.00019 0.00022 -0.00069
Br14 -0.11977 -0.10356 0.00955
Br15 -0.00150 0.00185 0.00190
Br16 0.01088 -0.00279 0.00877
Br17 0.00034 -0.00015 -0.00069
Br18 0.00455 -0.00290 -0.00165
Br19 0.00044 0.00113 -0.00117
Br20 0.00007 -0.00074 -0.00201
Br21 -0.00069 0.00034 -0.00031
Br22 0.00464 0.02155 0.00526
Lu1 -0.00028 0.00223 -0.00020
Ta1 0.00001 0.00104 0.00345
Ta2 -0.00026 -0.00070 0.00258
Ta3 0.07783 0.06440 -0.00308

Br14 moved by -0.00674 -0.01340 0.00001
Se1 0.00193 -0.00143 -0.00096
Br1 0.00019 -0.00019 -0.00021
Br2 0.00033 -0.00085 -0.00004
Br3 0.00003 -0.00012 0.00001
Br4 -0.00034 0.00033 -0.00032
Br5 0.00059 0.00058 0.00014
Br6 -0.00280 -0.00659 0.01307
Br7 0.00033 -0.00104 0.00145
Br8 0.00001 0.00039 0.00091
Br9 -0.00109 0.00061 0.00029
Br10 -0.01833 -0.01576 0.00833
Br11 0.00003 0.00027 -0.00022
Br12 0.00025 0.00172 -0.00121
Br13 0.00126 -0.00033 0.00129
Br14 0.11327 0.10048 -0.00845
Br15 -0.00189 0.00252 0.00195
Br16 -0.01195 0.00318 -0.00878
Br17 0.00015 0.00022 -0.00047
Br18 -0.00515 0.00379 0.00316
Br19 0.00028 0.00102 -0.00095
Br20 0.00008 -0.00046 -0.00129
Br21 -0.00045 0.00051 0.00021
Br22 -0.00405 -0.02074 -0.00634
Lu1 -0.00056 -0.00298 -0.00098
Ta1 0.00005 -0.00208 0.00071
Ta2 -0.00002 -0.00105 0.00055
Ta3 -0.07217 -0.06199 -0.00186

Br14 moved by 0.00007 -0.00001 0.01500
Se1 0.00092 -0.00033 -0.00230
Br1 0.00032 -0.00032 0.00003
Br2 0.00033 -0.00112 -0.00016
Br3 -0.00051 -0.00054 0.00011
Br4 -0.00039 0.00039 -0.00022
Br5 0.00075 0.00070 0.00009
Br6 -0.00481 -0.01002 0.01070
Br7 0.00067 -0.00134 0.00204
Br8 0.00010 0.00025 0.00080
Br9 -0.00089 0.00144 0.00242
Br10 0.00055 0.00035 0.00307
Br11 -0.00005 0.00023 -0.00012
Br12 0.00057 0.00132 0.00178
Br13 0.00117 -0.00098 0.00176
Br14 0.00794 0.00660 -0.03044
Br15 -0.00183 0.00257 0.00217
Br16 0.00809 0.00311 0.00176
Br17 0.00008 0.00037 -0.00038
Br18 -0.00912 0.00193 0.00455
Br19 0.00019 0.00092 -0.00080
Br20 0.00011 -0.00044 -0.00098
Br21 -0.00049 0.00041 0.00012
Br22 0.00238 0.00414 -0.00208
Lu1 -0.00040 -0.00175 -0.00122
Ta1 0.00070 -0.00161 0.00058
Ta2 0.00006 -0.00098 -0.00033
Ta3 -0.00643 -0.00530 0.00706

Br14 moved by -0.00007 0.00001 -0.01500
Se1 0.00120 -0.00013 0.00078
Br1 -0.00023 0.00020 -0.00114
Br2 0.00111 -0.00155 -0.00106
Br3 -0.00064 -0.00074 0.00014
Br4 -0.00050 -0.00004 -0.00208
Br5 0.00110 0.00085 -0.00011
Br6 0.00663 0.00863 -0.00978
Br7 0.00018 -0.00091 0.00105
Br8 0.00040 0.00027 0.00048
Br9 -0.00007 -0.00132 -0.00124
Br10 -0.00253 -0.00191 -0.00274
Br11 0.00019 0.00032 -0.00051
Br12 0.00034 0.00131 -0.00225
Br13 -0.00008 0.00083 -0.00115
Br14 -0.00709 -0.00482 0.03087
Br15 -0.00156 0.00180 0.00168
Br16 -0.00908 -0.00262 -0.00184
Br17 0.00041 -0.00029 -0.00077
Br18 0.00876 -0.00104 -0.00304
Br19 0.00054 0.00123 -0.00132
Br20 0.00004 -0.00076 -0.00231
Br21 -0.00065 0.00044 -0.00021
Br22 -0.00190 -0.00385 0.00078
Lu1 -0.00044 0.00101 0.00002
Ta1 -0.00061 0.00049 0.00358
Ta2 -0.00034 -0.00078 0.00344
Ta3 0.00483 0.00335 -0.01128

Br15 moved by 0.01500 0.00000 0.00000
Se1 0.02952 -0.02374 -0.01949
Br1 0.00454 0.00043 0.00207
Br2 0.00518 -0.00622 -0.00279
Br3 -0.00047 -0.00057 -0.00004
Br4 -0.00034 0.00005 -0.00176
Br5 0.00102 0.00082 -0.00017
Br6 0.00107 -0.00094 -0.00003
Br7 0.00523 -0.00976 0.00451
Br8 0.00800 -0.00298 -0.00382
Br9 -0.00035 -0.00020 0.00040
Br10 -0.00061 -0.00057 -0.00022
Br11 0.00033 0.00024 -0.00030
Br12 0.00025 0.00161 0.00086
Br13 0.00029 0.00019 -0.00016
Br14 0.00044 0.00086 0.00006
Br15 -0.04920 0.03756 0.02293
Br16 -0.00076 0.00047 -0.00048
Br17 0.00112 -0.00012 -0.00230
Br18 -0.00016 0.00038 0.00041
Br19 0.00161 0.00144 -0.00199
Br20 0.00014 -0.00068 -0.00208
Br21 -0.00145 0.00494 0.00240
Br22 0.00040 -0.00005 -0.00078
Lu1 -0.00280 -0.00143 -0.00119
Ta1 0.00000 -0.00056 0.00357
Ta2 -0.00206 -0.00009 0.00095
Ta3 -0.00094 -0.00109 -0.00057

Br15 moved by -0.01500 0.00000 0.00000
Se1 -0.02762 0.02414 0.01845
Br1 -0.00455 -0.00061 -0.00327
Br2 -0.00370 0.00355 0.00158
Br3 -0.00068 -0.00071 0.00030
Br4 -0.00055 0.00029 -0.00056
Br5 0.00083 0.00073 0.00013
Br6 0.00066 -0.00071 0.00114
Br7 -0.00440 0.00764 -0.00138
Br8 -0.00763 0.00369 0.00536
Br9 -0.00060 0.00027 0.00068
Br10 -0.00121 -0.00090 0.00044
Br11 -0.00018 0.00032 -0.00032
Br12 0.00065 0.00102 -0.00126
Br13 0.00077 -0.00028 0.00071
Br14 0.00011 0.00060 0.00034
Br15 0.04626 -0.03424 -0.01967
Br16 -0.00034 -0.00001 0.00041
Br17 -0.00063 0.00018 0.00113
Br18 -0.00030 0.00053 0.00108
Br19 -0.00086 0.00073 -0.00016
Br20 0.00001 -0.00052 -0.00122
Br21 0.00034 -0.00410 -0.00250
Br22 0.00008 0.00040 -0.00046
Lu1 0.00193 0.00064 0.00003
Ta1 0.00008 -0.00054 0.00061
Ta2 0.00170 -0.00165 0.00213
Ta3 -0.00019 -0.00049 -0.00372

Br15 moved by 0.00674 0.01340 -0.00001
Se1 -0.00897 0.04257 0.02142
Br1 0.00291 -0.00075 0.00336
Br2 -0.00685 0.00413 0.00230
Br3 -0.00072 -0.00074 0.00039
Br4 -0.00045 0.00028 -0.00021
Br5 0.00074 0.00067 0.00027
Br6 0.00061 -0.00100 0.00173
Br7 -0.00515 0.00403 -0.00170
Br8 0.00250 -0.00433 -0.00104
Br9 -0.00068 0.00042 0.00078
Br10 -0.00128 -0.00096 0.00058
Br11 -0.00041 -0.00021 0.00007
Br12 0.00003 0.00161 0.00128
Br13 0.00092 -0.00042 0.00103
Br14 0.00011 0.00057 0.00048
Br15 0.00945 -0.06398 -0.02356
Br16 -0.00017 -0.00017 0.00072
Br17 0.00148 0.00104 -0.00311
Br18 -0.00027 0.00044 0.00124
Br19 0.00021 0.00152 0.00041
Br20 0.00028 -0.00042 -0.00075
Br21 0.00368 0.01065 0.00409
Br22 0.00002 0.00054 -0.00036
Lu1 0.00284 0.00390 -0.00157
Ta1 0.00011 -0.00049 -0.00035
Ta2 -0.00056 0.00137 -0.00279
Ta3 -0.00037 -0.00028 -0.00471

Br15 moved by -0.00674 -0.01340 0.00001
Se1 0.01021 -0.04186 -0.02210
Br1 -0.00289 0.00065 -0.00452
Br2 0.00831 -0.00679 -0.00347
Br3 -0.00043 -0.00054 -0.00013
Br4 -0.00043 0.00006 -0.00210
Br5 0.00111 0.00088 -0.00030
Br6 0.00112 -0.00065 -0.00062
Br7 0.00592 -0.00627 0.00479
Br8 -0.00207 0.00479 0.00236
Br9 -0.00027 -0.00034 0.00031
Br10 -0.00054 -0.00050 -0.00035
Br11 0.00056 0.00078 -0.00070
Br12 0.00086 0.00101 -0.00166
Br13 0.00014 0.00034 -0.00048
Br14 0.00043 0.00089 -0.00008
Br15 -0.01174 0.06690 0.02647
Br16 -0.00093 0.00064 -0.00078
Br17 -0.00099 -0.00090 0.00190
Br18 -0.00019 0.00047 0.00024
Br19 0.00054 0.00065 -0.00256
Br20 -0.00013 -0.00078 -0.00255
Br21 -0.00487 -0.00950 -0.00402
Br22 0.00046 -0.00019 -0.00088
Lu1 -0.00369 -0.00464 0.00041
Ta1 -0.00002 -0.00061 0.00452
Ta2 0.00026 -0.00320 0.00591
Ta3 -0.00075 -0.00129 0.00041

Br15 moved by 0.00007 -0.00001 0.01500
Se1 -0.01576 0.02944 0.03633
Br1 0.00309 -0.00036 0.00273
Br2 -0.00443 0.00230 0.00502
Br3 -0.00066 -0.00071 0.00032
Br4 -0.00039 0.00037 -0.00043
Br5 0.00088 0.00077 0.00014
Br6 0.00070 -0.00069 0.00119
Br7 0.00182 -0.00436 -0.00492
Br8 -0.00239 0.00159 0.00288
Br9 -0.00064 0.00037 0.00074
Br10 -0.00118 -0.00088 0.00047
Br11 -0.00057 0.00001 -0.00010
Br12 -0.00011 0.00602 0.00635
Br13 0.00085 -0.00033 0.00088
Br14 0.00026 0.00071 0.00044
Br15 0.01964 -0.03700 -0.05043
Br16 -0.00024 -0.00007 0.00052
Br17 -0.00149 -0.00022 0.00239
Br18 -0.00029 0.00051 0.00090
Br19 0.00106 0.00255 0.00021
Br20 0.00029 -0.00028 -0.00095
Br21 0.00074 0.00208 -0.00095
Br22 0.00006 0.00048 -0.00044
Lu1 0.00154 0.00143 0.00113
Ta1 0.00000 -0.00065 0.00015
Ta2 -0.00226 -0.00254 -0.00053
Ta3 -0.00053 -0.00056 -0.00404

Br15 moved by -0.00007 0.00001 -0.01500
Se1 0.01726 -0.02878 -0.03771
Br1 -0.00307 0.00024 -0.00393
Br2 0.00584 -0.00485 -0.00618
Br3 -0.00050 -0.00058 -0.00006
Br4 -0.00050 -0.00003 -0.00189
Br5 0.00097 0.00079 -0.00017
Br6 0.00103 -0.00096 -0.00008
Br7 -0.00093 0.00201 0.00804
Br8 0.00282 -0.00102 -0.00157
Br9 -0.00031 -0.00029 0.00035
Br10 -0.00064 -0.00059 -0.00024
Br11 0.00072 0.00055 -0.00053
Br12 0.00104 -0.00320 -0.00635
Br13 0.00021 0.00025 -0.00033
Br14 0.00029 0.00075 -0.00004
Br15 -0.02242 0.04003 0.05382
Br16 -0.00086 0.00053 -0.00058
Br17 0.00204 0.00032 -0.00365
Br18 -0.00016 0.00040 0.00057
Br19 -0.00038 -0.00046 -0.00235
Br20 -0.00014 -0.00093 -0.00235
Br21 -0.00187 -0.00125 0.00082
Br22 0.00041 -0.00013 -0.00079
Lu1 -0.00245 -0.00221 -0.00224
Ta1 0.00009 -0.00045 0.00402
Ta2 0.00210 0.00086 0.00369
Ta3 -0.00060 -0.00102 -0.00026

Br16 moved by 0.01500 0.00000 0.00000
Se1 0.00102 -0.00042 -0.00314
Br1 0.00052 -0.00051 0.00037
Br2 0.00040 -0.00103 -0.00005
Br3 -0.00063 -0.00147 0.00079
Br4 -0.00033 0.00042 -0.00015
Br5 0.00153 0.00119 0.00019
Br6 0.00377 -0.00133 0.00735
Br7 0.00074 -0.00144 0.00226
Br8 -0.00013 0.00030 0.00103
Br9 0.00231 0.00052 0.00152
Br10 -0.00298 0.00304 -0.00563
Br11 -0.00012 0.00019 0.00002
Br12 0.00085 0.00146 0.00059
Br13 0.00298 0.00199 0.00120
Br14 0.01787 0.00456 0.00852
Br15 -0.00190 0.00272 0.00223
Br16 -0.06828 0.02899 -0.06741
Br17 -0.00001 0.00054 -0.00027
Br18 -0.00141 0.00044 0.00024
Br19 0.00012 0.00084 -0.00062
Br20 0.00026 -0.00038 -0.00054
Br21 -0.00040 0.00043 0.00046
Br22 0.00556 -0.00994 0.00069
Lu1 0.00064 -0.00233 -0.00237
Ta1 -0.00057 -0.00047 0.00070
Ta2 0.00000 -0.00086 -0.00154
Ta3 0.03819 -0.02746 0.05357

Br16 moved by -0.01500 0.00000 0.00000
Se1 0.00110 -0.00004 0.00163
Br1 -0.00043 0.00039 -0.00149
Br2 0.00104 -0.00163 -0.00118
Br3 -0.00055 0.00017 -0.00052
Br4 -0.00056 -0.00007 -0.00216
Br5 0.00033 0.00038 -0.00023
Br6 -0.00208 -0.00033 -0.00617
Br7 0.00011 -0.00082 0.00082
Br8 0.00062 0.00022 0.00026
Br9 -0.00324 -0.00043 -0.00034
Br10 0.00114 -0.00452 0.00589
Br11 0.00026 0.00036 -0.00065
Br12 0.00006 0.00119 -0.00096
Br13 -0.00195 -0.00212 -0.00064
Br14 -0.01759 -0.00319 -0.00848
Br15 -0.00149 0.00165 0.00161
Br16 0.06755 -0.02941 0.06926
Br17 0.00049 -0.00047 -0.00089
Br18 0.00098 0.00049 0.00132
Br19 0.00061 0.00131 -0.00150
Br20 -0.00011 -0.00082 -0.00275
Br21 -0.00073 0.00041 -0.00055
Br22 -0.00510 0.01039 -0.00197
Lu1 -0.00149 0.00158 0.00120
Ta1 0.00068 -0.00059 0.00350
Ta2 -0.00028 -0.00089 0.00466
Ta3 -0.03937 0.02677 -0.05967

Br16 moved by 0.00674 0.01340 -0.00001
Se1 0.00110 0.00007 0.00032
Br1 -0.00012 0.00009 -0.00090
Br2 0.00083 -0.00168 -0.00077
Br3 -0.00099 -0.00044 -0.00053
Br4 -0.00043 0.00009 -0.00161
Br5 0.00094 0.00086 0.00009
Br6 0.00046 0.00035 -0.00236
Br7 0.00025 -0.00099 0.00117
Br8 0.00031 0.00031 0.00063
Br9 0.00093 -0.00051 0.00070
Br10 0.00140 0.00690 -0.01211
Br11 0.00015 0.00031 -0.00044
Br12 0.00037 0.00140 -0.00056
Br13 0.00334 0.00506 -0.00031
Br14 0.00926 -0.00104 0.00653
Br15 -0.00157 0.00191 0.00179
Br16 -0.00495 -0.03853 0.02235
Br17 0.00034 -0.00016 -0.00069
Br18 -0.00042 0.00023 0.00596
Br19 0.00043 0.00113 -0.00122
Br20 0.00003 -0.00081 -0.00198
Br21 -0.00054 0.00039 -0.00004
Br22 -0.00583 0.00612 -0.00238
Lu1 -0.00125 0.00083 -0.00077
Ta1 0.00134 0.00180 0.00423
Ta2 -0.00025 -0.00080 0.00265
Ta3 -0.00511 0.01710 -0.01972

Br16 moved by -0.00674 -0.01340 0.00001
Se1 0.00102 -0.00052 -0.00184
Br1 0.00021 -0.00022 -0.00021
Br2 0.00061 -0.00098 -0.00045
Br3 -0.00017 -0.00085 0.00079
Br4 -0.00046 0.00026 -0.00070
Br5 0.00092 0.00070 -0.00011
Br6 0.00131 -0.00199 0.00360
Br7 0.00060 -0.00127 0.00193
Br8 0.00018 0.00022 0.00066
Br9 -0.00187 0.00061 0.00041
Br10 -0.00317 -0.00823 0.01207
Br11 -0.00001 0.00024 -0.00018
Br12 0.00054 0.00126 0.00019
Br13 -0.00236 -0.00520 0.00100
Br14 -0.00882 0.00254 -0.00622
Br15 -0.00182 0.00246 0.00206
Br16 0.00380 0.03951 -0.02287
Br17 0.00014 0.00024 -0.00046
Br18 -0.00002 0.00070 -0.00446
Br19 0.00029 0.00101 -0.00090
Br20 0.00012 -0.00039 -0.00131
Br21 -0.00060 0.00046 -0.00005
Br22 0.00629 -0.00584 0.00109
Lu1 0.00042 -0.00160 -0.00041
Ta1 -0.00125 -0.00292 -0.00004
Ta2 -0.00004 -0.00096 0.00045
Ta3 0.00411 -0.01926 0.01598

Br16 moved by 0.00007 -0.00001 0.01500
Se1 0.00091 -0.00073 -0.00564
Br1 0.00098 -0.00095 0.00130
Br2 -0.00008 -0.00087 0.00034
Br3 -0.00030 -0.00208 0.00175
Br4 -0.00038 0.00057 0.00107
Br5 0.00123 0.00170 0.00274
Br6 0.00298 -0.00098 0.00962
Br7 0.00115 -0.00178 0.00311
Br8 -0.00046 0.00046 0.00163
Br9 -0.00105 0.00245 0.00290
Br10 -0.00506 -0.01096 0.00925
Br11 -0.00034 0.00011 0.00034
Br12 0.00141 0.00133 0.00141
Br13 0.00151 -0.00123 0.00356
Br14 0.01171 0.00480 0.00202
Br15 -0.00214 0.00326 0.00248
Br16 -0.06722 0.05813 -0.14622
Br17 -0.00026 0.00106 0.00004
Br18 0.00113 0.00399 0.01395
Br19 -0.00014 0.00063 -0.00020
Br20 0.00028 -0.00001 0.00050
Br21 -0.00009 0.00037 0.00127
Br22 0.00419 -0.00630 -0.00609
Lu1 0.00001 -0.00195 -0.00469
Ta1 0.00001 -0.00171 -0.00305
Ta2 0.00028 -0.00096 -0.00456
Ta3 0.04973 -0.04835 0.11118

Br16 moved by -0.00007 0.00001 -0.01500
Se1 0.00120 0.00027 0.00410
Br1 -0.00088 0.00082 -0.00241
Br2 0.00152 -0.00180 -0.00157
Br3 -0.00086 0.00073 -0.00144
Br4 -0.00051 -0.00022 -0.00337
Br5 0.00064 -0.00010 -0.00266
Br6 -0.00127 -0.00067 -0.00860
Br7 -0.00030 -0.00047 -0.00002
Br8 0.00095 0.00007 -0.00035
Br9 0.00010 -0.00234 -0.00177
Br10 0.00335 0.00972 -0.00916
Br11 0.00048 0.00045 -0.00097
Br12 -0.00050 0.00132 -0.00177
Br13 -0.00045 0.00115 -0.00302
Br14 -0.01128 -0.00341 -0.00155
Br15 -0.00125 0.00112 0.00137
Br16 0.07019 -0.06132 0.15201
Br17 0.00075 -0.00098 -0.00119
Br18 -0.00160 -0.00323 -0.01282
Br19 0.00086 0.00152 -0.00192
Br20 -0.00014 -0.00119 -0.00379
Br21 -0.00104 0.00047 -0.00137
Br22 -0.00369 0.00665 0.00501
Lu1 -0.00088 0.00122 0.00349
Ta1 0.00013 0.00058 0.00726
Ta2 -0.00056 -0.00080 0.00765
Ta3 -0.05496 0.05041 -0.12116

Br17 moved by 0.01500 0.00000 0.00000
Se1 0.00018 -0.00043 0.00090
Br1 0.00475 -0.00826 0.00315
Br2 0.00092 -0.00139 -0.00092
Br3 -0.00105 -0.00073 0.00000
Br4 0.00296 -0.00572 -0.00593
Br5 0.00084 0.00078 -0.00025
Br6 0.00080 -0.00089 -0.00012
Br7 0.00335 -0.00151 0.00046
Br8 0.00071 0.00045 0.00040
Br9 -0.00065 0.00011 0.00007
Br10 -0.00078 -0.00066 -0.00008
Br11 0.01802 -0.00316 -0.00981
Br12 0.00038 0.00133 -0.00049
Br13 0.00016 0.00019 -0.00014
Br14 0.00037 0.00078 0.00004
Br15 -0.00082 0.00312 0.00017
Br16 -0.00080 0.00047 -0.00053
Br17 -0.06657 0.06485 0.03720
Br18 -0.00025 0.00033 0.00018
Br19 -0.00177 0.00727 0.00047
Br20 -0.00129 0.00017 -0.00103
Br21 -0.00057 0.00069 -0.00058
Br22 0.00038 -0.00009 -0.00081
Lu1 -0.00030 -0.00034 0.00075
Ta1 0.00186 -0.00218 0.00410
Ta2 0.03979 -0.05437 -0.02671
Ta3 -0.00062 -0.00080 -0.00050

Br17 moved by -0.01500 0.00000 0.00000
Se1 0.00197 -0.00004 -0.00239
Br1 -0.00465 0.00806 -0.00427
Br2 0.00052 -0.00127 -0.00031
Br3 -0.00011 -0.00056 0.00026
Br4 -0.00382 0.00612 0.00364
Br5 0.00101 0.00078 0.00022
Br6 0.00093 -0.00076 0.00123
Br7 -0.00256 -0.00070 0.00271
Br8 -0.00022 0.00007 0.00088
Br9 -0.00030 -0.00004 0.00102
Br10 -0.00103 -0.00081 0.00031
Br11 -0.01759 0.00356 0.00883
Br12 0.00052 0.00132 0.00011
Br13 0.00090 -0.00028 0.00070
Br14 0.00018 0.00067 0.00037
Br15 -0.00258 0.00125 0.00371
Br16 -0.00030 0.00000 0.00047
Br17 0.06671 -0.06295 -0.03735
Br18 -0.00020 0.00058 0.00130
Br19 0.00253 -0.00507 -0.00260
Br20 0.00141 -0.00133 -0.00220
Br21 -0.00057 0.00015 0.00048
Br22 0.00009 0.00045 -0.00043
Lu1 -0.00056 -0.00039 -0.00191
Ta1 -0.00176 0.00109 0.00006
Ta2 -0.04003 0.05088 0.02896
Ta3 -0.00051 -0.00077 -0.00381

Br17 moved by 0.00674 0.01340 -0.00001
Se1 0.00213 0.00091 -0.00351
Br1 -0.00592 0.00597 -0.00467
Br2 0.00050 -0.00129 -0.00027
Br3 -0.00091 -0.00089 0.00039
Br4 -0.00250 0.00662 0.00365
Br5 0.00077 0.00038 0.00042
Br6 0.00095 -0.00074 0.00142
Br7 0.00098 -0.00253 0.00341
Br8 -0.00019 0.00007 0.00088
Br9 -0.00052 0.00030 0.00114
Br10 -0.00108 -0.00084 0.00038
Br11 0.00383 -0.00447 -0.00259
Br12 0.00076 0.00126 0.00042
Br13 0.00079 -0.00034 0.00089
Br14 0.00015 0.00065 0.00042
Br15 -0.00142 0.00361 0.00089
Br16 -0.00021 -0.00009 0.00065
Br17 0.02642 -0.09982 -0.03616
Br18 -0.00019 0.00063 0.00148
Br19 0.00765 0.02229 0.00139
Br20 -0.00059 0.00039 0.00257
Br21 -0.00058 0.00020 0.00124
Br22 0.00005 0.00052 -0.00037
Lu1 -0.00062 -0.00046 -0.00219
Ta1 -0.00038 0.00066 -0.00030
Ta2 -0.02937 0.06773 0.03278
Ta3 -0.00049 -0.00075 -0.00434

Br17 moved by -0.00674 -0.01340 0.00001
Se1 -0.00003 -0.00126 0.00200
Br1 0.00599 -0.00601 0.00356
Br2 0.00095 -0.00138 -0.00097
Br3 -0.00024 -0.00040 -0.00013
Br4 0.00155 -0.00626 -0.00594
Br5 0.00109 0.00118 -0.00045
Br6 0.00078 -0.00091 -0.00030
Br7 -0.00013 0.00026 -0.00030
Br8 0.00069 0.00044 0.00040
Br9 -0.00043 -0.00023 -0.00005
Br10 -0.00074 -0.00063 -0.00015
Br11 -0.00373 0.00505 0.00196
Br12 0.00015 0.00138 -0.00078
Br13 0.00027 0.00025 -0.00033
Br14 0.00040 0.00081 -0.00002
Br15 -0.00195 0.00070 0.00297
Br16 -0.00089 0.00055 -0.00071
Br17 -0.02775 0.10180 0.03636
Br18 -0.00026 0.00028 0.00001
Br19 -0.00693 -0.02058 -0.00371
Br20 0.00074 -0.00153 -0.00585
Br21 -0.00056 0.00063 -0.00132
Br22 0.00042 -0.00017 -0.00086
Lu1 -0.00024 -0.00028 0.00103
Ta1 0.00047 -0.00178 0.00447
Ta2 0.03101 -0.07110 -0.03093
Ta3 -0.00063 -0.00082 0.00002

Br17 moved by 0.00007 -0.00001 0.01500
Se1 0.00188 0.00008 -0.00310
Br1 0.00104 -0.00224 -0.00612
Br2 0.00050 -0.00124 -0.00032
Br3 -0.00080 -0.00064 0.00010
Br4 0.00013 -0.00044 0.00323
Br5 0.00121 0.00116 -0.00012
Br6 0.00093 -0.00074 0.00134
Br7 -0.00036 -0.00177 0.00400
Br8 -0.00037 0.00017 0.00084
Br9 -0.00099 0.00097 0.00089
Br10 -0.00106 -0.00083 0.00036
Br11 -0.00903 0.00250 0.00242
Br12 0.00077 0.00129 0.00041
Br13 0.00068 -0.00005 0.00074
Br14 0.00016 0.00066 0.00040
Br15 -0.00344 0.00021 0.00500
Br16 -0.00024 -0.00005 0.00059
Br17 0.03680 -0.05827 -0.05783
Br18 -0.00020 0.00063 0.00141
Br19 0.00249 0.00564 -0.00293
Br20 -0.00191 0.00694 0.00997
Br21 -0.00039 0.00101 0.00215
Br22 0.00006 0.00050 -0.00039
Lu1 -0.00051 -0.00059 -0.00196
Ta1 0.00162 -0.00311 0.00171
Ta2 -0.02851 0.04898 0.04138
Ta3 -0.00050 -0.00077 -0.00417

Br17 moved by -0.00007 0.00001 -0.01500
Se1 0.00025 -0.00053 0.00155
Br1 -0.00096 0.00213 0.00496
Br2 0.00094 -0.00142 -0.00091
Br3 -0.00036 -0.00064 0.00017
Br4 -0.00108 0.00094 -0.00552
Br5 0.00063 0.00039 0.00010
Br6 0.00079 -0.00091 -0.00020
Br7 0.00119 -0.00050 -0.00086
Br8 0.00085 0.00035 0.00045
Br9 0.00004 -0.00091 0.00020
Br10 -0.00076 -0.00064 -0.00012
Br11 0.00926 -0.00195 -0.00303
Br12 0.00014 0.00136 -0.00077
Br13 0.00039 -0.00004 -0.00016
Br14 0.00038 0.00079 0.00001
Br15 -0.00002 0.00408 -0.00104
Br16 -0.00085 0.00051 -0.00063
Br17 -0.03697 0.05967 0.05657
Br18 -0.00025 0.00029 0.00009
Br19 -0.00174 -0.00339 0.00084
Br20 0.00209 -0.00835 -0.01364
Br21 -0.00075 -0.00014 -0.00213
Br22 0.00041 -0.00014 -0.00083
Lu1 -0.00035 -0.00016 0.00076
Ta1 -0.00157 0.00205 0.00236
Ta2 0.02889 -0.05206 -0.03802
Ta3 -0.00062 -0.00080 -0.00019

Br18 moved by 0.01500 0.00000 0.00000
Se1 -0.00063 0.00015 -0.00126
Br1 0.00008 -0.00006 -0.00051
Br2 0.00093 -0.00012 -0.00308
Br3 -0.00058 -0.00064 0.00015
Br4 -0.00043 0.00018 -0.00109
Br5 0.00097 0.00080 0.00002
Br6 0.00517 -0.00916 0.00254
Br7 0.00065 -0.00139 0.00197
Br8 0.00063 0.00034 -0.00050
Br9 -0.00038 -0.00007 0.00054
Br10 -0.00109 0.00703 0.00210
Br11 0.00006 0.00028 -0.00029
Br12 0.00535 0.00137 0.00188
Br13 0.00068 -0.00018 0.00042
Br14 0.01592 -0.00173 -0.00864
Br15 -0.00162 0.00210 0.00186
Br16 -0.00174 0.00061 0.00132
Br17 0.00022 0.00008 -0.00055
Br18 -0.05328 0.02849 -0.01388
Br19 0.00034 0.00104 -0.00102
Br20 0.00009 -0.00059 -0.00155
Br21 0.00126 0.00020 0.00158
Br22 0.00365 -0.00425 -0.00085
Lu1 0.01292 -0.01222 0.02518
Ta1 -0.00023 -0.00038 0.00184
Ta2 -0.00011 -0.00091 0.00136
Ta3 0.01117 -0.01098 -0.00952

Br18 moved by -0.01500 0.00000 0.00000
Se1 0.00272 -0.00062 -0.00022
Br1 0.00001 -0.00006 -0.00061
Br2 0.00051 -0.00254 0.00183
Br3 -0.00058 -0.00064 0.00011
Br4 -0.00046 0.00017 -0.00123
Br5 0.00088 0.00076 -0.00005
Br6 -0.00347 0.00760 -0.00145
Br7 0.00019 -0.00086 0.00111
Br8 -0.00014 0.00019 0.00178
Br9 -0.00057 0.00015 0.00055
Br10 -0.00078 -0.00856 -0.00188
Br11 0.00008 0.00028 -0.00034
Br12 -0.00445 0.00126 -0.00238
Br13 0.00038 0.00010 0.00013
Br14 -0.01565 0.00330 0.00938
Br15 -0.00177 0.00227 0.00199
Br16 0.00064 -0.00015 -0.00142
Br17 0.00027 -0.00001 -0.00060
Br18 0.05298 -0.02821 0.01537
Br19 0.00039 0.00111 -0.00110
Br20 0.00006 -0.00062 -0.00175
Br21 -0.00238 0.00064 -0.00164
Br22 -0.00317 0.00451 -0.00043
Lu1 -0.01358 0.01163 -0.02681
Ta1 0.00032 -0.00073 0.00232
Ta2 -0.00018 -0.00084 0.00177
Ta3 -0.01228 0.00988 0.00556

Br18 moved by 0.00674 0.01340 -0.00001
Se1 0.00116 0.00212 -0.00322
Br1 0.00031 -0.00030 -0.00005
Br2 0.00143 -0.00028 -0.00361
Br3 -0.00072 -0.00075 0.00034
Br4 -0.00040 0.00029 -0.00053
Br5 0.00083 0.00073 0.00019
Br6 -0.00479 0.00439 -0.00270
Br7 0.00079 -0.00173 0.00248
Br8 -0.00032 0.00015 0.00260
Br9 -0.00055 0.00016 0.00069
Br10 0.00581 0.01979 0.00515
Br11 -0.00004 0.00023 -0.00013
Br12 0.00349 0.00038 0.00321
Br13 0.00083 -0.00045 0.00094
Br14 0.00490 -0.00248 -0.00253
Br15 -0.00173 0.00217 0.00195
Br16 -0.00111 0.00016 0.00380
Br17 0.00012 0.00029 -0.00042
Br18 0.00138 -0.05262 -0.00304
Br19 0.00021 0.00091 -0.00081
Br20 0.00011 -0.00049 -0.00100
Br21 -0.00075 0.00060 -0.00015
Br22 -0.00350 0.00776 -0.00006
Lu1 -0.00640 0.00721 -0.01020
Ta1 -0.00003 -0.00031 0.00031
Ta2 -0.00002 -0.00083 -0.00011
Ta3 -0.00102 0.01290 0.00687

Br18 moved by -0.00674 -0.01340 0.00001
Se1 0.00093 -0.00261 0.00173
Br1 -0.00022 0.00018 -0.00107
Br2 0.00002 -0.00236 0.00233
Br3 -0.00043 -0.00054 -0.00008
Br4 -0.00049 0.00005 -0.00178
Br5 0.00102 0.00083 -0.00022
Br6 0.00650 -0.00610 0.00378
Br7 0.00006 -0.00051 0.00059
Br8 0.00083 0.00038 -0.00134
Br9 -0.00041 -0.00009 0.00040
Br10 -0.00756 -0.02074 -0.00472
Br11 0.00019 0.00033 -0.00050
Br12 -0.00263 0.00229 -0.00363
Br13 0.00023 0.00036 -0.00039
Br14 -0.00427 0.00394 0.00290
Br15 -0.00166 0.00220 0.00190
Br16 0.00000 0.00027 -0.00385
Br17 0.00036 -0.00022 -0.00074
Br18 -0.00153 0.05291 0.00360
Br19 0.00052 0.00124 -0.00131
Br20 0.00004 -0.00071 -0.00230
Br21 -0.00035 0.00024 0.00011
Br22 0.00405 -0.00740 -0.00120
Lu1 0.00559 -0.00822 0.00931
Ta1 0.00012 -0.00080 0.00384
Ta2 -0.00026 -0.00092 0.00323
Ta3 -0.00065 -0.01403 -0.01058

Br18 moved by 0.00007 -0.00001 0.01500
Se1 0.00105 -0.00124 -0.00398
Br1 0.00114 -0.00107 0.00160
Br2 -0.00209 -0.00479 0.00349
Br3 -0.00102 -0.00085 0.00081
Br4 -0.00028 0.00072 0.00136
Br5 0.00068 0.00074 0.00077
Br6 0.00226 -0.00429 -0.00719
Br7 0.00098 -0.00158 0.00260
Br8 -0.00057 0.00163 0.00449
Br9 -0.00109 0.00121 0.00118
Br10 0.00200 0.00673 -0.00158
Br11 -0.00043 0.00003 0.00044
Br12 0.00392 0.00235 0.00221
Br13 0.00155 -0.00088 0.00212
Br14 -0.01065 0.00353 0.00400
Br15 -0.00203 0.00291 0.00209
Br16 -0.00109 0.00646 0.01365
Br17 -0.00032 0.00114 0.00008
Br18 -0.01413 0.00310 -0.09443
Br19 -0.00013 0.00061 -0.00016
Br20 0.00023 -0.00010 0.00096
Br21 0.00298 -0.00096 0.00598
Br22 -0.00391 0.00696 0.00476
Lu1 0.01704 -0.01432 0.04595
Ta1 0.00018 -0.00099 -0.00448
Ta2 0.00022 -0.00085 -0.00534
Ta3 0.00351 -0.00624 0.01864

Br18 moved by -0.00007 0.00001 -0.01500
Se1 0.00107 0.00081 0.00245
Br1 -0.00106 0.00096 -0.00273
Br2 0.00357 0.00221 -0.00479
Br3 -0.00013 -0.00044 -0.00055
Br4 -0.00061 -0.00037 -0.00369
Br5 0.00118 0.00082 -0.00080
Br6 -0.00050 0.00260 0.00836
Br7 -0.00013 -0.00068 0.00049
Br8 0.00107 -0.00115 -0.00333
Br9 0.00014 -0.00114 -0.00010
Br10 -0.00380 -0.00821 0.00173
Br11 0.00058 0.00053 -0.00107
Br12 -0.00304 0.00029 -0.00257
Br13 -0.00049 0.00080 -0.00158
Br14 0.01104 -0.00205 -0.00361
Br15 -0.00136 0.00145 0.00176
Br16 -0.00001 -0.00577 -0.01315
Br17 0.00081 -0.00107 -0.00124
Br18 0.01571 -0.00439 0.09805
Br19 0.00086 0.00154 -0.00197
Br20 -0.00009 -0.00111 -0.00427
Br21 -0.00417 0.00181 -0.00617
Br22 0.00442 -0.00668 -0.00585
Lu1 -0.01942 0.01482 -0.04996
Ta1 -0.00010 -0.00012 0.00868
Ta2 -0.00050 -0.00091 0.00850
Ta3 -0.00503 0.00545 -0.02260

Br19 moved by 0.01500 0.00000 0.00000
Se1 0.00073 0.00094 0.00015
Br1 0.02077 0.00170 0.01178
Br2 0.00130 -0.00174 -0.00113
Br3 -0.00120 -0.00058 -0.00063
Br4 0.01373 -0.00288 -0.01326
Br5 -0.00096 -0.00001 0.00114
Br6 0.00081 -0.00089 -0.00004
Br7 0.00077 -0.00248 0.00239
Br8 0.00027 0.00026 0.00054
Br9 -0.00085 -0.00019 0.00029
Br10 -0.00075 -0.00063 -0.00011
Br11 0.01934 0.00640 -0.00653
Br12 -0.00020 0.00129 -0.00107
Br13 0.00010 0.00000 -0.00026
Br14 0.00036 0.00078 0.00003
Br15 -0.00046 0.00137 0.00264
Br16 -0.00079 0.00043 -0.00053
Br17 -0.00194 0.00919 0.00155
Br18 -0.00025 0.00029 0.00025
Br19 -0.11982 -0.06338 0.00962
Br20 -0.00048 0.00213 -0.00643
Br21 -0.00064 0.00035 0.00010
Br22 0.00042 -0.00014 -0.00081
Lu1 -0.00038 -0.00016 0.00004
Ta1 0.00454 0.00094 0.00456
Ta2 0.06630 0.04772 -0.00377
Ta3 -0.00071 -0.00074 -0.00049

Br19 moved by -0.01500 0.00000 0.00000
Se1 0.00142 -0.00139 -0.00163
Br1 -0.02033 -0.00169 -0.01258
Br2 0.00014 -0.00093 -0.00010
Br3 0.00004 -0.00071 0.00089
Br4 -0.01437 0.00316 0.01066
Br5 0.00280 0.00157 -0.00113
Br6 0.00091 -0.00076 0.00115
Br7 0.00003 0.00022 0.00069
Br8 0.00023 0.00027 0.00073
Br9 -0.00010 0.00026 0.00079
Br10 -0.00107 -0.00083 0.00034
Br11 -0.01902 -0.00579 0.00587
Br12 0.00110 0.00137 0.00069
Br13 0.00096 -0.00008 0.00081
Br14 0.00019 0.00068 0.00038
Br15 -0.00293 0.00298 0.00122
Br16 -0.00031 0.00003 0.00047
Br17 0.00235 -0.00926 -0.00271
Br18 -0.00021 0.00062 0.00123
Br19 0.11579 0.06137 -0.01102
Br20 0.00057 -0.00337 0.00317
Br21 -0.00050 0.00049 -0.00019
Br22 0.00006 0.00049 -0.00043
Lu1 -0.00047 -0.00058 -0.00120
Ta1 -0.00443 -0.00205 -0.00040
Ta2 -0.06245 -0.04523 0.00612
Ta3 -0.00041 -0.00083 -0.00381

Br19 moved by 0.00674 0.01340 -0.00001
Se1 0.00124 0.00156 0.00013
Br1 0.01350 -0.00316 0.00899
Br2 0.00128 -0.00170 -0.00106
Br3 -0.00077 -0.00137 -0.00025
Br4 0.00410 -0.00321 -0.00426
Br5 -0.00085 -0.00022 0.00223
Br6 0.00080 -0.00091 -0.00017
Br7 -0.00011 -0.00336 0.00244
Br8 0.00019 0.00017 0.00061
Br9 -0.00063 -0.00041 0.00038
Br10 -0.00070 -0.00061 -0.00017
Br11 0.01844 0.01507 -0.00759
Br12 -0.00069 0.00139 -0.00163
Br13 0.00018 -0.00027 -0.00028
Br14 0.00037 0.00078 -0.00001
Br15 -0.00081 0.00206 0.00358
Br16 -0.00087 0.00049 -0.00065
Br17 0.00486 0.02307 0.00446
Br18 -0.00027 0.00023 0.00011
Br19 -0.11163 -0.09560 0.00902
Br20 0.00328 0.00494 -0.01443
Br21 -0.00065 0.00019 0.00020
Br22 0.00047 -0.00023 -0.00087
Lu1 -0.00020 0.00007 0.00010
Ta1 0.00213 0.00428 0.00364
Ta2 0.06809 0.05743 -0.00448
Ta3 -0.00074 -0.00070 -0.00004

Br19 moved by -0.00674 -0.01340 0.00001
Se1 0.00084 -0.00193 -0.00163
Br1 -0.01336 0.00296 -0.01006
Br2 0.00017 -0.00097 -0.00019
Br3 -0.00039 0.00008 0.00051
Br4 -0.00510 0.00353 0.00199
Br5 0.00271 0.00179 -0.00226
Br6 0.00093 -0.00073 0.00129
Br7 0.00091 0.00112 0.00059
Br8 0.00031 0.00035 0.00067
Br9 -0.00033 0.00048 0.00071
Br10 -0.00112 -0.00086 0.00041
Br11 -0.01805 -0.01434 0.00688
Br12 0.00162 0.00125 0.00129
Br13 0.00088 0.00018 0.00084
Br14 0.00018 0.00068 0.00042
Br15 -0.00255 0.00223 0.00026
Br16 -0.00023 -0.00002 0.00060
Br17 -0.00426 -0.02255 -0.00550
Br18 -0.00018 0.00068 0.00138
Br19 0.10577 0.09339 -0.01010
Br20 -0.00311 -0.00606 0.01095
Br21 -0.00049 0.00065 -0.00031
Br22 0.00001 0.00058 -0.00037
Lu1 -0.00067 -0.00083 -0.00126
Ta1 -0.00204 -0.00540 0.00049
Ta2 -0.06209 -0.05539 0.00668
Ta3 -0.00038 -0.00087 -0.00428

Br19 moved by 0.00007 -0.00001 0.01500
Se1 0.00138 -0.00177 -0.00121
Br1 0.00918 0.00313 0.00057
Br2 0.00001 -0.00079 0.00006
Br3 -0.00130 -0.00061 0.00104
Br4 -0.00946 0.00178 0.00390
Br5 0.00044 0.00154 0.00373
Br6 0.00094 -0.00069 0.00160
Br7 0.00122 -0.00050 0.00219
Br8 0.00017 0.00036 0.00075
Br9 -0.00067 0.00049 0.00059
Br10 -0.00115 -0.00088 0.00047
Br11 0.00015 0.00034 0.00288
Br12 0.00121 0.00131 0.00097
Br13 0.00091 -0.00024 0.00081
Br14 0.00016 0.00066 0.00046
Br15 -0.00262 0.00433 0.00324
Br16 -0.00011 -0.00017 0.00083
Br17 0.00176 0.00210 -0.00249
Br18 -0.00019 0.00072 0.00165
Br19 0.01025 0.00643 -0.03403
Br20 -0.00496 -0.00858 0.00898
Br21 -0.00049 0.00047 -0.00004
Br22 -0.00002 0.00066 -0.00030
Lu1 -0.00046 -0.00076 -0.00213
Ta1 0.00027 -0.00237 -0.00038
Ta2 -0.00618 -0.00616 0.01085
Ta3 -0.00045 -0.00082 -0.00498

Br19 moved by -0.00007 0.00001 -0.01500
Se1 0.00072 0.00129 -0.00026
Br1 -0.00900 -0.00322 -0.00174
Br2 0.00142 -0.00186 -0.00127
Br3 0.00016 -0.00068 -0.00077
Br4 0.00868 -0.00146 -0.00621
Br5 0.00143 -0.00004 -0.00395
Br6 0.00078 -0.00095 -0.00047
Br7 -0.00034 -0.00175 0.00093
Br8 0.00033 0.00016 0.00053
Br9 -0.00028 -0.00041 0.00050
Br10 -0.00067 -0.00058 -0.00023
Br11 -0.00017 0.00013 -0.00343
Br12 -0.00028 0.00134 -0.00132
Br13 0.00015 0.00014 -0.00024
Br14 0.00039 0.00079 -0.00006
Br15 -0.00080 0.00010 0.00066
Br16 -0.00099 0.00062 -0.00088
Br17 -0.00128 -0.00212 0.00128
Br18 -0.00027 0.00020 -0.00016
Br19 -0.00933 -0.00402 0.03206
Br20 0.00520 0.00760 -0.01248
Br21 -0.00065 0.00037 -0.00007
Br22 0.00049 -0.00030 -0.00093
Lu1 -0.00039 0.00001 0.00096
Ta1 -0.00018 0.00128 0.00446
Ta2 0.00554 0.00409 -0.00754
Ta3 -0.00067 -0.00075 0.00063

Br20 moved by 0.01500 0.00000 0.00000
Se1 0.00107 -0.00019 -0.00111
Br1 0.00332 -0.00244 0.00152
Br2 0.00068 -0.00131 -0.00053
Br3 0.01368 -0.00261 -0.00860
Br4 0.00605 -0.01165 0.00148
Br5 0.00068 0.00848 0.00211
Br6 0.00089 -0.00081 0.00070
Br7 0.00055 -0.00138 0.00177
Br8 0.00020 0.00028 0.00069
Br9 0.00286 -0.00386 0.00097
Br10 -0.00087 -0.00071 0.00018
Br11 0.01585 0.00306 0.00647
Br12 0.00044 0.00132 -0.00014
Br13 -0.00066 0.00106 0.00206
Br14 0.00027 0.00072 0.00023
Br15 -0.00163 0.00238 0.00214
Br16 -0.00036 0.00008 0.00018
Br17 -0.00110 -0.00004 -0.00259
Br18 -0.00021 0.00049 0.00090
Br19 -0.00014 0.00491 -0.00614
Br20 -0.06310 0.02247 -0.01127
Br21 -0.00056 0.00038 0.00005
Br22 0.00031 0.00009 -0.00062
Lu1 -0.00041 -0.00041 -0.00094
Ta1 0.01144 -0.01308 -0.00712
Ta2 0.01162 -0.00665 0.02018
Ta3 -0.00086 -0.00059 -0.00257

Br20 moved by -0.01500 0.00000 0.00000
Se1 0.00104 -0.00025 -0.00039
Br1 -0.00322 0.00235 -0.00270
Br2 0.00077 -0.00135 -0.00070
Br3 -0.01454 0.00126 0.00855
Br4 -0.00689 0.01180 -0.00374
Br5 0.00122 -0.00689 -0.00213
Br6 0.00084 -0.00084 0.00041
Br7 0.00029 -0.00088 0.00131
Br8 0.00030 0.00024 0.00059
Br9 -0.00384 0.00404 0.00016
Br10 -0.00095 -0.00076 0.00005
Br11 -0.01544 -0.00238 -0.00678
Br12 0.00047 0.00133 -0.00024
Br13 0.00173 -0.00115 -0.00150
Br14 0.00028 0.00073 0.00017
Br15 -0.00176 0.00199 0.00171
Br16 -0.00074 0.00038 -0.00024
Br17 0.00160 0.00009 0.00141
Br18 -0.00024 0.00042 0.00058
Br19 0.00090 -0.00275 0.00400
Br20 0.06275 -0.02311 0.00767
Br21 -0.00058 0.00047 -0.00015
Br22 0.00017 0.00026 -0.00062
Lu1 -0.00044 -0.00033 -0.00022
Ta1 -0.01145 0.01156 0.01101
Ta2 -0.01201 0.00472 -0.01650
Ta3 -0.00027 -0.00097 -0.00173

Br20 moved by 0.00674 0.01340 -0.00001
Se1 0.00122 -0.00013 -0.00198
Br1 0.00132 0.00026 0.00076
Br2 0.00056 -0.00126 -0.00037
Br3 0.00317 -0.00361 -0.00241
Br4 -0.00799 0.00646 -0.00516
Br5 0.00790 0.02028 0.00487
Br6 0.00091 -0.00076 0.00112
Br7 0.00061 -0.00158 0.00199
Br8 0.00005 0.00031 0.00085
Br9 -0.00403 0.00701 0.00022
Br10 -0.00102 -0.00082 0.00030
Br11 0.01000 -0.00057 0.00558
Br12 0.00057 0.00131 0.00012
Br13 0.00045 -0.00053 0.00271
Br14 0.00018 0.00063 0.00036
Br15 -0.00174 0.00248 0.00231
Br16 -0.00027 -0.00014 0.00059
Br17 0.00030 0.00062 0.00538
Br18 -0.00021 0.00057 0.00126
Br19 0.00257 0.00703 -0.01050
Br20 -0.00804 -0.06106 -0.01178
Br21 -0.00053 0.00035 0.00028
Br22 0.00020 0.00025 -0.00049
Lu1 -0.00043 -0.00054 -0.00167
Ta1 -0.00163 0.01393 0.01415
Ta2 -0.00346 0.01000 -0.00476
Ta3 -0.00065 -0.00047 -0.00372

Br20 moved by -0.00674 -0.01340 0.00001
Se1 0.00089 -0.00032 0.00049
Br1 -0.00128 -0.00031 -0.00195
Br2 0.00088 -0.00140 -0.00087
Br3 -0.00438 0.00231 0.00269
Br4 0.00716 -0.00607 0.00288
Br5 -0.00617 -0.01926 -0.00512
Br6 0.00081 -0.00088 -0.00002
Br7 0.00023 -0.00067 0.00108
Br8 0.00045 0.00021 0.00043
Br9 0.00302 -0.00694 0.00089
Br10 -0.00079 -0.00064 -0.00007
Br11 -0.00973 0.00110 -0.00611
Br12 0.00033 0.00134 -0.00050
Br13 0.00062 0.00044 -0.00217
Br14 0.00037 0.00082 0.00005
Br15 -0.00165 0.00188 0.00153
Br16 -0.00083 0.00061 -0.00065
Br17 0.00017 -0.00057 -0.00646
Br18 -0.00025 0.00034 0.00022
Br19 -0.00189 -0.00496 0.00855
Br20 0.00779 0.06067 0.00919
Br21 -0.00061 0.00050 -0.00038
Br22 0.00028 0.00010 -0.00075
Lu1 -0.00042 -0.00020 0.00054
Ta1 0.00227 -0.01537 -0.01060
Ta2 0.00318 -0.01162 0.00767
Ta3 -0.00047 -0.00110 -0.00057

Br20 moved by 0.00007 -0.00001 0.01500
Se1 0.00113 -0.00072 -0.00653
Br1 0.00688 -0.00774 0.00848
Br2 -0.00027 -0.00083 0.00067
Br3 -0.01202 0.00202 0.00476
Br4 0.00223 -0.00583 -0.00904
Br5 0.00414 0.00922 -0.00063
Br6 0.00111 -0.00044 0.00348
Br7 0.00125 -0.00165 0.00347
Br8 -0.00057 0.00048 0.00163
Br9 -0.00539 0.00797 0.00469
Br10 -0.00137 -0.00098 0.00104
Br11 0.01193 0.00331 0.00256
Br12 0.00147 0.00124 0.00176
Br13 0.00005 0.00492 0.01087
Br14 -0.00012 0.00052 0.00087
Br15 -0.00212 0.00341 0.00263
Br16 0.00056 -0.00071 0.00212
Br17 0.00083 0.00456 0.01145
Br18 -0.00013 0.00114 0.00336
Br19 -0.00451 -0.01084 0.00978
Br20 -0.01076 -0.00649 -0.10297
Br21 -0.00019 0.00006 0.00144
Br22 -0.00046 0.00148 0.00022
Lu1 -0.00050 -0.00138 -0.00602
Ta1 0.00425 -0.00511 0.02437
Ta2 0.00291 0.00340 0.03519
Ta3 -0.00034 -0.00103 -0.00962

Br20 moved by -0.00007 0.00001 -0.01500
Se1 0.00098 0.00027 0.00501
Br1 -0.00672 0.00753 -0.00940
Br2 0.00170 -0.00184 -0.00190
Br3 0.01104 -0.00334 -0.00451
Br4 -0.00315 0.00621 0.00667
Br5 -0.00231 -0.00766 0.00070
Br6 0.00062 -0.00120 -0.00235
Br7 -0.00040 -0.00060 -0.00038
Br8 0.00106 0.00004 -0.00034
Br9 0.00444 -0.00789 -0.00374
Br10 -0.00046 -0.00049 -0.00080
Br11 -0.01161 -0.00271 -0.00323
Br12 -0.00056 0.00141 -0.00213
Br13 0.00101 -0.00519 -0.01079
Br14 0.00066 0.00094 -0.00046
Br15 -0.00127 0.00096 0.00122
Br16 -0.00165 0.00116 -0.00216
Br17 -0.00033 -0.00429 -0.01213
Br18 -0.00033 -0.00022 -0.00187
Br19 0.00511 0.01268 -0.01167
Br20 0.00886 0.00731 0.09725
Br21 -0.00095 0.00078 -0.00153
Br22 0.00094 -0.00112 -0.00145
Lu1 -0.00035 0.00063 0.00484
Ta1 -0.00373 0.00309 -0.02079
Ta2 -0.00184 -0.00593 -0.02933
Ta3 -0.00078 -0.00053 0.00527

Br21 moved by 0.01500 0.00000 0.00000
Se1 0.02100 0.00865 -0.00995
Br1 0.00060 -0.00128 0.00130
Br2 0.01341 0.00058 -0.00074
Br3 -0.00064 -0.00068 0.00025
Br4 -0.00040 0.00024 -0.00077
Br5 0.00086 0.00075 0.00011
Br6 0.00104 -0.00091 0.00161
Br7 0.00946 -0.00201 0.00566
Br8 0.01827 -0.00031 -0.00284
Br9 -0.00057 0.00021 0.00065
Br10 -0.00073 -0.00061 0.00012
Br11 0.00002 0.00021 -0.00017
Br12 0.00015 0.00051 -0.00125
Br13 0.00070 -0.00020 0.00060
Br14 0.00018 0.00064 0.00028
Br15 -0.00255 0.00745 0.00321
Br16 -0.00039 0.00018 0.00045
Br17 0.00024 0.00003 -0.00040
Br18 0.00159 -0.00068 0.00430
Br19 0.00029 0.00102 -0.00098
Br20 0.00009 -0.00056 -0.00126
Br21 -0.06126 -0.01538 -0.00540
Br22 0.00022 0.00027 -0.00047
Lu1 -0.00052 0.00406 0.00770
Ta1 0.00006 -0.00057 0.00104
Ta2 -0.00043 -0.00043 0.00036
Ta3 -0.00072 -0.00119 -0.00340

Br21 moved by -0.01500 0.00000 0.00000
Se1 -0.02015 -0.01010 0.00858
Br1 -0.00050 0.00117 -0.00242
Br2 -0.01200 -0.00322 -0.00028
Br3 -0.00051 -0.00061 0.00001
Br4 -0.00049 0.00011 -0.00154
Br5 0.00099 0.00081 -0.00014
Br6 0.00067 -0.00073 -0.00052
Br7 -0.00871 -0.00030 -0.00275
Br8 -0.01813 0.00051 0.00433
Br9 -0.00039 -0.00013 0.00044
Br10 -0.00109 -0.00086 0.00011
Br11 0.00012 0.00035 -0.00045
Br12 0.00074 0.00216 0.00086
Br13 0.00036 0.00011 -0.00003
Br14 0.00037 0.00082 0.00012
Br15 -0.00075 -0.00302 0.00059
Br16 -0.00071 0.00028 -0.00050
Br17 0.00024 0.00005 -0.00075
Br18 -0.00204 0.00160 -0.00283
Br19 0.00044 0.00113 -0.00114
Br20 0.00006 -0.00064 -0.00203
Br21 0.06169 0.01769 0.00471
Br22 0.00025 0.00008 -0.00076
Lu1 -0.00024 -0.00501 -0.00855
Ta1 0.00003 -0.00054 0.00310
Ta2 0.00014 -0.00133 0.00276
Ta3 -0.00040 -0.00039 -0.00092

Br21 moved by 0.00674 0.01340 -0.00001
Se1 0.02355 0.02512 -0.01539
Br1 -0.00023 -0.00009 -0.00084
Br2 0.00779 -0.00194 0.00110
Br3 -0.00058 -0.00065 0.00015
Br4 -0.00041 0.00012 -0.00111
Br5 0.00092 0.00077 0.00000
Br6 0.00144 -0.00129 0.00262
Br7 0.00485 -0.00445 0.00611
Br8 0.00887 0.00940 -0.00209
Br9 -0.00047 0.00003 0.00054
Br10 -0.00077 -0.00075 0.00011
Br11 0.00011 0.00022 -0.00025
Br12 0.00289 0.00191 -0.00264
Br13 0.00054 -0.00006 0.00028
Br14 0.00023 0.00060 0.00023
Br15 0.00193 0.01247 0.00393
Br16 -0.00046 0.00017 0.00014
Br17 0.00048 -0.00030 0.00001
Br18 0.00037 0.00023 0.00107
Br19 0.00027 0.00085 -0.00098
Br20 0.00004 -0.00064 -0.00180
Br21 -0.04185 -0.05494 0.02200
Br22 0.00031 0.00012 -0.00047
Lu1 -0.00794 0.01314 -0.01329
Ta1 0.00002 -0.00047 0.00206
Ta2 -0.00065 0.00034 0.00117
Ta3 -0.00124 0.00006 -0.00264

Br21 moved by -0.00674 -0.01340 0.00001
Se1 -0.02320 -0.02671 0.01418
Br1 0.00030 -0.00002 -0.00030
Br2 -0.00624 -0.00074 -0.00229
Br3 -0.00057 -0.00063 0.00011
Br4 -0.00048 0.00023 -0.00120
Br5 0.00094 0.00079 -0.00003
Br6 0.00029 -0.00036 -0.00150
Br7 -0.00401 0.00224 -0.00308
Br8 -0.00892 -0.00891 0.00362
Br9 -0.00048 0.00004 0.00054
Br10 -0.00105 -0.00072 0.00012
Br11 0.00004 0.00034 -0.00038
Br12 -0.00206 0.00068 0.00237
Br13 0.00053 -0.00003 0.00028
Br14 0.00032 0.00085 0.00018
Br15 -0.00535 -0.00832 -0.00020
Br16 -0.00063 0.00029 -0.00020
Br17 0.00000 0.00038 -0.00117
Br18 -0.00086 0.00070 0.00034
Br19 0.00046 0.00130 -0.00114
Br20 0.00011 -0.00056 -0.00150
Br21 0.04296 0.05714 -0.02243
Br22 0.00017 0.00024 -0.00076
Lu1 0.00719 -0.01387 0.01203
Ta1 0.00007 -0.00063 0.00210
Ta2 0.00037 -0.00212 0.00197
Ta3 0.00011 -0.00161 -0.00168

Br21 moved by 0.00007 -0.00001 0.01500
Se1 -0.01524 -0.01415 0.01873
Br1 0.00139 -0.00191 0.00217
Br2 0.00112 -0.00132 -0.00147
Br3 -0.00079 -0.00076 0.00046
Br4 -0.00038 0.00044 -0.00005
Br5 0.00077 0.00073 0.00033
Br6 0.00148 -0.00050 0.00462
Br7 0.00549 0.00172 0.00209
Br8 0.00305 -0.00060 -0.00162
Br9 -0.00076 0.00058 0.00086
Br10 -0.00063 -0.00050 0.00016
Br11 -0.00021 0.00010 -0.00004
Br12 -0.00422 -0.00323 0.00041
Br13 0.00103 -0.00048 0.00124
Br14 0.00000 0.00057 0.00037
Br15 0.00074 0.00552 0.00105
Br16 -0.00004 -0.00001 0.00129
Br17 -0.00028 0.00170 0.00152
Br18 0.00140 -0.00051 0.00687
Br19 0.00050 0.00128 -0.00104
Br20 0.00018 -0.00028 -0.00017
Br21 -0.00644 0.02821 -0.06698
Br22 0.00008 0.00066 -0.00011
Lu1 0.01228 -0.01295 0.03766
Ta1 0.00021 -0.00078 -0.00102
Ta2 0.00016 -0.00198 -0.00155
Ta3 -0.00088 -0.00156 -0.00580

Br21 moved by -0.00007 0.00001 -0.01500
Se1 0.01732 0.01362 -0.02056
Br1 -0.00134 0.00186 -0.00335
Br2 0.00032 -0.00132 0.00024
Br3 -0.00036 -0.00053 -0.00020
Br4 -0.00051 -0.00010 -0.00227
Br5 0.00109 0.00083 -0.00036
Br6 0.00026 -0.00114 -0.00342
Br7 -0.00478 -0.00402 0.00099
Br8 -0.00244 0.00116 0.00282
Br9 -0.00019 -0.00050 0.00023
Br10 -0.00118 -0.00097 0.00007
Br11 0.00036 0.00046 -0.00059
Br12 0.00509 0.00576 -0.00071
Br13 0.00004 0.00040 -0.00068
Br14 0.00055 0.00088 0.00003
Br15 -0.00415 -0.00112 0.00284
Br16 -0.00106 0.00048 -0.00134
Br17 0.00077 -0.00169 -0.00278
Br18 -0.00184 0.00140 -0.00530
Br19 0.00021 0.00086 -0.00107
Br20 -0.00003 -0.00092 -0.00314
Br21 0.00425 -0.02639 0.06506
Br22 0.00040 -0.00030 -0.00112
Lu1 -0.01196 0.01134 -0.03671
Ta1 -0.00013 -0.00032 0.00519
Ta2 -0.00045 0.00027 0.00466
Ta3 -0.00025 -0.00001 0.00149

Br22 moved by 0.01500 0.00000 0.00000
Se1 0.00082 -0.00005 0.00071
Br1 -0.00022 0.00020 -0.00109
Br2 0.00089 -0.00153 -0.00105
Br3 0.00006 -0.00026 -0.00039
Br4 -0.00046 0.00005 -0.00177
Br5 0.00134 0.00106 0.00000
Br6 -0.00052 -0.00057 0.00142
Br7 0.00023 -0.00095 0.00106
Br8 0.00043 0.00028 0.00032
Br9 0.00025 0.00006 -0.00062
Br10 0.01562 -0.00351 -0.00960
Br11 0.00021 0.00034 -0.00051
Br12 0.00030 0.00132 -0.00065
Br13 0.00360 0.00022 -0.00017
Br14 -0.00227 0.00689 0.00235
Br15 -0.00154 0.00186 0.00175
Br16 0.00478 -0.00928 0.00388
Br17 0.00039 -0.00024 -0.00075
Br18 0.00319 -0.00545 -0.00342
Br19 0.00054 0.00124 -0.00132
Br20 0.00014 -0.00068 -0.00235
Br21 -0.00058 0.00051 -0.00021
Br22 -0.06466 0.06344 0.03755
Lu1 0.00054 -0.00132 0.00095
Ta1 -0.00088 -0.00101 0.00305
Ta2 -0.00031 -0.00095 0.00332
Ta3 0.03809 -0.05167 -0.03247

Br22 moved by -0.01500 0.00000 0.00000
Se1 0.00128 -0.00040 -0.00222
Br1 0.00031 -0.00032 -0.00003
Br2 0.00055 -0.00114 -0.00019
Br3 -0.00123 -0.00103 0.00065
Br4 -0.00043 0.00030 -0.00055
Br5 0.00051 0.00049 -0.00003
Br6 0.00222 -0.00105 -0.00022
Br7 0.00062 -0.00131 0.00203
Br8 0.00006 0.00025 0.00096
Br9 -0.00121 0.00003 0.00172
Br10 -0.01717 0.00191 0.00950
Br11 -0.00006 0.00021 -0.00012
Br12 0.00061 0.00133 0.00028
Br13 -0.00254 -0.00027 0.00080
Br14 0.00285 -0.00540 -0.00195
Br15 -0.00185 0.00251 0.00210
Br16 -0.00587 0.00964 -0.00393
Br17 0.00010 0.00032 -0.00040
Br18 -0.00363 0.00644 0.00496
Br19 0.00018 0.00091 -0.00080
Br20 0.00000 -0.00052 -0.00095
Br21 -0.00056 0.00034 0.00011
Br22 0.06480 -0.06138 -0.03779
Lu1 -0.00139 0.00058 -0.00212
Ta1 0.00101 -0.00011 0.00116
Ta2 0.00003 -0.00080 -0.00020
Ta3 -0.03920 0.04846 0.02723

Br22 moved by 0.00674 0.01340 -0.00001
Se1 0.00103 -0.00007 -0.00253
Br1 0.00037 -0.00038 0.00010
Br2 0.00039 -0.00132 -0.00029
Br3 -0.00106 -0.00072 0.00150
Br4 -0.00037 0.00032 -0.00039
Br5 0.00030 0.00037 0.00026
Br6 0.00002 -0.00051 0.00481
Br7 0.00069 -0.00139 0.00212
Br8 -0.00007 0.00032 0.00115
Br9 -0.00013 0.00102 -0.00047
Br10 0.00258 -0.00542 -0.00243
Br11 -0.00011 0.00018 -0.00007
Br12 0.00078 0.00111 0.00056
Br13 0.00238 -0.00073 0.00229
Br14 0.00681 0.02054 0.00460
Br15 -0.00183 0.00251 0.00212
Br16 -0.00724 0.00656 -0.00400
Br17 0.00007 0.00038 -0.00037
Br18 -0.00264 0.00735 0.00500
Br19 0.00017 0.00088 -0.00075
Br20 0.00003 -0.00052 -0.00080
Br21 -0.00049 0.00036 0.00031
Br22 0.02599 -0.09771 -0.03929
Lu1 -0.00090 0.00021 -0.00262
Ta1 0.00106 0.00077 -0.00131
Ta2 0.00005 -0.00078 -0.00058
Ta3 -0.02785 0.06666 0.03108

Br22 moved by -0.00674 -0.01340 0.00001
Se1 0.00109 -0.00039 0.00102
Br1 -0.00028 0.00026 -0.00121
Br2 0.00105 -0.00135 -0.00094
Br3 -0.00011 -0.00059 -0.00123
Br4 -0.00052 0.00002 -0.00192
Br5 0.00155 0.00118 -0.00029
Br6 0.00171 -0.00108 -0.00366
Br7 0.00015 -0.00086 0.00096
Br8 0.00056 0.00021 0.00013
Br9 -0.00081 -0.00101 0.00157
Br10 -0.00443 0.00396 0.00266
Br11 0.00026 0.00038 -0.00055
Br12 0.00012 0.00155 -0.00094
Br13 -0.00127 0.00063 -0.00168
Br14 -0.00629 -0.01954 -0.00443
Br15 -0.00156 0.00186 0.00173
Br16 0.00613 -0.00602 0.00395
Br17 0.00042 -0.00031 -0.00079
Br18 0.00212 -0.00641 -0.00347
Br19 0.00056 0.00127 -0.00137
Br20 0.00012 -0.00068 -0.00249
Br21 -0.00065 0.00049 -0.00040
Br22 -0.02725 0.09982 0.03946
Lu1 0.00005 -0.00096 0.00145
Ta1 -0.00098 -0.00177 0.00547
Ta2 -0.00034 -0.00097 0.00370
Ta3 0.02857 -0.06971 -0.03672

Br22 moved by 0.00007 -0.00001 0.01500
Se1 0.00112 -0.00045 -0.00231
Br1 0.00038 -0.00039 0.00013
Br2 0.00037 -0.00115 -0.00033
Br3 -0.00107 -0.00001 0.00303
Br4 -0.00037 0.00038 -0.00037
Br5 0.00030 0.00046 0.00014
Br6 -0.00025 0.00547 0.01405
Br7 0.00063 -0.00132 0.00201
Br8 -0.00020 0.00061 0.00126
Br9 -0.00163 -0.00050 0.00279
Br10 -0.01041 0.00115 0.00342
Br11 -0.00009 0.00020 -0.00008
Br12 0.00081 0.00157 0.00010
Br13 0.00169 -0.00034 0.00277
Br14 0.00279 0.00600 -0.00120
Br15 -0.00186 0.00256 0.00210
Br16 0.00080 -0.00243 -0.00559
Br17 0.00005 0.00041 -0.00036
Br18 -0.00044 0.00123 0.00603
Br19 0.00017 0.00089 -0.00075
Br20 0.00007 -0.00046 -0.00081
Br21 -0.00042 0.00051 0.00046
Br22 0.03712 -0.06170 -0.06561
Lu1 0.00046 -0.00199 -0.00182
Ta1 -0.00032 -0.00052 0.00072
Ta2 0.00003 -0.00083 -0.00070
Ta3 -0.02975 0.05066 0.04091

Br22 moved by -0.00007 0.00001 -0.01500
Se1 0.00099 0.00000 0.00076
Br1 -0.00029 0.00026 -0.00123
Br2 0.00107 -0.00151 -0.00089
Br3 -0.00011 -0.00124 -0.00262
Br4 -0.00052 -0.00003 -0.00193
Br5 0.00153 0.00109 -0.00016
Br6 0.00199 -0.00730 -0.01338
Br7 0.00022 -0.00094 0.00110
Br8 0.00069 -0.00009 0.00003
Br9 0.00063 0.00054 -0.00162
Br10 0.00870 -0.00262 -0.00317
Br11 0.00023 0.00035 -0.00054
Br12 0.00010 0.00108 -0.00046
Br13 -0.00060 0.00025 -0.00216
Br14 -0.00222 -0.00448 0.00166
Br15 -0.00154 0.00182 0.00175
Br16 -0.00192 0.00291 0.00549
Br17 0.00043 -0.00033 -0.00080
Br18 -0.00006 -0.00019 -0.00454
Br19 0.00055 0.00125 -0.00137
Br20 0.00007 -0.00074 -0.00247
Br21 -0.00072 0.00033 -0.00055
Br22 -0.03747 0.06364 0.06444
Lu1 -0.00134 0.00127 0.00060
Ta1 0.00040 -0.00058 0.00344
Ta2 -0.00031 -0.00092 0.00378
Ta3 0.02950 -0.05385 -0.04513

Lu1 moved by 0.01500 0.00000 0.00000
Se1 0.04062 -0.01167 0.00458
Br1 0.00020 -0.00048 -0.00018
Br2 0.04033 0.03400 -0.00836
Br3 -0.00063 -0.00069 0.00018
Br4 -0.00045 0.00014 -0.00109
Br5 0.00088 0.00075 -0.00001
Br6 0.01534 -0.02303 -0.00748
Br7 -0.00248 0.00218 -0.00430
Br8 0.00086 -0.01403 -0.00493
Br9 -0.00049 0.00005 0.00055
Br10 0.00078 -0.00121 0.00060
Br11 0.00002 0.00019 -0.00030
Br12 0.03888 0.03450 -0.01480
Br13 0.00049 -0.00004 0.00028
Br14 0.00220 -0.00010 0.00021
Br15 -0.00405 0.00702 0.00393
Br16 0.00052 -0.00124 0.00042
Br17 0.00037 -0.00024 -0.00066
Br18 0.01300 -0.01295 0.01907
Br19 0.00041 0.00131 -0.00109
Br20 0.00009 -0.00061 -0.00171
Br21 -0.00069 -0.00792 0.01191
Br22 0.00121 -0.00084 0.00028
Lu1 -0.13414 -0.01663 0.00707
Ta1 0.00018 -0.00047 0.00207
Ta2 -0.00068 -0.00015 0.00110
Ta3 -0.01277 0.01217 -0.00736

Lu1 moved by -0.01500 0.00000 0.00000
Se1 -0.03851 0.01109 -0.00640
Br1 -0.00011 0.00036 -0.00093
Br2 -0.03641 -0.03462 0.00635
Br3 -0.00053 -0.00059 0.00009
Br4 -0.00044 0.00021 -0.00122
Br5 0.00097 0.00081 -0.00001
Br6 -0.01361 0.02172 0.00891
Br7 0.00331 -0.00442 0.00738
Br8 -0.00039 0.01430 0.00601
Br9 -0.00046 0.00003 0.00054
Br10 -0.00258 -0.00023 -0.00039
Br11 0.00012 0.00037 -0.00032
Br12 -0.04044 -0.03401 0.01488
Br13 0.00058 -0.00005 0.00029
Br14 -0.00166 0.00153 0.00019
Br15 0.00068 -0.00266 -0.00008
Br16 -0.00162 0.00171 -0.00046
Br17 0.00011 0.00031 -0.00050
Br18 -0.01350 0.01376 -0.01722
Br19 0.00031 0.00083 -0.00102
Br20 0.00006 -0.00059 -0.00157
Br21 -0.00040 0.00885 -0.01229
Br22 -0.00073 0.00120 -0.00150
Lu1 0.13330 0.01607 -0.00773
Ta1 -0.00010 -0.00063 0.00205
Ta2 0.00041 -0.00160 0.00200
Ta3 0.01162 -0.01378 0.00295

Lu1 moved by 0.00674 0.01340 -0.00001
Se1 0.00737 -0.03867 0.01263
Br1 -0.00041 0.00038 -0.00130
Br2 0.04232 0.03939 -0.00707
Br3 -0.00038 -0.00052 -0.00018
Br4 -0.00053 -0.00001 -0.00206
Br5 0.00108 0.00086 -0.00028
Br6 -0.01453 0.02483 0.01125
Br7 -0.00211 0.00331 -0.00511
Br8 -0.00116 0.02584 0.00986
Br9 -0.00029 -0.00031 0.00031
Br10 -0.00115 0.00091 -0.00048
Br11 0.00016 0.00030 -0.00057
Br12 0.04382 0.04107 -0.01620
Br13 0.00014 0.00036 -0.00049
Br14 0.00146 0.00280 -0.00103
Br15 -0.00368 0.00909 0.00446
Br16 -0.00181 0.00166 -0.00123
Br17 0.00032 -0.00018 -0.00080
Br18 -0.00502 0.00765 -0.00427
Br19 0.00056 0.00153 -0.00141
Br20 0.00004 -0.00075 -0.00257
Br21 0.00348 0.00804 -0.00534
Br22 -0.00018 0.00074 -0.00166
Lu1 -0.07487 -0.11488 -0.00264
Ta1 -0.00006 -0.00060 0.00447
Ta2 -0.00018 -0.00095 0.00380
Ta3 0.00561 -0.01189 0.00790

Lu1 moved by -0.00674 -0.01340 0.00001
Se1 -0.00524 0.03828 -0.01437
Br1 0.00050 -0.00050 0.00019
Br2 -0.03789 -0.04037 0.00495
Br3 -0.00078 -0.00077 0.00044
Br4 -0.00036 0.00036 -0.00024
Br5 0.00077 0.00070 0.00025
Br6 0.01576 -0.02611 -0.00965
Br7 0.00296 -0.00557 0.00823
Br8 0.00194 -0.02563 -0.00891
Br9 -0.00067 0.00039 0.00078
Br10 -0.00062 -0.00234 0.00070
Br11 -0.00002 0.00026 -0.00005
Br12 -0.04627 -0.04050 0.01640
Br13 0.00093 -0.00045 0.00106
Br14 -0.00093 -0.00135 0.00143
Br15 0.00029 -0.00473 -0.00061
Br16 0.00072 -0.00119 0.00119
Br17 0.00016 0.00026 -0.00035
Br18 0.00442 -0.00650 0.00541
Br19 0.00015 0.00061 -0.00070
Br20 0.00011 -0.00045 -0.00072
Br21 -0.00449 -0.00738 0.00557
Br22 0.00066 -0.00037 0.00044
Lu1 0.07459 0.11444 0.00190
Ta1 0.00015 -0.00051 -0.00035
Ta2 -0.00009 -0.00080 -0.00071
Ta3 -0.00676 0.01022 -0.01229

Lu1 moved by 0.00007 -0.00001 0.01500
Se1 0.00660 0.01218 -0.01100
Br1 -0.00232 0.00209 -0.00512
Br2 -0.01548 -0.01053 0.00780
Br3 0.00029 -0.00016 -0.00139
Br4 -0.00078 -0.00093 -0.00644
Br5 0.00176 0.00113 -0.00162
Br6 -0.01356 0.02539 0.02216
Br7 0.00180 -0.00251 0.00590
Br8 -0.01098 0.01803 0.01653
Br9 0.00077 -0.00230 -0.00085
Br10 -0.00251 -0.00332 0.00002
Br11 0.00126 0.00092 -0.00190
Br12 -0.00118 -0.00344 0.01078
Br13 -0.00175 0.00201 -0.00399
Br14 0.00168 0.00044 -0.00042
Br15 -0.00230 0.00139 0.00359
Br16 -0.00233 0.00091 -0.00410
Br17 0.00157 -0.00244 -0.00194
Br18 0.02663 -0.02420 0.05013
Br19 0.00099 0.00153 -0.00261
Br20 -0.00029 -0.00167 -0.00709
Br21 0.00701 -0.01736 0.03603
Br22 0.00178 -0.00289 -0.00183
Lu1 0.00605 -0.00682 -0.15219
Ta1 -0.00034 -0.00013 0.01609
Ta2 -0.00047 -0.00057 0.01635
Ta3 -0.00389 0.01322 0.01711

Lu1 moved by -0.00007 0.00001 -0.01500
Se1 -0.00462 -0.01274 0.00969
Br1 0.00241 -0.00221 0.00401
Br2 0.01677 0.00773 -0.00869
Br3 -0.00144 -0.00112 0.00164
Br4 -0.00012 0.00127 0.00411
Br5 0.00009 0.00042 0.00159
Br6 0.01483 -0.02618 -0.02075
Br7 -0.00100 0.00028 -0.00291
Br8 0.01186 -0.01816 -0.01543
Br9 -0.00172 0.00236 0.00193
Br10 0.00071 0.00185 0.00019
Br11 -0.00111 -0.00036 0.00126
Br12 0.00252 0.00642 -0.01120
Br13 0.00280 -0.00209 0.00452
Br14 -0.00114 0.00099 0.00083
Br15 -0.00106 0.00295 0.00020
Br16 0.00124 -0.00046 0.00406
Br17 -0.00109 0.00251 0.00080
Br18 -0.02553 0.02386 -0.04570
Br19 -0.00026 0.00063 0.00049
Br20 0.00043 0.00046 0.00378
Br21 -0.00925 0.01919 -0.03837
Br22 -0.00130 0.00323 0.00059
Lu1 -0.00739 0.00597 0.14969
Ta1 0.00043 -0.00097 -0.01189
Ta2 0.00018 -0.00119 -0.01321
Ta3 0.00273 -0.01464 -0.02125

Ta1 moved by 0.01500 0.00000 0.00000
Se1 0.00122 -0.00033 -0.00106
Br1 0.00183 -0.00236 0.00003
Br2 0.00062 -0.00130 -0.00053
Br3 0.07290 0.04783 -0.00723
Br4 0.01077 -0.00916 -0.00070
Br5 0.07559 0.04405 -0.02442
Br6 0.00090 -0.00074 0.00144
Br7 0.00036 -0.00100 0.00160
Br8 0.00016 0.00024 0.00069
Br9 0.03935 -0.05419 -0.02902
Br10 -0.00225 -0.00152 0.00017
Br11 0.00257 -0.00110 -0.00014
Br12 0.00054 0.00133 -0.00004
Br13 0.03984 -0.02574 0.05282
Br14 0.00027 0.00070 0.00086
Br15 -0.00173 0.00227 0.00188
Br16 -0.00117 0.00200 -0.00008
Br17 0.00205 -0.00135 0.00101
Br18 -0.00051 0.00051 0.00087
Br19 0.00485 0.00114 -0.00087
Br20 0.01156 -0.00860 0.00218
Br21 -0.00055 0.00039 0.00011
Br22 -0.00070 0.00180 -0.00096
Lu1 -0.00029 -0.00056 -0.00094
Ta1 -0.24268 -0.00883 0.00992
Ta2 -0.01890 0.01690 -0.00388
Ta3 0.00338 -0.00237 -0.00371

Ta1 moved by -0.01500 0.00000 0.00000
Se1 0.00089 -0.00011 -0.00038
Br1 -0.00175 0.00224 -0.00115
Br2 0.00083 -0.00137 -0.00072
Br3 -0.06936 -0.04508 0.00675
Br4 -0.01173 0.00945 -0.00181
Br5 -0.07888 -0.04650 0.02622
Br6 0.00082 -0.00091 -0.00035
Br7 0.00047 -0.00125 0.00147
Br8 0.00034 0.00028 0.00058
Br9 -0.04016 0.05292 0.02933
Br10 0.00044 0.00006 0.00006
Br11 -0.00244 0.00166 -0.00053
Br12 0.00036 0.00133 -0.00036
Br13 -0.03900 0.02638 -0.05369
Br14 0.00028 0.00075 -0.00045
Br15 -0.00165 0.00208 0.00196
Br16 0.00008 -0.00153 0.00003
Br17 -0.00157 0.00143 -0.00217
Br18 0.00005 0.00040 0.00059
Br19 -0.00412 0.00099 -0.00128
Br20 -0.01135 0.00728 -0.00568
Br21 -0.00059 0.00046 -0.00022
Br22 0.00118 -0.00143 -0.00025
Lu1 -0.00057 -0.00017 -0.00017
Ta1 0.24330 0.00848 -0.00428
Ta2 0.01860 -0.01860 0.00708
Ta3 -0.00450 0.00079 -0.00057

Ta1 moved by 0.00674 0.01340 -0.00001
Se1 0.00110 -0.00049 -0.00052
Br1 -0.00118 0.00203 -0.00115
Br2 0.00070 -0.00128 -0.00062
Br3 0.07947 0.06074 -0.00821
Br4 -0.00030 0.00987 0.00299
Br5 0.07082 0.04964 -0.02461
Br6 0.00088 -0.00071 0.00095
Br7 0.00038 -0.00099 0.00139
Br8 0.00027 0.00029 0.00063
Br9 -0.02874 0.06912 0.03318
Br10 -0.00042 -0.00025 0.00006
Br11 0.00005 0.00212 -0.00164
Br12 0.00040 0.00138 -0.00030
Br13 -0.00770 0.02033 -0.02182
Br14 0.00130 0.00175 -0.00044
Br15 -0.00172 0.00228 0.00181
Br16 -0.00078 0.00337 -0.00108
Br17 -0.00041 0.00138 -0.00216
Br18 -0.00020 0.00064 0.00041
Br19 0.00371 0.00528 -0.00263
Br20 -0.00586 0.01603 -0.00350
Br21 -0.00058 0.00050 -0.00018
Br22 -0.00059 0.00238 -0.00073
Lu1 -0.00029 -0.00053 -0.00036
Ta1 -0.11794 -0.21956 0.01510
Ta2 0.00732 -0.01922 0.01416
Ta3 0.00029 -0.00615 -0.00072

Ta1 moved by -0.00674 -0.01340 0.00001
Se1 0.00101 0.00005 -0.00092
Br1 0.00126 -0.00215 0.00001
Br2 0.00075 -0.00139 -0.00062
Br3 -0.07407 -0.05811 0.00763
Br4 -0.00089 -0.00938 -0.00606
Br5 -0.07503 -0.05150 0.02664
Br6 0.00084 -0.00094 0.00014
Br7 0.00046 -0.00126 0.00168
Br8 0.00023 0.00023 0.00064
Br9 0.02929 -0.07064 -0.03326
Br10 -0.00140 -0.00121 0.00017
Br11 0.00011 -0.00153 0.00101
Br12 0.00050 0.00127 -0.00009
Br13 0.00915 -0.02115 0.02317
Br14 -0.00075 -0.00031 0.00086
Br15 -0.00167 0.00207 0.00202
Br16 -0.00032 -0.00287 0.00101
Br17 0.00089 -0.00128 0.00101
Br18 -0.00026 0.00026 0.00105
Br19 -0.00299 -0.00312 0.00045
Br20 0.00585 -0.01716 0.00020
Br21 -0.00057 0.00035 0.00007
Br22 0.00106 -0.00202 -0.00047
Lu1 -0.00056 -0.00020 -0.00074
Ta1 0.11604 0.22002 -0.01110
Ta2 -0.00754 0.01739 -0.01091
Ta3 -0.00139 0.00459 -0.00357

Ta1 moved by 0.00007 -0.00001 0.01500
Se1 0.00152 0.00110 0.01532
Br1 -0.00213 0.00111 -0.00536
Br2 0.00346 -0.00277 -0.00422
Br3 -0.00386 -0.00263 0.00865
Br4 0.01740 -0.01630 0.03070
Br5 -0.03499 -0.02201 0.02019
Br6 0.00033 -0.00171 -0.00694
Br7 -0.00200 0.00096 -0.00368
Br8 0.00236 -0.00046 -0.00206
Br9 -0.02804 0.04924 0.04097
Br10 0.00000 -0.00027 -0.00224
Br11 -0.00161 -0.00266 -0.00191
Br12 -0.00239 0.00151 -0.00552
Br13 0.05637 -0.04857 0.11531
Br14 0.00198 0.00141 -0.00131
Br15 -0.00021 -0.00131 -0.00004
Br16 -0.00197 0.00334 -0.00519
Br17 0.00227 -0.00366 -0.00090
Br18 -0.00047 -0.00141 -0.00586
Br19 0.00288 0.00159 -0.00346
Br20 -0.00919 0.01827 0.02110
Br21 -0.00160 0.00092 -0.00316
Br22 0.00119 -0.00408 -0.00199
Lu1 -0.00041 0.00235 0.01346
Ta1 0.00767 0.00944 -0.25159
Ta2 -0.00626 0.01557 0.02295
Ta3 -0.00229 0.00102 0.01679

Ta1 moved by -0.00007 0.00001 -0.01500
Se1 0.00059 -0.00154 -0.01669
Br1 0.00222 -0.00123 0.00426
Br2 -0.00200 0.00010 0.00297
Br3 0.00180 0.00074 -0.00834
Br4 -0.01690 0.01568 -0.03046
Br5 0.03694 0.02372 -0.02105
Br6 0.00139 0.00006 0.00800
Br7 0.00282 -0.00318 0.00669
Br8 -0.00185 0.00098 0.00333
Br9 0.02781 -0.05056 -0.04001
Br10 -0.00179 -0.00117 0.00246
Br11 0.00172 0.00317 0.00129
Br12 0.00327 0.00113 0.00512
Br13 -0.05959 0.05220 -0.12092
Br14 -0.00140 0.00005 0.00170
Br15 -0.00317 0.00564 0.00385
Br16 0.00084 -0.00285 0.00510
Br17 -0.00178 0.00372 -0.00024
Br18 0.00001 0.00231 0.00729
Br19 -0.00213 0.00056 0.00139
Br20 0.00880 -0.01848 -0.02422
Br21 0.00046 -0.00007 0.00304
Br22 -0.00069 0.00445 0.00075
Lu1 -0.00043 -0.00307 -0.01452
Ta1 -0.00402 -0.01254 0.25989
Ta2 0.00595 -0.01719 -0.01967
Ta3 0.00114 -0.00265 -0.02100

Ta2 moved by 0.01500 0.00000 0.00000
Se1 0.00483 -0.00208 -0.00160
Br1 0.03972 -0.02602 0.05412
Br2 -0.00001 -0.00089 -0.00014
Br3 0.00413 -0.00037 0.00031
Br4 0.01080 -0.00748 0.00291
Br5 0.00315 -0.00085 0.00047
Br6 0.00092 -0.00082 0.00112
Br7 -0.00102 0.00312 0.00030
Br8 -0.00014 -0.00026 0.00040
Br9 0.00122 -0.00125 0.00207
Br10 -0.00114 -0.00089 0.00032
Br11 0.08212 0.04827 -0.02753
Br12 0.00139 0.00136 0.00105
Br13 0.00256 -0.00257 0.00114
Br14 0.00016 0.00065 0.00041
Br15 -0.00357 0.00265 -0.00025
Br16 -0.00040 0.00004 0.00040
Br17 0.04010 -0.05321 -0.02915
Br18 -0.00019 0.00057 0.00112
Br19 0.06262 0.03965 -0.00680
Br20 0.01193 -0.01022 0.00072
Br21 -0.00085 0.00000 0.00026
Br22 0.00006 0.00049 -0.00044
Lu1 -0.00097 -0.00016 -0.00093
Ta1 -0.01870 0.01716 -0.00397
Ta2 -0.23851 -0.00612 0.00734
Ta3 -0.00022 -0.00077 -0.00365

Ta2 moved by -0.01500 0.00000 0.00000
Se1 -0.00274 0.00162 0.00012
Br1 -0.03942 0.02519 -0.05379
Br2 0.00144 -0.00177 -0.00108
Br3 -0.00528 -0.00089 -0.00003
Br4 -0.01175 0.00796 -0.00501
Br5 -0.00130 0.00241 -0.00047
Br6 0.00080 -0.00083 0.00002
Br7 0.00184 -0.00534 0.00270
Br8 0.00063 0.00079 0.00090
Br9 -0.00217 0.00132 -0.00098
Br10 -0.00068 -0.00058 -0.00008
Br11 -0.07675 -0.04363 0.02501
Br12 -0.00046 0.00129 -0.00139
Br13 -0.00149 0.00248 -0.00058
Br14 0.00038 0.00081 0.00000
Br15 0.00020 0.00168 0.00408
Br16 -0.00069 0.00042 -0.00043
Br17 -0.03973 0.05462 0.02875
Br18 -0.00026 0.00035 0.00039
Br19 -0.06615 -0.04124 0.00551
Br20 -0.01170 0.00909 -0.00387
Br21 -0.00028 0.00085 -0.00035
Br22 0.00041 -0.00012 -0.00079
Lu1 0.00012 -0.00060 -0.00028
Ta1 0.01880 -0.01832 0.00805
Ta2 0.23711 0.00324 -0.00567
Ta3 -0.00090 -0.00080 -0.00075

Ta2 moved by 0.00674 0.01340 -0.00001
Se1 0.00090 -0.00624 0.00112
Br1 -0.00891 0.01985 -0.02318
Br2 -0.00009 -0.00063 -0.00022
Br3 0.00300 0.00375 -0.00138
Br4 -0.00644 0.01733 -0.00237
Br5 0.00062 0.00239 -0.00114
Br6 0.00086 -0.00075 0.00080
Br7 0.00139 0.00547 -0.00023
Br8 0.00079 0.00077 0.00060
Br9 -0.00121 0.00164 -0.00095
Br10 -0.00098 -0.00076 0.00024
Br11 0.07719 0.05289 -0.02741
Br12 0.00081 0.00157 0.00021
Br13 -0.00061 0.00190 -0.00003
Br14 0.00033 0.00081 0.00021
Br15 -0.00182 0.00433 -0.00058
Br16 -0.00046 0.00021 0.00010
Br17 -0.02954 0.06972 0.03241
Br18 -0.00024 0.00057 0.00095
Br19 0.06778 0.05290 -0.00812
Br20 0.00045 0.00838 0.00394
Br21 -0.00029 0.00126 -0.00092
Br22 0.00009 0.00045 -0.00049
Lu1 -0.00003 -0.00068 -0.00049
Ta1 0.00744 -0.01882 0.01384
Ta2 -0.11050 -0.21722 0.01608
Ta3 -0.00054 -0.00111 -0.00297

Ta2 moved by -0.00674 -0.01340 0.00001
Se1 0.00120 0.00579 -0.00261
Br1 0.00856 -0.01923 0.02118
Br2 0.00152 -0.00203 -0.00100
Br3 -0.00415 -0.00504 0.00170
Br4 0.00574 -0.01710 0.00003
Br5 0.00123 -0.00088 0.00111
Br6 0.00087 -0.00090 0.00035
Br7 -0.00057 -0.00772 0.00326
Br8 -0.00030 -0.00024 0.00070
Br9 0.00027 -0.00159 0.00204
Br10 -0.00085 -0.00071 0.00001
Br11 -0.07094 -0.04888 0.02469
Br12 0.00012 0.00108 -0.00055
Br13 0.00168 -0.00199 0.00061
Br14 0.00021 0.00064 0.00020
Br15 -0.00153 0.00001 0.00440
Br16 -0.00062 0.00024 -0.00014
Br17 0.02854 -0.06798 -0.03238
Br18 -0.00021 0.00035 0.00056
Br19 -0.07318 -0.05452 0.00696
Br20 0.00001 -0.00972 -0.00647
Br21 -0.00084 -0.00041 0.00081
Br22 0.00038 -0.00009 -0.00073
Lu1 -0.00083 -0.00008 -0.00072
Ta1 -0.00742 0.01780 -0.00982
Ta2 0.11171 0.21365 -0.01278
Ta3 -0.00058 -0.00046 -0.00142

Ta2 moved by 0.00007 -0.00001 0.01500
Se1 0.00122 0.00351 0.01525
Br1 0.06226 -0.05199 0.12329
Br2 0.00325 -0.00265 -0.00381
Br3 0.00143 -0.00100 -0.00142
Br4 -0.00923 0.01844 0.02208
Br5 -0.00073 -0.00218 -0.00162
Br6 0.00027 -0.00182 -0.00720
Br7 -0.00062 0.00120 -0.00453
Br8 0.00240 -0.00070 -0.00227
Br9 0.00166 -0.00371 0.00024
Br10 0.00054 0.00013 -0.00225
Br11 -0.03651 -0.02247 0.02080
Br12 -0.00132 0.00135 -0.00428
Br13 -0.00178 0.00122 -0.00453
Br14 0.00128 0.00134 -0.00168
Br15 -0.00230 -0.00240 -0.00020
Br16 -0.00364 0.00300 -0.00608
Br17 -0.02770 0.05007 0.03917
Br18 -0.00043 -0.00131 -0.00615
Br19 -0.00388 -0.00222 0.00807
Br20 0.01775 -0.01632 0.02921
Br21 -0.00177 0.00057 -0.00313
Br22 0.00199 -0.00309 -0.00285
Lu1 -0.00088 0.00238 0.01415
Ta1 -0.00551 0.01630 0.02331
Ta2 0.00335 0.01293 -0.26129
Ta3 -0.00113 -0.00060 0.01770

Ta2 moved by -0.00007 0.00001 -0.01500
Se1 0.00089 -0.00394 -0.01684
Br1 -0.05778 0.04816 -0.11807
Br2 -0.00183 -0.00001 0.00260
Br3 -0.00261 -0.00029 0.00162
Br4 0.00888 -0.01910 -0.02456
Br5 0.00261 0.00378 0.00159
Br6 0.00146 0.00017 0.00837
Br7 0.00149 -0.00346 0.00764
Br8 -0.00193 0.00122 0.00357
Br9 -0.00262 0.00379 0.00083
Br10 -0.00236 -0.00159 0.00250
Br11 0.03656 0.02288 -0.02061
Br12 0.00225 0.00129 0.00396
Br13 0.00285 -0.00131 0.00506
Br14 -0.00075 0.00010 0.00210
Br15 -0.00110 0.00675 0.00405
Br16 0.00256 -0.00256 0.00609
Br17 0.02749 -0.04864 -0.04023
Br18 -0.00002 0.00223 0.00768
Br19 0.00544 0.00493 -0.01031
Br20 -0.01908 0.01611 -0.03513
Br21 0.00064 0.00027 0.00306
Br22 -0.00153 0.00347 0.00165
Lu1 0.00002 -0.00314 -0.01541
Ta1 0.00564 -0.01752 -0.01930
Ta2 -0.00719 -0.01264 0.26026
Ta3 0.00001 -0.00097 -0.02217

Ta3 moved by 0.01500 0.00000 0.00000
Se1 0.00250 -0.00157 -0.00221
Br1 0.00012 -0.00011 -0.00033
Br2 0.00081 -0.00097 0.00054
Br3 -0.00070 -0.00077 0.00083
Br4 -0.00043 0.00035 -0.00030
Br5 -0.00049 -0.00008 0.00005
Br6 0.01347 -0.00891 0.00000
Br7 0.00069 -0.00125 0.00241
Br8 0.00048 0.00015 0.00094
Br9 -0.00136 0.00146 0.00010
Br10 0.07837 0.04589 -0.02602
Br11 0.00002 0.00026 -0.00024
Br12 0.00091 0.00079 -0.00035
Br13 -0.00001 0.00157 0.00045
Br14 0.07084 0.04589 -0.00542
Br15 -0.00207 0.00259 0.00197
Br16 0.03836 -0.02473 0.05279
Br17 0.00018 0.00015 -0.00051
Br18 0.01148 -0.00560 0.00504
Br19 0.00021 0.00095 -0.00094
Br20 -0.00022 -0.00055 -0.00141
Br21 -0.00073 -0.00025 -0.00035
Br22 0.03881 -0.05027 -0.03010
Lu1 -0.01262 0.01266 -0.00388
Ta1 0.00398 -0.00159 0.00032
Ta2 0.00020 -0.00102 0.00095
Ta3 -0.24282 -0.01505 0.00567

Ta3 moved by -0.01500 0.00000 0.00000
Se1 -0.00037 0.00111 0.00064
Br1 -0.00002 -0.00002 -0.00077
Br2 0.00062 -0.00168 -0.00173
Br3 -0.00046 -0.00050 -0.00058
Br4 -0.00046 0.00000 -0.00198
Br5 0.00234 0.00163 -0.00008
Br6 -0.01170 0.00737 0.00126
Br7 0.00016 -0.00101 0.00068
Br8 0.00000 0.00038 0.00036
Br9 0.00041 -0.00140 0.00097
Br10 -0.07519 -0.04337 0.02440
Br11 0.00012 0.00029 -0.00038
Br12 0.00002 0.00187 0.00003
Br13 0.00107 -0.00167 0.00010
Br14 -0.07504 -0.04856 0.00649
Br15 -0.00132 0.00179 0.00189
Br16 -0.03922 0.02452 -0.05145
Br17 0.00030 -0.00006 -0.00064
Br18 -0.01197 0.00660 -0.00337
Br19 0.00051 0.00120 -0.00117
Br20 0.00037 -0.00064 -0.00185
Br21 -0.00041 0.00109 0.00027
Br22 -0.03848 0.05186 0.02963
Lu1 0.01178 -0.01344 0.00263
Ta1 -0.00390 0.00049 0.00379
Ta2 -0.00048 -0.00073 0.00209
Ta3 0.24135 0.01290 -0.01124

Ta3 moved by 0.00674 0.01340 -0.00001
Se1 0.00147 -0.00372 -0.00111
Br1 0.00003 -0.00003 -0.00052
Br2 0.00135 0.00168 -0.00056
Br3 0.00052 0.00038 -0.00050
Br4 -0.00042 0.00035 -0.00059
Br5 0.00145 0.00126 0.00002
Br6 0.00158 0.00975 0.00368
Br7 0.00044 -0.00094 0.00173
Br8 0.00062 0.00059 -0.00066
Br9 -0.00125 0.00215 0.00024
Br10 0.07481 0.05167 -0.02648
Br11 0.00012 0.00034 -0.00031
Br12 -0.00018 0.00250 -0.00158
Br13 0.00061 0.00294 -0.00045
Br14 0.07569 0.06003 -0.00617
Br15 -0.00214 0.00302 0.00215
Br16 -0.00760 0.01987 -0.02110
Br17 0.00020 0.00014 -0.00053
Br18 -0.00420 0.01581 -0.00255
Br19 0.00033 0.00108 -0.00103
Br20 0.00011 -0.00035 -0.00175
Br21 -0.00100 0.00114 -0.00086
Br22 -0.02779 0.06868 0.03349
Lu1 0.00567 -0.01137 0.01025
Ta1 0.00039 -0.00568 0.00290
Ta2 0.00003 -0.00127 0.00142
Ta3 -0.12085 -0.22002 0.01089

Ta3 moved by -0.00674 -0.01340 0.00001
Se1 0.00065 0.00327 -0.00046
Br1 0.00007 -0.00011 -0.00057
Br2 0.00008 -0.00434 -0.00063
Br3 -0.00167 -0.00165 0.00074
Br4 -0.00046 0.00000 -0.00170
Br5 0.00040 0.00030 -0.00004
Br6 0.00040 -0.01160 -0.00184
Br7 0.00041 -0.00132 0.00136
Br8 -0.00013 -0.00007 0.00196
Br9 0.00030 -0.00208 0.00082
Br10 -0.07060 -0.04965 0.02462
Br11 0.00002 0.00021 -0.00031
Br12 0.00110 0.00013 0.00125
Br13 0.00046 -0.00306 0.00104
Br14 -0.08181 -0.06260 0.00732
Br15 -0.00126 0.00136 0.00170
Br16 0.00608 -0.01873 0.02020
Br17 0.00028 -0.00005 -0.00062
Br18 0.00388 -0.01499 0.00404
Br19 0.00039 0.00106 -0.00108
Br20 0.00004 -0.00085 -0.00152
Br21 -0.00013 -0.00030 0.00079
Br22 0.02685 -0.06681 -0.03356
Lu1 -0.00656 0.01067 -0.01155
Ta1 -0.00033 0.00457 0.00121
Ta2 -0.00031 -0.00048 0.00163
Ta3 0.12182 0.21711 -0.01482

Ta3 moved by 0.00007 -0.00001 0.01500
Se1 0.00059 0.00228 0.01448
Br1 -0.00295 0.00283 -0.00659
Br2 0.00397 -0.00328 -0.00475
Br3 0.00130 0.00006 -0.00152
Br4 -0.00082 -0.00130 -0.00837
Br5 0.00148 0.00080 -0.00217
Br6 0.01549 -0.01520 0.02785
Br7 -0.00162 0.00074 -0.00297
Br8 0.00304 -0.00094 -0.00234
Br9 0.00056 -0.00425 -0.00076
Br10 -0.03804 -0.02457 0.02320
Br11 0.00152 0.00096 -0.00250
Br12 -0.00253 0.00002 -0.00515
Br13 -0.00103 0.00304 -0.00490
Br14 0.00006 0.00105 0.00938
Br15 -0.00013 -0.00147 0.00002
Br16 0.05843 -0.05008 0.11923
Br17 0.00189 -0.00322 -0.00256
Br18 -0.00750 0.01366 0.02142
Br19 0.00201 0.00259 -0.00385
Br20 -0.00035 -0.00215 -0.00906
Br21 -0.00180 0.00050 -0.00367
Br22 -0.02979 0.05364 0.04250
Lu1 -0.00562 0.01351 0.01841
Ta1 -0.00149 0.00187 0.02092
Ta2 -0.00158 -0.00099 0.02142
Ta3 0.00491 0.00989 -0.25766

Ta3 moved by -0.00007 0.00001 -0.01500
Se1 0.00153 -0.00274 -0.01607
Br1 0.00306 -0.00298 0.00554
Br2 -0.00256 0.00063 0.00354
Br3 -0.00248 -0.00135 0.00180
Br4 -0.00007 0.00166 0.00611
Br5 0.00035 0.00073 0.00216
Br6 -0.01504 0.01453 -0.02903
Br7 0.00247 -0.00299 0.00605
Br8 -0.00258 0.00149 0.00368
Br9 -0.00153 0.00432 0.00186
Br10 0.03624 0.02303 -0.02213
Br11 -0.00138 -0.00041 0.00188
Br12 0.00346 0.00265 0.00480
Br13 0.00214 -0.00316 0.00550
Br14 0.00139 0.00101 -0.00892
Br15 -0.00327 0.00585 0.00382
Br16 -0.05528 0.04693 -0.11308
Br17 -0.00142 0.00332 0.00144
Br18 0.00745 -0.01341 -0.01996
Br19 -0.00131 -0.00047 0.00176
Br20 0.00050 0.00096 0.00583
Br21 0.00068 0.00035 0.00361
Br22 0.02943 -0.05170 -0.04354
Lu1 0.00481 -0.01445 -0.01997
Ta1 0.00161 -0.00293 -0.01687
Ta2 0.00132 -0.00075 -0.01846
Ta3 -0.00951 -0.01012 0.24867
```

### The stretched cell

Its vectors, as rows in Å, are:

```
 6.5917  -0.0061  -0.0006
 3.2241   6.4260  -0.0082
 0.0955  -0.0188  19.9805
```

It returned this stress in GPa, positive in tension:

```
 0.1499  -0.0002   0.0002
-0.0002   0.1482   0.0016
 0.0002   0.0016   0.1496
```

So its pressure is -0.1489 GPa from the relaxed cell's -0.0004, at a volume +1.20% from it. The largest force left on an atom is 3.3 meV/Å. Its displaced cells returned these forces in eV/Å, with the shifts in Å:

```
at rest
Se1 0.00104 -0.00022 -0.00076
Br1 0.00009 -0.00011 -0.00052
Br2 0.00072 -0.00128 -0.00060
Br3 -0.00057 -0.00061 0.00011
Br4 -0.00038 0.00006 -0.00113
Br5 0.00091 0.00074 -0.00001
Br6 0.00081 -0.00077 0.00053
Br7 0.00037 -0.00110 0.00151
Br8 0.00023 0.00020 0.00063
Br9 -0.00041 -0.00009 0.00046
Br10 -0.00090 -0.00068 0.00011
Br11 0.00009 0.00032 -0.00032
Br12 0.00048 0.00130 -0.00014
Br13 0.00048 0.00000 0.00024
Br14 0.00029 0.00069 0.00021
Br15 -0.00165 0.00212 0.00185
Br16 -0.00050 0.00019 0.00000
Br17 0.00018 0.00016 -0.00050
Br18 -0.00018 0.00034 0.00072
Br19 0.00037 0.00105 -0.00104
Br20 0.00001 -0.00050 -0.00167
Br21 -0.00057 0.00048 -0.00010
Br22 0.00019 0.00029 -0.00053
Lu1 -0.00044 -0.00037 -0.00059
Ta1 0.00001 -0.00050 0.00203
Ta2 -0.00010 -0.00092 0.00163
Ta3 -0.00054 -0.00081 -0.00211

Se1 moved by 0.01500 -0.00001 0.00000
Se1 -0.13144 0.01168 0.00092
Br1 -0.00083 0.00111 -0.00201
Br2 0.00039 -0.00529 -0.00097
Br3 -0.00060 -0.00064 0.00008
Br4 -0.00073 0.00004 -0.00125
Br5 0.00092 0.00075 -0.00008
Br6 -0.00040 0.00014 0.00033
Br7 0.02662 -0.00983 0.02443
Br8 0.02068 0.02186 0.00415
Br9 -0.00038 -0.00016 0.00042
Br10 -0.00103 -0.00029 0.00006
Br11 -0.00110 -0.00019 -0.00047
Br12 0.00003 0.00001 0.00085
Br13 0.00039 0.00008 0.00011
Br14 -0.00066 0.00018 0.00010
Br15 0.02714 -0.02303 -0.01499
Br16 -0.00057 0.00026 -0.00016
Br17 -0.00069 0.00174 0.00028
Br18 -0.00188 0.00133 0.00072
Br19 0.00005 0.00139 -0.00074
Br20 0.00001 -0.00034 -0.00161
Br21 0.01999 0.01629 -0.01618
Br22 -0.00005 0.00038 -0.00047
Lu1 0.03940 -0.01302 0.00476
Ta1 0.00017 -0.00054 0.00251
Ta2 0.00353 -0.00283 0.00175
Ta3 0.00103 -0.00107 -0.00254

Se1 moved by -0.01500 0.00001 0.00000
Se1 0.13355 -0.01195 -0.00203
Br1 0.00102 -0.00135 0.00100
Br2 0.00072 0.00302 0.00004
Br3 -0.00055 -0.00059 0.00014
Br4 -0.00004 0.00009 -0.00103
Br5 0.00089 0.00072 0.00005
Br6 0.00199 -0.00166 0.00070
Br7 -0.02620 0.00811 -0.02231
Br8 -0.02187 -0.02256 -0.00246
Br9 -0.00044 -0.00003 0.00050
Br10 -0.00078 -0.00106 0.00015
Br11 0.00128 0.00083 -0.00017
Br12 0.00120 0.00248 -0.00079
Br13 0.00056 -0.00008 0.00036
Br14 0.00124 0.00121 0.00032
Br15 -0.03011 0.02639 0.01812
Br16 -0.00043 0.00012 0.00016
Br17 0.00105 -0.00140 -0.00127
Br18 0.00154 -0.00065 0.00071
Br19 0.00071 0.00073 -0.00134
Br20 0.00000 -0.00065 -0.00173
Br21 -0.01950 -0.01422 0.01582
Br22 0.00043 0.00021 -0.00060
Lu1 -0.04025 0.01236 -0.00574
Ta1 -0.00016 -0.00047 0.00156
Ta2 -0.00378 0.00097 0.00149
Ta3 -0.00210 -0.00055 -0.00166

Se1 moved by 0.00673 0.01341 -0.00002
Se1 -0.04834 -0.12406 -0.00036
Br1 -0.00049 0.00219 -0.00313
Br2 0.00620 0.01747 -0.00034
Br3 -0.00046 -0.00054 -0.00006
Br4 -0.00035 0.00018 -0.00174
Br5 0.00105 0.00084 -0.00019
Br6 0.00128 0.00127 -0.00177
Br7 0.00324 0.01597 -0.00646
Br8 0.02032 0.03982 0.00433
Br9 -0.00031 -0.00027 0.00034
Br10 -0.00016 0.00017 -0.00077
Br11 0.00104 0.00123 -0.00055
Br12 0.00261 0.01395 -0.00509
Br13 0.00025 0.00025 -0.00020
Br14 0.00069 0.00124 0.00004
Br15 -0.00953 0.04351 0.02008
Br16 -0.00070 0.00061 -0.00052
Br17 -0.00036 0.00192 0.00008
Br18 -0.00058 0.00300 -0.00019
Br19 0.00123 0.00237 -0.00215
Br20 0.00004 -0.00036 -0.00208
Br21 0.01718 0.02952 -0.01971
Br22 0.00024 0.00041 -0.00070
Lu1 0.00711 -0.03954 0.01290
Ta1 -0.00002 -0.00071 0.00341
Ta2 -0.00016 -0.00662 0.00489
Ta3 -0.00100 -0.00382 -0.00005

Se1 moved by -0.00673 -0.01341 0.00002
Se1 0.04961 0.12426 -0.00099
Br1 0.00068 -0.00242 0.00213
Br2 -0.00495 -0.01950 -0.00050
Br3 -0.00069 -0.00069 0.00028
Br4 -0.00041 -0.00006 -0.00053
Br5 0.00076 0.00063 0.00016
Br6 0.00033 -0.00280 0.00278
Br7 -0.00251 -0.01822 0.00949
Br8 -0.02174 -0.04067 -0.00255
Br9 -0.00051 0.00008 0.00058
Br10 -0.00166 -0.00153 0.00098
Br11 -0.00087 -0.00059 -0.00009
Br12 -0.00152 -0.01131 0.00496
Br13 0.00071 -0.00025 0.00067
Br14 -0.00011 0.00015 0.00038
Br15 0.00705 -0.04051 -0.01727
Br16 -0.00030 -0.00023 0.00052
Br17 0.00073 -0.00159 -0.00106
Br18 0.00024 -0.00232 0.00161
Br19 -0.00047 -0.00025 0.00007
Br20 -0.00002 -0.00063 -0.00126
Br21 -0.01642 -0.02715 0.01914
Br22 0.00014 0.00018 -0.00036
Lu1 -0.00794 0.03874 -0.01400
Ta1 0.00002 -0.00030 0.00066
Ta2 -0.00008 0.00477 -0.00166
Ta3 -0.00007 0.00219 -0.00415

Se1 moved by 0.00007 -0.00001 0.01500
Se1 0.00241 -0.00090 -0.16680
Br1 -0.00196 0.00222 -0.00568
Br2 0.00162 0.00587 0.01260
Br3 0.00033 -0.00011 -0.00154
Br4 -0.00079 -0.00126 -0.00689
Br5 0.00188 0.00118 -0.00177
Br6 0.00040 -0.00149 -0.00324
Br7 0.02815 -0.02562 0.07683
Br8 -0.00241 -0.00073 0.01151
Br9 0.00098 -0.00273 -0.00110
Br10 0.00104 0.00064 -0.00215
Br11 0.00101 0.00066 -0.00177
Br12 -0.00453 -0.01229 0.02128
Br13 -0.00210 0.00242 -0.00458
Br14 0.00054 0.00075 -0.00128
Br15 -0.01998 0.03533 0.03902
Br16 -0.00287 0.00256 -0.00480
Br17 0.00180 -0.00363 -0.00277
Br18 -0.00071 -0.00217 -0.00248
Br19 0.00127 0.00161 -0.00164
Br20 -0.00034 -0.00169 -0.00735
Br21 -0.00946 -0.01119 0.01954
Br22 0.00164 -0.00242 -0.00207
Lu1 0.00519 0.01187 -0.01094
Ta1 -0.00032 -0.00005 0.01782
Ta2 -0.00094 0.00151 0.01729
Ta3 -0.00186 -0.00032 0.01296

Se1 moved by -0.00007 0.00001 -0.01500
Se1 0.00084 -0.00016 0.16739
Br1 0.00214 -0.00245 0.00467
Br2 -0.00047 -0.00794 -0.01351
Br3 -0.00147 -0.00111 0.00176
Br4 0.00003 0.00139 0.00462
Br5 -0.00008 0.00028 0.00175
Br6 0.00120 -0.00004 0.00430
Br7 -0.02968 0.02544 -0.07757
Br8 0.00268 0.00110 -0.01019
Br9 -0.00181 0.00254 0.00202
Br10 -0.00285 -0.00199 0.00236
Br11 -0.00083 -0.00001 0.00113
Br12 0.00616 0.01434 -0.02012
Br13 0.00306 -0.00242 0.00504
Br14 0.00003 0.00063 0.00171
Br15 0.01742 -0.03245 -0.03552
Br16 0.00188 -0.00219 0.00482
Br17 -0.00145 0.00399 0.00179
Br18 0.00037 0.00284 0.00394
Br19 -0.00051 0.00052 -0.00046
Br20 0.00036 0.00070 0.00402
Br21 0.00852 0.01219 -0.01951
Br22 -0.00127 0.00301 0.00102
Lu1 -0.00607 -0.01258 0.00958
Ta1 0.00033 -0.00095 -0.01376
Ta2 0.00069 -0.00341 -0.01408
Ta3 0.00078 -0.00129 -0.01721

Br1 moved by 0.01500 -0.00001 0.00000
Se1 0.00012 -0.00041 -0.00280
Br1 -0.07135 0.02761 -0.07179
Br2 0.00056 -0.00125 -0.00028
Br3 -0.00091 -0.00066 0.00037
Br4 -0.00158 0.00065 -0.00156
Br5 0.00053 0.00090 0.00028
Br6 0.00089 -0.00059 0.00169
Br7 0.00248 0.00105 0.00270
Br8 0.00015 0.00060 0.00100
Br9 -0.00079 0.00038 0.00060
Br10 -0.00110 -0.00079 0.00045
Br11 -0.00178 0.00470 -0.00633
Br12 0.00064 0.00124 0.00042
Br13 0.00068 0.00000 0.00105
Br14 0.00013 0.00061 0.00049
Br15 0.00219 0.00309 0.00473
Br16 -0.00003 -0.00024 0.00093
Br17 0.00474 -0.00857 0.00050
Br18 -0.00014 0.00062 0.00183
Br19 0.02056 0.00561 0.00799
Br20 0.00323 -0.00064 0.00516
Br21 -0.00005 0.00004 0.00108
Br22 -0.00007 0.00079 -0.00019
Lu1 -0.00029 -0.00095 -0.00295
Ta1 0.00186 -0.00283 -0.00015
Ta2 0.03982 -0.03010 0.05991
Ta3 -0.00048 -0.00089 -0.00512

Br1 moved by -0.01500 0.00001 0.00000
Se1 0.00197 -0.00001 0.00130
Br1 0.07191 -0.02871 0.07278
Br2 0.00089 -0.00131 -0.00092
Br3 -0.00024 -0.00057 -0.00015
Br4 0.00084 -0.00052 -0.00066
Br5 0.00129 0.00058 -0.00030
Br6 0.00073 -0.00094 -0.00063
Br7 -0.00178 -0.00327 0.00034
Br8 0.00031 -0.00021 0.00025
Br9 -0.00003 -0.00057 0.00033
Br10 -0.00071 -0.00056 -0.00024
Br11 0.00192 -0.00408 0.00571
Br12 0.00032 0.00136 -0.00070
Br13 0.00028 0.00000 -0.00057
Br14 0.00044 0.00078 -0.00006
Br15 -0.00540 0.00119 -0.00091
Br16 -0.00097 0.00061 -0.00093
Br17 -0.00439 0.00897 -0.00154
Br18 -0.00021 0.00006 -0.00037
Br19 -0.02015 -0.00364 -0.01045
Br20 -0.00325 -0.00036 -0.00843
Br21 -0.00109 0.00091 -0.00128
Br22 0.00045 -0.00020 -0.00087
Lu1 -0.00059 0.00021 0.00176
Ta1 -0.00185 0.00181 0.00421
Ta2 -0.04008 0.02921 -0.05853
Ta3 -0.00061 -0.00074 0.00088

Br1 moved by 0.00673 0.01341 -0.00002
Se1 0.00173 0.00143 0.00041
Br1 -0.00686 -0.03844 0.02391
Br2 0.00095 -0.00149 -0.00082
Br3 -0.00080 -0.00101 0.00015
Br4 0.00012 -0.00066 0.00324
Br5 0.00106 0.00084 -0.00020
Br6 0.00078 -0.00084 0.00005
Br7 0.00327 0.00455 0.00049
Br8 0.00033 0.00007 0.00064
Br9 -0.00036 -0.00032 0.00052
Br10 -0.00082 -0.00063 -0.00003
Br11 0.00261 0.00879 -0.01347
Br12 0.00047 0.00119 -0.00021
Br13 0.00058 -0.00018 -0.00001
Br14 0.00034 0.00072 0.00011
Br15 0.00053 0.00168 0.00283
Br16 -0.00069 0.00036 -0.00037
Br17 -0.00487 0.00530 -0.00212
Br18 -0.00016 0.00022 0.00032
Br19 0.01094 -0.00072 0.00585
Br20 -0.00064 0.00077 -0.00540
Br21 -0.00127 0.00062 -0.00094
Br22 0.00030 0.00008 -0.00067
Lu1 -0.00072 -0.00002 0.00025
Ta1 -0.00124 0.00164 0.00210
Ta2 -0.00501 0.01683 -0.01573
Ta3 -0.00055 -0.00078 -0.00088

Br1 moved by -0.00673 -0.01341 0.00002
Se1 0.00034 -0.00191 -0.00193
Br1 0.00697 0.03873 -0.02538
Br2 0.00049 -0.00107 -0.00038
Br3 -0.00036 -0.00022 0.00007
Br4 -0.00088 0.00081 -0.00550
Br5 0.00076 0.00063 0.00018
Br6 0.00083 -0.00069 0.00102
Br7 -0.00262 -0.00679 0.00267
Br8 0.00011 0.00032 0.00064
Br9 -0.00047 0.00013 0.00041
Br10 -0.00099 -0.00072 0.00025
Br11 -0.00238 -0.00801 0.01253
Br12 0.00049 0.00142 -0.00009
Br13 0.00038 0.00018 0.00049
Br14 0.00023 0.00066 0.00032
Br15 -0.00378 0.00259 0.00093
Br16 -0.00030 0.00001 0.00038
Br17 0.00522 -0.00503 0.00107
Br18 -0.00019 0.00046 0.00115
Br19 -0.01033 0.00288 -0.00804
Br20 0.00070 -0.00175 0.00219
Br21 0.00015 0.00035 0.00074
Br22 0.00007 0.00051 -0.00038
Lu1 -0.00014 -0.00072 -0.00146
Ta1 0.00128 -0.00268 0.00193
Ta2 0.00493 -0.01928 0.01958
Ta3 -0.00053 -0.00085 -0.00339

Br1 moved by 0.00007 -0.00001 0.01500
Se1 -0.00046 -0.00243 -0.00594
Br1 -0.07048 0.06185 -0.14641
Br2 -0.00001 -0.00077 0.00030
Br3 -0.00094 -0.00070 0.00042
Br4 0.00136 0.00203 0.00920
Br5 0.00073 0.00067 0.00057
Br6 0.00096 -0.00044 0.00287
Br7 0.00097 -0.00227 0.00497
Br8 -0.00038 0.00120 0.00331
Br9 -0.00088 0.00083 0.00089
Br10 -0.00132 -0.00091 0.00080
Br11 -0.00398 -0.01073 0.00975
Br12 0.00083 0.00130 0.00088
Br13 0.00135 -0.00070 0.00228
Br14 -0.00005 0.00049 0.00079
Br15 0.00083 0.00498 0.00492
Br16 0.00044 -0.00066 0.00185
Br17 0.00390 -0.00640 -0.00605
Br18 -0.00013 0.00089 0.00288
Br19 0.01264 0.00551 0.00003
Br20 0.00204 0.00001 0.00710
Br21 0.00108 -0.00045 0.00230
Br22 -0.00035 0.00130 0.00016
Lu1 -0.00008 -0.00138 -0.00513
Ta1 0.00059 -0.00150 -0.00279
Ta2 0.05167 -0.05080 0.11820
Ta3 -0.00034 -0.00092 -0.00816

Br1 moved by -0.00007 0.00001 -0.01500
Se1 0.00256 0.00197 0.00442
Br1 0.07480 -0.06585 0.15123
Br2 0.00145 -0.00178 -0.00150
Br3 -0.00021 -0.00054 -0.00019
Br4 -0.00215 -0.00199 -0.01173
Br5 0.00109 0.00080 -0.00058
Br6 0.00065 -0.00109 -0.00180
Br7 -0.00025 0.00007 -0.00196
Br8 0.00082 -0.00077 -0.00195
Br9 0.00005 -0.00102 0.00004
Br10 -0.00049 -0.00044 -0.00058
Br11 0.00427 0.01163 -0.01056
Br12 0.00014 0.00130 -0.00116
Br13 -0.00038 0.00070 -0.00180
Br14 0.00062 0.00089 -0.00036
Br15 -0.00408 -0.00069 -0.00117
Br16 -0.00143 0.00104 -0.00184
Br17 -0.00352 0.00674 0.00520
Br18 -0.00022 -0.00021 -0.00141
Br19 -0.01201 -0.00347 -0.00203
Br20 -0.00202 -0.00102 -0.01053
Br21 -0.00217 0.00137 -0.00244
Br22 0.00072 -0.00071 -0.00121
Lu1 -0.00079 0.00064 0.00391
Ta1 -0.00061 0.00051 0.00678
Ta2 -0.05608 0.05263 -0.12065
Ta3 -0.00075 -0.00071 0.00388

Br2 moved by 0.01500 -0.00001 0.00000
Se1 0.00103 0.00601 0.00022
Br1 -0.00008 0.00023 -0.00125
Br2 -0.06974 -0.02858 0.01743
Br3 -0.00040 -0.00052 -0.00019
Br4 -0.00039 -0.00013 -0.00213
Br5 0.00110 0.00083 -0.00033
Br6 0.00521 -0.00182 -0.00203
Br7 0.00050 -0.00146 0.00334
Br8 0.00053 0.00599 0.00258
Br9 -0.00017 -0.00054 0.00020
Br10 -0.00072 -0.00079 -0.00026
Br11 0.00035 0.00046 -0.00060
Br12 0.01227 0.00257 0.00220
Br13 0.00004 0.00042 -0.00059
Br14 0.00062 0.00097 -0.00018
Br15 0.00286 -0.00866 -0.00364
Br16 -0.00083 0.00049 -0.00080
Br17 0.00038 -0.00019 -0.00071
Br18 0.00001 0.00102 -0.00206
Br19 0.00094 0.00138 -0.00172
Br20 -0.00004 -0.00066 -0.00265
Br21 0.01168 0.00180 0.00029
Br22 0.00035 -0.00015 -0.00088
Lu1 0.03583 0.02344 -0.01630
Ta1 -0.00009 -0.00047 0.00474
Ta2 -0.00082 -0.00143 0.00416
Ta3 -0.00042 -0.00021 0.00117

Br2 moved by -0.01500 0.00001 0.00000
Se1 0.00135 -0.00658 -0.00187
Br1 0.00025 -0.00045 0.00021
Br2 0.07326 0.02822 -0.01935
Br3 -0.00075 -0.00071 0.00041
Br4 -0.00037 0.00026 -0.00014
Br5 0.00071 0.00065 0.00031
Br6 -0.00362 0.00031 0.00324
Br7 0.00020 -0.00069 -0.00029
Br8 -0.00008 -0.00558 -0.00131
Br9 -0.00065 0.00035 0.00073
Br10 -0.00107 -0.00056 0.00046
Br11 -0.00018 0.00018 -0.00004
Br12 -0.01139 -0.00006 -0.00251
Br13 0.00092 -0.00041 0.00107
Br14 -0.00004 0.00041 0.00061
Br15 -0.00617 0.01290 0.00734
Br16 -0.00016 -0.00011 0.00082
Br17 -0.00002 0.00053 -0.00028
Br18 -0.00033 -0.00034 0.00350
Br19 -0.00021 0.00072 -0.00036
Br20 0.00005 -0.00033 -0.00068
Br21 -0.01275 -0.00100 -0.00067
Br22 0.00002 0.00075 -0.00017
Lu1 -0.03902 -0.02607 0.01602
Ta1 0.00010 -0.00054 -0.00070
Ta2 0.00062 -0.00042 -0.00091
Ta3 -0.00070 -0.00140 -0.00544

Br2 moved by 0.00673 0.01341 -0.00002
Se1 -0.00259 0.02270 0.00573
Br1 0.00004 -0.00018 -0.00040
Br2 -0.05541 -0.07674 0.00320
Br3 -0.00057 -0.00062 0.00012
Br4 -0.00039 0.00006 -0.00111
Br5 0.00089 0.00072 0.00000
Br6 0.00209 -0.00245 0.00104
Br7 0.00048 -0.00183 0.00334
Br8 0.00229 0.00789 0.00293
Br9 -0.00041 -0.00010 0.00046
Br10 -0.00171 -0.00129 0.00127
Br11 0.00006 0.00030 -0.00031
Br12 0.00595 0.00983 0.00171
Br13 0.00049 -0.00003 0.00027
Br14 0.00033 0.00038 0.00024
Br15 -0.00387 0.00477 0.00293
Br16 -0.00039 -0.00017 0.00006
Br17 0.00021 0.00009 -0.00051
Br18 0.00095 0.00110 -0.00360
Br19 0.00027 0.00101 -0.00090
Br20 0.00000 -0.00050 -0.00165
Br21 0.00645 -0.00046 0.00005
Br22 0.00009 0.00019 -0.00052
Lu1 0.04491 0.03420 -0.01550
Ta1 -0.00001 -0.00046 0.00196
Ta2 -0.00003 -0.00069 0.00159
Ta3 -0.00016 0.00229 -0.00239

Br2 moved by -0.00673 -0.01341 0.00002
Se1 0.00493 -0.02365 -0.00760
Br1 0.00013 -0.00003 -0.00064
Br2 0.05967 0.07626 -0.00498
Br3 -0.00057 -0.00061 0.00011
Br4 -0.00038 0.00007 -0.00116
Br5 0.00092 0.00075 -0.00002
Br6 -0.00043 0.00090 0.00002
Br7 0.00023 -0.00032 -0.00030
Br8 -0.00179 -0.00772 -0.00181
Br9 -0.00042 -0.00009 0.00046
Br10 -0.00010 -0.00006 -0.00105
Br11 0.00011 0.00034 -0.00033
Br12 -0.00508 -0.00718 -0.00199
Br13 0.00047 0.00003 0.00021
Br14 0.00024 0.00100 0.00019
Br15 0.00053 -0.00046 0.00081
Br16 -0.00061 0.00054 -0.00005
Br17 0.00015 0.00024 -0.00048
Br18 -0.00131 -0.00044 0.00508
Br19 0.00046 0.00109 -0.00118
Br20 0.00001 -0.00049 -0.00168
Br21 -0.00751 0.00145 -0.00028
Br22 0.00028 0.00040 -0.00053
Lu1 -0.04886 -0.03643 0.01532
Ta1 0.00002 -0.00054 0.00207
Ta2 -0.00017 -0.00116 0.00167
Ta3 -0.00092 -0.00390 -0.00187

Br2 moved by 0.00007 -0.00001 0.01500
Se1 0.00060 0.00004 0.01220
Br1 0.00041 -0.00051 0.00037
Br2 0.01867 -0.00586 -0.03444
Br3 -0.00078 -0.00073 0.00048
Br4 -0.00034 0.00033 0.00015
Br5 0.00067 0.00062 0.00040
Br6 -0.00059 -0.00063 0.00335
Br7 -0.00131 0.00333 0.00751
Br8 0.00170 0.00005 -0.00174
Br9 -0.00072 0.00048 0.00080
Br10 -0.00149 -0.00034 0.00235
Br11 -0.00008 0.00028 0.00004
Br12 -0.00326 -0.00044 -0.00258
Br13 0.00106 -0.00054 0.00131
Br14 -0.00052 0.00047 0.00067
Br15 -0.00399 0.00670 0.00713
Br16 0.00005 -0.00026 0.00094
Br17 -0.00011 0.00070 -0.00021
Br18 -0.00263 -0.00174 0.00483
Br19 -0.00013 0.00082 -0.00040
Br20 0.00009 -0.00026 -0.00041
Br21 -0.00073 0.00239 -0.00107
Br22 -0.00024 0.00087 -0.00024
Lu1 -0.00736 -0.00308 0.00777
Ta1 0.00009 -0.00056 -0.00149
Ta2 0.00035 -0.00075 -0.00152
Ta3 0.00059 -0.00137 -0.00619

Br2 moved by -0.00007 0.00001 -0.01500
Se1 0.00161 -0.00069 -0.01390
Br1 -0.00023 0.00030 -0.00141
Br2 -0.01745 0.00367 0.03376
Br3 -0.00037 -0.00050 -0.00026
Br4 -0.00043 -0.00020 -0.00241
Br5 0.00114 0.00085 -0.00042
Br6 0.00219 -0.00091 -0.00227
Br7 0.00209 -0.00570 -0.00481
Br8 -0.00125 0.00036 0.00303
Br9 -0.00010 -0.00067 0.00012
Br10 -0.00033 -0.00099 -0.00205
Br11 0.00025 0.00035 -0.00068
Br12 0.00427 0.00310 0.00230
Br13 -0.00010 0.00054 -0.00083
Br14 0.00108 0.00092 -0.00024
Br15 0.00071 -0.00249 -0.00350
Br16 -0.00105 0.00064 -0.00094
Br17 0.00047 -0.00037 -0.00079
Br18 0.00222 0.00234 -0.00329
Br19 0.00087 0.00128 -0.00168
Br20 -0.00007 -0.00073 -0.00292
Br21 -0.00038 -0.00144 0.00086
Br22 0.00061 -0.00028 -0.00082
Lu1 0.00655 0.00241 -0.00912
Ta1 -0.00008 -0.00044 0.00555
Ta2 -0.00056 -0.00109 0.00478
Ta3 -0.00167 -0.00026 0.00196

Br3 moved by 0.01500 -0.00001 0.00000
Se1 0.00102 -0.00008 0.00014
Br1 -0.00025 -0.00019 -0.00089
Br2 0.00090 -0.00137 -0.00080
Br3 -0.12000 -0.06533 0.00950
Br4 -0.00090 0.00306 -0.00617
Br5 0.02023 0.00730 -0.00643
Br6 0.00071 -0.00089 -0.00027
Br7 0.00025 -0.00108 0.00123
Br8 0.00036 0.00015 0.00045
Br9 -0.00298 0.00842 0.00262
Br10 -0.00050 -0.00041 -0.00012
Br11 -0.00207 -0.00060 0.00098
Br12 0.00031 0.00130 -0.00044
Br13 0.01979 0.00123 0.01201
Br14 -0.00023 0.00030 0.00027
Br15 -0.00155 0.00191 0.00177
Br16 -0.00053 -0.00020 0.00021
Br17 -0.00030 0.00003 -0.00071
Br18 -0.00017 0.00018 0.00029
Br19 -0.00026 0.00113 -0.00175
Br20 0.01361 -0.00337 -0.01323
Br21 -0.00063 0.00051 -0.00031
Br22 0.00082 -0.00052 -0.00096
Lu1 -0.00048 -0.00013 0.00026
Ta1 0.06889 0.04751 -0.00100
Ta2 0.00464 0.00070 0.00364
Ta3 -0.00068 0.00042 -0.00029

Br3 moved by -0.01500 0.00001 0.00000
Se1 0.00107 -0.00036 -0.00166
Br1 0.00043 -0.00003 -0.00016
Br2 0.00055 -0.00119 -0.00040
Br3 0.12401 0.06854 -0.00995
Br4 0.00020 -0.00290 0.00385
Br5 -0.01860 -0.00589 0.00645
Br6 0.00091 -0.00064 0.00133
Br7 0.00048 -0.00111 0.00180
Br8 0.00009 0.00025 0.00080
Br9 0.00224 -0.00848 -0.00168
Br10 -0.00131 -0.00094 0.00034
Br11 0.00226 0.00123 -0.00166
Br12 0.00066 0.00131 0.00015
Br13 -0.01916 -0.00134 -0.01183
Br14 0.00081 0.00108 0.00016
Br15 -0.00175 0.00234 0.00194
Br16 -0.00044 0.00058 -0.00018
Br17 0.00066 0.00030 -0.00029
Br18 -0.00018 0.00050 0.00117
Br19 0.00101 0.00097 -0.00033
Br20 -0.01385 0.00244 0.01017
Br21 -0.00050 0.00046 0.00010
Br22 -0.00044 0.00111 -0.00009
Lu1 -0.00039 -0.00061 -0.00144
Ta1 -0.07344 -0.05303 0.00575
Ta2 -0.00487 -0.00254 -0.00037
Ta3 -0.00043 -0.00204 -0.00396

Br3 moved by 0.00673 0.01341 -0.00002
Se1 0.00101 -0.00007 0.00009
Br1 -0.00010 -0.00052 -0.00076
Br2 0.00089 -0.00136 -0.00079
Br3 -0.11173 -0.09824 0.00990
Br4 0.00290 0.00571 -0.01391
Br5 0.01871 0.01511 -0.00741
Br6 0.00068 -0.00086 -0.00036
Br7 0.00025 -0.00107 0.00125
Br8 0.00036 0.00015 0.00046
Br9 0.00391 0.02163 0.00545
Br10 -0.00054 -0.00047 -0.00005
Br11 -0.00205 -0.00084 0.00230
Br12 0.00033 0.00129 -0.00040
Br13 0.01257 -0.00310 0.00898
Br14 -0.00029 0.00019 0.00032
Br15 -0.00155 0.00190 0.00176
Br16 -0.00113 0.00042 -0.00092
Br17 -0.00010 -0.00011 -0.00060
Br18 -0.00017 0.00016 0.00034
Br19 0.00013 0.00031 -0.00131
Br20 0.00443 -0.00393 -0.00457
Br21 -0.00063 0.00050 -0.00030
Br22 0.00080 -0.00030 -0.00030
Lu1 -0.00050 -0.00012 0.00021
Ta1 0.07023 0.05876 -0.00093
Ta2 0.00229 0.00410 0.00222
Ta3 -0.00070 0.00074 -0.00065

Br3 moved by -0.00673 -0.01341 0.00002
Se1 0.00108 -0.00036 -0.00161
Br1 0.00028 0.00030 -0.00028
Br2 0.00056 -0.00119 -0.00041
Br3 0.11757 0.10150 -0.01054
Br4 -0.00368 -0.00567 0.01182
Br5 -0.01715 -0.01382 0.00747
Br6 0.00093 -0.00067 0.00141
Br7 0.00048 -0.00112 0.00178
Br8 0.00010 0.00025 0.00080
Br9 -0.00485 -0.02232 -0.00466
Br10 -0.00127 -0.00088 0.00027
Br11 0.00222 0.00147 -0.00294
Br12 0.00064 0.00131 0.00011
Br13 -0.01165 0.00319 -0.00855
Br14 0.00087 0.00120 0.00011
Br15 -0.00176 0.00235 0.00195
Br16 0.00012 -0.00001 0.00088
Br17 0.00047 0.00044 -0.00040
Br18 -0.00018 0.00051 0.00111
Br19 0.00061 0.00179 -0.00077
Br20 -0.00431 0.00296 0.00120
Br21 -0.00051 0.00046 0.00009
Br22 -0.00044 0.00094 -0.00073
Lu1 -0.00037 -0.00062 -0.00139
Ta1 -0.07690 -0.06366 0.00580
Ta2 -0.00249 -0.00592 0.00106
Ta3 -0.00036 -0.00244 -0.00358

Br3 moved by 0.00007 -0.00001 0.01500
Se1 0.00101 -0.00039 -0.00240
Br1 0.00035 -0.00019 -0.00022
Br2 0.00043 -0.00113 -0.00023
Br3 0.00849 0.00545 -0.03390
Br4 -0.00573 -0.00838 0.00981
Br5 0.00166 0.00113 0.00296
Br6 0.00090 -0.00064 0.00156
Br7 0.00061 -0.00130 0.00203
Br8 0.00000 0.00028 0.00092
Br9 0.00155 0.00347 -0.00128
Br10 -0.00111 -0.00079 0.00024
Br11 -0.00039 0.00133 0.00398
Br12 0.00079 0.00129 0.00040
Br13 0.00970 0.00279 0.00204
Br14 0.00035 0.00078 0.00022
Br15 -0.00182 0.00250 0.00204
Br16 0.00005 -0.00063 0.00132
Br17 0.00006 0.00052 -0.00053
Br18 -0.00016 0.00056 0.00140
Br19 -0.00038 0.00103 -0.00014
Br20 -0.00867 0.00094 0.00294
Br21 -0.00045 0.00044 0.00022
Br22 -0.00029 0.00184 0.00174
Lu1 -0.00040 -0.00072 -0.00206
Ta1 -0.00667 -0.00562 0.01064
Ta2 0.00003 -0.00279 0.00011
Ta3 0.00008 -0.00176 -0.00378

Br3 moved by -0.00007 0.00001 -0.01500
Se1 0.00107 -0.00004 0.00089
Br1 -0.00017 -0.00002 -0.00083
Br2 0.00102 -0.00144 -0.00097
Br3 -0.00991 -0.00705 0.03395
Br4 0.00487 0.00829 -0.01186
Br5 0.00031 0.00043 -0.00306
Br6 0.00071 -0.00089 -0.00053
Br7 0.00011 -0.00090 0.00099
Br8 0.00046 0.00012 0.00034
Br9 -0.00237 -0.00360 0.00226
Br10 -0.00069 -0.00056 -0.00003
Br11 0.00054 -0.00063 -0.00440
Br12 0.00017 0.00131 -0.00069
Br13 -0.00884 -0.00281 -0.00153
Br14 0.00022 0.00060 0.00021
Br15 -0.00148 0.00175 0.00166
Br16 -0.00107 0.00106 -0.00137
Br17 0.00031 -0.00019 -0.00047
Br18 -0.00020 0.00012 0.00004
Br19 0.00111 0.00107 -0.00194
Br20 0.00859 -0.00191 -0.00628
Br21 -0.00069 0.00052 -0.00043
Br22 0.00067 -0.00130 -0.00291
Lu1 -0.00047 -0.00001 0.00090
Ta1 0.00715 0.00501 -0.00674
Ta2 -0.00024 0.00093 0.00323
Ta3 -0.00117 0.00015 -0.00043

Br4 moved by 0.01500 -0.00001 0.00000
Se1 0.00070 -0.00001 -0.00117
Br1 -0.00112 0.00106 0.00124
Br2 0.00072 -0.00128 -0.00055
Br3 -0.00115 0.00333 -0.00517
Br4 -0.06095 0.02160 -0.00834
Br5 0.01570 0.00351 0.00702
Br6 0.00080 -0.00074 0.00066
Br7 0.00062 -0.00131 0.00169
Br8 0.00020 0.00025 0.00072
Br9 -0.00171 -0.00006 -0.00146
Br10 -0.00090 -0.00068 0.00013
Br11 -0.00029 0.00789 0.00179
Br12 0.00056 0.00128 -0.00004
Br13 0.00348 -0.00221 0.00201
Br14 0.00021 0.00062 0.00027
Br15 -0.00155 0.00206 0.00191
Br16 -0.00039 0.00014 0.00007
Br17 0.00349 -0.00358 -0.00005
Br18 -0.00016 0.00038 0.00088
Br19 0.01387 -0.00092 -0.01008
Br20 0.00652 -0.01220 0.00105
Br21 -0.00053 0.00049 -0.00004
Br22 0.00018 0.00038 -0.00046
Lu1 -0.00044 -0.00046 -0.00091
Ta1 0.01136 -0.00568 0.01841
Ta2 0.01132 -0.01304 -0.00710
Ta3 -0.00053 -0.00080 -0.00248

Br4 moved by -0.01500 0.00001 0.00000
Se1 0.00139 -0.00043 -0.00036
Br1 0.00129 -0.00127 -0.00228
Br2 0.00073 -0.00128 -0.00064
Br3 -0.00005 -0.00457 0.00541
Br4 0.06067 -0.02201 0.00634
Br5 -0.01417 -0.00215 -0.00735
Br6 0.00081 -0.00079 0.00040
Br7 0.00011 -0.00088 0.00134
Br8 0.00026 0.00015 0.00053
Br9 0.00087 -0.00012 0.00240
Br10 -0.00090 -0.00067 0.00008
Br11 0.00041 -0.00727 -0.00243
Br12 0.00041 0.00133 -0.00025
Br13 -0.00253 0.00219 -0.00149
Br14 0.00036 0.00076 0.00016
Br15 -0.00175 0.00219 0.00179
Br16 -0.00061 0.00024 -0.00007
Br17 -0.00310 0.00380 -0.00099
Br18 -0.00019 0.00030 0.00057
Br19 -0.01342 0.00308 0.00831
Br20 -0.00656 0.01141 -0.00444
Br21 -0.00061 0.00047 -0.00017
Br22 0.00020 0.00021 -0.00060
Lu1 -0.00043 -0.00028 -0.00027
Ta1 -0.01123 0.00485 -0.01485
Ta2 -0.01141 0.01158 0.01062
Ta3 -0.00055 -0.00083 -0.00175

Br4 moved by 0.00673 0.01341 -0.00002
Se1 0.00086 0.00001 -0.00213
Br1 0.00007 -0.00059 0.00206
Br2 0.00055 -0.00120 -0.00034
Br3 0.00188 0.00556 -0.00983
Br4 -0.00800 -0.06182 -0.01084
Br5 0.01057 -0.00001 0.00605
Br6 0.00085 -0.00068 0.00109
Br7 0.00062 -0.00156 0.00208
Br8 0.00005 0.00024 0.00085
Br9 -0.00028 0.00015 0.00590
Br10 -0.00101 -0.00073 0.00027
Br11 0.00708 0.02004 0.00458
Br12 0.00073 0.00127 0.00029
Br13 0.00175 0.00021 0.00154
Br14 0.00010 0.00058 0.00042
Br15 -0.00172 0.00227 0.00206
Br16 -0.00023 -0.00003 0.00040
Br17 -0.00337 0.00726 -0.00071
Br18 -0.00016 0.00048 0.00128
Br19 0.00381 -0.00191 -0.00375
Br20 -0.00764 0.00569 -0.00591
Br21 -0.00049 0.00041 0.00016
Br22 0.00007 0.00055 -0.00031
Lu1 -0.00047 -0.00058 -0.00171
Ta1 -0.00322 0.01094 -0.00432
Ta2 -0.00203 0.01421 0.01443
Ta3 -0.00038 -0.00073 -0.00361

Br4 moved by -0.00673 -0.01341 0.00002
Se1 0.00122 -0.00044 0.00059
Br1 0.00010 0.00037 -0.00308
Br2 0.00090 -0.00135 -0.00086
Br3 -0.00298 -0.00670 0.00986
Br4 0.00766 0.06108 0.00789
Br5 -0.00889 0.00152 -0.00617
Br6 0.00076 -0.00085 -0.00003
Br7 0.00012 -0.00064 0.00095
Br8 0.00041 0.00016 0.00041
Br9 -0.00053 -0.00032 -0.00504
Br10 -0.00079 -0.00062 -0.00006
Br11 -0.00678 -0.01886 -0.00500
Br12 0.00024 0.00134 -0.00057
Br13 -0.00074 -0.00026 -0.00100
Br14 0.00047 0.00080 0.00001
Br15 -0.00159 0.00198 0.00165
Br16 -0.00076 0.00041 -0.00039
Br17 0.00379 -0.00692 -0.00031
Br18 -0.00019 0.00020 0.00017
Br19 -0.00302 0.00403 0.00164
Br20 0.00758 -0.00671 0.00254
Br21 -0.00065 0.00055 -0.00037
Br22 0.00031 0.00005 -0.00075
Lu1 -0.00040 -0.00016 0.00052
Ta1 0.00320 -0.01208 0.00855
Ta2 0.00127 -0.01569 -0.01053
Ta3 -0.00070 -0.00090 -0.00064

Br4 moved by 0.00007 -0.00001 0.01500
Se1 0.00093 -0.00084 -0.00650
Br1 -0.00036 0.00512 0.01020
Br2 -0.00027 -0.00075 0.00068
Br3 -0.00553 -0.01230 0.01082
Br4 -0.00709 -0.00768 -0.09726
Br5 0.01278 0.00370 0.00299
Br6 0.00099 -0.00045 0.00344
Br7 0.00117 -0.00179 0.00335
Br8 -0.00055 0.00053 0.00166
Br9 0.00007 0.00381 0.01126
Br10 -0.00147 -0.00102 0.00094
Br11 0.00344 0.00860 -0.00115
Br12 0.00147 0.00124 0.00170
Br13 0.00750 -0.00767 0.00871
Br14 -0.00038 0.00016 0.00109
Br15 -0.00225 0.00348 0.00259
Br16 0.00051 -0.00081 0.00219
Br17 -0.00475 0.00820 0.00358
Br18 -0.00011 0.00101 0.00323
Br19 -0.01164 0.00357 0.00399
Br20 0.00276 -0.00657 -0.00956
Br21 -0.00017 0.00034 0.00099
Br22 -0.00043 0.00146 0.00026
Lu1 -0.00038 -0.00141 -0.00578
Ta1 -0.00038 0.00490 0.03071
Ta2 0.00391 -0.00413 0.02516
Ta3 0.00023 -0.00068 -0.00928

Br4 moved by -0.00007 0.00001 -0.01500
Se1 0.00115 0.00040 0.00501
Br1 0.00054 -0.00515 -0.01077
Br2 0.00172 -0.00181 -0.00189
Br3 0.00452 0.01140 -0.01084
Br4 0.00827 0.00577 0.09734
Br5 -0.01115 -0.00227 -0.00298
Br6 0.00062 -0.00108 -0.00240
Br7 -0.00045 -0.00039 -0.00034
Br8 0.00101 -0.00014 -0.00041
Br9 -0.00090 -0.00419 -0.01079
Br10 -0.00034 -0.00033 -0.00073
Br11 -0.00325 -0.00797 0.00041
Br12 -0.00051 0.00137 -0.00200
Br13 -0.00662 0.00778 -0.00843
Br14 0.00096 0.00123 -0.00067
Br15 -0.00105 0.00076 0.00111
Br16 -0.00151 0.00119 -0.00220
Br17 0.00512 -0.00788 -0.00444
Br18 -0.00024 -0.00033 -0.00179
Br19 0.01219 -0.00143 -0.00606
Br20 -0.00271 0.00554 0.00628
Br21 -0.00097 0.00063 -0.00120
Br22 0.00081 -0.00088 -0.00132
Lu1 -0.00049 0.00067 0.00463
Ta1 -0.00086 -0.00516 -0.02930
Ta2 -0.00453 0.00321 -0.02132
Ta3 -0.00132 -0.00095 0.00508

Br5 moved by 0.01500 -0.00001 0.00000
Se1 0.00106 -0.00006 0.00023
Br1 -0.00029 0.00025 -0.00070
Br2 0.00092 -0.00139 -0.00084
Br3 0.01894 0.00974 0.00071
Br4 0.01467 0.00353 0.01089
Br5 -0.12975 -0.06331 0.03672
Br6 0.00080 -0.00083 0.00005
Br7 0.00024 -0.00101 0.00121
Br8 0.00036 0.00016 0.00048
Br9 0.01751 -0.00491 -0.00922
Br10 -0.00083 -0.00071 -0.00005
Br11 0.00121 0.00149 0.00033
Br12 0.00030 0.00131 -0.00049
Br13 -0.00154 0.00359 -0.00376
Br14 0.00065 0.00087 0.00004
Br15 -0.00156 0.00188 0.00180
Br16 0.00008 -0.00012 0.00028
Br17 0.00008 0.00004 -0.00021
Br18 -0.00013 0.00021 0.00046
Br19 -0.00156 -0.00004 -0.00147
Br20 -0.00043 0.00715 0.00160
Br21 -0.00063 0.00050 -0.00026
Br22 0.00060 -0.00059 -0.00112
Lu1 -0.00048 -0.00017 0.00023
Ta1 0.07949 0.04440 -0.03525
Ta2 0.00221 -0.00243 -0.00011
Ta3 -0.00191 0.00045 -0.00156

Br5 moved by -0.01500 0.00001 0.00000
Se1 0.00103 -0.00037 -0.00174
Br1 0.00047 -0.00046 -0.00035
Br2 0.00053 -0.00117 -0.00036
Br3 -0.01990 -0.01087 -0.00046
Br4 -0.01520 -0.00329 -0.01290
Br5 0.12610 0.06066 -0.03448
Br6 0.00081 -0.00070 0.00100
Br7 0.00049 -0.00118 0.00181
Br8 0.00010 0.00023 0.00077
Br9 -0.01803 0.00464 0.00987
Br10 -0.00098 -0.00064 0.00026
Br11 -0.00102 -0.00083 -0.00099
Br12 0.00066 0.00129 0.00019
Br13 0.00239 -0.00366 0.00430
Br14 -0.00008 0.00051 0.00038
Br15 -0.00174 0.00237 0.00190
Br16 -0.00108 0.00050 -0.00027
Br17 0.00028 0.00029 -0.00079
Br18 -0.00022 0.00046 0.00098
Br19 0.00228 0.00212 -0.00064
Br20 0.00038 -0.00824 -0.00494
Br21 -0.00051 0.00046 0.00005
Br22 -0.00022 0.00117 0.00006
Lu1 -0.00040 -0.00056 -0.00140
Ta1 -0.07455 -0.04124 0.03702
Ta2 -0.00243 0.00057 0.00338
Ta3 0.00082 -0.00206 -0.00266

Br5 moved by 0.00673 0.01341 -0.00002
Se1 0.00106 -0.00005 0.00009
Br1 0.00005 0.00008 -0.00066
Br2 0.00089 -0.00139 -0.00081
Br3 0.01412 0.01557 0.00067
Br4 0.00886 -0.00046 0.00687
Br5 -0.11513 -0.09103 0.03765
Br6 0.00081 -0.00081 0.00012
Br7 0.00025 -0.00103 0.00128
Br8 0.00033 0.00017 0.00050
Br9 0.00454 -0.00565 -0.00189
Br10 -0.00091 -0.00075 -0.00003
Br11 0.00165 0.00274 -0.00131
Br12 0.00033 0.00131 -0.00044
Br13 0.00332 0.00808 -0.01141
Br14 0.00067 0.00085 0.00008
Br15 -0.00157 0.00189 0.00182
Br16 0.00010 -0.00007 0.00078
Br17 0.00013 -0.00029 -0.00003
Br18 -0.00014 0.00022 0.00056
Br19 -0.00126 -0.00014 -0.00055
Br20 0.00658 0.01913 0.00747
Br21 -0.00062 0.00049 -0.00022
Br22 0.00061 -0.00059 -0.00105
Lu1 -0.00048 -0.00019 0.00010
Ta1 0.07808 0.05051 -0.03589
Ta2 -0.00042 0.00083 -0.00185
Ta3 -0.00187 0.00057 -0.00183

Br5 moved by -0.00673 -0.01341 0.00002
Se1 0.00102 -0.00038 -0.00160
Br1 0.00011 -0.00030 -0.00038
Br2 0.00056 -0.00118 -0.00039
Br3 -0.01513 -0.01669 -0.00044
Br4 -0.00957 0.00055 -0.00911
Br5 0.11065 0.08912 -0.03541
Br6 0.00080 -0.00072 0.00093
Br7 0.00047 -0.00116 0.00175
Br8 0.00012 0.00023 0.00075
Br9 -0.00552 0.00542 0.00287
Br10 -0.00090 -0.00060 0.00025
Br11 -0.00149 -0.00215 0.00071
Br12 0.00064 0.00129 0.00015
Br13 -0.00235 -0.00797 0.01165
Br14 -0.00010 0.00054 0.00035
Br15 -0.00173 0.00235 0.00189
Br16 -0.00110 0.00046 -0.00078
Br17 0.00023 0.00061 -0.00097
Br18 -0.00021 0.00045 0.00088
Br19 0.00196 0.00219 -0.00155
Br20 -0.00645 -0.01970 -0.01061
Br21 -0.00052 0.00047 0.00001
Br22 -0.00024 0.00119 0.00000
Lu1 -0.00039 -0.00054 -0.00126
Ta1 -0.07195 -0.04866 0.03760
Ta2 0.00028 -0.00260 0.00512
Ta3 0.00079 -0.00220 -0.00239

Br5 moved by 0.00007 -0.00001 0.01500
Se1 0.00098 -0.00038 -0.00252
Br1 0.00038 -0.00047 0.00005
Br2 0.00041 -0.00111 -0.00019
Br3 -0.00698 -0.00570 0.00312
Br4 0.00691 0.00333 0.00186
Br5 0.03574 0.02329 -0.04448
Br6 0.00085 -0.00067 0.00136
Br7 0.00064 -0.00134 0.00210
Br8 -0.00001 0.00027 0.00093
Br9 -0.00977 0.00203 0.00329
Br10 -0.00107 -0.00078 0.00032
Br11 0.00068 -0.00119 0.00198
Br12 0.00081 0.00128 0.00044
Br13 -0.00534 -0.01111 0.00960
Br14 0.00008 0.00063 0.00032
Br15 -0.00180 0.00252 0.00202
Br16 -0.00029 0.00010 0.00223
Br17 -0.00004 0.00076 -0.00060
Br18 -0.00014 0.00055 0.00149
Br19 0.00150 0.00295 0.00258
Br20 0.00216 0.00406 -0.00239
Br21 -0.00044 0.00043 0.00023
Br22 0.00017 0.00061 -0.00037
Lu1 -0.00044 -0.00067 -0.00217
Ta1 -0.02481 -0.01610 0.02299
Ta2 0.00033 -0.00245 0.00005
Ta3 -0.00046 -0.00084 -0.00424

Br5 moved by -0.00007 0.00001 -0.01500
Se1 0.00111 -0.00005 0.00098
Br1 -0.00020 0.00025 -0.00109
Br2 0.00104 -0.00145 -0.00100
Br3 0.00573 0.00439 -0.00296
Br4 -0.00761 -0.00318 -0.00415
Br5 -0.03434 -0.02211 0.04394
Br6 0.00077 -0.00087 -0.00029
Br7 0.00009 -0.00085 0.00094
Br8 0.00046 0.00012 0.00034
Br9 0.00903 -0.00224 -0.00234
Br10 -0.00074 -0.00057 -0.00010
Br11 -0.00049 0.00175 -0.00257
Br12 0.00016 0.00132 -0.00072
Br13 0.00642 0.01143 -0.00936
Br14 0.00050 0.00076 0.00011
Br15 -0.00150 0.00173 0.00169
Br16 -0.00070 0.00025 -0.00230
Br17 0.00041 -0.00042 -0.00040
Br18 -0.00021 0.00013 -0.00004
Br19 -0.00070 -0.00075 -0.00448
Br20 -0.00216 -0.00512 -0.00102
Br21 -0.00069 0.00053 -0.00044
Br22 0.00020 -0.00002 -0.00068
Lu1 -0.00043 -0.00008 0.00098
Ta1 0.02501 0.01524 -0.01827
Ta2 -0.00053 0.00058 0.00326
Ta3 -0.00063 -0.00078 -0.00002

Br6 moved by 0.01500 -0.00001 0.00000
Se1 -0.00016 0.00093 -0.00116
Br1 0.00017 -0.00018 -0.00037
Br2 0.00514 -0.00211 -0.00206
Br3 -0.00067 -0.00070 0.00020
Br4 -0.00038 0.00011 -0.00096
Br5 0.00090 0.00074 0.00003
Br6 -0.05410 0.03004 -0.00478
Br7 0.00050 -0.00131 0.00188
Br8 0.00201 -0.00193 -0.00010
Br9 -0.00044 0.00000 0.00056
Br10 0.01561 0.00223 0.00879
Br11 0.00005 0.00030 -0.00026
Br12 0.00140 0.00512 0.00067
Br13 0.00062 -0.00008 0.00035
Br14 -0.00031 0.00504 -0.00549
Br15 -0.00143 0.00170 0.00167
Br16 0.00239 -0.00172 0.00201
Br17 0.00012 0.00029 -0.00043
Br18 0.00411 -0.00808 0.00221
Br19 0.00033 0.00101 -0.00097
Br20 0.00003 -0.00045 -0.00143
Br21 -0.00037 0.00106 0.00055
Br22 -0.00124 0.00011 -0.00167
Lu1 0.01371 -0.02425 -0.01473
Ta1 0.00003 -0.00049 0.00151
Ta2 -0.00005 -0.00096 0.00106
Ta3 0.01203 -0.00644 0.01291

Br6 moved by -0.01500 0.00001 0.00000
Se1 0.00223 -0.00134 -0.00037
Br1 0.00001 -0.00003 -0.00068
Br2 -0.00369 -0.00050 0.00076
Br3 -0.00047 -0.00053 0.00002
Br4 -0.00038 0.00002 -0.00132
Br5 0.00091 0.00073 -0.00005
Br6 0.05551 -0.03100 0.00546
Br7 0.00024 -0.00089 0.00115
Br8 -0.00156 0.00236 0.00137
Br9 -0.00038 -0.00019 0.00037
Br10 -0.01714 -0.00349 -0.00824
Br11 0.00013 0.00034 -0.00039
Br12 -0.00042 -0.00249 -0.00097
Br13 0.00034 0.00008 0.00012
Br14 0.00092 -0.00363 0.00588
Br15 -0.00187 0.00254 0.00203
Br16 -0.00338 0.00212 -0.00205
Br17 0.00025 0.00004 -0.00057
Br18 -0.00444 0.00865 -0.00073
Br19 0.00042 0.00109 -0.00112
Br20 -0.00002 -0.00054 -0.00190
Br21 -0.00076 -0.00010 -0.00076
Br22 0.00162 0.00046 0.00057
Lu1 -0.01472 0.02309 0.01320
Ta1 -0.00003 -0.00051 0.00255
Ta2 -0.00016 -0.00088 0.00222
Ta3 -0.01315 0.00461 -0.01656

Br6 moved by 0.00673 0.01341 -0.00002
Se1 0.00131 0.00192 -0.00157
Br1 0.00027 -0.00029 -0.00017
Br2 0.00175 -0.00284 -0.00111
Br3 -0.00073 -0.00069 0.00026
Br4 -0.00036 0.00016 -0.00078
Br5 0.00085 0.00072 0.00009
Br6 0.00314 -0.05878 -0.01062
Br7 0.00052 -0.00129 0.00179
Br8 -0.00171 0.00287 0.00207
Br9 -0.00049 0.00007 0.00062
Br10 0.00968 -0.00166 0.00669
Br11 0.00001 0.00028 -0.00020
Br12 0.00505 0.00963 0.00085
Br13 0.00068 -0.00019 0.00050
Br14 0.00244 0.00705 -0.01045
Br15 -0.00165 0.00179 0.00188
Br16 0.00034 0.00074 0.00078
Br17 0.00010 0.00033 -0.00039
Br18 -0.00563 0.00530 -0.00188
Br19 0.00029 0.00097 -0.00090
Br20 0.00003 -0.00042 -0.00123
Br21 -0.00056 0.00028 0.00046
Br22 -0.00018 0.00026 0.00461
Lu1 -0.01315 0.02396 0.01569
Ta1 0.00010 -0.00044 0.00102
Ta2 -0.00008 -0.00088 0.00051
Ta3 -0.00202 0.01115 -0.00853

Br6 moved by -0.00673 -0.01341 0.00002
Se1 0.00077 -0.00236 0.00007
Br1 -0.00010 0.00008 -0.00088
Br2 -0.00030 0.00028 -0.00010
Br3 -0.00042 -0.00053 -0.00004
Br4 -0.00040 -0.00003 -0.00150
Br5 0.00096 0.00075 -0.00012
Br6 -0.00217 0.05751 0.01220
Br7 0.00021 -0.00090 0.00124
Br8 0.00215 -0.00247 -0.00081
Br9 -0.00033 -0.00026 0.00030
Br10 -0.01138 0.00025 -0.00639
Br11 0.00017 0.00036 -0.00045
Br12 -0.00402 -0.00706 -0.00130
Br13 0.00028 0.00020 -0.00003
Br14 -0.00191 -0.00577 0.01109
Br15 -0.00165 0.00245 0.00182
Br16 -0.00139 -0.00032 -0.00084
Br17 0.00027 -0.00001 -0.00061
Br18 0.00530 -0.00457 0.00338
Br19 0.00045 0.00113 -0.00119
Br20 -0.00002 -0.00057 -0.00211
Br21 -0.00058 0.00068 -0.00067
Br22 0.00054 0.00030 -0.00564
Lu1 0.01280 -0.02498 -0.01742
Ta1 -0.00009 -0.00057 0.00306
Ta2 -0.00013 -0.00097 0.00278
Ta3 0.00098 -0.01264 0.00418

Br6 moved by 0.00007 -0.00001 0.01500
Se1 0.00086 -0.00266 -0.00457
Br1 0.00125 -0.00123 0.00181
Br2 -0.00189 0.00061 0.00221
Br3 -0.00137 -0.00120 0.00116
Br4 -0.00025 0.00063 0.00179
Br5 0.00042 0.00052 0.00082
Br6 -0.00554 -0.00985 -0.08728
Br7 0.00079 -0.00149 0.00223
Br8 -0.00200 0.00258 0.00482
Br9 -0.00108 0.00115 0.00120
Br10 0.01119 0.00218 0.00262
Br11 -0.00048 0.00004 0.00052
Br12 0.00146 0.00390 0.00074
Br13 0.00156 -0.00106 0.00243
Br14 -0.00433 -0.01110 0.01043
Br15 -0.00226 0.00375 0.00252
Br16 0.00629 -0.00658 0.00910
Br17 -0.00049 0.00147 0.00027
Br18 0.00185 -0.00447 -0.00719
Br19 -0.00022 0.00056 -0.00002
Br20 0.00015 0.00007 0.00123
Br21 0.00053 0.00226 0.00387
Br22 0.00098 0.00466 0.01323
Lu1 -0.00773 0.01439 0.02062
Ta1 0.00085 -0.00055 -0.00540
Ta2 0.00041 -0.00099 -0.00609
Ta3 -0.00092 0.00243 0.02694

Br6 moved by -0.00007 0.00001 -0.01500
Se1 0.00124 0.00226 0.00298
Br1 -0.00107 0.00102 -0.00284
Br2 0.00334 -0.00318 -0.00342
Br3 0.00022 -0.00003 -0.00093
Br4 -0.00052 -0.00050 -0.00405
Br5 0.00138 0.00095 -0.00083
Br6 0.00533 0.01029 0.08571
Br7 -0.00005 -0.00070 0.00081
Br8 0.00242 -0.00214 -0.00362
Br9 0.00025 -0.00133 -0.00028
Br10 -0.01282 -0.00349 -0.00245
Br11 0.00066 0.00060 -0.00116
Br12 -0.00048 -0.00129 -0.00097
Br13 -0.00059 0.00106 -0.00195
Br14 0.00479 0.01216 -0.00978
Br15 -0.00105 0.00049 0.00119
Br16 -0.00722 0.00689 -0.00891
Br17 0.00085 -0.00114 -0.00126
Br18 -0.00222 0.00517 0.00858
Br19 0.00096 0.00154 -0.00205
Br20 -0.00014 -0.00106 -0.00455
Br21 -0.00168 -0.00136 -0.00421
Br22 -0.00059 -0.00388 -0.01378
Lu1 0.00740 -0.01609 -0.02219
Ta1 -0.00083 -0.00045 0.00943
Ta2 -0.00062 -0.00086 0.00933
Ta3 0.00102 -0.00490 -0.02878

Br7 moved by 0.01500 -0.00001 0.00000
Se1 0.02756 -0.01044 0.02844
Br1 0.00223 0.00212 0.00009
Br2 0.00088 -0.00122 -0.00232
Br3 -0.00069 -0.00069 0.00036
Br4 -0.00013 0.00022 -0.00033
Br5 0.00078 0.00068 0.00026
Br6 0.00094 -0.00066 0.00095
Br7 -0.04422 0.01548 -0.03514
Br8 -0.00141 0.00130 -0.00337
Br9 -0.00062 0.00030 0.00069
Br10 -0.00123 -0.00099 0.00052
Br11 0.00096 0.00080 -0.00004
Br12 0.00467 0.00052 0.00392
Br13 0.00088 -0.00038 0.00098
Br14 0.00036 0.00077 0.00045
Br15 0.00319 -0.00666 0.00345
Br16 -0.00017 -0.00017 0.00074
Br17 0.00258 -0.00062 -0.00123
Br18 0.00006 0.00064 0.00131
Br19 0.00071 0.00046 -0.00043
Br20 0.00014 -0.00034 -0.00084
Br21 0.00791 0.00076 0.00534
Br22 -0.00001 0.00070 -0.00031
Lu1 -0.00341 -0.00178 0.00075
Ta1 -0.00005 -0.00053 -0.00041
Ta2 -0.00158 0.00069 0.00038
Ta3 -0.00032 -0.00096 -0.00421

Br7 moved by -0.01500 0.00001 0.00000
Se1 -0.02526 0.00959 -0.02911
Br1 -0.00203 -0.00232 -0.00112
Br2 0.00058 -0.00135 0.00109
Br3 -0.00046 -0.00054 -0.00014
Br4 -0.00064 -0.00009 -0.00194
Br5 0.00103 0.00080 -0.00029
Br6 0.00067 -0.00088 0.00011
Br7 0.04457 -0.01711 0.03708
Br8 0.00183 -0.00093 0.00463
Br9 -0.00020 -0.00049 0.00023
Br10 -0.00057 -0.00036 -0.00031
Br11 -0.00079 -0.00017 -0.00060
Br12 -0.00374 0.00207 -0.00418
Br13 0.00007 0.00039 -0.00051
Br14 0.00021 0.00062 -0.00003
Br15 -0.00646 0.01076 0.00035
Br16 -0.00083 0.00055 -0.00074
Br17 -0.00217 0.00096 0.00018
Br18 -0.00042 0.00003 0.00014
Br19 0.00007 0.00171 -0.00169
Br20 -0.00012 -0.00064 -0.00250
Br21 -0.00892 0.00018 -0.00523
Br22 0.00039 -0.00012 -0.00075
Lu1 0.00258 0.00108 -0.00197
Ta1 0.00005 -0.00048 0.00448
Ta2 0.00132 -0.00259 0.00282
Ta3 -0.00077 -0.00066 -0.00001

Br7 moved by 0.00673 0.01341 -0.00002
Se1 0.00484 0.01647 -0.01082
Br1 0.00300 0.00560 -0.00139
Br2 0.00043 -0.00184 0.00267
Br3 -0.00061 -0.00063 0.00004
Br4 -0.00046 -0.00023 -0.00141
Br5 0.00092 0.00074 -0.00011
Br6 0.00068 -0.00082 0.00036
Br7 -0.00503 -0.02988 0.01299
Br8 -0.00005 0.00247 -0.00561
Br9 -0.00034 -0.00026 0.00037
Br10 -0.00086 -0.00065 0.00003
Br11 -0.00026 -0.00007 -0.00048
Br12 -0.00122 0.00067 -0.00075
Br13 0.00034 0.00013 -0.00002
Br14 0.00027 0.00067 0.00013
Br15 -0.00726 0.00728 -0.00053
Br16 -0.00064 0.00031 -0.00027
Br17 0.00097 -0.00133 -0.00139
Br18 -0.00031 -0.00004 0.00056
Br19 -0.00057 -0.00080 -0.00015
Br20 -0.00015 -0.00076 -0.00180
Br21 0.00255 -0.00230 0.00486
Br22 0.00026 0.00012 -0.00061
Lu1 0.00126 0.00201 -0.00123
Ta1 0.00008 -0.00043 0.00284
Ta2 0.00271 0.00417 0.00305
Ta3 -0.00054 -0.00061 -0.00133

Br7 moved by -0.00673 -0.01341 0.00002
Se1 -0.00280 -0.01676 0.00905
Br1 -0.00278 -0.00579 0.00018
Br2 0.00099 -0.00073 -0.00386
Br3 -0.00053 -0.00060 0.00018
Br4 -0.00031 0.00036 -0.00087
Br5 0.00089 0.00073 0.00009
Br6 0.00093 -0.00072 0.00069
Br7 0.00564 0.02761 -0.00981
Br8 0.00048 -0.00216 0.00705
Br9 -0.00048 0.00006 0.00055
Br10 -0.00095 -0.00069 0.00017
Br11 0.00043 0.00072 -0.00016
Br12 0.00212 0.00194 0.00041
Br13 0.00061 -0.00012 0.00049
Br14 0.00030 0.00072 0.00029
Br15 0.00404 -0.00304 0.00431
Br16 -0.00036 0.00007 0.00026
Br17 -0.00060 0.00167 0.00040
Br18 -0.00004 0.00071 0.00088
Br19 0.00134 0.00292 -0.00193
Br20 0.00016 -0.00023 -0.00155
Br21 -0.00360 0.00323 -0.00499
Br22 0.00011 0.00046 -0.00045
Lu1 -0.00207 -0.00271 0.00001
Ta1 -0.00007 -0.00057 0.00125
Ta2 -0.00291 -0.00605 0.00021
Ta3 -0.00055 -0.00101 -0.00287

Br7 moved by 0.00007 -0.00001 0.01500
Se1 0.02562 -0.02188 0.07830
Br1 0.00127 -0.00191 0.00296
Br2 0.00256 -0.00010 0.00571
Br3 -0.00086 -0.00077 0.00064
Br4 -0.00021 0.00061 0.00072
Br5 0.00061 0.00062 0.00057
Br6 0.00117 -0.00064 0.00124
Br7 -0.03718 0.03091 -0.09838
Br8 -0.00122 -0.00371 0.00406
Br9 -0.00088 0.00080 0.00099
Br10 -0.00174 -0.00129 0.00108
Br11 -0.00013 0.00043 0.00172
Br12 0.01080 -0.00031 0.00815
Br13 0.00135 -0.00081 0.00186
Br14 0.00031 0.00079 0.00070
Br15 0.00136 -0.00326 -0.00473
Br16 0.00025 -0.00061 0.00160
Br17 -0.00085 0.00258 0.00164
Br18 0.00028 0.00122 0.00184
Br19 0.00107 0.00172 -0.00058
Br20 0.00023 -0.00009 0.00028
Br21 0.00389 0.00352 0.00032
Br22 -0.00031 0.00121 -0.00005
Lu1 -0.00647 -0.00505 0.00385
Ta1 0.00007 -0.00071 -0.00326
Ta2 -0.00129 -0.00215 -0.00448
Ta3 0.00028 -0.00111 -0.00674

Br7 moved by -0.00007 0.00001 -0.01500
Se1 -0.02140 0.01939 -0.07616
Br1 -0.00110 0.00170 -0.00397
Br2 -0.00108 -0.00237 -0.00657
Br3 -0.00029 -0.00046 -0.00041
Br4 -0.00056 -0.00048 -0.00297
Br5 0.00120 0.00085 -0.00059
Br6 0.00044 -0.00089 -0.00018
Br7 0.03550 -0.03085 0.09717
Br8 0.00167 0.00400 -0.00270
Br9 0.00005 -0.00098 -0.00006
Br10 -0.00008 -0.00007 -0.00086
Br11 0.00031 0.00020 -0.00243
Br12 -0.00957 0.00283 -0.00810
Br13 -0.00038 0.00081 -0.00137
Br14 0.00026 0.00059 -0.00028
Br15 -0.00465 0.00746 0.00827
Br16 -0.00124 0.00098 -0.00158
Br17 0.00122 -0.00229 -0.00268
Br18 -0.00062 -0.00054 -0.00038
Br19 -0.00034 0.00038 -0.00152
Br20 -0.00021 -0.00090 -0.00360
Br21 -0.00493 -0.00251 -0.00054
Br22 0.00068 -0.00062 -0.00100
Lu1 0.00551 0.00425 -0.00491
Ta1 -0.00006 -0.00030 0.00727
Ta2 0.00104 0.00034 0.00770
Ta3 -0.00136 -0.00051 0.00247

Br8 moved by 0.01500 -0.00001 0.00000
Se1 0.02294 0.01305 -0.00364
Br1 0.00001 0.00005 -0.00112
Br2 0.00101 0.00080 0.00089
Br3 -0.00044 -0.00054 -0.00012
Br4 -0.00041 -0.00012 -0.00191
Br5 0.00103 0.00079 -0.00025
Br6 0.00257 -0.00383 -0.00171
Br7 -0.00129 -0.00059 0.00006
Br8 -0.06181 -0.01125 0.01600
Br9 -0.00022 -0.00045 0.00025
Br10 -0.00108 -0.00088 0.00006
Br11 0.00030 0.00039 -0.00055
Br12 0.01318 0.00233 0.00055
Br13 0.00014 0.00032 -0.00041
Br14 0.00053 0.00084 0.00006
Br15 0.00575 0.00057 -0.00099
Br16 -0.00088 0.00045 -0.00071
Br17 0.00063 -0.00055 -0.00108
Br18 0.00023 -0.00053 -0.00013
Br19 0.00040 0.00099 -0.00114
Br20 -0.00004 -0.00070 -0.00249
Br21 0.01780 0.00200 0.00253
Br22 0.00038 -0.00016 -0.00098
Lu1 0.00017 -0.00191 -0.01181
Ta1 -0.00008 -0.00043 0.00414
Ta2 -0.00049 -0.00016 0.00380
Ta3 -0.00032 -0.00050 0.00069

Br8 moved by -0.01500 0.00001 0.00000
Se1 -0.01960 -0.01258 0.00163
Br1 0.00017 -0.00027 0.00008
Br2 0.00040 -0.00345 -0.00206
Br3 -0.00071 -0.00069 0.00034
Br4 -0.00035 0.00025 -0.00036
Br5 0.00078 0.00068 0.00023
Br6 -0.00099 0.00229 0.00275
Br7 0.00195 -0.00161 0.00293
Br8 0.06070 0.01007 -0.01444
Br9 -0.00060 0.00026 0.00067
Br10 -0.00073 -0.00047 0.00015
Br11 -0.00013 0.00025 -0.00010
Br12 -0.01217 0.00037 -0.00063
Br13 0.00082 -0.00031 0.00088
Br14 0.00005 0.00054 0.00036
Br15 -0.00893 0.00366 0.00454
Br16 -0.00013 -0.00007 0.00070
Br17 -0.00026 0.00087 0.00008
Br18 -0.00056 0.00119 0.00157
Br19 0.00034 0.00111 -0.00094
Br20 0.00006 -0.00030 -0.00086
Br21 -0.01858 -0.00070 -0.00271
Br22 0.00000 0.00075 -0.00008
Lu1 -0.00113 0.00156 0.01075
Ta1 0.00009 -0.00058 -0.00007
Ta2 0.00027 -0.00168 -0.00051
Ta3 -0.00075 -0.00112 -0.00490

Br8 moved by 0.00673 0.01341 -0.00002
Se1 0.03139 0.03637 -0.00315
Br1 0.00041 -0.00034 0.00008
Br2 0.00606 0.00497 -0.00004
Br3 -0.00056 -0.00061 0.00008
Br4 -0.00035 0.00000 -0.00119
Br5 0.00093 0.00075 -0.00005
Br6 -0.00029 0.00147 0.00164
Br7 0.00065 0.00098 -0.00264
Br8 -0.03769 -0.08077 -0.00685
Br9 -0.00038 -0.00016 0.00043
Br10 -0.00095 -0.00085 0.00018
Br11 0.00012 0.00030 -0.00037
Br12 0.00717 -0.00071 -0.00006
Br13 0.00043 0.00004 0.00014
Br14 0.00029 0.00068 0.00014
Br15 -0.00153 -0.00171 0.00174
Br16 -0.00063 0.00032 -0.00014
Br17 0.00053 -0.00039 -0.00083
Br18 0.00009 -0.00024 0.00154
Br19 0.00038 0.00094 -0.00100
Br20 0.00000 -0.00055 -0.00185
Br21 0.00793 0.00952 0.00024
Br22 0.00029 0.00013 -0.00043
Lu1 -0.01298 0.03045 0.01016
Ta1 -0.00005 -0.00043 0.00236
Ta2 -0.00070 0.00010 0.00178
Ta3 -0.00059 -0.00026 -0.00191

Br8 moved by -0.00673 -0.01341 0.00002
Se1 -0.02747 -0.03568 0.00102
Br1 -0.00024 0.00013 -0.00113
Br2 -0.00457 -0.00736 -0.00106
Br3 -0.00059 -0.00062 0.00014
Br4 -0.00041 0.00013 -0.00109
Br5 0.00088 0.00073 0.00003
Br6 0.00194 -0.00305 -0.00061
Br7 0.00009 -0.00311 0.00556
Br8 0.03648 0.07932 0.00830
Br9 -0.00045 -0.00003 0.00049
Br10 -0.00086 -0.00051 0.00003
Br11 0.00005 0.00034 -0.00027
Br12 -0.00619 0.00334 -0.00019
Br13 0.00052 -0.00004 0.00033
Br14 0.00028 0.00070 0.00029
Br15 -0.00189 0.00591 0.00197
Br16 -0.00037 0.00006 0.00014
Br17 -0.00016 0.00072 -0.00017
Br18 -0.00043 0.00088 -0.00012
Br19 0.00036 0.00115 -0.00108
Br20 0.00001 -0.00045 -0.00150
Br21 -0.00863 -0.00850 -0.00042
Br22 0.00009 0.00045 -0.00063
Lu1 0.01150 -0.03067 -0.01094
Ta1 0.00006 -0.00057 0.00171
Ta2 0.00050 -0.00195 0.00151
Ta3 -0.00051 -0.00134 -0.00230

Br8 moved by 0.00007 -0.00001 0.01500
Se1 0.00439 0.00197 0.01003
Br1 0.00046 -0.00030 0.00205
Br2 0.00265 0.00039 -0.00300
Br3 -0.00075 -0.00071 0.00040
Br4 -0.00029 0.00027 -0.00010
Br5 0.00076 0.00067 0.00028
Br6 0.00009 0.00118 0.00476
Br7 -0.00359 -0.00608 0.00485
Br8 0.01528 -0.01622 -0.03399
Br9 -0.00065 0.00034 0.00073
Br10 -0.00064 -0.00037 0.00003
Br11 -0.00015 0.00019 -0.00007
Br12 -0.00045 0.00292 -0.00113
Br13 0.00091 -0.00039 0.00104
Br14 -0.00006 0.00058 0.00037
Br15 -0.00621 0.00250 0.00398
Br16 -0.00013 0.00000 0.00096
Br17 -0.00006 0.00057 -0.00029
Br18 -0.00135 0.00317 0.00468
Br19 0.00028 0.00106 -0.00092
Br20 0.00005 -0.00029 -0.00070
Br21 -0.00415 -0.00105 -0.00228
Br22 -0.00014 0.00103 0.00008
Lu1 -0.00580 0.01249 0.01506
Ta1 0.00006 -0.00055 -0.00060
Ta2 -0.00031 -0.00091 -0.00120
Ta3 -0.00020 -0.00246 -0.00501

Br8 moved by -0.00007 0.00001 -0.01500
Se1 -0.00239 -0.00250 -0.01162
Br1 -0.00029 0.00006 -0.00319
Br2 -0.00123 -0.00297 0.00177
Br3 -0.00040 -0.00052 -0.00018
Br4 -0.00048 -0.00014 -0.00216
Br5 0.00105 0.00080 -0.00030
Br6 0.00154 -0.00275 -0.00366
Br7 0.00443 0.00406 -0.00194
Br8 -0.01456 0.01603 0.03513
Br9 -0.00018 -0.00053 0.00020
Br10 -0.00116 -0.00098 0.00017
Br11 0.00032 0.00045 -0.00057
Br12 0.00140 -0.00030 0.00087
Br13 0.00005 0.00039 -0.00056
Br14 0.00063 0.00081 0.00006
Br15 0.00304 0.00173 -0.00030
Br16 -0.00087 0.00038 -0.00095
Br17 0.00042 -0.00023 -0.00069
Br18 0.00097 -0.00241 -0.00311
Br19 0.00046 0.00105 -0.00116
Br20 -0.00004 -0.00070 -0.00262
Br21 0.00297 0.00198 0.00210
Br22 0.00051 -0.00043 -0.00114
Lu1 0.00459 -0.01266 -0.01603
Ta1 -0.00005 -0.00046 0.00465
Ta2 0.00011 -0.00096 0.00445
Ta3 -0.00086 0.00080 0.00078

Br9 moved by 0.01500 -0.00001 0.00000
Se1 0.00107 -0.00012 0.00064
Br1 -0.00029 0.00015 -0.00099
Br2 0.00097 -0.00139 -0.00091
Br3 -0.00320 0.00555 0.00209
Br4 -0.00166 0.00083 -0.00068
Br5 0.01853 -0.00249 -0.00933
Br6 0.00078 -0.00084 -0.00014
Br7 0.00016 -0.00091 0.00105
Br8 0.00042 0.00014 0.00039
Br9 -0.06562 0.06212 0.03707
Br10 -0.00049 -0.00040 0.00006
Br11 0.00001 0.00032 -0.00056
Br12 0.00023 0.00132 -0.00061
Br13 0.00498 -0.00792 0.00382
Br14 0.00090 0.00107 -0.00017
Br15 -0.00152 0.00182 0.00168
Br16 0.00168 0.00035 -0.00058
Br17 -0.00001 0.00021 -0.00102
Br18 -0.00009 0.00021 0.00010
Br19 -0.00001 0.00107 -0.00122
Br20 0.00325 -0.00594 -0.00679
Br21 -0.00066 0.00053 -0.00039
Br22 0.00088 0.00022 -0.00157
Lu1 -0.00045 -0.00014 0.00066
Ta1 0.03994 -0.05195 -0.02543
Ta2 0.00166 -0.00264 0.00379
Ta3 -0.00147 -0.00119 -0.00096

Br9 moved by -0.01500 0.00001 0.00000
Se1 0.00101 -0.00031 -0.00216
Br1 0.00047 -0.00036 -0.00006
Br2 0.00048 -0.00117 -0.00029
Br3 0.00202 -0.00682 -0.00187
Br4 0.00092 -0.00074 -0.00165
Br5 -0.01702 0.00411 0.00965
Br6 0.00084 -0.00069 0.00119
Br7 0.00057 -0.00128 0.00197
Br8 0.00003 0.00026 0.00086
Br9 0.06519 -0.06414 -0.03717
Br10 -0.00131 -0.00096 0.00015
Br11 0.00016 0.00032 -0.00008
Br12 0.00074 0.00128 0.00032
Br13 -0.00403 0.00800 -0.00334
Br14 -0.00031 0.00032 0.00060
Br15 -0.00178 0.00242 0.00203
Br16 -0.00267 -0.00001 0.00052
Br17 0.00037 0.00012 0.00002
Br18 -0.00026 0.00047 0.00135
Br19 0.00076 0.00103 -0.00086
Br20 -0.00326 0.00489 0.00341
Br21 -0.00047 0.00044 0.00018
Br22 -0.00050 0.00035 0.00050
Lu1 -0.00043 -0.00060 -0.00183
Ta1 -0.03998 0.05270 0.03038
Ta2 -0.00189 0.00078 -0.00052
Ta3 0.00034 -0.00042 -0.00331

Br9 moved by 0.00673 0.01341 -0.00002
Se1 0.00099 -0.00032 -0.00249
Br1 0.00034 -0.00043 0.00009
Br2 0.00044 -0.00114 -0.00022
Br3 0.00585 0.02060 0.00425
Br4 -0.00093 0.00060 0.00263
Br5 0.00463 -0.00414 -0.00234
Br6 0.00088 -0.00068 0.00133
Br7 0.00062 -0.00135 0.00210
Br8 -0.00001 0.00027 0.00092
Br9 0.02745 -0.10119 -0.03791
Br10 -0.00149 -0.00107 0.00041
Br11 -0.00013 -0.00012 0.00011
Br12 0.00080 0.00127 0.00043
Br13 -0.00527 0.00547 -0.00370
Br14 -0.00007 0.00060 0.00112
Br15 -0.00181 0.00248 0.00208
Br16 0.00085 -0.00045 0.00171
Br17 0.00018 0.00040 0.00011
Br18 -0.00023 0.00047 0.00149
Br19 0.00000 0.00072 -0.00072
Br20 -0.00179 0.00551 0.00336
Br21 -0.00045 0.00042 0.00024
Br22 0.00044 0.00124 -0.00130
Lu1 -0.00044 -0.00063 -0.00210
Ta1 -0.03064 0.07062 0.03455
Ta2 -0.00055 0.00056 -0.00079
Ta3 0.00033 0.00030 -0.00535

Br9 moved by -0.00673 -0.01341 0.00002
Se1 0.00109 -0.00011 0.00097
Br1 -0.00017 0.00022 -0.00114
Br2 0.00101 -0.00142 -0.00098
Br3 -0.00696 -0.02133 -0.00382
Br4 0.00017 -0.00054 -0.00493
Br5 -0.00278 0.00560 0.00232
Br6 0.00073 -0.00085 -0.00028
Br7 0.00011 -0.00084 0.00093
Br8 0.00046 0.00013 0.00034
Br9 -0.02648 0.09908 0.03747
Br10 -0.00032 -0.00028 -0.00019
Br11 0.00030 0.00075 -0.00076
Br12 0.00017 0.00134 -0.00072
Br13 0.00625 -0.00554 0.00417
Br14 0.00066 0.00080 -0.00070
Br15 -0.00149 0.00176 0.00163
Br16 -0.00189 0.00084 -0.00174
Br17 0.00019 -0.00008 -0.00111
Br18 -0.00012 0.00021 -0.00005
Br19 0.00074 0.00138 -0.00136
Br20 0.00187 -0.00651 -0.00673
Br21 -0.00068 0.00054 -0.00045
Br22 -0.00007 -0.00059 0.00024
Lu1 -0.00044 -0.00011 0.00093
Ta1 0.02872 -0.07005 -0.02921
Ta2 0.00034 -0.00238 0.00405
Ta3 -0.00140 -0.00201 0.00113

Br9 moved by 0.00007 -0.00001 0.01500
Se1 0.00101 -0.00033 -0.00229
Br1 0.00022 -0.00011 -0.00011
Br2 0.00047 -0.00115 -0.00027
Br3 0.00155 0.00392 -0.00168
Br4 -0.00233 0.00726 0.01007
Br5 -0.00859 0.00286 0.00280
Br6 0.00090 -0.00064 0.00125
Br7 0.00059 -0.00131 0.00203
Br8 0.00002 0.00027 0.00089
Br9 0.03663 -0.06115 -0.05533
Br10 -0.00144 -0.00096 0.00027
Br11 0.00036 0.00066 -0.00045
Br12 0.00076 0.00129 0.00035
Br13 0.00142 -0.00228 -0.00546
Br14 0.00011 0.00096 0.00161
Br15 -0.00179 0.00246 0.00205
Br16 0.00035 -0.00015 0.00203
Br17 -0.00030 0.00108 -0.00017
Br18 -0.00018 0.00051 0.00136
Br19 0.00013 0.00099 -0.00100
Br20 0.00037 -0.00098 0.00213
Br21 -0.00047 0.00043 0.00020
Br22 -0.00086 -0.00007 0.00141
Lu1 -0.00043 -0.00063 -0.00195
Ta1 -0.02903 0.05139 0.04241
Ta2 0.00142 -0.00339 0.00136
Ta3 -0.00084 -0.00095 -0.00353

Br9 moved by -0.00007 0.00001 -0.01500
Se1 0.00108 -0.00010 0.00081
Br1 -0.00005 -0.00010 -0.00096
Br2 0.00099 -0.00141 -0.00094
Br3 -0.00272 -0.00523 0.00186
Br4 0.00153 -0.00694 -0.01200
Br5 0.01032 -0.00138 -0.00284
Br6 0.00071 -0.00090 -0.00022
Br7 0.00013 -0.00088 0.00098
Br8 0.00044 0.00012 0.00036
Br9 -0.03675 0.05963 0.05636
Br10 -0.00035 -0.00039 -0.00006
Br11 -0.00018 -0.00001 -0.00021
Br12 0.00020 0.00132 -0.00065
Br13 -0.00045 0.00227 0.00597
Br14 0.00048 0.00041 -0.00128
Br15 -0.00151 0.00178 0.00165
Br16 -0.00138 0.00053 -0.00208
Br17 0.00066 -0.00075 -0.00084
Br18 -0.00017 0.00016 0.00007
Br19 0.00062 0.00111 -0.00110
Br20 -0.00030 -0.00014 -0.00551
Br21 -0.00067 0.00053 -0.00042
Br22 0.00128 0.00069 -0.00255
Lu1 -0.00044 -0.00010 0.00081
Ta1 0.02834 -0.05105 -0.03856
Ta2 -0.00160 0.00150 0.00200
Ta3 -0.00023 -0.00068 -0.00068

Br10 moved by 0.01500 -0.00001 0.00000
Se1 0.00091 0.00069 0.00117
Br1 -0.00011 0.00008 -0.00093
Br2 0.00089 -0.00226 -0.00118
Br3 -0.00017 -0.00041 -0.00010
Br4 -0.00038 -0.00006 -0.00169
Br5 0.00098 0.00069 -0.00018
Br6 0.01707 0.00277 0.01231
Br7 0.00004 -0.00088 0.00069
Br8 0.00005 0.00024 0.00089
Br9 0.00000 -0.00095 -0.00009
Br10 -0.12628 -0.06051 0.03530
Br11 0.00020 0.00036 -0.00049
Br12 0.00076 0.00172 -0.00004
Br13 0.00098 -0.00027 0.00029
Br14 0.01907 0.01066 0.00165
Br15 -0.00136 0.00157 0.00158
Br16 -0.00256 0.00383 -0.00425
Br17 0.00031 -0.00008 -0.00064
Br18 -0.00048 0.00762 0.00368
Br19 0.00052 0.00118 -0.00127
Br20 0.00005 -0.00064 -0.00212
Br21 -0.00039 0.00055 0.00017
Br22 0.01617 -0.00406 -0.01010
Lu1 0.00127 -0.00155 -0.00222
Ta1 -0.00131 0.00068 0.00289
Ta2 -0.00031 -0.00087 0.00304
Ta3 0.07409 0.03991 -0.03836

Br10 moved by -0.01500 0.00001 0.00000
Se1 0.00116 -0.00112 -0.00273
Br1 0.00029 -0.00030 -0.00011
Br2 0.00055 -0.00029 0.00000
Br3 -0.00098 -0.00082 0.00032
Br4 -0.00038 0.00019 -0.00057
Br5 0.00083 0.00078 0.00016
Br6 -0.01569 -0.00440 -0.01154
Br7 0.00070 -0.00131 0.00235
Br8 0.00041 0.00016 0.00037
Br9 -0.00083 0.00077 0.00101
Br10 0.12979 0.06323 -0.03732
Br11 -0.00002 0.00028 -0.00015
Br12 0.00022 0.00088 -0.00024
Br13 -0.00002 0.00028 0.00018
Br14 -0.01867 -0.00938 -0.00125
Br15 -0.00195 0.00268 0.00213
Br16 0.00166 -0.00340 0.00420
Br17 0.00006 0.00041 -0.00035
Br18 0.00020 -0.00682 -0.00222
Br19 0.00021 0.00091 -0.00081
Br20 -0.00003 -0.00035 -0.00121
Br21 -0.00075 0.00041 -0.00038
Br22 -0.01607 0.00472 0.00931
Lu1 -0.00215 0.00080 0.00103
Ta1 0.00132 -0.00170 0.00115
Ta2 0.00011 -0.00097 0.00020
Ta3 -0.07998 -0.04564 0.03647

Br10 moved by 0.00673 0.01341 -0.00002
Se1 0.00134 0.00085 0.00129
Br1 -0.00010 0.00007 -0.00092
Br2 0.00069 -0.00227 -0.00056
Br3 -0.00015 -0.00044 -0.00009
Br4 -0.00039 -0.00004 -0.00169
Br5 0.00091 0.00066 -0.00018
Br6 0.01068 -0.00138 0.00837
Br7 -0.00007 -0.00083 0.00059
Br8 -0.00004 0.00014 0.00102
Br9 0.00002 -0.00100 -0.00004
Br10 -0.11066 -0.08770 0.03598
Br11 0.00019 0.00036 -0.00048
Br12 0.00045 0.00199 -0.00104
Br13 0.00094 -0.00022 0.00065
Br14 0.01449 0.01671 0.00174
Br15 -0.00137 0.00157 0.00160
Br16 0.00199 0.00764 -0.01109
Br17 0.00031 -0.00008 -0.00064
Br18 0.00640 0.01969 0.00867
Br19 0.00052 0.00118 -0.00127
Br20 0.00004 -0.00066 -0.00208
Br21 -0.00037 0.00045 0.00022
Br22 0.00493 -0.00522 -0.00324
Lu1 -0.00013 0.00090 -0.00360
Ta1 -0.00126 0.00083 0.00279
Ta2 -0.00033 -0.00085 0.00301
Ta3 0.07095 0.04766 -0.03900

Br10 moved by -0.00673 -0.01341 0.00002
Se1 0.00077 -0.00132 -0.00281
Br1 0.00028 -0.00029 -0.00012
Br2 0.00075 -0.00026 -0.00061
Br3 -0.00099 -0.00079 0.00031
Br4 -0.00038 0.00017 -0.00057
Br5 0.00090 0.00081 0.00016
Br6 -0.00910 -0.00011 -0.00735
Br7 0.00079 -0.00135 0.00242
Br8 0.00049 0.00026 0.00024
Br9 -0.00085 0.00081 0.00096
Br10 0.11502 0.08971 -0.03810
Br11 -0.00002 0.00028 -0.00016
Br12 0.00051 0.00063 0.00073
Br13 0.00002 0.00022 -0.00017
Br14 -0.01406 -0.01541 -0.00134
Br15 -0.00194 0.00268 0.00211
Br16 -0.00299 -0.00735 0.01130
Br17 0.00006 0.00041 -0.00035
Br18 -0.00683 -0.01938 -0.00738
Br19 0.00022 0.00092 -0.00081
Br20 -0.00003 -0.00033 -0.00125
Br21 -0.00076 0.00051 -0.00042
Br22 -0.00441 0.00586 0.00214
Lu1 -0.00077 -0.00168 0.00237
Ta1 0.00126 -0.00183 0.00125
Ta2 0.00012 -0.00100 0.00024
Ta3 -0.07807 -0.05217 0.03719

Br10 moved by 0.00007 -0.00001 0.01500
Se1 0.00099 -0.00115 -0.00300
Br1 0.00043 -0.00043 0.00016
Br2 0.00037 0.00016 0.00155
Br3 -0.00080 -0.00068 0.00025
Br4 -0.00036 0.00024 -0.00030
Br5 0.00075 0.00066 0.00020
Br6 0.00935 0.00229 0.00309
Br7 0.00077 -0.00138 0.00247
Br8 0.00018 0.00030 0.00056
Br9 -0.00045 0.00026 0.00063
Br10 0.03509 0.02240 -0.04262
Br11 -0.00006 0.00025 -0.00007
Br12 0.00131 0.00060 0.00164
Br13 0.00068 -0.00019 0.00218
Br14 -0.00666 -0.00487 0.00320
Br15 -0.00197 0.00278 0.00220
Br16 -0.00637 -0.01065 0.00934
Br17 -0.00001 0.00055 -0.00027
Br18 0.00189 0.00493 -0.00085
Br19 0.00016 0.00086 -0.00071
Br20 0.00007 -0.00032 -0.00079
Br21 -0.00056 0.00047 -0.00005
Br22 -0.00944 0.00225 0.00266
Lu1 0.00007 -0.00126 -0.00076
Ta1 0.00009 -0.00063 -0.00022
Ta2 0.00008 -0.00091 -0.00066
Ta3 -0.02559 -0.01652 0.02018

Br10 moved by -0.00007 0.00001 -0.01500
Se1 0.00109 0.00076 0.00150
Br1 -0.00026 0.00022 -0.00122
Br2 0.00109 -0.00279 -0.00286
Br3 -0.00035 -0.00055 -0.00003
Br4 -0.00041 -0.00011 -0.00198
Br5 0.00106 0.00082 -0.00023
Br6 -0.00784 -0.00384 -0.00201
Br7 -0.00005 -0.00081 0.00054
Br8 0.00027 0.00009 0.00070
Br9 -0.00036 -0.00045 0.00029
Br10 -0.03641 -0.02343 0.04322
Br11 0.00024 0.00039 -0.00057
Br12 -0.00036 0.00205 -0.00197
Br13 0.00027 0.00022 -0.00165
Br14 0.00733 0.00633 -0.00270
Br15 -0.00133 0.00145 0.00150
Br16 0.00525 0.01073 -0.00911
Br17 0.00037 -0.00022 -0.00073
Br18 -0.00222 -0.00420 0.00239
Br19 0.00059 0.00124 -0.00138
Br20 -0.00005 -0.00067 -0.00256
Br21 -0.00057 0.00049 -0.00015
Br22 0.00971 -0.00163 -0.00374
Lu1 -0.00094 0.00053 -0.00046
Ta1 -0.00007 -0.00038 0.00431
Ta2 -0.00029 -0.00093 0.00395
Ta3 0.02424 0.01470 -0.02506

Br11 moved by 0.01500 -0.00001 0.00000
Se1 -0.00014 0.00144 0.00016
Br1 -0.00171 0.00364 -0.00466
Br2 0.00098 -0.00144 -0.00076
Br3 -0.00273 -0.00191 -0.00033
Br4 -0.00070 0.00802 0.00221
Br5 0.00201 0.00192 0.00058
Br6 0.00077 -0.00084 -0.00004
Br7 0.00124 -0.00192 0.00128
Br8 0.00044 0.00013 0.00039
Br9 -0.00049 -0.00029 0.00073
Br10 -0.00080 -0.00061 -0.00005
Br11 -0.12693 -0.06005 0.03515
Br12 0.00056 0.00123 -0.00024
Br13 0.00007 0.00039 0.00000
Br14 0.00033 0.00071 0.00010
Br15 -0.00139 0.00147 0.00124
Br16 -0.00069 0.00037 -0.00039
Br17 0.01758 -0.00459 -0.00976
Br18 -0.00019 0.00022 0.00024
Br19 0.01911 0.01171 -0.00103
Br20 0.01506 0.00275 0.01000
Br21 -0.00061 0.00054 -0.00038
Br22 0.00032 0.00003 -0.00068
Lu1 -0.00049 -0.00025 0.00055
Ta1 0.00260 -0.00183 0.00027
Ta2 0.07637 0.03989 -0.03386
Ta3 -0.00058 -0.00073 -0.00072

Br11 moved by -0.01500 0.00001 0.00000
Se1 0.00223 -0.00188 -0.00169
Br1 0.00199 -0.00378 0.00355
Br2 0.00046 -0.00112 -0.00044
Br3 0.00160 0.00070 0.00058
Br4 0.00000 -0.00780 -0.00447
Br5 -0.00022 -0.00047 -0.00058
Br6 0.00085 -0.00069 0.00110
Br7 -0.00051 -0.00026 0.00174
Br8 0.00001 0.00027 0.00087
Br9 -0.00034 0.00010 0.00019
Br10 -0.00101 -0.00074 0.00026
Br11 0.13265 0.06483 -0.03812
Br12 0.00041 0.00138 -0.00004
Br13 0.00089 -0.00039 0.00048
Br14 0.00024 0.00067 0.00033
Br15 -0.00191 0.00278 0.00247
Br16 -0.00031 0.00001 0.00040
Br17 -0.01752 0.00501 0.00905
Br18 -0.00016 0.00046 0.00121
Br19 -0.01856 -0.00971 -0.00107
Br20 -0.01527 -0.00386 -0.01360
Br21 -0.00052 0.00042 0.00017
Br22 0.00006 0.00056 -0.00038
Lu1 -0.00038 -0.00049 -0.00173
Ta1 -0.00258 0.00084 0.00379
Ta2 -0.08158 -0.04593 0.03946
Ta3 -0.00050 -0.00089 -0.00353

Br11 moved by 0.00673 0.01341 -0.00002
Se1 0.00005 0.00167 -0.00004
Br1 0.00319 0.00794 -0.01227
Br2 0.00097 -0.00144 -0.00070
Br3 -0.00234 -0.00192 0.00079
Br4 0.00620 0.01945 0.00767
Br5 0.00245 0.00322 -0.00109
Br6 0.00077 -0.00083 0.00003
Br7 0.00120 -0.00209 0.00150
Br8 0.00039 0.00011 0.00040
Br9 -0.00044 -0.00062 0.00088
Br10 -0.00082 -0.00063 -0.00002
Br11 -0.11089 -0.08790 0.03585
Br12 0.00066 0.00122 -0.00010
Br13 0.00043 0.00021 0.00005
Br14 0.00032 0.00070 0.00012
Br15 -0.00156 0.00139 0.00136
Br16 -0.00066 0.00034 -0.00033
Br17 0.00498 -0.00531 -0.00277
Br18 -0.00018 0.00024 0.00030
Br19 0.01438 0.01717 -0.00104
Br20 0.00924 -0.00102 0.00627
Br21 -0.00065 0.00049 -0.00038
Br22 0.00030 0.00005 -0.00066
Lu1 -0.00054 -0.00026 0.00047
Ta1 -0.00005 0.00131 -0.00142
Ta2 0.07317 0.04722 -0.03396
Ta3 -0.00057 -0.00071 -0.00090

Br11 moved by -0.00673 -0.01341 0.00002
Se1 0.00202 -0.00209 -0.00148
Br1 -0.00302 -0.00825 0.01146
Br2 0.00048 -0.00112 -0.00049
Br3 0.00124 0.00074 -0.00055
Br4 -0.00708 -0.01974 -0.01012
Br5 -0.00062 -0.00170 0.00103
Br6 0.00084 -0.00070 0.00104
Br7 -0.00046 -0.00012 0.00151
Br8 0.00006 0.00029 0.00086
Br9 -0.00038 0.00044 0.00004
Br10 -0.00099 -0.00073 0.00024
Br11 0.11738 0.09190 -0.03879
Br12 0.00031 0.00139 -0.00017
Br13 0.00055 -0.00020 0.00042
Br14 0.00025 0.00068 0.00031
Br15 -0.00174 0.00286 0.00234
Br16 -0.00034 0.00004 0.00033
Br17 -0.00446 0.00568 0.00173
Br18 -0.00017 0.00044 0.00116
Br19 -0.01376 -0.01517 -0.00105
Br20 -0.00929 0.00006 -0.00964
Br21 -0.00049 0.00048 0.00017
Br22 0.00007 0.00054 -0.00039
Lu1 -0.00033 -0.00048 -0.00166
Ta1 -0.00002 -0.00241 0.00548
Ta2 -0.07954 -0.05191 0.03960
Ta3 -0.00051 -0.00092 -0.00335

Br11 moved by 0.00007 -0.00001 0.01500
Se1 0.00089 -0.00040 -0.00219
Br1 -0.00602 -0.01176 0.00977
Br2 0.00045 -0.00113 -0.00024
Br3 0.00071 0.00159 0.00418
Br4 0.00173 0.00441 -0.00188
Br5 0.00156 -0.00068 0.00223
Br6 0.00087 -0.00066 0.00136
Br7 0.00065 -0.00141 0.00362
Br8 0.00001 0.00025 0.00088
Br9 -0.00065 0.00050 0.00035
Br10 -0.00107 -0.00077 0.00036
Br11 0.03636 0.02354 -0.04558
Br12 0.00075 0.00128 0.00038
Br13 0.00080 -0.00038 0.00079
Br14 0.00019 0.00064 0.00040
Br15 -0.00166 0.00254 0.00207
Br16 -0.00017 -0.00012 0.00065
Br17 -0.00931 0.00230 0.00215
Br18 -0.00015 0.00053 0.00147
Br19 -0.00562 -0.00383 0.00221
Br20 0.00687 0.00269 0.00117
Br21 -0.00043 0.00047 0.00017
Br22 0.00000 0.00066 -0.00030
Lu1 -0.00043 -0.00066 -0.00214
Ta1 0.00018 -0.00209 0.00040
Ta2 -0.02602 -0.01667 0.02201
Ta3 -0.00048 -0.00085 -0.00427

Br11 moved by -0.00007 0.00001 -0.01500
Se1 0.00119 -0.00004 0.00070
Br1 0.00607 0.01123 -0.01057
Br2 0.00100 -0.00143 -0.00096
Br3 -0.00192 -0.00294 -0.00418
Br4 -0.00248 -0.00422 -0.00032
Br5 0.00023 0.00223 -0.00231
Br6 0.00074 -0.00087 -0.00031
Br7 0.00008 -0.00076 -0.00053
Br8 0.00045 0.00014 0.00038
Br9 -0.00017 -0.00071 0.00058
Br10 -0.00074 -0.00058 -0.00015
Br11 -0.03577 -0.02257 0.04549
Br12 0.00021 0.00133 -0.00067
Br13 0.00016 0.00039 -0.00033
Br14 0.00038 0.00074 0.00002
Br15 -0.00164 0.00171 0.00164
Br16 -0.00083 0.00050 -0.00065
Br17 0.00958 -0.00195 -0.00318
Br18 -0.00020 0.00014 -0.00003
Br19 0.00647 0.00601 -0.00422
Br20 -0.00691 -0.00371 -0.00449
Br21 -0.00071 0.00049 -0.00038
Br22 0.00038 -0.00007 -0.00076
Lu1 -0.00044 -0.00007 0.00098
Ta1 -0.00017 0.00110 0.00361
Ta2 0.02562 0.01468 -0.01942
Ta3 -0.00060 -0.00077 0.00006

Br12 moved by 0.01500 -0.00001 0.00000
Se1 0.00031 0.00236 -0.00619
Br1 0.00025 -0.00019 -0.00018
Br2 0.01259 -0.00101 -0.00446
Br3 -0.00075 -0.00070 0.00043
Br4 -0.00031 0.00030 -0.00015
Br5 0.00072 0.00066 0.00031
Br6 0.00169 0.00381 0.00151
Br7 0.00457 -0.00505 0.01167
Br8 0.01288 0.00134 -0.00048
Br9 -0.00067 0.00038 0.00074
Br10 -0.00064 -0.00084 0.00094
Br11 0.00016 0.00048 -0.00005
Br12 -0.07370 -0.03647 0.00242
Br13 0.00095 -0.00043 0.00110
Br14 0.00038 0.00083 0.00034
Br15 -0.00187 0.00173 0.00135
Br16 -0.00011 -0.00010 0.00096
Br17 0.00009 0.00056 -0.00018
Br18 0.00443 0.00142 0.00440
Br19 -0.00026 0.00017 -0.00034
Br20 0.00000 -0.00034 -0.00065
Br21 -0.00085 0.00352 -0.00482
Br22 0.00001 0.00076 -0.00016
Lu1 0.03936 0.03031 -0.00231
Ta1 0.00009 -0.00061 -0.00082
Ta2 0.00076 -0.00104 -0.00022
Ta3 -0.00008 -0.00184 -0.00515

Br12 moved by -0.01500 0.00001 0.00000
Se1 0.00147 -0.00280 0.00448
Br1 -0.00007 -0.00002 -0.00087
Br2 -0.01107 -0.00146 0.00319
Br3 -0.00040 -0.00053 -0.00020
Br4 -0.00045 -0.00018 -0.00212
Br5 0.00109 0.00081 -0.00033
Br6 -0.00013 -0.00540 -0.00043
Br7 -0.00384 0.00288 -0.00866
Br8 -0.01248 -0.00090 0.00149
Br9 -0.00016 -0.00057 0.00018
Br10 -0.00117 -0.00051 -0.00073
Br11 0.00001 0.00017 -0.00059
Br12 0.07259 0.03681 -0.00210
Br13 0.00002 0.00043 -0.00061
Br14 0.00017 0.00055 0.00008
Br15 -0.00141 0.00251 0.00242
Br16 -0.00089 0.00048 -0.00095
Br17 0.00027 -0.00023 -0.00081
Br18 -0.00474 -0.00067 -0.00280
Br19 0.00100 0.00193 -0.00173
Br20 0.00002 -0.00065 -0.00268
Br21 -0.00024 -0.00253 0.00463
Br22 0.00036 -0.00017 -0.00089
Lu1 -0.03794 -0.02893 0.00080
Ta1 -0.00008 -0.00039 0.00486
Ta2 -0.00096 -0.00081 0.00347
Ta3 -0.00098 0.00017 0.00090

Br12 moved by 0.00673 0.01341 -0.00002
Se1 -0.00039 0.01410 -0.01510
Br1 0.00011 -0.00024 -0.00036
Br2 0.00730 0.00673 -0.00395
Br3 -0.00066 -0.00066 0.00025
Br4 -0.00037 0.00015 -0.00074
Br5 0.00083 0.00070 0.00012
Br6 0.00461 0.00794 0.00336
Br7 0.00158 -0.00318 0.00472
Br8 0.00673 -0.00176 0.00159
Br9 -0.00051 0.00008 0.00058
Br10 -0.00041 -0.00026 -0.00017
Br11 0.00005 0.00034 -0.00022
Br12 -0.06681 -0.06774 0.01759
Br13 0.00067 -0.00017 0.00058
Br14 -0.00005 0.00052 0.00028
Br15 -0.00136 0.00194 0.00570
Br16 -0.00021 0.00006 0.00044
Br17 0.00015 0.00028 -0.00039
Br18 0.00198 -0.00016 0.00323
Br19 0.00005 0.00072 -0.00074
Br20 0.00000 -0.00044 -0.00129
Br21 -0.00141 0.00303 -0.00653
Br22 0.00011 0.00029 -0.00016
Lu1 0.04849 0.03883 -0.00586
Ta1 0.00004 -0.00050 0.00092
Ta2 0.00032 -0.00076 0.00085
Ta3 -0.00085 0.00015 -0.00469

Br12 moved by -0.00673 -0.01341 0.00002
Se1 0.00231 -0.01457 0.01350
Br1 0.00007 0.00002 -0.00067
Br2 -0.00567 -0.00929 0.00264
Br3 -0.00049 -0.00057 -0.00002
Br4 -0.00039 -0.00002 -0.00151
Br5 0.00097 0.00077 -0.00013
Br6 -0.00302 -0.00947 -0.00214
Br7 -0.00079 0.00095 -0.00157
Br8 -0.00638 0.00216 -0.00040
Br9 -0.00032 -0.00026 0.00035
Br10 -0.00140 -0.00110 0.00039
Br11 0.00012 0.00030 -0.00042
Br12 0.06444 0.06845 -0.01736
Br13 0.00030 0.00017 -0.00009
Br14 0.00061 0.00084 0.00016
Br15 -0.00191 0.00229 -0.00202
Br16 -0.00078 0.00031 -0.00043
Br17 0.00022 0.00005 -0.00061
Br18 -0.00231 0.00084 -0.00176
Br19 0.00068 0.00136 -0.00133
Br20 0.00001 -0.00054 -0.00203
Br21 0.00031 -0.00199 0.00618
Br22 0.00026 0.00031 -0.00090
Lu1 -0.04603 -0.03767 0.00430
Ta1 -0.00003 -0.00050 0.00309
Ta2 -0.00052 -0.00109 0.00239
Ta3 -0.00024 -0.00176 0.00039

Br12 moved by 0.00007 -0.00001 0.01500
Se1 0.00164 -0.00600 0.01937
Br1 0.00065 -0.00045 0.00050
Br2 0.00310 -0.00042 -0.00302
Br3 -0.00087 -0.00076 0.00066
Br4 -0.00028 0.00049 0.00072
Br5 0.00056 0.00058 0.00057
Br6 0.00162 0.00003 0.00135
Br7 0.00437 -0.00373 0.00953
Br8 0.00087 -0.00004 -0.00036
Br9 -0.00088 0.00078 0.00096
Br10 -0.00080 -0.00174 0.00194
Br11 -0.00001 0.00041 0.00020
Br12 0.00285 0.01933 -0.04786
Br13 0.00132 -0.00078 0.00179
Br14 0.00090 0.00153 0.00207
Br15 -0.00051 0.00317 0.00821
Br16 0.00027 -0.00059 0.00154
Br17 -0.00012 0.00098 0.00008
Br18 0.00211 0.00302 0.00299
Br19 -0.00046 -0.00001 0.00001
Br20 0.00006 -0.00017 0.00023
Br21 -0.00165 -0.00195 0.00062
Br22 -0.00026 0.00135 -0.00025
Lu1 -0.01488 -0.01085 0.01067
Ta1 0.00015 -0.00071 -0.00317
Ta2 0.00100 -0.00115 -0.00246
Ta3 -0.00075 -0.00235 -0.00692

Br12 moved by -0.00007 0.00001 -0.01500
Se1 0.00000 0.00604 -0.02199
Br1 -0.00047 0.00024 -0.00154
Br2 -0.00173 -0.00217 0.00192
Br3 -0.00028 -0.00047 -0.00044
Br4 -0.00049 -0.00036 -0.00300
Br5 0.00125 0.00089 -0.00060
Br6 -0.00001 -0.00159 -0.00035
Br7 -0.00378 0.00165 -0.00677
Br8 -0.00043 0.00040 0.00167
Br9 0.00006 -0.00098 -0.00004
Br10 -0.00100 0.00034 -0.00168
Br11 0.00018 0.00023 -0.00085
Br12 -0.00104 -0.01712 0.04883
Br13 -0.00036 0.00078 -0.00132
Br14 -0.00031 -0.00011 -0.00157
Br15 -0.00283 0.00101 -0.00478
Br16 -0.00127 0.00097 -0.00155
Br17 0.00049 -0.00065 -0.00107
Br18 -0.00243 -0.00231 -0.00153
Br19 0.00121 0.00212 -0.00210
Br20 -0.00004 -0.00083 -0.00357
Br21 0.00053 0.00299 -0.00089
Br22 0.00064 -0.00076 -0.00082
Lu1 0.01379 0.00998 -0.01165
Ta1 -0.00014 -0.00029 0.00725
Ta2 -0.00122 -0.00070 0.00572
Ta3 -0.00032 0.00071 0.00274

Br13 moved by 0.01500 -0.00001 0.00000
Se1 0.00096 -0.00043 -0.00333
Br1 0.00029 -0.00010 0.00034
Br2 0.00028 -0.00105 -0.00002
Br3 0.01907 0.00323 0.00948
Br4 0.00264 -0.00004 0.00589
Br5 -0.00104 0.00489 -0.00588
Br6 0.00095 -0.00061 0.00160
Br7 0.00077 -0.00145 0.00238
Br8 -0.00011 0.00032 0.00106
Br9 0.00410 -0.00884 0.00139
Br10 -0.00041 -0.00041 0.00031
Br11 -0.00033 0.00046 0.00000
Br12 0.00095 0.00128 0.00069
Br13 -0.06904 0.02967 -0.07013
Br14 0.00023 0.00006 0.00073
Br15 -0.00189 0.00268 0.00218
Br16 0.00172 0.00178 0.00096
Br17 -0.00020 0.00066 -0.00035
Br18 -0.00002 0.00060 0.00175
Br19 -0.00006 0.00088 -0.00067
Br20 -0.00125 0.00009 -0.00217
Br21 -0.00040 0.00040 0.00038
Br22 0.00259 0.00076 0.00050
Lu1 -0.00048 -0.00079 -0.00285
Ta1 0.03985 -0.03020 0.06030
Ta2 0.00197 -0.00327 -0.00069
Ta3 -0.00113 -0.00056 -0.00385

Br13 moved by -0.01500 0.00001 0.00000
Se1 0.00113 0.00000 0.00182
Br1 -0.00012 -0.00011 -0.00139
Br2 0.00117 -0.00152 -0.00118
Br3 -0.01990 -0.00436 -0.00888
Br4 -0.00337 0.00018 -0.00822
Br5 0.00288 -0.00340 0.00584
Br6 0.00066 -0.00092 -0.00055
Br7 -0.00004 -0.00074 0.00065
Br8 0.00057 0.00008 0.00020
Br9 -0.00491 0.00858 -0.00043
Br10 -0.00141 -0.00094 -0.00009
Br11 0.00050 0.00018 -0.00064
Br12 0.00002 0.00133 -0.00098
Br13 0.06958 -0.02877 0.06862
Br14 0.00037 0.00134 -0.00030
Br15 -0.00141 0.00156 0.00153
Br16 -0.00269 -0.00136 -0.00096
Br17 0.00057 -0.00033 -0.00065
Br18 -0.00033 0.00007 -0.00030
Br19 0.00080 0.00122 -0.00141
Br20 0.00123 -0.00109 -0.00122
Br21 -0.00074 0.00056 -0.00059
Br22 -0.00224 -0.00019 -0.00164
Lu1 -0.00039 0.00006 0.00168
Ta1 -0.03978 0.02823 -0.05442
Ta2 -0.00217 0.00144 0.00396
Ta3 0.00002 -0.00111 -0.00043

Br13 moved by 0.00673 0.01341 -0.00002
Se1 0.00108 -0.00009 0.00026
Br1 0.00018 -0.00028 -0.00077
Br2 0.00090 -0.00140 -0.00083
Br3 0.00935 -0.00266 0.00677
Br4 -0.00103 0.00122 -0.00494
Br5 0.00324 0.00892 -0.01259
Br6 0.00080 -0.00086 0.00005
Br7 0.00020 -0.00096 0.00118
Br8 0.00036 0.00015 0.00047
Br9 -0.00550 0.00512 -0.00109
Br10 -0.00093 -0.00065 0.00001
Br11 0.00025 0.00041 -0.00052
Br12 0.00031 0.00131 -0.00047
Br13 -0.00443 -0.03884 0.02598
Br14 -0.00003 0.00066 -0.00016
Br15 -0.00155 0.00189 0.00173
Br16 0.00203 0.00451 -0.00068
Br17 0.00024 -0.00005 -0.00044
Br18 -0.00023 0.00012 0.00042
Br19 0.00021 0.00072 -0.00103
Br20 0.00050 -0.00129 0.00258
Br21 -0.00063 0.00050 -0.00028
Br22 0.00150 -0.00025 -0.00038
Lu1 -0.00045 -0.00015 0.00024
Ta1 -0.00546 0.01936 -0.01705
Ta2 -0.00146 0.00119 0.00175
Ta3 0.00055 0.00143 -0.00019

Br13 moved by -0.00673 -0.01341 0.00002
Se1 0.00101 -0.00033 -0.00176
Br1 -0.00001 0.00007 -0.00029
Br2 0.00055 -0.00117 -0.00037
Br3 -0.01039 0.00138 -0.00645
Br4 0.00021 -0.00111 0.00254
Br5 -0.00149 -0.00760 0.01286
Br6 0.00081 -0.00067 0.00099
Br7 0.00052 -0.00123 0.00184
Br8 0.00010 0.00024 0.00079
Br9 0.00469 -0.00524 0.00207
Br10 -0.00089 -0.00070 0.00020
Br11 -0.00008 0.00022 -0.00012
Br12 0.00066 0.00129 0.00017
Br13 0.00542 0.03833 -0.02512
Br14 0.00061 0.00072 0.00059
Br15 -0.00175 0.00235 0.00197
Br16 -0.00295 -0.00408 0.00056
Br17 0.00013 0.00037 -0.00056
Br18 -0.00012 0.00055 0.00102
Br19 0.00054 0.00138 -0.00105
Br20 -0.00049 0.00028 -0.00592
Br21 -0.00051 0.00046 0.00007
Br22 -0.00113 0.00082 -0.00071
Lu1 -0.00042 -0.00058 -0.00139
Ta1 0.00538 -0.01975 0.02058
Ta2 0.00123 -0.00300 0.00155
Ta3 -0.00165 -0.00303 -0.00406

Br13 moved by 0.00007 -0.00001 0.01500
Se1 0.00091 -0.00064 -0.00557
Br1 0.00090 -0.00079 0.00151
Br2 -0.00011 -0.00083 0.00047
Br3 0.01150 0.00327 0.00184
Br4 0.00138 0.00063 0.00751
Br5 -0.00320 -0.01023 0.00954
Br6 0.00092 -0.00053 0.00272
Br7 0.00111 -0.00175 0.00312
Br8 -0.00042 0.00041 0.00143
Br9 0.00318 -0.00635 -0.00535
Br10 -0.00085 -0.00026 0.00198
Br11 -0.00016 0.00024 0.00024
Br12 0.00134 0.00125 0.00141
Br13 -0.07128 0.06532 -0.14826
Br14 0.00046 -0.00021 0.00138
Br15 -0.00209 0.00319 0.00247
Br16 0.00041 -0.00098 0.00315
Br17 -0.00025 0.00108 -0.00006
Br18 -0.00002 0.00100 0.00258
Br19 -0.00016 0.00072 -0.00054
Br20 0.00174 0.00144 0.00912
Br21 -0.00025 0.00033 0.00083
Br22 -0.00021 0.00254 0.00165
Lu1 -0.00045 -0.00122 -0.00480
Ta1 0.05536 -0.05409 0.12208
Ta2 0.00076 -0.00181 -0.00311
Ta3 -0.00053 -0.00171 -0.00735

Br13 moved by -0.00007 0.00001 -0.01500
Se1 0.00117 0.00022 0.00408
Br1 -0.00073 0.00058 -0.00257
Br2 0.00156 -0.00173 -0.00168
Br3 -0.01253 -0.00444 -0.00170
Br4 -0.00215 -0.00048 -0.00969
Br5 0.00490 0.01146 -0.00941
Br6 0.00069 -0.00101 -0.00168
Br7 -0.00038 -0.00043 -0.00011
Br8 0.00087 -0.00002 -0.00018
Br9 -0.00402 0.00615 0.00612
Br10 -0.00097 -0.00113 -0.00185
Br11 0.00033 0.00040 -0.00089
Br12 -0.00038 0.00136 -0.00171
Br13 0.06816 -0.06152 0.14304
Br14 0.00012 0.00165 -0.00099
Br15 -0.00121 0.00105 0.00123
Br16 -0.00141 0.00135 -0.00313
Br17 0.00062 -0.00076 -0.00095
Br18 -0.00033 -0.00033 -0.00114
Br19 0.00090 0.00138 -0.00156
Br20 -0.00170 -0.00234 -0.01218
Br21 -0.00089 0.00063 -0.00105
Br22 0.00059 -0.00199 -0.00275
Lu1 -0.00042 0.00049 0.00366
Ta1 -0.05125 0.04941 -0.11246
Ta2 -0.00095 -0.00006 0.00644
Ta3 -0.00060 0.00010 0.00309

Br14 moved by 0.01500 -0.00001 0.00000
Se1 0.00009 0.00071 -0.00050
Br1 -0.00006 0.00003 -0.00086
Br2 0.00105 -0.00140 -0.00140
Br3 -0.00109 -0.00100 0.00018
Br4 -0.00046 -0.00010 -0.00181
Br5 0.00127 0.00098 -0.00022
Br6 0.00016 0.00194 -0.00399
Br7 0.00044 -0.00115 0.00154
Br8 0.00047 0.00008 0.00028
Br9 0.00019 -0.00080 0.00027
Br10 0.01805 0.00583 -0.00699
Br11 0.00013 0.00034 -0.00042
Br12 0.00059 0.00088 0.00047
Br13 0.00039 -0.00031 0.00040
Br14 -0.12577 -0.06914 0.00857
Br15 -0.00148 0.00186 0.00184
Br16 0.01708 0.00152 0.01164
Br17 0.00027 -0.00002 -0.00060
Br18 0.01524 -0.00260 -0.01054
Br19 0.00045 0.00111 -0.00115
Br20 0.00000 -0.00060 -0.00205
Br21 -0.00067 0.00048 -0.00037
Br22 -0.00256 0.00857 0.00200
Lu1 0.00153 -0.00003 0.00082
Ta1 0.00000 0.00060 0.00366
Ta2 -0.00021 -0.00080 0.00262
Ta3 0.07490 0.05302 -0.00335

Br14 moved by -0.01500 0.00001 0.00000
Se1 0.00199 -0.00114 -0.00103
Br1 0.00024 -0.00024 -0.00019
Br2 0.00039 -0.00116 0.00020
Br3 -0.00006 -0.00023 0.00004
Br4 -0.00031 0.00023 -0.00047
Br5 0.00054 0.00049 0.00020
Br6 0.00139 -0.00352 0.00509
Br7 0.00029 -0.00104 0.00149
Br8 -0.00001 0.00031 0.00098
Br9 -0.00102 0.00061 0.00065
Br10 -0.01968 -0.00712 0.00716
Br11 0.00004 0.00030 -0.00023
Br12 0.00038 0.00172 -0.00074
Br13 0.00054 0.00032 0.00006
Br14 0.12120 0.06607 -0.00756
Br15 -0.00182 0.00239 0.00187
Br16 -0.01779 -0.00104 -0.01137
Br17 0.00009 0.00034 -0.00039
Br18 -0.01536 0.00320 0.01170
Br19 0.00029 0.00099 -0.00093
Br20 0.00001 -0.00039 -0.00129
Br21 -0.00046 0.00048 0.00017
Br22 0.00285 -0.00810 -0.00307
Lu1 -0.00239 -0.00072 -0.00202
Ta1 0.00004 -0.00161 0.00041
Ta2 0.00000 -0.00104 0.00065
Ta3 -0.07138 -0.05011 -0.00141

Br14 moved by 0.00673 0.01341 -0.00002
Se1 0.00016 0.00098 -0.00059
Br1 -0.00006 0.00002 -0.00085
Br2 0.00112 -0.00177 -0.00116
Br3 -0.00116 -0.00112 0.00022
Br4 -0.00048 -0.00009 -0.00191
Br5 0.00123 0.00092 -0.00016
Br6 0.00442 0.00496 -0.01202
Br7 0.00046 -0.00118 0.00161
Br8 0.00047 0.00007 0.00037
Br9 0.00020 -0.00071 0.00061
Br10 0.01664 0.01387 -0.00815
Br11 0.00013 0.00033 -0.00041
Br12 0.00065 0.00090 0.00086
Br13 -0.00012 0.00010 -0.00050
Br14 -0.11915 -0.10222 0.00931
Br15 -0.00145 0.00178 0.00182
Br16 0.01075 -0.00285 0.00880
Br17 0.00027 -0.00002 -0.00060
Br18 0.00423 -0.00312 -0.00178
Br19 0.00045 0.00110 -0.00115
Br20 0.00000 -0.00063 -0.00202
Br21 -0.00070 0.00039 -0.00036
Br22 0.00445 0.02136 0.00537
Lu1 -0.00027 0.00221 -0.00020
Ta1 -0.00003 0.00102 0.00335
Ta2 -0.00021 -0.00076 0.00261
Ta3 0.07798 0.06447 -0.00306

Br14 moved by -0.00673 -0.01341 0.00002
Se1 0.00193 -0.00141 -0.00094
Br1 0.00023 -0.00024 -0.00019
Br2 0.00032 -0.00079 -0.00004
Br3 0.00001 -0.00012 0.00000
Br4 -0.00029 0.00022 -0.00035
Br5 0.00058 0.00055 0.00014
Br6 -0.00280 -0.00641 0.01289
Br7 0.00027 -0.00101 0.00141
Br8 -0.00002 0.00033 0.00089
Br9 -0.00101 0.00047 0.00029
Br10 -0.01821 -0.01506 0.00828
Br11 0.00005 0.00031 -0.00023
Br12 0.00031 0.00172 -0.00114
Br13 0.00109 -0.00013 0.00101
Br14 0.11269 0.09906 -0.00820
Br15 -0.00185 0.00246 0.00188
Br16 -0.01171 0.00315 -0.00876
Br17 0.00009 0.00035 -0.00039
Br18 -0.00471 0.00377 0.00326
Br19 0.00029 0.00100 -0.00093
Br20 0.00001 -0.00036 -0.00132
Br21 -0.00044 0.00057 0.00015
Br22 -0.00396 -0.02029 -0.00628
Lu1 -0.00060 -0.00297 -0.00100
Ta1 0.00002 -0.00197 0.00069
Ta2 0.00001 -0.00108 0.00066
Ta3 -0.07230 -0.06213 -0.00179

Br14 moved by 0.00007 -0.00001 0.01500
Se1 0.00093 -0.00035 -0.00227
Br1 0.00036 -0.00037 0.00005
Br2 0.00033 -0.00106 -0.00014
Br3 -0.00052 -0.00052 0.00011
Br4 -0.00033 0.00027 -0.00025
Br5 0.00074 0.00067 0.00010
Br6 -0.00484 -0.00982 0.01055
Br7 0.00061 -0.00131 0.00200
Br8 0.00007 0.00019 0.00079
Br9 -0.00080 0.00113 0.00195
Br10 0.00054 0.00030 0.00307
Br11 -0.00003 0.00028 -0.00013
Br12 0.00061 0.00130 0.00164
Br13 0.00101 -0.00070 0.00145
Br14 0.00797 0.00631 -0.02941
Br15 -0.00179 0.00251 0.00210
Br16 0.00843 0.00307 0.00171
Br17 0.00002 0.00049 -0.00031
Br18 -0.00925 0.00179 0.00451
Br19 0.00020 0.00091 -0.00079
Br20 0.00004 -0.00034 -0.00101
Br21 -0.00048 0.00047 0.00006
Br22 0.00239 0.00440 -0.00206
Lu1 -0.00042 -0.00175 -0.00125
Ta1 0.00059 -0.00146 0.00051
Ta2 0.00008 -0.00102 -0.00022
Ta3 -0.00645 -0.00539 0.00724

Br14 moved by -0.00007 0.00001 -0.01500
Se1 0.00117 -0.00009 0.00073
Br1 -0.00019 0.00015 -0.00109
Br2 0.00111 -0.00150 -0.00105
Br3 -0.00062 -0.00070 0.00011
Br4 -0.00043 -0.00014 -0.00201
Br5 0.00107 0.00080 -0.00012
Br6 0.00656 0.00853 -0.00968
Br7 0.00012 -0.00089 0.00103
Br8 0.00038 0.00020 0.00048
Br9 -0.00004 -0.00128 -0.00095
Br10 -0.00252 -0.00174 -0.00276
Br11 0.00020 0.00036 -0.00051
Br12 0.00035 0.00129 -0.00201
Br13 -0.00003 0.00066 -0.00092
Br14 -0.00709 -0.00460 0.02989
Br15 -0.00151 0.00174 0.00161
Br16 -0.00931 -0.00266 -0.00173
Br17 0.00034 -0.00016 -0.00069
Br18 0.00900 -0.00113 -0.00303
Br19 0.00054 0.00119 -0.00129
Br20 -0.00003 -0.00065 -0.00232
Br21 -0.00065 0.00049 -0.00026
Br22 -0.00202 -0.00387 0.00093
Lu1 -0.00044 0.00101 0.00003
Ta1 -0.00057 0.00044 0.00353
Ta2 -0.00028 -0.00083 0.00347
Ta3 0.00489 0.00338 -0.01138

Br15 moved by 0.01500 -0.00001 0.00000
Se1 0.02956 -0.02349 -0.01942
Br1 0.00384 0.00037 0.00188
Br2 0.00526 -0.00602 -0.00297
Br3 -0.00047 -0.00055 -0.00006
Br4 -0.00028 -0.00006 -0.00174
Br5 0.00100 0.00078 -0.00016
Br6 0.00103 -0.00088 -0.00008
Br7 0.00518 -0.00977 0.00451
Br8 0.00750 -0.00319 -0.00391
Br9 -0.00028 -0.00034 0.00032
Br10 -0.00061 -0.00051 -0.00022
Br11 0.00035 0.00029 -0.00033
Br12 0.00025 0.00172 0.00101
Br13 0.00024 0.00024 -0.00021
Br14 0.00046 0.00083 0.00007
Br15 -0.04763 0.03769 0.02258
Br16 -0.00071 0.00043 -0.00045
Br17 0.00103 -0.00006 -0.00210
Br18 -0.00010 0.00027 0.00037
Br19 0.00154 0.00140 -0.00185
Br20 0.00006 -0.00059 -0.00211
Br21 -0.00172 0.00467 0.00240
Br22 0.00035 0.00006 -0.00069
Lu1 -0.00296 -0.00151 -0.00113
Ta1 -0.00003 -0.00050 0.00353
Ta2 -0.00195 -0.00016 0.00128
Ta3 -0.00092 -0.00111 -0.00051

Br15 moved by -0.01500 0.00001 0.00000
Se1 -0.02768 0.02391 0.01836
Br1 -0.00375 -0.00064 -0.00299
Br2 -0.00378 0.00346 0.00179
Br3 -0.00068 -0.00068 0.00028
Br4 -0.00048 0.00019 -0.00053
Br5 0.00081 0.00069 0.00014
Br6 0.00059 -0.00065 0.00113
Br7 -0.00446 0.00772 -0.00145
Br8 -0.00718 0.00377 0.00542
Br9 -0.00054 0.00015 0.00061
Br10 -0.00120 -0.00084 0.00043
Br11 -0.00017 0.00035 -0.00031
Br12 0.00071 0.00087 -0.00132
Br13 0.00072 -0.00023 0.00068
Br14 0.00011 0.00056 0.00035
Br15 0.04476 -0.03450 -0.01947
Br16 -0.00029 -0.00005 0.00045
Br17 -0.00066 0.00038 0.00108
Br18 -0.00025 0.00041 0.00108
Br19 -0.00078 0.00071 -0.00026
Br20 -0.00004 -0.00041 -0.00123
Br21 0.00061 -0.00369 -0.00261
Br22 0.00003 0.00053 -0.00037
Lu1 0.00206 0.00072 -0.00005
Ta1 0.00004 -0.00051 0.00054
Ta2 0.00167 -0.00168 0.00194
Ta3 -0.00017 -0.00052 -0.00371

Br15 moved by 0.00673 0.01341 -0.00002
Se1 -0.00860 0.04284 0.02160
Br1 0.00261 -0.00075 0.00308
Br2 -0.00686 0.00404 0.00252
Br3 -0.00072 -0.00071 0.00037
Br4 -0.00039 0.00019 -0.00019
Br5 0.00073 0.00064 0.00027
Br6 0.00053 -0.00095 0.00171
Br7 -0.00529 0.00406 -0.00189
Br8 0.00210 -0.00451 -0.00110
Br9 -0.00062 0.00029 0.00070
Br10 -0.00127 -0.00091 0.00056
Br11 -0.00038 -0.00013 0.00005
Br12 0.00002 0.00148 0.00133
Br13 0.00087 -0.00038 0.00099
Br14 0.00013 0.00053 0.00050
Br15 0.01036 -0.06310 -0.02381
Br16 -0.00011 -0.00022 0.00076
Br17 0.00127 0.00103 -0.00271
Br18 -0.00022 0.00032 0.00123
Br19 0.00024 0.00143 0.00022
Br20 0.00019 -0.00031 -0.00078
Br21 0.00323 0.01020 0.00404
Br22 -0.00003 0.00066 -0.00026
Lu1 0.00294 0.00390 -0.00157
Ta1 0.00007 -0.00046 -0.00040
Ta2 -0.00043 0.00112 -0.00252
Ta3 -0.00036 -0.00031 -0.00468

Br15 moved by -0.00673 -0.01341 0.00002
Se1 0.00980 -0.04211 -0.02229
Br1 -0.00249 0.00055 -0.00416
Br2 0.00833 -0.00660 -0.00366
Br3 -0.00043 -0.00052 -0.00015
Br4 -0.00037 -0.00006 -0.00208
Br5 0.00108 0.00084 -0.00029
Br6 0.00108 -0.00058 -0.00066
Br7 0.00594 -0.00623 0.00492
Br8 -0.00171 0.00485 0.00239
Br9 -0.00020 -0.00048 0.00022
Br10 -0.00054 -0.00045 -0.00035
Br11 0.00056 0.00078 -0.00069
Br12 0.00093 0.00110 -0.00163
Br13 0.00009 0.00038 -0.00052
Br14 0.00045 0.00085 -0.00007
Br15 -0.01257 0.06590 0.02657
Br16 -0.00088 0.00060 -0.00076
Br17 -0.00090 -0.00065 0.00166
Br18 -0.00013 0.00036 0.00022
Br19 0.00053 0.00069 -0.00233
Br20 -0.00018 -0.00068 -0.00257
Br21 -0.00440 -0.00893 -0.00408
Br22 0.00041 -0.00007 -0.00079
Lu1 -0.00381 -0.00464 0.00039
Ta1 -0.00006 -0.00055 0.00447
Ta2 0.00021 -0.00305 0.00579
Ta3 -0.00072 -0.00132 0.00045

Br15 moved by 0.00007 -0.00001 0.01500
Se1 -0.01563 0.02940 0.03655
Br1 0.00289 -0.00045 0.00248
Br2 -0.00475 0.00269 0.00476
Br3 -0.00066 -0.00068 0.00030
Br4 -0.00032 0.00026 -0.00040
Br5 0.00085 0.00072 0.00015
Br6 0.00063 -0.00064 0.00119
Br7 0.00196 -0.00468 -0.00496
Br8 -0.00254 0.00147 0.00277
Br9 -0.00058 0.00024 0.00066
Br10 -0.00117 -0.00082 0.00045
Br11 -0.00053 0.00009 -0.00011
Br12 -0.00003 0.00598 0.00656
Br13 0.00080 -0.00029 0.00085
Br14 0.00027 0.00067 0.00046
Br15 0.01939 -0.03707 -0.04941
Br16 -0.00018 -0.00012 0.00057
Br17 -0.00143 0.00009 0.00222
Br18 -0.00023 0.00039 0.00089
Br19 0.00110 0.00231 -0.00017
Br20 0.00020 -0.00018 -0.00095
Br21 0.00086 0.00224 -0.00103
Br22 0.00001 0.00060 -0.00035
Lu1 0.00161 0.00150 0.00104
Ta1 -0.00003 -0.00060 0.00008
Ta2 -0.00200 -0.00254 -0.00058
Ta3 -0.00052 -0.00058 -0.00403

Br15 moved by -0.00007 0.00001 -0.01500
Se1 0.01710 -0.02871 -0.03795
Br1 -0.00278 0.00024 -0.00360
Br2 0.00617 -0.00514 -0.00590
Br3 -0.00049 -0.00055 -0.00008
Br4 -0.00044 -0.00014 -0.00187
Br5 0.00095 0.00075 -0.00017
Br6 0.00099 -0.00089 -0.00014
Br7 -0.00119 0.00241 0.00802
Br8 0.00292 -0.00103 -0.00148
Br9 -0.00024 -0.00043 0.00026
Br10 -0.00063 -0.00053 -0.00024
Br11 0.00071 0.00056 -0.00054
Br12 0.00103 -0.00321 -0.00646
Br13 0.00015 0.00030 -0.00037
Br14 0.00031 0.00072 -0.00003
Br15 -0.02207 0.03995 0.05263
Br16 -0.00082 0.00050 -0.00057
Br17 0.00185 0.00026 -0.00331
Br18 -0.00011 0.00029 0.00055
Br19 -0.00040 -0.00026 -0.00192
Br20 -0.00020 -0.00082 -0.00238
Br21 -0.00199 -0.00129 0.00079
Br22 0.00037 -0.00002 -0.00071
Lu1 -0.00254 -0.00227 -0.00218
Ta1 0.00004 -0.00040 0.00399
Ta2 0.00190 0.00077 0.00387
Ta3 -0.00057 -0.00105 -0.00018

Br16 moved by 0.01500 -0.00001 0.00000
Se1 0.00098 -0.00041 -0.00314
Br1 0.00056 -0.00056 0.00041
Br2 0.00039 -0.00098 -0.00005
Br3 -0.00063 -0.00130 0.00067
Br4 -0.00027 0.00031 -0.00012
Br5 0.00149 0.00112 0.00019
Br6 0.00368 -0.00125 0.00730
Br7 0.00070 -0.00142 0.00226
Br8 -0.00015 0.00024 0.00100
Br9 0.00177 0.00036 0.00135
Br10 -0.00303 0.00315 -0.00567
Br11 -0.00010 0.00024 0.00001
Br12 0.00088 0.00143 0.00062
Br13 0.00267 0.00166 0.00114
Br14 0.01759 0.00448 0.00883
Br15 -0.00186 0.00266 0.00217
Br16 -0.06693 0.02891 -0.06685
Br17 -0.00007 0.00067 -0.00019
Br18 -0.00142 0.00041 0.00022
Br19 0.00013 0.00083 -0.00061
Br20 0.00019 -0.00027 -0.00057
Br21 -0.00040 0.00050 0.00040
Br22 0.00539 -0.00959 0.00084
Lu1 0.00066 -0.00235 -0.00238
Ta1 -0.00063 -0.00049 0.00051
Ta2 0.00003 -0.00092 -0.00146
Ta3 0.03840 -0.02741 0.05311

Br16 moved by -0.01500 0.00001 0.00000
Se1 0.00111 -0.00002 0.00161
Br1 -0.00038 0.00035 -0.00145
Br2 0.00106 -0.00157 -0.00115
Br3 -0.00054 0.00006 -0.00045
Br4 -0.00049 -0.00018 -0.00214
Br5 0.00033 0.00036 -0.00021
Br6 -0.00209 -0.00029 -0.00618
Br7 0.00003 -0.00078 0.00077
Br8 0.00060 0.00015 0.00026
Br9 -0.00258 -0.00054 -0.00036
Br10 0.00119 -0.00451 0.00590
Br11 0.00027 0.00040 -0.00065
Br12 0.00009 0.00118 -0.00091
Br13 -0.00174 -0.00169 -0.00066
Br14 -0.01729 -0.00318 -0.00875
Br15 -0.00144 0.00159 0.00154
Br16 0.06631 -0.02941 0.06876
Br17 0.00043 -0.00034 -0.00080
Br18 0.00109 0.00028 0.00130
Br19 0.00061 0.00127 -0.00147
Br20 -0.00017 -0.00072 -0.00277
Br21 -0.00073 0.00046 -0.00060
Br22 -0.00503 0.01028 -0.00194
Lu1 -0.00153 0.00160 0.00119
Ta1 0.00067 -0.00047 0.00358
Ta2 -0.00024 -0.00093 0.00471
Ta3 -0.03954 0.02667 -0.05913

Br16 moved by 0.00673 0.01341 -0.00002
Se1 0.00108 0.00008 0.00029
Br1 -0.00008 0.00005 -0.00086
Br2 0.00084 -0.00163 -0.00076
Br3 -0.00094 -0.00053 -0.00040
Br4 -0.00037 -0.00003 -0.00158
Br5 0.00089 0.00078 0.00001
Br6 0.00040 0.00041 -0.00241
Br7 0.00019 -0.00096 0.00114
Br8 0.00029 0.00023 0.00062
Br9 0.00073 -0.00061 0.00055
Br10 0.00142 0.00698 -0.01221
Br11 0.00016 0.00035 -0.00045
Br12 0.00040 0.00137 -0.00049
Br13 0.00284 0.00431 -0.00035
Br14 0.00919 -0.00114 0.00666
Br15 -0.00153 0.00185 0.00172
Br16 -0.00430 -0.03733 0.02275
Br17 0.00028 -0.00003 -0.00061
Br18 -0.00033 0.00006 0.00586
Br19 0.00044 0.00111 -0.00119
Br20 -0.00004 -0.00069 -0.00201
Br21 -0.00054 0.00044 -0.00010
Br22 -0.00577 0.00585 -0.00243
Lu1 -0.00127 0.00085 -0.00075
Ta1 0.00120 0.00166 0.00402
Ta2 -0.00020 -0.00084 0.00272
Ta3 -0.00498 0.01741 -0.01976

Br16 moved by -0.00673 -0.01341 0.00002
Se1 0.00101 -0.00052 -0.00184
Br1 0.00026 -0.00027 -0.00017
Br2 0.00061 -0.00092 -0.00044
Br3 -0.00021 -0.00070 0.00062
Br4 -0.00039 0.00016 -0.00068
Br5 0.00093 0.00069 -0.00003
Br6 0.00125 -0.00193 0.00360
Br7 0.00054 -0.00123 0.00190
Br8 0.00016 0.00016 0.00064
Br9 -0.00154 0.00044 0.00040
Br10 -0.00318 -0.00820 0.01214
Br11 0.00001 0.00029 -0.00019
Br12 0.00058 0.00124 0.00021
Br13 -0.00196 -0.00436 0.00094
Br14 -0.00872 0.00258 -0.00633
Br15 -0.00178 0.00240 0.00199
Br16 0.00325 0.03820 -0.02318
Br17 0.00008 0.00037 -0.00038
Br18 -0.00001 0.00064 -0.00440
Br19 0.00030 0.00099 -0.00089
Br20 0.00006 -0.00029 -0.00132
Br21 -0.00060 0.00052 -0.00010
Br22 0.00612 -0.00533 0.00132
Lu1 0.00041 -0.00162 -0.00045
Ta1 -0.00118 -0.00268 0.00005
Ta2 -0.00001 -0.00100 0.00051
Ta3 0.00400 -0.01962 0.01608

Br16 moved by 0.00007 -0.00001 0.01500
Se1 0.00088 -0.00073 -0.00560
Br1 0.00102 -0.00100 0.00133
Br2 -0.00009 -0.00081 0.00035
Br3 -0.00038 -0.00175 0.00148
Br4 -0.00031 0.00047 0.00107
Br5 0.00120 0.00150 0.00230
Br6 0.00285 -0.00087 0.00951
Br7 0.00111 -0.00176 0.00310
Br8 -0.00048 0.00040 0.00159
Br9 -0.00095 0.00213 0.00255
Br10 -0.00509 -0.01094 0.00925
Br11 -0.00031 0.00015 0.00033
Br12 0.00144 0.00131 0.00141
Br13 0.00145 -0.00116 0.00337
Br14 0.01181 0.00474 0.00196
Br15 -0.00210 0.00320 0.00243
Br16 -0.06662 0.05809 -0.14403
Br17 -0.00032 0.00119 0.00011
Br18 0.00113 0.00385 0.01363
Br19 -0.00012 0.00063 -0.00020
Br20 0.00022 0.00009 0.00047
Br21 -0.00008 0.00044 0.00120
Br22 0.00414 -0.00625 -0.00606
Lu1 0.00001 -0.00197 -0.00465
Ta1 -0.00015 -0.00164 -0.00314
Ta2 0.00029 -0.00102 -0.00445
Ta3 0.04947 -0.04829 0.11071

Br16 moved by -0.00007 0.00001 -0.01500
Se1 0.00120 0.00029 0.00404
Br1 -0.00084 0.00078 -0.00236
Br2 0.00153 -0.00175 -0.00154
Br3 -0.00077 0.00046 -0.00121
Br4 -0.00046 -0.00034 -0.00333
Br5 0.00063 0.00002 -0.00223
Br6 -0.00124 -0.00066 -0.00855
Br7 -0.00037 -0.00043 -0.00007
Br8 0.00093 0.00000 -0.00033
Br9 0.00012 -0.00229 -0.00158
Br10 0.00340 0.00982 -0.00918
Br11 0.00048 0.00049 -0.00097
Br12 -0.00047 0.00129 -0.00168
Br13 -0.00049 0.00117 -0.00291
Br14 -0.01136 -0.00342 -0.00146
Br15 -0.00120 0.00105 0.00128
Br16 0.06966 -0.06137 0.14986
Br17 0.00069 -0.00085 -0.00110
Br18 -0.00149 -0.00331 -0.01252
Br19 0.00086 0.00147 -0.00187
Br20 -0.00020 -0.00107 -0.00380
Br21 -0.00105 0.00052 -0.00140
Br22 -0.00374 0.00684 0.00516
Lu1 -0.00090 0.00124 0.00343
Ta1 0.00021 0.00061 0.00724
Ta2 -0.00049 -0.00083 0.00768
Ta3 -0.05464 0.05028 -0.12059

Br17 moved by 0.01500 -0.00001 0.00000
Se1 0.00019 -0.00040 0.00088
Br1 0.00466 -0.00808 0.00317
Br2 0.00092 -0.00134 -0.00089
Br3 -0.00106 -0.00070 -0.00001
Br4 0.00292 -0.00558 -0.00608
Br5 0.00081 0.00073 -0.00023
Br6 0.00074 -0.00083 -0.00014
Br7 0.00272 -0.00139 0.00050
Br8 0.00067 0.00036 0.00038
Br9 -0.00060 -0.00001 -0.00002
Br10 -0.00078 -0.00060 -0.00008
Br11 0.01779 -0.00329 -0.01003
Br12 0.00039 0.00131 -0.00045
Br13 0.00010 0.00025 -0.00020
Br14 0.00038 0.00075 0.00005
Br15 -0.00081 0.00291 0.00023
Br16 -0.00075 0.00042 -0.00050
Br17 -0.06544 0.06458 0.03706
Br18 -0.00020 0.00021 0.00016
Br19 -0.00196 0.00714 0.00059
Br20 -0.00140 0.00036 -0.00104
Br21 -0.00055 0.00073 -0.00061
Br22 0.00034 0.00002 -0.00072
Lu1 -0.00031 -0.00032 0.00072
Ta1 0.00190 -0.00218 0.00406
Ta2 0.03994 -0.05424 -0.02633
Ta3 -0.00060 -0.00082 -0.00046

Br17 moved by -0.01500 0.00001 0.00000
Se1 0.00193 -0.00006 -0.00239
Br1 -0.00447 0.00778 -0.00421
Br2 0.00053 -0.00121 -0.00031
Br3 -0.00010 -0.00054 0.00024
Br4 -0.00366 0.00576 0.00385
Br5 0.00100 0.00074 0.00021
Br6 0.00087 -0.00070 0.00120
Br7 -0.00203 -0.00076 0.00259
Br8 -0.00022 0.00003 0.00087
Br9 -0.00022 -0.00018 0.00095
Br10 -0.00103 -0.00075 0.00030
Br11 -0.01732 0.00377 0.00904
Br12 0.00057 0.00130 0.00016
Br13 0.00086 -0.00025 0.00067
Br14 0.00020 0.00064 0.00038
Br15 -0.00250 0.00133 0.00351
Br16 -0.00025 -0.00005 0.00051
Br17 0.06544 -0.06243 -0.03705
Br18 -0.00015 0.00047 0.00129
Br19 0.00273 -0.00499 -0.00268
Br20 0.00139 -0.00131 -0.00222
Br21 -0.00058 0.00023 0.00040
Br22 0.00004 0.00057 -0.00034
Lu1 -0.00056 -0.00041 -0.00191
Ta1 -0.00187 0.00118 -0.00001
Ta2 -0.04011 0.05065 0.02872
Ta3 -0.00049 -0.00080 -0.00377

Br17 moved by 0.00673 0.01341 -0.00002
Se1 0.00205 0.00080 -0.00344
Br1 -0.00570 0.00547 -0.00469
Br2 0.00050 -0.00122 -0.00025
Br3 -0.00091 -0.00086 0.00037
Br4 -0.00223 0.00628 0.00386
Br5 0.00075 0.00034 0.00042
Br6 0.00089 -0.00068 0.00139
Br7 0.00072 -0.00239 0.00324
Br8 -0.00020 0.00003 0.00088
Br9 -0.00045 0.00017 0.00106
Br10 -0.00107 -0.00078 0.00037
Br11 0.00365 -0.00460 -0.00268
Br12 0.00080 0.00124 0.00045
Br13 0.00075 -0.00031 0.00086
Br14 0.00017 0.00062 0.00043
Br15 -0.00146 0.00339 0.00104
Br16 -0.00016 -0.00013 0.00069
Br17 0.02657 -0.09856 -0.03602
Br18 -0.00014 0.00052 0.00147
Br19 0.00725 0.02202 0.00167
Br20 -0.00059 0.00041 0.00249
Br21 -0.00056 0.00026 0.00100
Br22 0.00000 0.00065 -0.00028
Lu1 -0.00062 -0.00048 -0.00220
Ta1 -0.00047 0.00074 -0.00040
Ta2 -0.02905 0.06787 0.03257
Ta3 -0.00047 -0.00079 -0.00431

Br17 moved by -0.00673 -0.01341 0.00002
Se1 0.00002 -0.00114 0.00191
Br1 0.00587 -0.00561 0.00365
Br2 0.00096 -0.00134 -0.00095
Br3 -0.00024 -0.00037 -0.00015
Br4 0.00141 -0.00614 -0.00610
Br5 0.00106 0.00114 -0.00044
Br6 0.00073 -0.00085 -0.00033
Br7 0.00000 0.00018 -0.00018
Br8 0.00066 0.00036 0.00038
Br9 -0.00037 -0.00035 -0.00014
Br10 -0.00074 -0.00058 -0.00015
Br11 -0.00352 0.00526 0.00204
Br12 0.00018 0.00136 -0.00073
Br13 0.00021 0.00032 -0.00039
Br14 0.00041 0.00077 0.00000
Br15 -0.00183 0.00080 0.00267
Br16 -0.00084 0.00051 -0.00068
Br17 -0.02800 0.10084 0.03638
Br18 -0.00021 0.00016 -0.00001
Br19 -0.00653 -0.02038 -0.00394
Br20 0.00060 -0.00134 -0.00581
Br21 -0.00058 0.00069 -0.00119
Br22 0.00038 -0.00006 -0.00078
Lu1 -0.00026 -0.00026 0.00101
Ta1 0.00048 -0.00177 0.00445
Ta2 0.03076 -0.07135 -0.03059
Ta3 -0.00061 -0.00084 0.00007

Br17 moved by 0.00007 -0.00001 0.01500
Se1 0.00182 0.00003 -0.00306
Br1 0.00113 -0.00245 -0.00615
Br2 0.00051 -0.00119 -0.00031
Br3 -0.00079 -0.00062 0.00009
Br4 0.00008 -0.00036 0.00286
Br5 0.00120 0.00111 -0.00011
Br6 0.00088 -0.00068 0.00130
Br7 -0.00033 -0.00175 0.00370
Br8 -0.00036 0.00012 0.00083
Br9 -0.00093 0.00084 0.00080
Br10 -0.00105 -0.00076 0.00034
Br11 -0.00919 0.00251 0.00235
Br12 0.00080 0.00127 0.00043
Br13 0.00063 -0.00001 0.00069
Br14 0.00018 0.00063 0.00041
Br15 -0.00327 0.00045 0.00467
Br16 -0.00019 -0.00009 0.00061
Br17 0.03648 -0.05786 -0.05598
Br18 -0.00015 0.00051 0.00139
Br19 0.00250 0.00557 -0.00298
Br20 -0.00195 0.00694 0.00977
Br21 -0.00039 0.00093 0.00164
Br22 0.00001 0.00062 -0.00031
Lu1 -0.00051 -0.00060 -0.00196
Ta1 0.00156 -0.00305 0.00164
Ta2 -0.02818 0.04870 0.04144
Ta3 -0.00048 -0.00081 -0.00411

Br17 moved by -0.00007 0.00001 -0.01500
Se1 0.00029 -0.00046 0.00149
Br1 -0.00096 0.00225 0.00507
Br2 0.00094 -0.00137 -0.00089
Br3 -0.00036 -0.00061 0.00014
Br4 -0.00090 0.00063 -0.00509
Br5 0.00061 0.00035 0.00010
Br6 0.00074 -0.00085 -0.00022
Br7 0.00105 -0.00045 -0.00062
Br8 0.00080 0.00027 0.00043
Br9 0.00011 -0.00104 0.00013
Br10 -0.00076 -0.00059 -0.00012
Br11 0.00944 -0.00188 -0.00298
Br12 0.00017 0.00134 -0.00071
Br13 0.00034 0.00000 -0.00019
Br14 0.00039 0.00076 0.00003
Br15 -0.00010 0.00373 -0.00086
Br16 -0.00080 0.00047 -0.00059
Br17 -0.03677 0.05951 0.05490
Br18 -0.00020 0.00017 0.00008
Br19 -0.00173 -0.00338 0.00093
Br20 0.00200 -0.00814 -0.01346
Br21 -0.00074 0.00006 -0.00176
Br22 0.00036 -0.00003 -0.00075
Lu1 -0.00036 -0.00015 0.00074
Ta1 -0.00158 0.00208 0.00233
Ta2 0.02863 -0.05187 -0.03795
Ta3 -0.00060 -0.00082 -0.00017

Br18 moved by 0.01500 -0.00001 0.00000
Se1 -0.00068 0.00017 -0.00129
Br1 0.00012 -0.00011 -0.00048
Br2 0.00089 -0.00010 -0.00303
Br3 -0.00057 -0.00061 0.00013
Br4 -0.00037 0.00007 -0.00107
Br5 0.00095 0.00076 0.00002
Br6 0.00507 -0.00898 0.00253
Br7 0.00060 -0.00136 0.00196
Br8 0.00062 0.00029 -0.00054
Br9 -0.00032 -0.00020 0.00045
Br10 -0.00127 0.00685 0.00216
Br11 0.00008 0.00032 -0.00030
Br12 0.00506 0.00140 0.00204
Br13 0.00063 -0.00013 0.00039
Br14 0.01544 -0.00194 -0.00883
Br15 -0.00158 0.00203 0.00179
Br16 -0.00176 0.00064 0.00130
Br17 0.00016 0.00021 -0.00047
Br18 -0.05188 0.02769 -0.01342
Br19 0.00035 0.00102 -0.00100
Br20 0.00002 -0.00048 -0.00157
Br21 0.00124 0.00026 0.00145
Br22 0.00349 -0.00384 -0.00085
Lu1 0.01276 -0.01195 0.02462
Ta1 -0.00027 -0.00033 0.00179
Ta2 -0.00007 -0.00096 0.00143
Ta3 0.01128 -0.01071 -0.00923

Br18 moved by -0.01500 0.00001 0.00000
Se1 0.00275 -0.00062 -0.00022
Br1 0.00005 -0.00011 -0.00057
Br2 0.00055 -0.00245 0.00182
Br3 -0.00058 -0.00062 0.00009
Br4 -0.00040 0.00006 -0.00120
Br5 0.00086 0.00072 -0.00004
Br6 -0.00348 0.00755 -0.00149
Br7 0.00012 -0.00082 0.00106
Br8 -0.00017 0.00011 0.00179
Br9 -0.00050 0.00001 0.00047
Br10 -0.00058 -0.00826 -0.00196
Br11 0.00010 0.00032 -0.00035
Br12 -0.00410 0.00119 -0.00245
Br13 0.00033 0.00014 0.00009
Br14 -0.01516 0.00343 0.00958
Br15 -0.00173 0.00221 0.00191
Br16 0.00076 -0.00027 -0.00133
Br17 0.00021 0.00012 -0.00052
Br18 0.05170 -0.02764 0.01487
Br19 0.00039 0.00108 -0.00108
Br20 -0.00001 -0.00051 -0.00176
Br21 -0.00236 0.00069 -0.00162
Br22 -0.00311 0.00434 -0.00025
Lu1 -0.01345 0.01136 -0.02626
Ta1 0.00028 -0.00068 0.00227
Ta2 -0.00014 -0.00089 0.00183
Ta3 -0.01234 0.00955 0.00533

Br18 moved by 0.00673 0.01341 -0.00002
Se1 0.00115 0.00215 -0.00323
Br1 0.00035 -0.00036 -0.00001
Br2 0.00142 -0.00028 -0.00354
Br3 -0.00071 -0.00072 0.00032
Br4 -0.00034 0.00019 -0.00051
Br5 0.00081 0.00069 0.00019
Br6 -0.00476 0.00418 -0.00284
Br7 0.00074 -0.00172 0.00249
Br8 -0.00036 0.00007 0.00259
Br9 -0.00049 0.00004 0.00061
Br10 0.00546 0.01927 0.00520
Br11 -0.00003 0.00027 -0.00014
Br12 0.00344 0.00039 0.00322
Br13 0.00078 -0.00040 0.00090
Br14 0.00460 -0.00265 -0.00262
Br15 -0.00168 0.00210 0.00187
Br16 -0.00101 0.00006 0.00378
Br17 0.00006 0.00042 -0.00033
Br18 0.00145 -0.05137 -0.00292
Br19 0.00022 0.00089 -0.00080
Br20 0.00004 -0.00038 -0.00102
Br21 -0.00077 0.00065 -0.00022
Br22 -0.00339 0.00762 0.00018
Lu1 -0.00628 0.00733 -0.01010
Ta1 -0.00007 -0.00028 0.00026
Ta2 0.00001 -0.00089 -0.00004
Ta3 -0.00065 0.01271 0.00670

Br18 moved by -0.00673 -0.01341 0.00002
Se1 0.00092 -0.00263 0.00172
Br1 -0.00018 0.00014 -0.00103
Br2 0.00004 -0.00226 0.00230
Br3 -0.00043 -0.00051 -0.00009
Br4 -0.00043 -0.00006 -0.00176
Br5 0.00100 0.00078 -0.00022
Br6 0.00635 -0.00577 0.00387
Br7 -0.00002 -0.00046 0.00052
Br8 0.00082 0.00034 -0.00135
Br9 -0.00034 -0.00023 0.00031
Br10 -0.00718 -0.02010 -0.00479
Br11 0.00020 0.00037 -0.00051
Br12 -0.00252 0.00223 -0.00355
Br13 0.00018 0.00040 -0.00042
Br14 -0.00395 0.00404 0.00301
Br15 -0.00162 0.00215 0.00184
Br16 0.00000 0.00029 -0.00377
Br17 0.00031 -0.00009 -0.00066
Br18 -0.00150 0.05139 0.00346
Br19 0.00052 0.00121 -0.00128
Br20 -0.00003 -0.00061 -0.00232
Br21 -0.00032 0.00031 0.00006
Br22 0.00383 -0.00702 -0.00126
Lu1 0.00545 -0.00834 0.00918
Ta1 0.00007 -0.00073 0.00378
Ta2 -0.00021 -0.00096 0.00330
Ta3 -0.00096 -0.01389 -0.01033

Br18 moved by 0.00007 -0.00001 0.01500
Se1 0.00104 -0.00122 -0.00399
Br1 0.00118 -0.00112 0.00161
Br2 -0.00204 -0.00469 0.00343
Br3 -0.00101 -0.00082 0.00079
Br4 -0.00022 0.00061 0.00137
Br5 0.00065 0.00069 0.00075
Br6 0.00232 -0.00453 -0.00732
Br7 0.00095 -0.00157 0.00262
Br8 -0.00061 0.00154 0.00446
Br9 -0.00103 0.00108 0.00111
Br10 0.00205 0.00683 -0.00156
Br11 -0.00040 0.00008 0.00043
Br12 0.00409 0.00229 0.00211
Br13 0.00150 -0.00084 0.00208
Br14 -0.01084 0.00346 0.00399
Br15 -0.00201 0.00286 0.00203
Br16 -0.00104 0.00633 0.01336
Br17 -0.00038 0.00127 0.00016
Br18 -0.01361 0.00286 -0.09245
Br19 -0.00012 0.00061 -0.00015
Br20 0.00016 0.00001 0.00091
Br21 0.00305 -0.00090 0.00579
Br22 -0.00415 0.00739 0.00443
Lu1 0.01627 -0.01377 0.04520
Ta1 0.00015 -0.00094 -0.00450
Ta2 0.00023 -0.00092 -0.00521
Ta3 0.00381 -0.00658 0.01854

Br18 moved by -0.00007 0.00001 -0.01500
Se1 0.00105 0.00081 0.00243
Br1 -0.00101 0.00091 -0.00267
Br2 0.00353 0.00221 -0.00469
Br3 -0.00013 -0.00041 -0.00057
Br4 -0.00054 -0.00048 -0.00365
Br5 0.00117 0.00079 -0.00078
Br6 -0.00067 0.00295 0.00844
Br7 -0.00022 -0.00062 0.00040
Br8 0.00107 -0.00118 -0.00332
Br9 0.00021 -0.00127 -0.00019
Br10 -0.00385 -0.00820 0.00168
Br11 0.00057 0.00056 -0.00107
Br12 -0.00315 0.00030 -0.00239
Br13 -0.00055 0.00086 -0.00162
Br14 0.01125 -0.00204 -0.00357
Br15 -0.00130 0.00138 0.00168
Br16 0.00004 -0.00573 -0.01281
Br17 0.00075 -0.00095 -0.00116
Br18 0.01527 -0.00437 0.09601
Br19 0.00086 0.00149 -0.00193
Br20 -0.00015 -0.00100 -0.00426
Br21 -0.00423 0.00188 -0.00609
Br22 0.00455 -0.00685 -0.00536
Lu1 -0.01864 0.01426 -0.04921
Ta1 -0.00014 -0.00007 0.00860
Ta2 -0.00044 -0.00093 0.00850
Ta3 -0.00529 0.00573 -0.02241

Br19 moved by 0.01500 -0.00001 0.00000
Se1 0.00073 0.00090 0.00014
Br1 0.02062 0.00166 0.01187
Br2 0.00130 -0.00168 -0.00110
Br3 -0.00121 -0.00056 -0.00063
Br4 0.01338 -0.00300 -0.01326
Br5 -0.00102 -0.00009 0.00111
Br6 0.00076 -0.00083 -0.00006
Br7 0.00066 -0.00233 0.00221
Br8 0.00025 0.00019 0.00054
Br9 -0.00080 -0.00032 0.00022
Br10 -0.00075 -0.00058 -0.00011
Br11 0.01901 0.00661 -0.00646
Br12 -0.00015 0.00127 -0.00098
Br13 0.00005 0.00004 -0.00029
Br14 0.00037 0.00074 0.00004
Br15 -0.00049 0.00137 0.00260
Br16 -0.00074 0.00039 -0.00049
Br17 -0.00220 0.00896 0.00163
Br18 -0.00020 0.00018 0.00024
Br19 -0.11901 -0.06358 0.00981
Br20 -0.00060 0.00221 -0.00640
Br21 -0.00064 0.00042 0.00002
Br22 0.00036 -0.00001 -0.00072
Lu1 -0.00039 -0.00017 0.00004
Ta1 0.00454 0.00098 0.00448
Ta2 0.06685 0.04798 -0.00395
Ta3 -0.00068 -0.00076 -0.00049

Br19 moved by -0.01500 0.00001 0.00000
Se1 0.00139 -0.00134 -0.00164
Br1 -0.02008 -0.00175 -0.01259
Br2 0.00015 -0.00089 -0.00010
Br3 0.00006 -0.00067 0.00085
Br4 -0.01390 0.00307 0.01071
Br5 0.00282 0.00157 -0.00110
Br6 0.00085 -0.00070 0.00111
Br7 0.00002 0.00012 0.00081
Br8 0.00020 0.00020 0.00072
Br9 -0.00003 0.00013 0.00071
Br10 -0.00106 -0.00077 0.00032
Br11 -0.01866 -0.00593 0.00579
Br12 0.00111 0.00134 0.00068
Br13 0.00091 -0.00003 0.00076
Br14 0.00021 0.00065 0.00038
Br15 -0.00281 0.00286 0.00111
Br16 -0.00026 -0.00001 0.00049
Br17 0.00249 -0.00877 -0.00263
Br18 -0.00015 0.00050 0.00121
Br19 0.11496 0.06151 -0.01116
Br20 0.00056 -0.00324 0.00311
Br21 -0.00050 0.00054 -0.00023
Br22 0.00001 0.00060 -0.00034
Lu1 -0.00047 -0.00056 -0.00122
Ta1 -0.00451 -0.00199 -0.00043
Ta2 -0.06290 -0.04558 0.00643
Ta3 -0.00040 -0.00086 -0.00374

Br19 moved by 0.00673 0.01341 -0.00002
Se1 0.00117 0.00149 0.00013
Br1 0.01336 -0.00326 0.00897
Br2 0.00128 -0.00165 -0.00104
Br3 -0.00079 -0.00137 -0.00023
Br4 0.00390 -0.00338 -0.00425
Br5 -0.00092 -0.00031 0.00214
Br6 0.00075 -0.00085 -0.00017
Br7 -0.00007 -0.00322 0.00241
Br8 0.00019 0.00012 0.00059
Br9 -0.00057 -0.00053 0.00030
Br10 -0.00071 -0.00056 -0.00016
Br11 0.01824 0.01458 -0.00754
Br12 -0.00057 0.00136 -0.00146
Br13 0.00014 -0.00024 -0.00029
Br14 0.00037 0.00074 0.00001
Br15 -0.00081 0.00196 0.00333
Br16 -0.00080 0.00043 -0.00059
Br17 0.00463 0.02285 0.00451
Br18 -0.00022 0.00012 0.00012
Br19 -0.11140 -0.09474 0.00938
Br20 0.00314 0.00494 -0.01433
Br21 -0.00065 0.00027 0.00012
Br22 0.00041 -0.00009 -0.00077
Lu1 -0.00024 0.00003 0.00009
Ta1 0.00214 0.00433 0.00349
Ta2 0.06875 0.05770 -0.00465
Ta3 -0.00070 -0.00072 -0.00010

Br19 moved by -0.00673 -0.01341 0.00002
Se1 0.00088 -0.00184 -0.00165
Br1 -0.01314 0.00296 -0.00997
Br2 0.00018 -0.00092 -0.00017
Br3 -0.00036 0.00013 0.00046
Br4 -0.00477 0.00348 0.00202
Br5 0.00273 0.00179 -0.00216
Br6 0.00087 -0.00068 0.00123
Br7 0.00076 0.00104 0.00057
Br8 0.00027 0.00028 0.00067
Br9 -0.00026 0.00034 0.00063
Br10 -0.00110 -0.00079 0.00038
Br11 -0.01783 -0.01377 0.00682
Br12 0.00157 0.00124 0.00119
Br13 0.00082 0.00025 0.00077
Br14 0.00020 0.00065 0.00042
Br15 -0.00247 0.00221 0.00037
Br16 -0.00019 -0.00006 0.00060
Br17 -0.00415 -0.02205 -0.00539
Br18 -0.00013 0.00055 0.00134
Br19 0.10555 0.09247 -0.01042
Br20 -0.00311 -0.00585 0.01082
Br21 -0.00048 0.00069 -0.00033
Br22 -0.00003 0.00068 -0.00029
Lu1 -0.00064 -0.00078 -0.00127
Ta1 -0.00212 -0.00536 0.00054
Ta2 -0.06266 -0.05576 0.00696
Ta3 -0.00038 -0.00090 -0.00414

Br19 moved by 0.00007 -0.00001 0.01500
Se1 0.00134 -0.00162 -0.00133
Br1 0.00945 0.00306 0.00050
Br2 0.00004 -0.00077 0.00005
Br3 -0.00128 -0.00056 0.00101
Br4 -0.00945 0.00165 0.00388
Br5 0.00049 0.00148 0.00344
Br6 0.00088 -0.00064 0.00155
Br7 0.00101 -0.00042 0.00200
Br8 0.00013 0.00030 0.00075
Br9 -0.00060 0.00035 0.00052
Br10 -0.00114 -0.00082 0.00044
Br11 0.00011 0.00029 0.00291
Br12 0.00119 0.00129 0.00092
Br13 0.00085 -0.00017 0.00075
Br14 0.00017 0.00063 0.00047
Br15 -0.00245 0.00397 0.00276
Br16 -0.00007 -0.00020 0.00084
Br17 0.00180 0.00246 -0.00248
Br18 -0.00014 0.00059 0.00162
Br19 0.01045 0.00671 -0.03289
Br20 -0.00501 -0.00842 0.00893
Br21 -0.00047 0.00052 -0.00007
Br22 -0.00007 0.00077 -0.00022
Lu1 -0.00046 -0.00073 -0.00213
Ta1 0.00017 -0.00239 -0.00041
Ta2 -0.00651 -0.00646 0.01109
Ta3 -0.00044 -0.00086 -0.00486

Br19 moved by -0.00007 0.00001 -0.01500
Se1 0.00074 0.00116 -0.00016
Br1 -0.00918 -0.00324 -0.00159
Br2 0.00140 -0.00177 -0.00123
Br3 0.00014 -0.00067 -0.00079
Br4 0.00880 -0.00154 -0.00614
Br5 0.00133 -0.00006 -0.00364
Br6 0.00073 -0.00089 -0.00048
Br7 -0.00025 -0.00177 0.00106
Br8 0.00033 0.00010 0.00050
Br9 -0.00023 -0.00054 0.00041
Br10 -0.00068 -0.00054 -0.00022
Br11 -0.00010 0.00026 -0.00347
Br12 -0.00020 0.00132 -0.00118
Br13 0.00011 0.00017 -0.00026
Br14 0.00040 0.00075 -0.00003
Br15 -0.00087 0.00033 0.00099
Br16 -0.00092 0.00057 -0.00082
Br17 -0.00144 -0.00221 0.00143
Br18 -0.00021 0.00009 -0.00016
Br19 -0.00951 -0.00435 0.03097
Br20 0.00512 0.00764 -0.01248
Br21 -0.00066 0.00044 -0.00015
Br22 0.00044 -0.00017 -0.00083
Lu1 -0.00042 -0.00001 0.00094
Ta1 -0.00016 0.00140 0.00439
Ta2 0.00595 0.00430 -0.00764
Ta3 -0.00065 -0.00077 0.00058

Br20 moved by 0.01500 -0.00001 0.00000
Se1 0.00105 -0.00018 -0.00111
Br1 0.00332 -0.00247 0.00146
Br2 0.00068 -0.00126 -0.00052
Br3 0.01331 -0.00265 -0.00874
Br4 0.00618 -0.01183 0.00159
Br5 0.00052 0.00823 0.00215
Br6 0.00083 -0.00075 0.00067
Br7 0.00049 -0.00133 0.00173
Br8 0.00018 0.00021 0.00067
Br9 0.00283 -0.00373 0.00080
Br10 -0.00087 -0.00066 0.00017
Br11 0.01539 0.00315 0.00665
Br12 0.00047 0.00130 -0.00009
Br13 -0.00075 0.00118 0.00196
Br14 0.00028 0.00069 0.00025
Br15 -0.00160 0.00231 0.00205
Br16 -0.00032 0.00004 0.00021
Br17 -0.00120 0.00019 -0.00248
Br18 -0.00016 0.00037 0.00088
Br19 -0.00019 0.00483 -0.00610
Br20 -0.06208 0.02223 -0.01101
Br21 -0.00056 0.00044 -0.00001
Br22 0.00026 0.00021 -0.00053
Lu1 -0.00042 -0.00041 -0.00093
Ta1 0.01150 -0.01285 -0.00691
Ta2 0.01169 -0.00661 0.01972
Ta3 -0.00083 -0.00062 -0.00253

Br20 moved by -0.01500 0.00001 0.00000
Se1 0.00104 -0.00024 -0.00041
Br1 -0.00314 0.00228 -0.00256
Br2 0.00077 -0.00130 -0.00068
Br3 -0.01416 0.00136 0.00866
Br4 -0.00690 0.01176 -0.00381
Br5 0.00134 -0.00673 -0.00218
Br6 0.00078 -0.00078 0.00038
Br7 0.00024 -0.00086 0.00129
Br8 0.00028 0.00018 0.00058
Br9 -0.00368 0.00364 0.00017
Br10 -0.00094 -0.00070 0.00005
Br11 -0.01494 -0.00239 -0.00698
Br12 0.00050 0.00130 -0.00020
Br13 0.00173 -0.00117 -0.00148
Br14 0.00029 0.00070 0.00018
Br15 -0.00170 0.00194 0.00165
Br16 -0.00068 0.00033 -0.00021
Br17 0.00159 0.00013 0.00147
Br18 -0.00019 0.00031 0.00057
Br19 0.00097 -0.00272 0.00400
Br20 0.06159 -0.02265 0.00737
Br21 -0.00058 0.00052 -0.00020
Br22 0.00012 0.00038 -0.00053
Lu1 -0.00045 -0.00032 -0.00024
Ta1 -0.01159 0.01144 0.01071
Ta2 -0.01200 0.00459 -0.01591
Ta3 -0.00026 -0.00100 -0.00170

Br20 moved by 0.00673 0.01341 -0.00002
Se1 0.00119 -0.00014 -0.00198
Br1 0.00138 0.00019 0.00080
Br2 0.00056 -0.00121 -0.00035
Br3 0.00297 -0.00367 -0.00250
Br4 -0.00796 0.00628 -0.00525
Br5 0.00755 0.01978 0.00494
Br6 0.00085 -0.00071 0.00109
Br7 0.00055 -0.00153 0.00196
Br8 0.00003 0.00024 0.00083
Br9 -0.00381 0.00668 0.00027
Br10 -0.00102 -0.00076 0.00029
Br11 0.00990 -0.00048 0.00562
Br12 0.00061 0.00128 0.00017
Br13 0.00045 -0.00053 0.00267
Br14 0.00019 0.00060 0.00037
Br15 -0.00171 0.00243 0.00223
Br16 -0.00022 -0.00017 0.00061
Br17 0.00030 0.00067 0.00538
Br18 -0.00016 0.00046 0.00124
Br19 0.00253 0.00688 -0.01042
Br20 -0.00791 -0.05999 -0.01178
Br21 -0.00052 0.00041 0.00021
Br22 0.00014 0.00038 -0.00040
Lu1 -0.00044 -0.00054 -0.00168
Ta1 -0.00147 0.01385 0.01387
Ta2 -0.00336 0.01011 -0.00453
Ta3 -0.00063 -0.00052 -0.00367

Br20 moved by -0.00673 -0.01341 0.00002
Se1 0.00090 -0.00029 0.00047
Br1 -0.00125 -0.00034 -0.00191
Br2 0.00089 -0.00135 -0.00085
Br3 -0.00418 0.00242 0.00275
Br4 0.00727 -0.00612 0.00302
Br5 -0.00587 -0.01885 -0.00518
Br6 0.00076 -0.00083 -0.00004
Br7 0.00017 -0.00066 0.00106
Br8 0.00043 0.00015 0.00042
Br9 0.00293 -0.00687 0.00068
Br10 -0.00079 -0.00059 -0.00008
Br11 -0.00959 0.00108 -0.00617
Br12 0.00035 0.00132 -0.00046
Br13 0.00051 0.00053 -0.00222
Br14 0.00038 0.00078 0.00006
Br15 -0.00159 0.00182 0.00147
Br16 -0.00078 0.00056 -0.00061
Br17 0.00006 -0.00036 -0.00630
Br18 -0.00019 0.00022 0.00020
Br19 -0.00184 -0.00486 0.00851
Br20 0.00753 0.05982 0.00913
Br21 -0.00062 0.00055 -0.00042
Br22 0.00024 0.00020 -0.00066
Lu1 -0.00043 -0.00020 0.00052
Ta1 0.00202 -0.01519 -0.01042
Ta2 0.00316 -0.01183 0.00758
Ta3 -0.00045 -0.00111 -0.00054

Br20 moved by 0.00007 -0.00001 0.01500
Se1 0.00110 -0.00071 -0.00646
Br1 0.00693 -0.00781 0.00836
Br2 -0.00026 -0.00077 0.00067
Br3 -0.01211 0.00201 0.00473
Br4 0.00238 -0.00609 -0.00908
Br5 0.00416 0.00923 -0.00065
Br6 0.00104 -0.00039 0.00342
Br7 0.00119 -0.00164 0.00345
Br8 -0.00059 0.00041 0.00160
Br9 -0.00548 0.00808 0.00425
Br10 -0.00136 -0.00092 0.00099
Br11 0.01204 0.00334 0.00246
Br12 0.00151 0.00121 0.00176
Br13 0.00001 0.00492 0.01067
Br14 -0.00009 0.00049 0.00087
Br15 -0.00209 0.00335 0.00257
Br16 0.00061 -0.00075 0.00214
Br17 0.00077 0.00463 0.01134
Br18 -0.00008 0.00102 0.00332
Br19 -0.00446 -0.01076 0.00978
Br20 -0.01054 -0.00651 -0.10119
Br21 -0.00018 0.00015 0.00131
Br22 -0.00051 0.00159 0.00031
Lu1 -0.00051 -0.00137 -0.00595
Ta1 0.00442 -0.00529 0.02430
Ta2 0.00243 0.00366 0.03453
Ta3 -0.00033 -0.00107 -0.00951

Br20 moved by -0.00007 0.00001 -0.01500
Se1 0.00098 0.00028 0.00492
Br1 -0.00668 0.00750 -0.00922
Br2 0.00171 -0.00179 -0.00186
Br3 0.01115 -0.00327 -0.00452
Br4 -0.00318 0.00626 0.00675
Br5 -0.00237 -0.00775 0.00073
Br6 0.00057 -0.00114 -0.00235
Br7 -0.00046 -0.00054 -0.00042
Br8 0.00104 -0.00002 -0.00033
Br9 0.00466 -0.00827 -0.00346
Br10 -0.00046 -0.00044 -0.00078
Br11 -0.01170 -0.00266 -0.00315
Br12 -0.00053 0.00140 -0.00204
Br13 0.00095 -0.00510 -0.01067
Br14 0.00067 0.00089 -0.00044
Br15 -0.00121 0.00090 0.00113
Br16 -0.00160 0.00112 -0.00212
Br17 -0.00040 -0.00410 -0.01186
Br18 -0.00027 -0.00034 -0.00186
Br19 0.00508 0.01254 -0.01162
Br20 0.00852 0.00752 0.09547
Br21 -0.00095 0.00081 -0.00151
Br22 0.00088 -0.00100 -0.00136
Lu1 -0.00036 0.00063 0.00475
Ta1 -0.00398 0.00337 -0.02084
Ta2 -0.00131 -0.00626 -0.02857
Ta3 -0.00075 -0.00055 0.00523

Br21 moved by 0.01500 -0.00001 0.00000
Se1 0.02016 0.00815 -0.00977
Br1 0.00061 -0.00116 0.00110
Br2 0.01293 0.00042 -0.00073
Br3 -0.00064 -0.00065 0.00023
Br4 -0.00034 0.00013 -0.00074
Br5 0.00084 0.00071 0.00012
Br6 0.00099 -0.00085 0.00162
Br7 0.00872 -0.00190 0.00579
Br8 0.01824 0.00017 -0.00291
Br9 -0.00051 0.00008 0.00057
Br10 -0.00073 -0.00055 0.00011
Br11 0.00004 0.00026 -0.00018
Br12 0.00017 0.00050 -0.00124
Br13 0.00065 -0.00016 0.00056
Br14 0.00018 0.00060 0.00030
Br15 -0.00277 0.00699 0.00327
Br16 -0.00033 0.00014 0.00049
Br17 0.00020 0.00017 -0.00032
Br18 0.00163 -0.00080 0.00435
Br19 0.00030 0.00099 -0.00095
Br20 0.00002 -0.00045 -0.00128
Br21 -0.05912 -0.01510 -0.00554
Br22 0.00017 0.00040 -0.00038
Lu1 -0.00037 0.00416 0.00753
Ta1 0.00002 -0.00052 0.00097
Ta2 -0.00038 -0.00051 0.00041
Ta3 -0.00070 -0.00123 -0.00339

Br21 moved by -0.01500 0.00001 0.00000
Se1 -0.01932 -0.00955 0.00837
Br1 -0.00042 0.00095 -0.00215
Br2 -0.01151 -0.00296 -0.00027
Br3 -0.00051 -0.00058 -0.00001
Br4 -0.00042 -0.00001 -0.00153
Br5 0.00097 0.00076 -0.00014
Br6 0.00061 -0.00067 -0.00058
Br7 -0.00811 -0.00035 -0.00294
Br8 -0.01814 -0.00008 0.00437
Br9 -0.00032 -0.00027 0.00036
Br10 -0.00109 -0.00080 0.00010
Br11 0.00013 0.00038 -0.00046
Br12 0.00079 0.00212 0.00093
Br13 0.00031 0.00016 -0.00008
Br14 0.00039 0.00078 0.00013
Br15 -0.00045 -0.00269 0.00040
Br16 -0.00067 0.00024 -0.00048
Br17 0.00017 0.00016 -0.00067
Br18 -0.00197 0.00149 -0.00291
Br19 0.00044 0.00111 -0.00113
Br20 -0.00001 -0.00054 -0.00205
Br21 0.05952 0.01751 0.00473
Br22 0.00021 0.00019 -0.00068
Lu1 -0.00040 -0.00512 -0.00838
Ta1 -0.00001 -0.00048 0.00307
Ta2 0.00017 -0.00134 0.00284
Ta3 -0.00037 -0.00041 -0.00085

Br21 moved by 0.00673 0.01341 -0.00002
Se1 0.02271 0.02468 -0.01521
Br1 -0.00007 -0.00025 -0.00062
Br2 0.00750 -0.00210 0.00102
Br3 -0.00058 -0.00062 0.00013
Br4 -0.00035 0.00002 -0.00109
Br5 0.00089 0.00072 0.00000
Br6 0.00141 -0.00126 0.00263
Br7 0.00439 -0.00432 0.00613
Br8 0.00933 0.00864 -0.00224
Br9 -0.00041 -0.00010 0.00047
Br10 -0.00076 -0.00068 0.00010
Br11 0.00012 0.00027 -0.00027
Br12 0.00302 0.00206 -0.00280
Br13 0.00049 -0.00001 0.00025
Br14 0.00024 0.00056 0.00024
Br15 0.00155 0.01187 0.00401
Br16 -0.00040 0.00012 0.00018
Br17 0.00041 -0.00015 -0.00003
Br18 0.00042 0.00010 0.00107
Br19 0.00028 0.00084 -0.00096
Br20 -0.00002 -0.00053 -0.00179
Br21 -0.04068 -0.05329 0.02157
Br22 0.00026 0.00023 -0.00039
Lu1 -0.00791 0.01338 -0.01302
Ta1 -0.00001 -0.00043 0.00199
Ta2 -0.00058 0.00021 0.00125
Ta3 -0.00124 0.00006 -0.00263

Br21 moved by -0.00673 -0.01341 0.00002
Se1 -0.02237 -0.02625 0.01397
Br1 0.00024 0.00004 -0.00044
Br2 -0.00595 -0.00046 -0.00218
Br3 -0.00057 -0.00061 0.00009
Br4 -0.00041 0.00011 -0.00118
Br5 0.00092 0.00075 -0.00003
Br6 0.00020 -0.00027 -0.00157
Br7 -0.00366 0.00217 -0.00317
Br8 -0.00940 -0.00828 0.00373
Br9 -0.00041 -0.00009 0.00046
Br10 -0.00105 -0.00067 0.00012
Br11 0.00005 0.00037 -0.00038
Br12 -0.00213 0.00048 0.00262
Br13 0.00047 0.00002 0.00023
Br14 0.00033 0.00082 0.00019
Br15 -0.00490 -0.00785 -0.00042
Br16 -0.00059 0.00026 -0.00018
Br17 -0.00005 0.00050 -0.00096
Br18 -0.00080 0.00060 0.00031
Br19 0.00046 0.00126 -0.00112
Br20 0.00003 -0.00046 -0.00155
Br21 0.04176 0.05562 -0.02211
Br22 0.00012 0.00036 -0.00067
Lu1 0.00715 -0.01410 0.01175
Ta1 0.00002 -0.00058 0.00207
Ta2 0.00038 -0.00208 0.00202
Ta3 0.00015 -0.00167 -0.00160

Br21 moved by 0.00007 -0.00001 0.01500
Se1 -0.01490 -0.01390 0.01863
Br1 0.00125 -0.00161 0.00182
Br2 0.00126 -0.00131 -0.00156
Br3 -0.00078 -0.00073 0.00044
Br4 -0.00032 0.00033 -0.00004
Br5 0.00075 0.00068 0.00033
Br6 0.00147 -0.00045 0.00462
Br7 0.00562 0.00174 0.00194
Br8 0.00299 -0.00074 -0.00163
Br9 -0.00070 0.00044 0.00077
Br10 -0.00062 -0.00045 0.00016
Br11 -0.00018 0.00015 -0.00004
Br12 -0.00427 -0.00351 0.00066
Br13 0.00097 -0.00044 0.00118
Br14 0.00002 0.00054 0.00037
Br15 0.00084 0.00543 0.00096
Br16 0.00000 -0.00006 0.00130
Br17 -0.00031 0.00162 0.00116
Br18 0.00138 -0.00060 0.00672
Br19 0.00049 0.00123 -0.00100
Br20 0.00010 -0.00019 -0.00026
Br21 -0.00649 0.02786 -0.06476
Br22 0.00002 0.00077 -0.00003
Lu1 0.01195 -0.01263 0.03637
Ta1 0.00016 -0.00072 -0.00102
Ta2 0.00015 -0.00194 -0.00143
Ta3 -0.00086 -0.00154 -0.00569

Br21 moved by -0.00007 0.00001 -0.01500
Se1 0.01696 0.01340 -0.02048
Br1 -0.00111 0.00145 -0.00292
Br2 0.00018 -0.00122 0.00037
Br3 -0.00037 -0.00050 -0.00021
Br4 -0.00045 -0.00020 -0.00223
Br5 0.00106 0.00079 -0.00035
Br6 0.00016 -0.00107 -0.00347
Br7 -0.00503 -0.00398 0.00108
Br8 -0.00243 0.00117 0.00281
Br9 -0.00013 -0.00063 0.00015
Br10 -0.00118 -0.00090 0.00005
Br11 0.00036 0.00049 -0.00060
Br12 0.00520 0.00598 -0.00088
Br13 -0.00001 0.00044 -0.00070
Br14 0.00056 0.00084 0.00005
Br15 -0.00416 -0.00116 0.00279
Br16 -0.00100 0.00044 -0.00129
Br17 0.00069 -0.00134 -0.00224
Br18 -0.00171 0.00126 -0.00519
Br19 0.00024 0.00086 -0.00108
Br20 -0.00009 -0.00081 -0.00309
Br21 0.00430 -0.02593 0.06276
Br22 0.00035 -0.00019 -0.00103
Lu1 -0.01167 0.01105 -0.03551
Ta1 -0.00015 -0.00028 0.00507
Ta2 -0.00037 0.00012 0.00468
Ta3 -0.00022 -0.00009 0.00145

Br22 moved by 0.01500 -0.00001 0.00000
Se1 0.00080 -0.00004 0.00069
Br1 -0.00017 0.00015 -0.00105
Br2 0.00089 -0.00147 -0.00103
Br3 0.00005 -0.00024 -0.00037
Br4 -0.00040 -0.00007 -0.00175
Br5 0.00131 0.00100 -0.00003
Br6 -0.00064 -0.00044 0.00135
Br7 0.00017 -0.00091 0.00102
Br8 0.00042 0.00022 0.00031
Br9 0.00027 -0.00015 -0.00060
Br10 0.01536 -0.00361 -0.00972
Br11 0.00022 0.00038 -0.00052
Br12 0.00031 0.00130 -0.00060
Br13 0.00290 0.00028 -0.00014
Br14 -0.00241 0.00675 0.00244
Br15 -0.00149 0.00179 0.00167
Br16 0.00472 -0.00913 0.00392
Br17 0.00033 -0.00012 -0.00067
Br18 0.00314 -0.00533 -0.00363
Br19 0.00055 0.00121 -0.00129
Br20 0.00007 -0.00058 -0.00236
Br21 -0.00059 0.00057 -0.00027
Br22 -0.06351 0.06317 0.03731
Lu1 0.00056 -0.00133 0.00096
Ta1 -0.00094 -0.00092 0.00312
Ta2 -0.00027 -0.00098 0.00339
Ta3 0.03835 -0.05150 -0.03215

Br22 moved by -0.01500 0.00001 0.00000
Se1 0.00128 -0.00039 -0.00222
Br1 0.00035 -0.00037 0.00001
Br2 0.00056 -0.00109 -0.00017
Br3 -0.00122 -0.00100 0.00060
Br4 -0.00037 0.00020 -0.00052
Br5 0.00049 0.00047 0.00001
Br6 0.00223 -0.00106 -0.00022
Br7 0.00056 -0.00128 0.00201
Br8 0.00004 0.00018 0.00096
Br9 -0.00111 -0.00003 0.00154
Br10 -0.01689 0.00213 0.00960
Br11 -0.00005 0.00026 -0.00013
Br12 0.00066 0.00130 0.00031
Br13 -0.00194 -0.00024 0.00068
Br14 0.00301 -0.00534 -0.00201
Br15 -0.00181 0.00245 0.00203
Br16 -0.00570 0.00940 -0.00391
Br17 0.00004 0.00045 -0.00032
Br18 -0.00347 0.00608 0.00513
Br19 0.00019 0.00089 -0.00079
Br20 -0.00006 -0.00041 -0.00097
Br21 -0.00055 0.00039 0.00006
Br22 0.06354 -0.06086 -0.03736
Lu1 -0.00143 0.00059 -0.00215
Ta1 0.00099 -0.00010 0.00097
Ta2 0.00006 -0.00087 -0.00013
Ta3 -0.03942 0.04824 0.02700

Br22 moved by 0.00673 0.01341 -0.00002
Se1 0.00101 -0.00006 -0.00254
Br1 0.00041 -0.00043 0.00013
Br2 0.00040 -0.00126 -0.00027
Br3 -0.00103 -0.00071 0.00130
Br4 -0.00031 0.00022 -0.00036
Br5 0.00030 0.00036 0.00027
Br6 0.00001 -0.00054 0.00470
Br7 0.00064 -0.00137 0.00211
Br8 -0.00009 0.00025 0.00114
Br9 -0.00015 0.00079 -0.00035
Br10 0.00239 -0.00553 -0.00248
Br11 -0.00009 0.00022 -0.00008
Br12 0.00082 0.00109 0.00060
Br13 0.00201 -0.00063 0.00210
Br14 0.00652 0.02025 0.00478
Br15 -0.00179 0.00245 0.00205
Br16 -0.00704 0.00611 -0.00403
Br17 0.00001 0.00051 -0.00029
Br18 -0.00237 0.00695 0.00517
Br19 0.00018 0.00087 -0.00074
Br20 -0.00004 -0.00041 -0.00082
Br21 -0.00048 0.00041 0.00025
Br22 0.02613 -0.09640 -0.03912
Lu1 -0.00093 0.00022 -0.00264
Ta1 0.00100 0.00069 -0.00123
Ta2 0.00008 -0.00084 -0.00052
Ta3 -0.02758 0.06679 0.03086

Br22 moved by -0.00673 -0.01341 0.00002
Se1 0.00108 -0.00037 0.00101
Br1 -0.00024 0.00021 -0.00118
Br2 0.00105 -0.00130 -0.00093
Br3 -0.00013 -0.00054 -0.00107
Br4 -0.00045 -0.00009 -0.00190
Br5 0.00151 0.00111 -0.00029
Br6 0.00160 -0.00093 -0.00361
Br7 0.00009 -0.00083 0.00092
Br8 0.00054 0.00015 0.00012
Br9 -0.00066 -0.00104 0.00128
Br10 -0.00423 0.00419 0.00269
Br11 0.00026 0.00042 -0.00056
Br12 0.00014 0.00152 -0.00088
Br13 -0.00100 0.00062 -0.00158
Br14 -0.00599 -0.01934 -0.00458
Br15 -0.00152 0.00180 0.00165
Br16 0.00605 -0.00566 0.00404
Br17 0.00036 -0.00018 -0.00071
Br18 0.00195 -0.00624 -0.00368
Br19 0.00056 0.00123 -0.00134
Br20 0.00005 -0.00059 -0.00251
Br21 -0.00065 0.00055 -0.00046
Br22 -0.02748 0.09878 0.03947
Lu1 0.00006 -0.00096 0.00145
Ta1 -0.00101 -0.00161 0.00528
Ta2 -0.00029 -0.00100 0.00377
Ta3 0.02834 -0.06989 -0.03643

Br22 moved by 0.00007 -0.00001 0.01500
Se1 0.00111 -0.00044 -0.00232
Br1 0.00043 -0.00044 0.00016
Br2 0.00037 -0.00110 -0.00030
Br3 -0.00102 -0.00013 0.00249
Br4 -0.00031 0.00027 -0.00034
Br5 0.00031 0.00044 0.00014
Br6 -0.00031 0.00546 0.01383
Br7 0.00058 -0.00130 0.00199
Br8 -0.00022 0.00054 0.00124
Br9 -0.00147 -0.00045 0.00248
Br10 -0.01047 0.00117 0.00331
Br11 -0.00007 0.00025 -0.00009
Br12 0.00085 0.00153 0.00014
Br13 0.00158 -0.00034 0.00246
Br14 0.00281 0.00598 -0.00126
Br15 -0.00182 0.00250 0.00204
Br16 0.00091 -0.00266 -0.00562
Br17 -0.00001 0.00054 -0.00028
Br18 -0.00047 0.00132 0.00560
Br19 0.00018 0.00088 -0.00073
Br20 0.00001 -0.00035 -0.00083
Br21 -0.00042 0.00057 0.00040
Br22 0.03668 -0.06123 -0.06352
Lu1 0.00044 -0.00197 -0.00182
Ta1 -0.00022 -0.00051 0.00052
Ta2 0.00006 -0.00090 -0.00062
Ta3 -0.02951 0.05038 0.04089

Br22 moved by -0.00007 0.00001 -0.01500
Se1 0.00098 0.00001 0.00075
Br1 -0.00024 0.00022 -0.00119
Br2 0.00107 -0.00146 -0.00088
Br3 -0.00016 -0.00107 -0.00215
Br4 -0.00045 -0.00014 -0.00191
Br5 0.00149 0.00102 -0.00016
Br6 0.00193 -0.00717 -0.01320
Br7 0.00015 -0.00090 0.00105
Br8 0.00067 -0.00014 0.00002
Br9 0.00060 0.00023 -0.00148
Br10 0.00877 -0.00253 -0.00309
Br11 0.00024 0.00039 -0.00055
Br12 0.00013 0.00107 -0.00041
Br13 -0.00058 0.00035 -0.00193
Br14 -0.00223 -0.00452 0.00173
Br15 -0.00149 0.00175 0.00167
Br16 -0.00193 0.00306 0.00557
Br17 0.00037 -0.00020 -0.00072
Br18 0.00008 -0.00053 -0.00413
Br19 0.00055 0.00122 -0.00134
Br20 0.00001 -0.00064 -0.00249
Br21 -0.00072 0.00039 -0.00060
Br22 -0.03714 0.06340 0.06254
Lu1 -0.00133 0.00125 0.00057
Ta1 0.00022 -0.00049 0.00353
Ta2 -0.00026 -0.00095 0.00383
Ta3 0.02929 -0.05362 -0.04503

Lu1 moved by 0.01500 -0.00001 0.00000
Se1 0.04087 -0.01180 0.00451
Br1 0.00024 -0.00051 -0.00016
Br2 0.03938 0.03335 -0.00810
Br3 -0.00062 -0.00066 0.00015
Br4 -0.00039 0.00003 -0.00107
Br5 0.00086 0.00071 -0.00001
Br6 0.01503 -0.02229 -0.00699
Br7 -0.00264 0.00226 -0.00446
Br8 0.00086 -0.01398 -0.00470
Br9 -0.00042 -0.00009 0.00047
Br10 0.00082 -0.00117 0.00060
Br11 0.00003 0.00023 -0.00031
Br12 0.03792 0.03366 -0.01441
Br13 0.00044 0.00001 0.00023
Br14 0.00224 -0.00012 0.00021
Br15 -0.00415 0.00715 0.00394
Br16 0.00060 -0.00130 0.00046
Br17 0.00031 -0.00010 -0.00057
Br18 0.01290 -0.01283 0.01828
Br19 0.00041 0.00125 -0.00106
Br20 0.00002 -0.00050 -0.00173
Br21 -0.00055 -0.00790 0.01155
Br22 0.00118 -0.00075 0.00036
Lu1 -0.13210 -0.01624 0.00684
Ta1 0.00014 -0.00043 0.00203
Ta2 -0.00060 -0.00022 0.00121
Ta3 -0.01280 0.01224 -0.00727

Lu1 moved by -0.01500 0.00001 0.00000
Se1 -0.03879 0.01124 -0.00633
Br1 -0.00006 0.00029 -0.00087
Br2 -0.03549 -0.03391 0.00612
Br3 -0.00053 -0.00057 0.00008
Br4 -0.00038 0.00010 -0.00118
Br5 0.00094 0.00076 -0.00001
Br6 -0.01341 0.02108 0.00835
Br7 0.00335 -0.00444 0.00748
Br8 -0.00042 0.01412 0.00575
Br9 -0.00040 -0.00010 0.00046
Br10 -0.00261 -0.00016 -0.00040
Br11 0.00014 0.00041 -0.00033
Br12 -0.03938 -0.03318 0.01456
Br13 0.00053 -0.00001 0.00025
Br14 -0.00168 0.00148 0.00022
Br15 0.00086 -0.00291 -0.00023
Br16 -0.00159 0.00168 -0.00044
Br17 0.00005 0.00043 -0.00042
Br18 -0.01330 0.01341 -0.01647
Br19 0.00033 0.00084 -0.00102
Br20 -0.00001 -0.00048 -0.00159
Br21 -0.00056 0.00895 -0.01205
Br22 -0.00081 0.00135 -0.00140
Lu1 0.13124 0.01570 -0.00747
Ta1 -0.00013 -0.00058 0.00198
Ta2 0.00040 -0.00162 0.00202
Ta3 0.01169 -0.01390 0.00294

Lu1 moved by 0.00673 0.01341 -0.00002
Se1 0.00753 -0.03880 0.01251
Br1 -0.00036 0.00032 -0.00125
Br2 0.04115 0.03885 -0.00678
Br3 -0.00038 -0.00049 -0.00019
Br4 -0.00046 -0.00012 -0.00203
Br5 0.00106 0.00081 -0.00027
Br6 -0.01418 0.02477 0.01107
Br7 -0.00226 0.00340 -0.00530
Br8 -0.00086 0.02508 0.00939
Br9 -0.00022 -0.00045 0.00023
Br10 -0.00116 0.00093 -0.00047
Br11 0.00017 0.00033 -0.00058
Br12 0.04268 0.04023 -0.01580
Br13 0.00009 0.00040 -0.00052
Br14 0.00147 0.00277 -0.00102
Br15 -0.00377 0.00915 0.00449
Br16 -0.00177 0.00164 -0.00121
Br17 0.00028 -0.00008 -0.00073
Br18 -0.00481 0.00765 -0.00416
Br19 0.00056 0.00146 -0.00137
Br20 -0.00003 -0.00065 -0.00258
Br21 0.00365 0.00827 -0.00528
Br22 -0.00023 0.00086 -0.00156
Lu1 -0.07359 -0.11291 -0.00275
Ta1 -0.00010 -0.00053 0.00441
Ta2 -0.00013 -0.00096 0.00386
Ta3 0.00566 -0.01195 0.00787

Lu1 moved by -0.00673 -0.01341 0.00002
Se1 -0.00543 0.03843 -0.01428
Br1 0.00054 -0.00054 0.00022
Br2 -0.03678 -0.03976 0.00471
Br3 -0.00077 -0.00074 0.00041
Br4 -0.00030 0.00025 -0.00023
Br5 0.00075 0.00066 0.00026
Br6 0.01531 -0.02593 -0.00952
Br7 0.00298 -0.00560 0.00836
Br8 0.00158 -0.02498 -0.00845
Br9 -0.00061 0.00027 0.00070
Br10 -0.00060 -0.00225 0.00067
Br11 0.00000 0.00030 -0.00006
Br12 -0.04502 -0.03968 0.01606
Br13 0.00088 -0.00040 0.00101
Br14 -0.00091 -0.00138 0.00144
Br15 0.00047 -0.00491 -0.00078
Br16 0.00077 -0.00126 0.00123
Br17 0.00009 0.00041 -0.00026
Br18 0.00432 -0.00673 0.00528
Br19 0.00017 0.00063 -0.00070
Br20 0.00004 -0.00034 -0.00074
Br21 -0.00466 -0.00750 0.00539
Br22 0.00060 -0.00025 0.00052
Lu1 0.07330 0.11244 0.00198
Ta1 0.00011 -0.00048 -0.00040
Ta2 -0.00007 -0.00089 -0.00063
Ta3 -0.00676 0.01021 -0.01218

Lu1 moved by 0.00007 -0.00001 0.01500
Se1 0.00644 0.01211 -0.01093
Br1 -0.00227 0.00203 -0.00502
Br2 -0.01535 -0.01031 0.00806
Br3 0.00028 -0.00014 -0.00138
Br4 -0.00070 -0.00103 -0.00635
Br5 0.00172 0.00109 -0.00159
Br6 -0.01327 0.02507 0.02213
Br7 0.00169 -0.00244 0.00581
Br8 -0.01085 0.01725 0.01612
Br9 0.00084 -0.00242 -0.00093
Br10 -0.00252 -0.00321 -0.00005
Br11 0.00123 0.00094 -0.00189
Br12 -0.00070 -0.00328 0.01095
Br13 -0.00179 0.00205 -0.00399
Br14 0.00170 0.00041 -0.00043
Br15 -0.00219 0.00130 0.00345
Br16 -0.00227 0.00090 -0.00402
Br17 0.00150 -0.00229 -0.00185
Br18 0.02610 -0.02385 0.04934
Br19 0.00100 0.00150 -0.00258
Br20 -0.00034 -0.00156 -0.00702
Br21 0.00683 -0.01689 0.03477
Br22 0.00175 -0.00278 -0.00173
Lu1 0.00581 -0.00681 -0.14974
Ta1 -0.00036 -0.00005 0.01587
Ta2 -0.00041 -0.00060 0.01618
Ta3 -0.00387 0.01306 0.01681

Lu1 moved by -0.00007 0.00001 -0.01500
Se1 -0.00448 -0.01265 0.00959
Br1 0.00244 -0.00224 0.00399
Br2 0.01666 0.00763 -0.00891
Br3 -0.00142 -0.00108 0.00159
Br4 -0.00007 0.00116 0.00406
Br5 0.00009 0.00038 0.00157
Br6 0.01443 -0.02575 -0.02076
Br7 -0.00101 0.00028 -0.00288
Br8 0.01168 -0.01749 -0.01504
Br9 -0.00166 0.00223 0.00184
Br10 0.00072 0.00185 0.00024
Br11 -0.00105 -0.00030 0.00124
Br12 0.00210 0.00621 -0.01127
Br13 0.00274 -0.00204 0.00444
Br14 -0.00115 0.00095 0.00087
Br15 -0.00108 0.00291 0.00021
Br16 0.00128 -0.00053 0.00404
Br17 -0.00113 0.00262 0.00087
Br18 -0.02492 0.02330 -0.04498
Br19 -0.00026 0.00060 0.00050
Br20 0.00036 0.00056 0.00367
Br21 -0.00906 0.01882 -0.03714
Br22 -0.00137 0.00336 0.00067
Lu1 -0.00716 0.00594 0.14717
Ta1 0.00037 -0.00095 -0.01177
Ta2 0.00020 -0.00126 -0.01290
Ta3 0.00275 -0.01454 -0.02089

Ta1 moved by 0.01500 -0.00001 0.00000
Se1 0.00120 -0.00032 -0.00106
Br1 0.00194 -0.00245 0.00007
Br2 0.00063 -0.00125 -0.00052
Br3 0.07294 0.04791 -0.00748
Br4 0.01088 -0.00923 -0.00107
Br5 0.07538 0.04394 -0.02435
Br6 0.00083 -0.00067 0.00135
Br7 0.00031 -0.00098 0.00157
Br8 0.00014 0.00018 0.00068
Br9 0.03962 -0.05413 -0.02891
Br10 -0.00222 -0.00142 0.00019
Br11 0.00267 -0.00100 -0.00018
Br12 0.00056 0.00130 -0.00001
Br13 0.04019 -0.02564 0.05262
Br14 0.00027 0.00067 0.00080
Br15 -0.00169 0.00221 0.00182
Br16 -0.00115 0.00184 -0.00017
Br17 0.00207 -0.00131 0.00107
Br18 -0.00045 0.00039 0.00086
Br19 0.00490 0.00115 -0.00091
Br20 0.01159 -0.00831 0.00237
Br21 -0.00055 0.00045 0.00004
Br22 -0.00078 0.00191 -0.00073
Lu1 -0.00030 -0.00055 -0.00093
Ta1 -0.24314 -0.00926 0.01018
Ta2 -0.01916 0.01699 -0.00372
Ta3 0.00330 -0.00243 -0.00359

Ta1 moved by -0.01500 0.00001 0.00000
Se1 0.00088 -0.00011 -0.00040
Br1 -0.00177 0.00223 -0.00111
Br2 0.00083 -0.00132 -0.00069
Br3 -0.06940 -0.04512 0.00694
Br4 -0.01171 0.00930 -0.00139
Br5 -0.07868 -0.04646 0.02615
Br6 0.00078 -0.00086 -0.00032
Br7 0.00041 -0.00120 0.00143
Br8 0.00032 0.00021 0.00057
Br9 -0.04031 0.05259 0.02906
Br10 0.00041 0.00008 0.00002
Br11 -0.00250 0.00164 -0.00051
Br12 0.00039 0.00130 -0.00030
Br13 -0.03945 0.02637 -0.05358
Br14 0.00031 0.00071 -0.00036
Br15 -0.00161 0.00203 0.00188
Br16 0.00015 -0.00146 0.00018
Br17 -0.00170 0.00164 -0.00206
Br18 0.00010 0.00028 0.00057
Br19 -0.00416 0.00093 -0.00120
Br20 -0.01151 0.00720 -0.00591
Br21 -0.00059 0.00051 -0.00026
Br22 0.00115 -0.00131 -0.00031
Lu1 -0.00057 -0.00018 -0.00020
Ta1 0.24367 0.00899 -0.00462
Ta2 0.01894 -0.01879 0.00704
Ta3 -0.00438 0.00080 -0.00061

Ta1 moved by 0.00673 0.01341 -0.00002
Se1 0.00108 -0.00045 -0.00050
Br1 -0.00115 0.00204 -0.00115
Br2 0.00072 -0.00124 -0.00062
Br3 0.07962 0.06088 -0.00850
Br4 -0.00018 0.00988 0.00307
Br5 0.07079 0.04971 -0.02451
Br6 0.00082 -0.00066 0.00086
Br7 0.00032 -0.00096 0.00136
Br8 0.00026 0.00023 0.00061
Br9 -0.02841 0.06899 0.03296
Br10 -0.00043 -0.00022 0.00003
Br11 0.00006 0.00221 -0.00167
Br12 0.00042 0.00135 -0.00027
Br13 -0.00762 0.02063 -0.02178
Br14 0.00126 0.00168 -0.00037
Br15 -0.00166 0.00220 0.00174
Br16 -0.00080 0.00312 -0.00108
Br17 -0.00048 0.00153 -0.00208
Br18 -0.00014 0.00051 0.00040
Br19 0.00373 0.00528 -0.00269
Br20 -0.00573 0.01601 -0.00363
Br21 -0.00058 0.00055 -0.00023
Br22 -0.00061 0.00235 -0.00062
Lu1 -0.00031 -0.00051 -0.00034
Ta1 -0.11855 -0.21985 0.01536
Ta2 0.00735 -0.01931 0.01432
Ta3 0.00021 -0.00593 -0.00066

Ta1 moved by -0.00673 -0.01341 0.00002
Se1 0.00100 0.00003 -0.00097
Br1 0.00132 -0.00225 0.00009
Br2 0.00074 -0.00132 -0.00059
Br3 -0.07422 -0.05819 0.00786
Br4 -0.00088 -0.00961 -0.00608
Br5 -0.07502 -0.05163 0.02655
Br6 0.00078 -0.00087 0.00018
Br7 0.00040 -0.00122 0.00165
Br8 0.00020 0.00017 0.00064
Br9 0.02909 -0.07077 -0.03320
Br10 -0.00138 -0.00113 0.00018
Br11 0.00012 -0.00153 0.00102
Br12 0.00054 0.00125 -0.00004
Br13 0.00897 -0.02135 0.02304
Br14 -0.00069 -0.00030 0.00081
Br15 -0.00163 0.00203 0.00195
Br16 -0.00021 -0.00271 0.00107
Br17 0.00083 -0.00117 0.00109
Br18 -0.00021 0.00016 0.00103
Br19 -0.00299 -0.00317 0.00056
Br20 0.00558 -0.01692 0.00030
Br21 -0.00056 0.00041 0.00001
Br22 0.00098 -0.00176 -0.00041
Lu1 -0.00056 -0.00022 -0.00079
Ta1 0.11654 0.22038 -0.01145
Ta2 -0.00750 0.01739 -0.01093
Ta3 -0.00127 0.00431 -0.00355

Ta1 moved by 0.00007 -0.00001 0.01500
Se1 0.00152 0.00111 0.01509
Br1 -0.00208 0.00106 -0.00528
Br2 0.00345 -0.00272 -0.00414
Br3 -0.00411 -0.00279 0.00881
Br4 0.01699 -0.01598 0.03004
Br5 -0.03485 -0.02193 0.02025
Br6 0.00029 -0.00166 -0.00691
Br7 -0.00209 0.00103 -0.00377
Br8 0.00234 -0.00051 -0.00202
Br9 -0.02767 0.04856 0.04088
Br10 -0.00003 -0.00025 -0.00217
Br11 -0.00168 -0.00269 -0.00192
Br12 -0.00237 0.00151 -0.00535
Br13 0.05593 -0.04802 0.11444
Br14 0.00192 0.00137 -0.00131
Br15 -0.00015 -0.00137 -0.00013
Br16 -0.00206 0.00320 -0.00520
Br17 0.00223 -0.00358 -0.00084
Br18 -0.00042 -0.00153 -0.00585
Br19 0.00286 0.00146 -0.00343
Br20 -0.00899 0.01797 0.02109
Br21 -0.00162 0.00097 -0.00316
Br22 0.00127 -0.00388 -0.00205
Lu1 -0.00041 0.00233 0.01328
Ta1 0.00794 0.00966 -0.24998
Ta2 -0.00605 0.01564 0.02301
Ta3 -0.00216 0.00101 0.01660

Ta1 moved by -0.00007 0.00001 -0.01500
Se1 0.00057 -0.00153 -0.01648
Br1 0.00225 -0.00127 0.00425
Br2 -0.00198 0.00015 0.00293
Br3 0.00205 0.00096 -0.00855
Br4 -0.01639 0.01516 -0.02978
Br5 0.03676 0.02355 -0.02110
Br6 0.00132 0.00012 0.00791
Br7 0.00279 -0.00319 0.00672
Br8 -0.00187 0.00089 0.00326
Br9 0.02756 -0.05012 -0.04008
Br10 -0.00176 -0.00108 0.00236
Br11 0.00182 0.00328 0.00127
Br12 0.00332 0.00109 0.00504
Br13 -0.05923 0.05171 -0.12007
Br14 -0.00132 0.00003 0.00172
Br15 -0.00313 0.00558 0.00380
Br16 0.00102 -0.00279 0.00516
Br17 -0.00186 0.00390 -0.00014
Br18 0.00007 0.00219 0.00725
Br19 -0.00209 0.00064 0.00139
Br20 0.00846 -0.01798 -0.02422
Br21 0.00048 0.00000 0.00292
Br22 -0.00087 0.00448 0.00098
Lu1 -0.00046 -0.00305 -0.01436
Ta1 -0.00436 -0.01268 0.25813
Ta2 0.00582 -0.01736 -0.01960
Ta3 0.00104 -0.00269 -0.02073

Ta2 moved by 0.01500 -0.00001 0.00000
Se1 0.00469 -0.00210 -0.00159
Br1 0.04015 -0.02603 0.05387
Br2 0.00000 -0.00083 -0.00013
Br3 0.00418 -0.00032 0.00024
Br4 0.01096 -0.00743 0.00313
Br5 0.00322 -0.00082 0.00043
Br6 0.00086 -0.00076 0.00106
Br7 -0.00110 0.00278 0.00032
Br8 -0.00016 -0.00028 0.00043
Br9 0.00136 -0.00148 0.00196
Br10 -0.00112 -0.00082 0.00029
Br11 0.08167 0.04806 -0.02743
Br12 0.00135 0.00134 0.00098
Br13 0.00255 -0.00254 0.00108
Br14 0.00018 0.00062 0.00040
Br15 -0.00345 0.00266 -0.00009
Br16 -0.00036 0.00001 0.00040
Br17 0.04016 -0.05281 -0.02882
Br18 -0.00014 0.00045 0.00108
Br19 0.06310 0.04006 -0.00713
Br20 0.01189 -0.01006 0.00020
Br21 -0.00084 0.00008 0.00016
Br22 0.00002 0.00059 -0.00036
Lu1 -0.00094 -0.00016 -0.00092
Ta1 -0.01903 0.01734 -0.00385
Ta2 -0.23900 -0.00674 0.00781
Ta3 -0.00023 -0.00080 -0.00352

Ta2 moved by -0.01500 0.00001 0.00000
Se1 -0.00262 0.00166 0.00008
Br1 -0.03977 0.02510 -0.05346
Br2 0.00144 -0.00172 -0.00105
Br3 -0.00533 -0.00088 0.00001
Br4 -0.01178 0.00769 -0.00519
Br5 -0.00141 0.00229 -0.00041
Br6 0.00075 -0.00077 0.00003
Br7 0.00180 -0.00494 0.00263
Br8 0.00060 0.00068 0.00084
Br9 -0.00219 0.00129 -0.00104
Br10 -0.00070 -0.00054 -0.00007
Br11 -0.07631 -0.04338 0.02490
Br12 -0.00036 0.00126 -0.00123
Br13 -0.00159 0.00255 -0.00060
Br14 0.00039 0.00076 0.00003
Br15 0.00017 0.00156 0.00378
Br16 -0.00063 0.00036 -0.00037
Br17 -0.03989 0.05448 0.02858
Br18 -0.00021 0.00024 0.00040
Br19 -0.06665 -0.04170 0.00589
Br20 -0.01180 0.00914 -0.00338
Br21 -0.00029 0.00089 -0.00036
Br22 0.00035 0.00001 -0.00069
Lu1 0.00006 -0.00060 -0.00031
Ta1 0.01906 -0.01840 0.00783
Ta2 0.23774 0.00381 -0.00604
Ta3 -0.00085 -0.00082 -0.00080

Ta2 moved by 0.00673 0.01341 -0.00002
Se1 0.00097 -0.00590 0.00106
Br1 -0.00876 0.02015 -0.02307
Br2 -0.00006 -0.00061 -0.00023
Br3 0.00301 0.00379 -0.00148
Br4 -0.00617 0.01706 -0.00252
Br5 0.00060 0.00241 -0.00117
Br6 0.00080 -0.00070 0.00073
Br7 0.00117 0.00501 -0.00014
Br8 0.00073 0.00067 0.00056
Br9 -0.00114 0.00151 -0.00104
Br10 -0.00096 -0.00069 0.00021
Br11 0.07698 0.05287 -0.02731
Br12 0.00078 0.00153 0.00017
Br13 -0.00069 0.00201 -0.00014
Br14 0.00034 0.00077 0.00022
Br15 -0.00177 0.00410 -0.00051
Br16 -0.00043 0.00018 0.00011
Br17 -0.02940 0.07008 0.03247
Br18 -0.00019 0.00044 0.00090
Br19 0.06828 0.05325 -0.00846
Br20 0.00046 0.00863 0.00395
Br21 -0.00032 0.00126 -0.00091
Br22 0.00006 0.00054 -0.00042
Lu1 -0.00003 -0.00063 -0.00047
Ta1 0.00741 -0.01883 0.01397
Ta2 -0.11116 -0.21779 0.01635
Ta3 -0.00052 -0.00111 -0.00281

Ta2 moved by -0.00673 -0.01341 0.00002
Se1 0.00110 0.00547 -0.00257
Br1 0.00850 -0.01962 0.02117
Br2 0.00150 -0.00194 -0.00095
Br3 -0.00415 -0.00503 0.00176
Br4 0.00559 -0.01706 0.00023
Br5 0.00120 -0.00098 0.00115
Br6 0.00082 -0.00083 0.00036
Br7 -0.00047 -0.00719 0.00312
Br8 -0.00029 -0.00027 0.00071
Br9 0.00033 -0.00172 0.00197
Br10 -0.00086 -0.00066 0.00002
Br11 -0.07074 -0.04881 0.02457
Br12 0.00021 0.00107 -0.00043
Br13 0.00166 -0.00201 0.00064
Br14 0.00022 0.00062 0.00022
Br15 -0.00151 0.00012 0.00418
Br16 -0.00056 0.00019 -0.00008
Br17 0.02827 -0.06808 -0.03227
Br18 -0.00016 0.00024 0.00058
Br19 -0.07368 -0.05492 0.00737
Br20 -0.00013 -0.00976 -0.00653
Br21 -0.00081 -0.00029 0.00069
Br22 0.00031 0.00006 -0.00062
Lu1 -0.00084 -0.00012 -0.00075
Ta1 -0.00747 0.01790 -0.01005
Ta2 0.11252 0.21416 -0.01294
Ta3 -0.00056 -0.00052 -0.00150

Ta2 moved by 0.00007 -0.00001 0.01500
Se1 0.00119 0.00340 0.01488
Br1 0.06170 -0.05143 0.12201
Br2 0.00324 -0.00259 -0.00374
Br3 0.00144 -0.00099 -0.00149
Br4 -0.00889 0.01794 0.02210
Br5 -0.00082 -0.00228 -0.00161
Br6 0.00023 -0.00175 -0.00715
Br7 -0.00085 0.00110 -0.00456
Br8 0.00236 -0.00074 -0.00220
Br9 0.00175 -0.00389 0.00013
Br10 0.00051 0.00015 -0.00220
Br11 -0.03628 -0.02227 0.02085
Br12 -0.00135 0.00136 -0.00419
Br13 -0.00183 0.00126 -0.00453
Br14 0.00127 0.00128 -0.00163
Br15 -0.00200 -0.00237 -0.00038
Br16 -0.00357 0.00295 -0.00601
Br17 -0.02739 0.04964 0.03924
Br18 -0.00038 -0.00143 -0.00611
Br19 -0.00413 -0.00238 0.00827
Br20 0.01716 -0.01575 0.02849
Br21 -0.00178 0.00065 -0.00314
Br22 0.00194 -0.00297 -0.00275
Lu1 -0.00084 0.00236 0.01391
Ta1 -0.00545 0.01639 0.02325
Ta2 0.00382 0.01290 -0.25896
Ta3 -0.00107 -0.00056 0.01753

Ta2 moved by -0.00007 0.00001 -0.01500
Se1 0.00089 -0.00382 -0.01649
Br1 -0.05718 0.04754 -0.11680
Br2 -0.00181 0.00004 0.00257
Br3 -0.00261 -0.00025 0.00165
Br4 0.00866 -0.01881 -0.02454
Br5 0.00266 0.00379 0.00159
Br6 0.00139 0.00022 0.00826
Br7 0.00160 -0.00330 0.00761
Br8 -0.00194 0.00113 0.00348
Br9 -0.00258 0.00371 0.00078
Br10 -0.00232 -0.00151 0.00242
Br11 0.03635 0.02276 -0.02067
Br12 0.00234 0.00124 0.00396
Br13 0.00279 -0.00126 0.00498
Br14 -0.00071 0.00009 0.00207
Br15 -0.00131 0.00660 0.00409
Br16 0.00260 -0.00260 0.00608
Br17 0.02708 -0.04798 -0.04014
Br18 0.00003 0.00212 0.00761
Br19 0.00571 0.00504 -0.01046
Br20 -0.01860 0.01573 -0.03442
Br21 0.00065 0.00031 0.00296
Br22 -0.00157 0.00359 0.00173
Lu1 -0.00004 -0.00312 -0.01519
Ta1 0.00549 -0.01752 -0.01935
Ta2 -0.00758 -0.01270 0.25815
Ta3 -0.00001 -0.00107 -0.02193

Ta3 moved by 0.01500 -0.00001 0.00000
Se1 0.00261 -0.00152 -0.00213
Br1 0.00016 -0.00016 -0.00030
Br2 0.00085 -0.00092 0.00055
Br3 -0.00070 -0.00074 0.00073
Br4 -0.00037 0.00024 -0.00035
Br5 -0.00047 -0.00007 0.00008
Br6 0.01342 -0.00873 -0.00046
Br7 0.00059 -0.00120 0.00234
Br8 0.00043 0.00005 0.00097
Br9 -0.00132 0.00133 0.00016
Br10 0.07865 0.04593 -0.02608
Br11 0.00004 0.00031 -0.00026
Br12 0.00095 0.00073 -0.00034
Br13 -0.00010 0.00151 0.00028
Br14 0.07105 0.04592 -0.00544
Br15 -0.00203 0.00252 0.00189
Br16 0.03859 -0.02468 0.05254
Br17 0.00013 0.00027 -0.00043
Br18 0.01162 -0.00538 0.00531
Br19 0.00023 0.00094 -0.00093
Br20 -0.00028 -0.00045 -0.00144
Br21 -0.00073 -0.00022 -0.00041
Br22 0.03901 -0.04998 -0.02984
Lu1 -0.01267 0.01271 -0.00388
Ta1 0.00384 -0.00160 0.00038
Ta2 0.00021 -0.00106 0.00105
Ta3 -0.24372 -0.01575 0.00599

Ta3 moved by -0.01500 0.00001 0.00000
Se1 -0.00051 0.00108 0.00054
Br1 0.00003 -0.00007 -0.00071
Br2 0.00058 -0.00163 -0.00171
Br3 -0.00045 -0.00048 -0.00052
Br4 -0.00039 -0.00010 -0.00189
Br5 0.00227 0.00154 -0.00010
Br6 -0.01176 0.00730 0.00166
Br7 0.00014 -0.00099 0.00070
Br8 0.00001 0.00035 0.00031
Br9 0.00049 -0.00152 0.00076
Br10 -0.07544 -0.04332 0.02443
Br11 0.00013 0.00033 -0.00038
Br12 0.00004 0.00187 0.00010
Br13 0.00106 -0.00152 0.00020
Br14 -0.07524 -0.04865 0.00653
Br15 -0.00128 0.00174 0.00182
Br16 -0.03937 0.02439 -0.05115
Br17 0.00023 0.00007 -0.00055
Br18 -0.01201 0.00615 -0.00367
Br19 0.00051 0.00116 -0.00114
Br20 0.00029 -0.00054 -0.00186
Br21 -0.00040 0.00118 0.00022
Br22 -0.03877 0.05181 0.02954
Lu1 0.01181 -0.01349 0.00262
Ta1 -0.00384 0.00059 0.00363
Ta2 -0.00041 -0.00079 0.00212
Ta3 0.24228 0.01355 -0.01147

Ta3 moved by 0.00673 0.01341 -0.00002
Se1 0.00151 -0.00369 -0.00098
Br1 0.00006 -0.00007 -0.00051
Br2 0.00131 0.00171 -0.00056
Br3 0.00047 0.00037 -0.00047
Br4 -0.00036 0.00023 -0.00064
Br5 0.00141 0.00120 0.00000
Br6 0.00164 0.00994 0.00370
Br7 0.00034 -0.00088 0.00162
Br8 0.00059 0.00053 -0.00067
Br9 -0.00116 0.00188 0.00020
Br10 0.07498 0.05180 -0.02642
Br11 0.00013 0.00038 -0.00033
Br12 -0.00020 0.00245 -0.00157
Br13 0.00048 0.00277 -0.00053
Br14 0.07592 0.06007 -0.00621
Br15 -0.00209 0.00294 0.00208
Br16 -0.00744 0.02016 -0.02118
Br17 0.00014 0.00025 -0.00046
Br18 -0.00384 0.01552 -0.00273
Br19 0.00035 0.00107 -0.00103
Br20 0.00005 -0.00026 -0.00178
Br21 -0.00100 0.00121 -0.00087
Br22 -0.02756 0.06894 0.03349
Lu1 0.00574 -0.01141 0.01013
Ta1 0.00027 -0.00540 0.00291
Ta2 0.00005 -0.00128 0.00156
Ta3 -0.12178 -0.22040 0.01126

Ta3 moved by -0.00673 -0.01341 0.00002
Se1 0.00058 0.00326 -0.00061
Br1 0.00013 -0.00016 -0.00051
Br2 0.00013 -0.00427 -0.00059
Br3 -0.00161 -0.00159 0.00068
Br4 -0.00040 -0.00009 -0.00160
Br5 0.00040 0.00027 -0.00002
Br6 0.00023 -0.01167 -0.00193
Br7 0.00039 -0.00131 0.00141
Br8 -0.00015 -0.00014 0.00195
Br9 0.00034 -0.00207 0.00070
Br10 -0.07077 -0.04972 0.02454
Br11 0.00003 0.00026 -0.00031
Br12 0.00118 0.00014 0.00133
Br13 0.00049 -0.00280 0.00103
Br14 -0.08202 -0.06269 0.00739
Br15 -0.00122 0.00131 0.00163
Br16 0.00602 -0.01911 0.02036
Br17 0.00021 0.00009 -0.00053
Br18 0.00363 -0.01495 0.00418
Br19 0.00039 0.00103 -0.00104
Br20 -0.00003 -0.00072 -0.00152
Br21 -0.00013 -0.00025 0.00070
Br22 0.02652 -0.06683 -0.03339
Lu1 -0.00664 0.01072 -0.01144
Ta1 -0.00028 0.00438 0.00110
Ta2 -0.00025 -0.00056 0.00162
Ta3 0.12281 0.21746 -0.01512

Ta3 moved by 0.00007 -0.00001 0.01500
Se1 0.00062 0.00231 0.01427
Br1 -0.00290 0.00278 -0.00650
Br2 0.00401 -0.00323 -0.00467
Br3 0.00125 0.00009 -0.00156
Br4 -0.00075 -0.00141 -0.00828
Br5 0.00143 0.00075 -0.00212
Br6 0.01499 -0.01481 0.02716
Br7 -0.00173 0.00081 -0.00308
Br8 0.00301 -0.00098 -0.00225
Br9 0.00074 -0.00430 -0.00097
Br10 -0.03797 -0.02433 0.02320
Br11 0.00149 0.00098 -0.00248
Br12 -0.00253 -0.00002 -0.00494
Br13 -0.00121 0.00301 -0.00495
Br14 0.00007 0.00097 0.00954
Br15 -0.00006 -0.00154 -0.00009
Br16 0.05794 -0.04984 0.11872
Br17 0.00183 -0.00310 -0.00247
Br18 -0.00718 0.01317 0.02126
Br19 0.00198 0.00248 -0.00375
Br20 -0.00041 -0.00204 -0.00900
Br21 -0.00183 0.00054 -0.00365
Br22 -0.02952 0.05325 0.04253
Lu1 -0.00558 0.01341 0.01808
Ta1 -0.00145 0.00190 0.02063
Ta2 -0.00145 -0.00094 0.02128
Ta3 0.00521 0.01011 -0.25591

Ta3 moved by -0.00007 0.00001 -0.01500
Se1 0.00148 -0.00275 -0.01589
Br1 0.00310 -0.00302 0.00552
Br2 -0.00260 0.00068 0.00350
Br3 -0.00242 -0.00133 0.00180
Br4 -0.00002 0.00156 0.00607
Br5 0.00035 0.00070 0.00211
Br6 -0.01462 0.01424 -0.02838
Br7 0.00246 -0.00300 0.00610
Br8 -0.00259 0.00140 0.00356
Br9 -0.00159 0.00411 0.00191
Br10 0.03618 0.02290 -0.02215
Br11 -0.00132 -0.00034 0.00185
Br12 0.00352 0.00264 0.00468
Br13 0.00221 -0.00303 0.00547
Br14 0.00140 0.00102 -0.00905
Br15 -0.00325 0.00580 0.00379
Br16 -0.05472 0.04662 -0.11255
Br17 -0.00148 0.00345 0.00150
Br18 0.00722 -0.01314 -0.01985
Br19 -0.00127 -0.00040 0.00170
Br20 0.00043 0.00106 0.00573
Br21 0.00071 0.00043 0.00348
Br22 0.02906 -0.05109 -0.04340
Lu1 0.00475 -0.01434 -0.01964
Ta1 0.00149 -0.00287 -0.01669
Ta2 0.00126 -0.00090 -0.01819
Ta3 -0.00977 -0.01037 0.24702
```

### The modes' shifts

Each relaxed mode's eigenvector was applied to the two cells' dynamical matrices, which gives its frequency in each to first order and keeps the modes paired. The bulk modulus from the two cells is 0.3096/0.02400 = 12.9 GPa. For the highest mode the slope is (265.33 − 263.87)/0.3096 = 4.73 cm⁻¹ per GPa, and its Grüneisen parameter, the modulus times the slope over the frequency, is 12.9 × 4.73/264.6 = 0.23. An error bar is half the difference between the slopes from squeezing and from stretching, so it holds both the noise and the curvature.

| cm⁻¹ | Symmetry | Squeezed | Stretched | Slope (cm⁻¹ per GPa) | Grüneisen parameter | Kinetic energy and motion |
| --- | --- | --- | --- | --- | --- | --- |
| 17.58 | A | 18.43 | 16.77 | 5.35 ± 0.10 | 3.93 | Br 68%, Ta 20% |
| 19.11 | A | 19.80 | 18.47 | 4.32 ± 0.04 | 2.91 | Br 72% |
| 20.82 | A | 21.50 | 20.18 | 4.24 ± 0.04 | 2.62 | Br 71%, Ta 25% |
| 22.20 | A | 23.04 | 21.40 | 5.32 ± 0.06 | 3.09 | Br 74%, Ta 22% |
| 29.73 | A | 31.16 | 28.35 | 9.07 ± 0.19 | 3.93 | Br 68%, Ta 24% |
| 30.18 | A | 31.48 | 28.94 | 8.23 ± 0.12 | 3.52 | Br 69%, Ta 25% |
| 36.67 | A | 37.84 | 35.57 | 7.33 ± 0.10 | 2.58 | Br 68%, Ta 22% |
| 39.37 | A | 40.56 | 38.25 | 7.49 ± 0.06 | 2.45 | Br 81% |
| 43.80 | A | 45.18 | 42.48 | 8.71 ± 0.12 | 2.56 | Br 93% |
| 44.99 | A | 46.36 | 43.69 | 8.62 ± 0.11 | 2.47 | Br 97% |
| 46.06 | A | 47.15 | 45.04 | 6.83 ± 0.05 | 1.91 | Br 86% |
| 47.84 | A | 48.78 | 46.94 | 5.95 ± 0.07 | 1.60 | Br 80% |
| 49.61 | A | 50.88 | 48.41 | 7.98 ± 0.08 | 2.07 | Br 92% |
| 50.83 | A | 52.34 | 49.39 | 9.54 ± 0.12 | 2.42 | Br 94% |
| 52.63 | A | 54.09 | 51.25 | 9.16 ± 0.10 | 2.25 | Br 98% |
| 53.91 | A | 55.35 | 52.55 | 9.06 ± 0.12 | 2.17 | Br 97% |
| 55.31 | A | 56.58 | 54.11 | 7.98 ± 0.09 | 1.86 | Br 96% |
| 57.31 | A | 58.76 | 55.93 | 9.12 ± 0.10 | 2.05 | Br 98% |
| 59.61 | A | 60.47 | 58.81 | 5.35 ± 0.01 | 1.16 | Br 89% |
| 64.13 | A | 65.31 | 62.99 | 7.51 ± 0.13 | 1.51 | Br 96% |
| 67.62 | A | 68.35 | 66.95 | 4.53 ± 0.02 | 0.86 | Br 81% |
| 68.31 | A | 69.05 | 67.60 | 4.69 ± 0.05 | 0.88 | Br 76%, Ta 17% |
| 72.26 | A | 72.97 | 71.58 | 4.50 ± 0.04 | 0.80 | Br 82%, Ta 17% |
| 73.90 | A | 74.81 | 73.04 | 5.71 ± 0.06 | 1.00 | Br 92% |
| 75.39 | A | 76.08 | 74.74 | 4.34 ± 0.05 | 0.74 | Br 81% |
| 77.51 | A | 78.34 | 76.73 | 5.20 ± 0.05 | 0.87 | Br 80%, Lu 15% |
| 80.31 | A | 81.55 | 79.15 | 7.77 ± 0.09 | 1.25 | Br 96% |
| 82.87 | A | 83.73 | 82.07 | 5.37 ± 0.05 | 0.84 | Br 93% |
| 83.95 | A | 84.87 | 83.09 | 5.73 ± 0.06 | 0.88 | Br 89% |
| 87.27 | A | 87.90 | 86.67 | 3.99 ± 0.04 | 0.59 | Br 72%, Ta 27% |
| 88.74 | A | 89.43 | 88.11 | 4.24 ± 0.01 | 0.62 | Br 92% |
| 88.95 | A | 89.86 | 88.08 | 5.74 ± 0.07 | 0.83 | Br 85% |
| 89.86 | A | 90.66 | 89.11 | 4.99 ± 0.06 | 0.72 | Br 82% |
| 93.66 | A | 94.75 | 92.63 | 6.84 ± 0.09 | 0.94 | Br 86% |
| 95.02 | A | 95.60 | 94.49 | 3.60 ± 0.02 | 0.49 | Br 83%, Ta 15% |
| 101.77 | A | 102.27 | 101.30 | 3.14 ± 0.01 | 0.40 | Br 75%, Ta 24% |
| 103.49 | A | 104.23 | 102.79 | 4.68 ± 0.03 | 0.58 | Br 85% |
| 106.26 | A | 106.68 | 105.88 | 2.60 ± 0.05 | 0.31 | Br 88% |
| 108.02 | A | 108.30 | 107.75 | 1.78 ± 0.01 | 0.21 | Br 73%, Ta 25% |
| 110.85 | A | 111.05 | 110.68 | 1.18 ± 0.03 | 0.14 | Br 80%, Ta 20% |
| 111.89 | A | 112.59 | 111.25 | 4.32 ± 0.01 | 0.50 | Br 89% |
| 112.94 | A | 113.39 | 112.52 | 2.80 ± 0.02 | 0.32 | Br 81%, Ta 17% |
| 113.03 | A | 113.38 | 112.70 | 2.19 ± 0.01 | 0.25 | Br 73%, Ta 26% |
| 115.12 | A | 115.64 | 114.63 | 3.25 ± 0.01 | 0.36 | Br 89% |
| 115.99 | A | 116.54 | 115.48 | 3.43 ± 0.01 | 0.38 | Br 83%, Ta 17% |
| 117.73 | A | 118.60 | 116.92 | 5.41 ± 0.04 | 0.59 | Br 97% |
| 120.98 | A | 121.81 | 120.16 | 5.34 ± 0.17 | 0.57 | Br 91% |
| 125.39 | A | 126.17 | 124.61 | 5.04 ± 0.20 | 0.52 | Br 78%, Se 19% |
| 126.23 | A | 127.05 | 125.45 | 5.17 ± 0.06 | 0.53 | Br 99% |
| 127.89 | A | 128.45 | 127.35 | 3.56 ± 0.07 | 0.36 | Br 94% |
| 128.59 | A | 129.33 | 127.85 | 4.76 ± 0.15 | 0.48 | Br 91% |
| 135.13 | A | 135.95 | 134.32 | 5.27 ± 0.17 | 0.50 | Br 98%; stretches Ta–Br |
| 143.59 | A | 144.39 | 142.80 | 5.13 ± 0.14 | 0.46 | Br 84%, Ta 16%; stretches Ta–Br |
| 145.82 | A | 146.64 | 145.02 | 5.22 ± 0.15 | 0.46 | Br 91% |
| 151.01 | A | 151.64 | 150.39 | 4.03 ± 0.15 | 0.34 | Br 100%; stretches Ta–Br |
| 151.23 | A | 152.33 | 150.16 | 7.04 ± 0.20 | 0.60 | Br 96% |
| 154.09 | A | 154.95 | 153.25 | 5.49 ± 0.15 | 0.46 | Br 92% |
| 163.02 | A | 163.74 | 162.31 | 4.62 ± 0.14 | 0.37 | Br 91%; stretches Ta–Br |
| 164.46 | A | 165.46 | 163.48 | 6.40 ± 0.19 | 0.50 | Br 79% |
| 166.37 | A | 166.96 | 165.81 | 3.71 ± 0.04 | 0.29 | Br 96%; stretches Ta–Br |
| 170.46 | A | 171.37 | 169.58 | 5.78 ± 0.17 | 0.44 | Br 95% |
| 177.33 | A | 178.45 | 176.22 | 7.19 ± 0.23 | 0.52 | Br 68%, Lu 29% |
| 183.84 | A | 184.77 | 182.93 | 5.96 ± 0.17 | 0.42 | Br 72%, Lu 28% |
| 205.48 | A | 206.27 | 204.70 | 5.07 ± 0.18 | 0.32 | Se 56%, Br 34%; stretches Se–Br |
| 214.29 | A | 214.52 | 214.06 | 1.49 ± 0.02 | 0.09 | Br 80%, Ta 18%; stretches Ta–Br |
| 219.18 | A | 219.65 | 218.73 | 2.95 ± 0.07 | 0.17 | Br 85%; stretches Ta–Br |
| 220.62 | A | 221.02 | 220.23 | 2.54 ± 0.06 | 0.15 | Br 86%; stretches Ta–Br |
| 231.49 | A | 231.79 | 231.19 | 1.94 ± 0.05 | 0.11 | Br 63%, Ta 22%; stretches Ta–Br |
| 232.26 | A | 232.45 | 232.09 | 1.17 ± 0.02 | 0.06 | Br 63%, Ta 34%; stretches Ta–Br |
| 235.61 | A | 235.76 | 235.46 | 0.98 ± 0.03 | 0.05 | Br 60%, Ta 28%; stretches Ta–Br |
| 236.30 | A | 236.50 | 236.10 | 1.30 ± 0.05 | 0.07 | Br 50%, Se 31%, Ta 16%; stretches Se–Br and Ta–Br |
| 241.62 | A | 241.94 | 241.32 | 2.01 ± 0.06 | 0.11 | Br 67%, Se 29%; stretches Se–Br and Ta–Br |
| 248.36 | A | 248.79 | 247.94 | 2.76 ± 0.08 | 0.14 | Br 73%, Ta 27%; stretches Ta–Br |
| 249.60 | A | 250.01 | 249.20 | 2.62 ± 0.08 | 0.14 | Br 70%, Ta 29%; stretches Ta–Br |
| 254.78 | A | 255.17 | 254.40 | 2.47 ± 0.08 | 0.13 | Br 68%, Ta 27%; stretches Ta–Br |
| 258.68 | A | 259.14 | 258.22 | 2.99 ± 0.10 | 0.15 | Br 66%, Ta 21%; stretches Ta–Br |
| 262.84 | A | 263.49 | 262.19 | 4.19 ± 0.13 | 0.21 | Br 75%, Ta 25%; stretches Ta–Br |
| 264.60 | A | 265.33 | 263.87 | 4.73 ± 0.16 | 0.23 | Br 71%, Ta 26%; stretches Ta–Br |

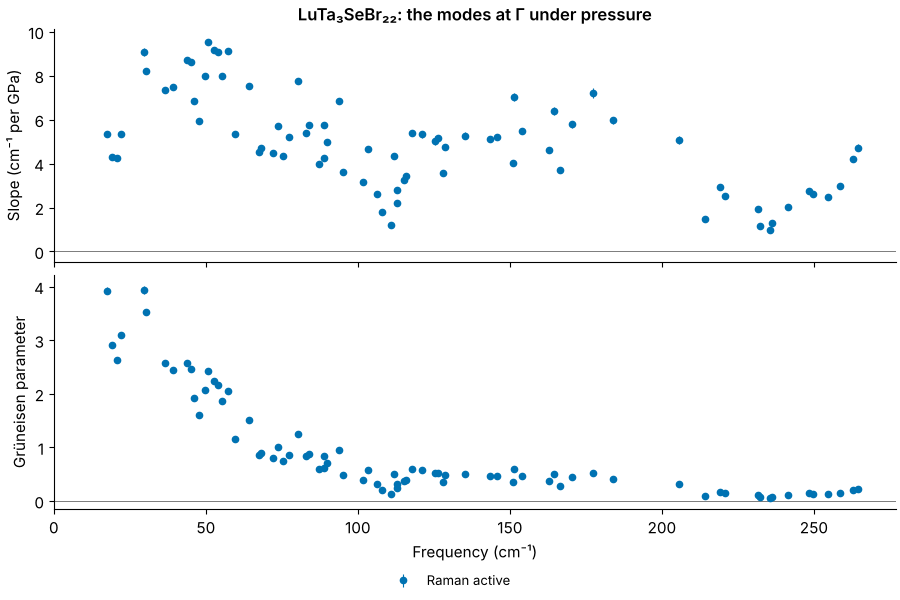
The slope with pressure (top) and the Grüneisen parameter (bottom) of each mode at Γ of polymorph S2 of LuTa3SeBr22. An error bar is half the difference between the slopes from squeezing and from stretching.

The error bars are numerical, and rounded up. They leave out the functional's own error, which is usually the larger, and all effects of temperature.


```
Our DFT code, r²SCAN+rVV10, the forces in the squeezed cell: 27 atoms (P1 at rest), 4×4×2 k-points, 500 eV, 4 s (median of 163 runs) on one NVIDIA H100 GPU
Our DFT code, r²SCAN+rVV10, the forces in the stretched cell: 27 atoms (P1 at rest), 4×4×2 k-points, 500 eV, 4 s (median of 163 runs) on one NVIDIA H100 GPU
```

## Optical properties of LuTa3SeBr22 in polymorph S2

It is one ordered structure, in space group P1.

#### Set-up

The cell has 27 atoms, and these vectors in Å, which fix the axes x, y and z and all fractional coordinates: a₁ = (6.5928, 0.0079, -0.0012); a₂ = (3.2228, 6.4379, 0.0031); a₃ = (0.1009, -0.0057, 19.9078). The ground state is that of r²SCAN+rVV10 in VASP, at 600 eV on a 4×4×2 mesh, with 224 valence electrons.

```
       N       E                     dE             d eps       ncg     rms          rms(c)
DAV:   1    -0.520988619183E+03   -0.52099E+03   -0.16560E+01  7488   0.306E+01    0.523E+01
DAV:   2    -0.519315886373E+03    0.16727E+01   -0.54269E+00  7504   0.228E+01    0.454E+01
DAV:   3    -0.520779753481E+03   -0.14639E+01   -0.46699E+00  6456   0.923E+00    0.700E+00
DAV:   4    -0.518808553473E+03    0.19712E+01   -0.14140E+00  6436   0.614E+00    0.180E+00
DAV:   5    -0.518917900488E+03   -0.10935E+00   -0.66189E-01  6460   0.237E+00    0.177E+00
DAV:   6    -0.518922046854E+03   -0.41464E-02   -0.40444E-02  6600   0.510E-01    0.193E+00
DAV:   7    -0.518922058963E+03   -0.12110E-04   -0.12424E-03  7628   0.978E-02    0.177E+00
DAV:   8    -0.518924243137E+03   -0.21842E-02   -0.10862E-02  7760   0.771E-01    0.282E+00
DAV:   9    -0.518952946339E+03   -0.28703E-01   -0.94947E-02  6544   0.919E-01    0.278E+00
DAV:  10    -0.518917060086E+03    0.35886E-01   -0.29519E-02  7368   0.878E-01    0.125E+00
DAV:  11    -0.518915297582E+03    0.17625E-02   -0.11815E-02  6744   0.265E-01    0.138E+00
DAV:  12    -0.518915340628E+03   -0.43046E-04   -0.46458E-04  8040   0.797E-02    0.128E+00
DAV:  13    -0.518912316860E+03    0.30238E-02   -0.12342E-03  7520   0.169E-01    0.114E+00
DAV:  14    -0.518911564610E+03    0.75225E-03   -0.76706E-04  8056   0.749E-02    0.126E+00
DAV:  15    -0.518911474813E+03    0.89797E-04   -0.48993E-05  5512   0.199E-02    0.124E+00
DAV:  16    -0.518911285696E+03    0.18912E-03   -0.26239E-05  5248   0.141E-02    0.117E+00
DAV:  17    -0.518911184430E+03    0.10127E-03   -0.26240E-05  5384   0.261E-02    0.108E+00
DAV:  18    -0.518910881481E+03    0.30295E-03   -0.53798E-05  5880   0.202E-02    0.101E+00
DAV:  19    -0.518910349652E+03    0.53183E-03   -0.18127E-04  6512   0.378E-02    0.861E-01
DAV:  20    -0.518909664553E+03    0.68510E-03   -0.59272E-04  6592   0.691E-02    0.545E-01
DAV:  21    -0.518909470405E+03    0.19415E-03   -0.30068E-04  7088   0.405E-02    0.419E-01
DAV:  22    -0.518909366354E+03    0.10405E-03   -0.49008E-05  6304   0.199E-02    0.327E-01
DAV:  23    -0.518909259156E+03    0.10720E-03   -0.88521E-05  6400   0.236E-02    0.226E-01
DAV:  24    -0.518909181535E+03    0.77621E-04   -0.16591E-04  6592   0.339E-02    0.596E-02
DAV:  25    -0.518909179143E+03    0.23925E-05   -0.51187E-05  5832   0.167E-02
   1 F= -.51890918E+03 E0= -.51890918E+03  d E =-.253898E-13
```

Its density was then held while many empty bands were found on other meshes. ε₂ is the sum of the squared dipoles of all the vertical transitions at each energy, integrated by tetrahedra, and ε₁ follows from it by the Kramers–Kronig relation. This treats electrons and holes as independent, so it has no excitons, no local fields and no transitions that need a phonon. These are the optical run's main settings.

```
ENCUT = 600
NBANDS = 352
ISMEAR = -5
SIGMA = 0.03
METAGGA = R2SCAN
LUSE_VDW = True
BPARAM = 11.95
CPARAM = 0.0093
ICHARG = 11
LOPTICS = True
OMEGAMAX = 120
NEDOS = 12001
CSHIFT = 1e-06
```

#### Convergence

On the 4×3×1 mesh VASP's real part begins with the static tensor:

```
  frequency dependent      REAL DIELECTRIC FUNCTION (independent particle, no local field effects) density-density
     E(ev)        X           Y           Z          XY          YZ          ZX
    0.000000    6.014017    5.712513    5.422869    0.303018   -0.175503   -0.129136
```

On the 5×4×2 mesh VASP's real part begins with the static tensor:

```
  frequency dependent      REAL DIELECTRIC FUNCTION (independent particle, no local field effects) density-density
     E(ev)        X           Y           Z          XY          YZ          ZX
    0.000000    5.931704    5.653566    5.373357    0.287151   -0.166621   -0.103671
```

| Mesh | Distinct points | Bands | Complete to (eV) | Least direct gap (eV) | ε₁(0) along x | Along y | Along z | Mean |
| --- | --- | --- | --- | --- | --- | --- | --- | --- |
| 4×3×1 | 7 | 352 | 24.27 | 2.112 | 6.014 | 5.713 | 5.423 | 5.716 |
| 5×4×2 | 22 | 352 | 24.37 | 2.111 | 5.932 | 5.654 | 5.373 | 5.653 |

A run is complete up to its top band's lowest level, measured from the valence top. VASP rounds the number of bands up to suit its processors, so two meshes can have unlike numbers. The finer mesh is the one used from here on. As a check, the static limit was also summed directly from the dipoles at the mesh's points, as ε = 1 + (8π e²/V) Σ w r²/ΔE, where r² is the squared dipole as a mean over x, y and z, with e² = 14.400 eV Å, V = 844.46 Å³ and w each point's weight with its spins. That gives 5.652, against 5.653 from VASP. Up to 22 eV, where both runs are complete, this sum is 5.608 on the coarser mesh and 5.601 on the finer. The table shows how this sum and the oscillator strengths build up with the transitions' energy.

| Up to (eV) | ε₁(0) so far | Electrons' worth of strength |
| --- | --- | --- |
| 3 | 1.776 | 3.62 |
| 4 | 3.050 | 12.67 |
| 5 | 3.359 | 16.34 |
| 6 | 3.646 | 21.68 |
| 7 | 3.882 | 27.78 |
| 8 | 4.145 | 36.78 |
| 9 | 4.377 | 47.09 |
| 10 | 4.633 | 61.23 |
| 12 | 5.029 | 90.30 |
| 14 | 5.312 | 119.26 |
| 16 | 5.456 | 138.75 |
| 18 | 5.532 | 152.06 |
| 20 | 5.575 | 161.48 |
| 22 | 5.601 | 168.43 |
| 24 | 5.616 | 173.31 |
| 26 | 5.625 | 176.46 |
| 28 | 5.627 | 177.63 |
| 30 | 5.628 | 177.84 |
| all | 5.652 | 200.31 |

A complete set of bands would give about the cell's 224 electrons, so 24 are missing, all in transitions above 24.37 eV. One electron's strength at the energy ΔE adds (4π e² ħ²/mV)/ΔE² = 1.63 eV²/ΔE² to the static permittivity. So the permittivity here is too low, by at most 24 × 1.63/24.37² = 0.07, and by less as far as those transitions lie higher.

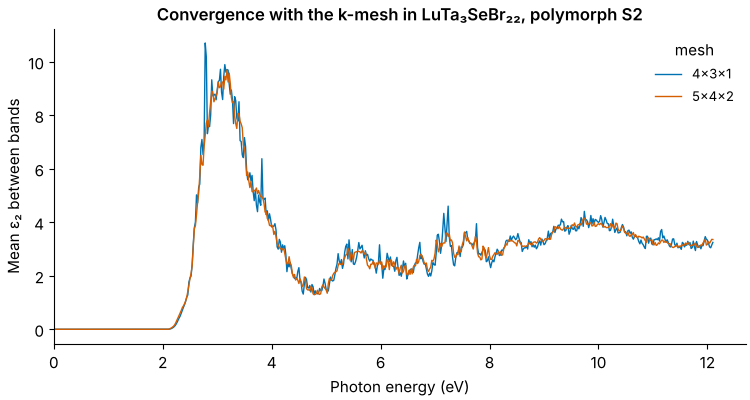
The mean ε₂ of transitions between bands on each k-mesh, as calculated, with no shift and no further smoothing.

#### The gap

The band edges were sought on the finer mesh and in a further run at the held density, at Γ and at the band edges' own points. These are VASP's levels in eV round the gap, where the edges and the least direct gap lie.

```
 k-point    16 :       0.2000    0.2500    0.5000
  band No.  band energies     occupation
    111      -0.1541      2.00000
    112      -0.0826      2.00000
    113       2.1070      0.00000
    114       2.3061      0.00000
 k-point     1 :       0.0000    0.0000    0.5000
  band No.  band energies     occupation
    111      -0.1685      2.00000
    112      -0.1396      2.00000
    113       1.9714      0.00000
    114       2.2978      0.00000
```

So r²SCAN+rVV10 has the valence top at (0.2, 0.25, 0.5) and the conduction bottom at (0, 0, 0.5), and its gap is 1.9714 − (-0.0826) = 2.054 eV. The least direct gap is 2.111 eV, at (0, 0, 0.5).

A semilocal functional tends to make gaps too narrow, so the levels were calculated again in the hybrid HSE06. A gap needs fewer k-points than a spectrum does. It was run at 500 eV on a 3×3×1 mesh, with the band edges' own points added at no weight where the mesh lacks them. r²SCAN was run first with the same settings and no rVV10, to give the starting orbitals and a gap to compare with.

```
 k-point     6 :       0.2500    0.2500    0.5000
  band No.  band energies     occupation
    111      -0.1439      2.00000
    112      -0.0840      2.00000
    113       2.1337      0.00000
    114       2.3179      0.00000
 k-point     1 :       0.0000    0.0000    0.0000
  band No.  band energies     occupation
    111      -0.1707      2.00000
    112      -0.1367      2.00000
    113       1.9823      0.00000
    114       2.3087      0.00000
```

Its gap is 1.9823 − (-0.0840) = 2.066 eV, and its least direct gap among these few points 2.119 eV. The hybrid then took these settings and cycles.

```
ENCUT = 500
NBANDS = 128
GGA = PE
LHFCALC = True
HFSCREEN = 0.20787
PRECFOCK = Fast
```

```
       N       E                     dE             d eps       ncg     rms          rms(c)
DAV:   1    -0.133593467319E+03   -0.13359E+03   -0.57018E+00  2240   0.321E+01    0.229E+02
DAV:   2    -0.133652123102E+03   -0.58656E-01   -0.78677E-01  1800   0.295E+00    0.188E+02
DAV:   3    -0.133635416392E+03    0.16707E-01   -0.63943E-02  2272   0.983E-01    0.159E+02
DAV:   4    -0.133632850892E+03    0.25655E-02   -0.18679E-02  2032   0.475E-01    0.128E+02
DAV:   5    -0.133631708734E+03    0.11422E-02   -0.47756E-03  1768   0.234E-01    0.101E+02
DAV:   6    -0.133631793922E+03   -0.85188E-04   -0.27289E-03  1392   0.160E-01    0.810E+01
DAV:   7    -0.133632348281E+03   -0.55436E-03   -0.13858E-03  1032   0.118E-01    0.656E+01
DAV:   8    -0.133632856074E+03   -0.50779E-03   -0.80741E-04  1048   0.947E-02    0.533E+01
DAV:   9    -0.133633247796E+03   -0.39172E-03   -0.43263E-04   944   0.840E-02    0.428E+01
DAV:  10    -0.133633533499E+03   -0.28570E-03   -0.30894E-04   904   0.734E-02    0.336E+01
DAV:  11    -0.133633729546E+03   -0.19605E-03   -0.27044E-04   904   0.725E-02
   1 F= -.13363373E+03 E0= -.13363373E+03  d E =-.108073E-21
```

These are its levels at every point that was run.

```
 k-point     1 :       0.0000    0.0000    0.0000
  band No.  band energies     occupation
    111      -0.5683      2.00000
    112      -0.5104      2.00000
    113       2.2279      0.00000
    114       2.5935      0.00000
 k-point     2 :       0.3333    0.0000    0.0000
  band No.  band energies     occupation
    111      -0.6041      2.00000
    112      -0.5792      2.00000
    113       2.3099      0.00000
    114       2.6003      0.00000
 k-point     3 :       0.0000    0.3333    0.0000
  band No.  band energies     occupation
    111      -0.5894      2.00000
    112      -0.5721      2.00000
    113       2.3979      0.00000
    114       2.5874      0.00000
 k-point     4 :       0.3333    0.3333    0.0000
  band No.  band energies     occupation
    111      -0.5720      2.00000
    112      -0.5387      2.00000
    113       2.4788      0.00000
    114       2.6083      0.00000
 k-point     5 :      -0.3333    0.3333    0.0000
  band No.  band energies     occupation
    111      -0.6438      2.00000
    112      -0.6131      2.00000
    113       2.5024      0.00000
    114       2.5755      0.00000
 k-point     6 :       0.2500    0.2500    0.5000
  band No.  band energies     occupation
    111      -0.5396      2.00000
    112      -0.5015      2.00000
    113       2.3874      0.00000
    114       2.6060      0.00000
```

The valence top lies at (0.25, 0.25, 0.5) and the conduction bottom at Γ, so the gap is 2.2279 − (-0.5015) = 2.729 eV. Among these points the least direct gap is 2.738 eV, at Γ. At the same settings the hybrid thus changes the gap by +0.663 eV. Those settings, with no rVV10, a lower cutoff and fewer points, take the gap from r²SCAN+rVV10's 2.054 to 2.066 eV, which no error bar here covers. Against the gap of the spectrum's own bands, HSE06's lies 2.7294 − 2.0540 = 0.6754 eV higher. Moving all their empty levels up by that puts their least direct gap at 2.111 + 0.675 = 2.79 eV.

For an error bar both were run again on a 2×2×1 mesh. First r²SCAN, then HSE06:

```
 k-point     5 :       0.2500    0.2500    0.5000
  band No.  band energies     occupation
    111      -0.1412      2.00000
    112      -0.0782      2.00000
    113       2.1355      0.00000
    114       2.3125      0.00000
 k-point     1 :       0.0000    0.0000    0.0000
  band No.  band energies     occupation
    111      -0.1666      2.00000
    112      -0.1348      2.00000
    113       1.9838      0.00000
    114       2.3034      0.00000
```

```
 k-point     5 :       0.2500    0.2500    0.5000
  band No.  band energies     occupation
    111      -0.5361      2.00000
    112      -0.4977      2.00000
    113       2.3871      0.00000
    114       2.6026      0.00000
 k-point     1 :       0.0000    0.0000    0.0000
  band No.  band energies     occupation
    111      -0.5665      2.00000
    112      -0.5121      2.00000
    113       2.2351      0.00000
    114       2.5918      0.00000
```

Here the gaps are 1.9838 − (-0.0782) = 2.062 eV and 2.2351 − (-0.4977) = 2.733 eV, so the hybrid's change is +0.671 eV. HSE06's gaps on the two meshes differ by |2.7294 − 2.7328| = 0.0034 eV.

Heavy atoms' orbitals make up part of the band edges, so r²SCAN was also run with spinors and spin–orbit coupling, self-consistently on a 2×2×1 mesh with the band edges' own points added. Without the coupling it gave edges that are already printed above. These are the edges with it, where each level holds one electron.

```
 k-point     5 :       0.2500    0.2500    0.5000
  band No.  band energies     occupation
    221      -0.0863      1.00000
    222      -0.0770      1.00000
    223      -0.0080      1.00000
    224      -0.0022      1.00000
    225       2.1036      0.00000
    226       2.1478      0.00000
    227       2.2447      0.00000
    228       2.2476      0.00000
 k-point     1 :       0.0000    0.0000    0.0000
  band No.  band energies     occupation
    221      -0.0422      1.00000
    222      -0.0422      1.00000
    223      -0.0093      1.00000
    224      -0.0093      1.00000
    225       1.9798      0.00000
    226       1.9798      0.00000
    227       2.2349      0.00000
    228       2.2349      0.00000
```

The gap goes from 1.9838 − (-0.0782) = 2.062 eV to 1.9798 − (-0.0022) = 1.982 eV, a change of -0.080 eV. Added to HSE06's gap, that gives 2.65 eV. The spectrum below leaves the coupling out.

#### Which transitions are allowed

A transition's oscillator strength along an axis is f = ΔE |r|² / (ħ²/2m), with r the dipole between its two states, read from VASP's file WAVEDER. It is added up over degenerate levels, for one spin. ħ²/2m is 3.810 eV Å². Here and below, physical constants are CODATA's. V1 is the highest filled band and C1 the lowest empty one. Here a transition counts as allowed if f reaches 0.05 along some axis, as forbidden if it stays under 0.001, and as weak in between. These are the lowest at the points of the further run, among those from at most the 11 highest filled bands to at most the 7 lowest empty ones, with r²SCAN+rVV10's own energies.

At (0, 0, 0.5):

| ΔE (eV) | From | To | r² along x, y, z (Å²) | f along x | f along y | f along z | Kind |
| --- | --- | --- | --- | --- | --- | --- | --- |
| 2.111 | V1 (Br p 98%) | C1 (Br p 47% and Se p 45%) | 0.0011, 0.0059, 0.0060 | 0.0006 | 0.0033 | 0.0033 | weak |
| 2.140 | V2 (Br p 98%) | C1 (Br p 47% and Se p 45%) | 0.0025, 0.0007, 0.0120 | 0.0014 | 0.0004 | 0.0067 | weak |
| 2.171 | V3 (Br p 98%) | C1 (Br p 47% and Se p 45%) | 0.0039, 0.0041, 0.0110 | 0.0022 | 0.0023 | 0.0063 | weak |
| 2.193 | V4 (Br p 96%) | C1 (Br p 47% and Se p 45%) | 0.0089, 0.0011, 0.0000 | 0.0051 | 0.0007 | 0.0000 | weak |
| 2.205 | V5 (Br p 97%) | C1 (Br p 47% and Se p 45%) | 0.0616, 0.0218, 0.0000 | 0.0357 | 0.0126 | 0.0000 | weak |
| 2.220 | V6 (Br p 98%) | C1 (Br p 47% and Se p 45%) | 0.0010, 0.0015, 0.0097 | 0.0006 | 0.0009 | 0.0057 | weak |
| 2.244 | V7 (Br p 97%) | C1 (Br p 47% and Se p 45%) | 0.0682, 0.0226, 0.0011 | 0.0402 | 0.0133 | 0.0007 | weak |
| 2.280 | V8 (Br p 98%) | C1 (Br p 47% and Se p 45%) | 0.0594, 0.0058, 0.0621 | 0.0355 | 0.0035 | 0.0372 | weak |
| 2.313 | V9 (Br p 97%) | C1 (Br p 47% and Se p 45%) | 0.0816, 0.0157, 0.0263 | 0.0495 | 0.0096 | 0.0160 | weak |
| 2.360 | V10 (Br p 97%) | C1 (Br p 47% and Se p 45%) | 0.0547, 0.0069, 0.0001 | 0.0339 | 0.0043 | 0.0001 | weak |
| 2.396 | V11 (Br p 96%) | C1 (Br p 47% and Se p 45%) | 0.0790, 0.0000, 0.0213 | 0.0497 | 0.0000 | 0.0134 | weak |
| 2.437 | V1 (Br p 98%) | C2 (Ta d 77% and Br p 19%) | 0.0311, 0.0064, 0.0005 | 0.0199 | 0.0041 | 0.0003 | weak |

At (0.25, 0.25, 0.5):

| ΔE (eV) | From | To | r² along x, y, z (Å²) | f along x | f along y | f along z | Kind |
| --- | --- | --- | --- | --- | --- | --- | --- |
| 2.212 | V1 (Br p 98%) | C1 (Br p 46% and Se p 44%) | 0.0059, 0.0023, 0.0011 | 0.0034 | 0.0013 | 0.0006 | weak |
| 2.272 | V2 (Br p 98%) | C1 (Br p 46% and Se p 44%) | 0.0408, 0.0092, 0.0301 | 0.0243 | 0.0055 | 0.0179 | weak |
| 2.291 | V3 (Br p 97%) | C1 (Br p 46% and Se p 44%) | 0.0037, 0.0026, 0.0058 | 0.0022 | 0.0016 | 0.0035 | weak |
| 2.390 | V4 (Br p 97%) | C1 (Br p 46% and Se p 44%) | 0.0572, 0.0346, 0.0221 | 0.0359 | 0.0217 | 0.0138 | weak |
| 2.394 | V1 (Br p 98%) | C2 (Ta d 77% and Br p 18%) | 0.0024, 0.0011, 0.0041 | 0.0015 | 0.0007 | 0.0026 | weak |
| 2.408 | V5 (Br p 97%) | C1 (Br p 46% and Se p 44%) | 0.0717, 0.0306, 0.0161 | 0.0453 | 0.0193 | 0.0102 | weak |
| 2.434 | V6 (Br p 97%) | C1 (Br p 46% and Se p 44%) | 0.3235, 0.0616, 0.0007 | 0.2067 | 0.0394 | 0.0004 | allowed |
| 2.447 | V1 (Br p 98%) | C3 (Ta d 74% and Br p 20%) | 0.0045, 0.0213, 0.0013 | 0.0029 | 0.0137 | 0.0008 | weak |
| 2.454 | V2 (Br p 98%) | C2 (Ta d 77% and Br p 18%) | 0.0904, 0.0196, 0.0005 | 0.0582 | 0.0126 | 0.0003 | allowed |
| 2.473 | V3 (Br p 97%) | C2 (Ta d 77% and Br p 18%) | 0.0009, 0.0207, 0.0039 | 0.0006 | 0.0134 | 0.0026 | weak |
| 2.490 | V7 (Br p 96%) | C1 (Br p 46% and Se p 44%) | 0.1440, 0.0037, 0.0132 | 0.0941 | 0.0024 | 0.0086 | allowed |
| 2.494 | V1 (Br p 98%) | C4 (Ta d 76% and Br p 20%) | 0.0033, 0.0246, 0.0025 | 0.0022 | 0.0161 | 0.0016 | weak |

At Γ:

| ΔE (eV) | From | To | r² along x, y, z (Å²) | f along x | f along y | f along z | Kind |
| --- | --- | --- | --- | --- | --- | --- | --- |
| 2.112 | V1 (Br p 98%) | C1 (Br p 47% and Se p 45%) | 0.0006, 0.0166, 0.0067 | 0.0003 | 0.0092 | 0.0037 | weak |
| 2.146 | V2 (Br p 98%) | C1 (Br p 47% and Se p 45%) | 0.0117, 0.0007, 0.0215 | 0.0066 | 0.0004 | 0.0121 | weak |
| 2.167 | V3 (Br p 98%) | C1 (Br p 47% and Se p 45%) | 0.0063, 0.0018, 0.0020 | 0.0036 | 0.0010 | 0.0011 | weak |
| 2.186 | V4 (Br p 98%) | C1 (Br p 47% and Se p 45%) | 0.0074, 0.0002, 0.0097 | 0.0043 | 0.0001 | 0.0056 | weak |
| 2.218 | V5 (Br p 97%) | C1 (Br p 47% and Se p 45%) | 0.0133, 0.0042, 0.0047 | 0.0077 | 0.0024 | 0.0027 | weak |
| 2.220 | V6 (Br p 97%) | C1 (Br p 47% and Se p 45%) | 0.0049, 0.0017, 0.0010 | 0.0029 | 0.0010 | 0.0006 | weak |
| 2.250 | V7 (Br p 98%) | C1 (Br p 47% and Se p 45%) | 0.0415, 0.0018, 0.0309 | 0.0245 | 0.0010 | 0.0182 | weak |
| 2.292 | V8 (Br p 97%) | C1 (Br p 47% and Se p 45%) | 0.0103, 0.0032, 0.0042 | 0.0062 | 0.0019 | 0.0025 | weak |
| 2.333 | V9 (Br p 98%) | C1 (Br p 47% and Se p 45%) | 0.1058, 0.0117, 0.0079 | 0.0648 | 0.0072 | 0.0049 | allowed |
| 2.350 | V10 (Br p 95%) | C1 (Br p 47% and Se p 45%) | 0.0821, 0.0198, 0.0141 | 0.0506 | 0.0122 | 0.0087 | allowed |
| 2.369 | V11 (Br p 96%) | C1 (Br p 47% and Se p 45%) | 0.0212, 0.0089, 0.0235 | 0.0132 | 0.0056 | 0.0146 | weak |
| 2.437 | V1 (Br p 98%) | C2 (Ta d 77% and Br p 19%) | 0.0311, 0.0475, 0.0020 | 0.0199 | 0.0304 | 0.0013 | weak |

The lowest transition, at (0, 0, 0.5), goes from Br p 98% to Br p 47% and Se p 45%. It is weak, with f = 0.003 along z. The lowest allowed one at the points listed lies 0.222 eV higher, at Γ.

#### The spectrum

These are rows of VASP's imaginary part, every 0.1 eV and then every 0.5, on the 5×4×2 mesh, from just under the gap, before any shift.

```
  frequency dependent IMAGINARY DIELECTRIC FUNCTION (independent particle, no local field effects) density-density
     E(ev)      X         Y         Z        XY        YZ        ZX
    1.900000    0.000000    0.000000    0.000000    0.000000    0.000000    0.000000
    2.000000    0.000000    0.000000    0.000000    0.000000    0.000000    0.000000
    2.100000    0.000000    0.000000    0.000000    0.000000    0.000000    0.000000
    2.200000    0.225010    0.041474    0.087244    0.042257   -0.002136    0.006167
    2.300000    1.037511    0.223108    0.263546    0.325666   -0.045233   -0.039008
    2.400000    1.946702    0.453902    0.481327    0.655432   -0.119724   -0.133910
    2.500000    3.225522    1.317649    0.974605    0.857008   -0.389473   -0.400081
    2.600000    5.483458    3.252865    2.799672    1.948506   -1.016916   -0.817170
    2.700000    8.730114    5.992047    4.992973    3.117832   -1.496400   -1.136197
    2.800000    9.786183    7.148880    5.708614    4.042831   -1.494714   -1.535596
    2.900000   10.529632    8.626039    7.501816    4.166186   -1.533139   -1.195376
    3.000000   10.946889    8.511633    6.781486    3.556605   -0.833627   -1.139378
    3.100000   10.399279   10.418952    7.154534    1.626176   -0.814603   -0.792804
    3.200000    9.198058   10.676459    7.056691   -0.006520   -0.878272   -0.116677
    3.300000    8.878215    9.424413    7.044107   -1.373590   -1.073029    0.535133
    3.400000    8.815644    9.498302    5.966887   -1.732816   -1.583222    0.908076
    3.500000    7.887530    7.424994    5.398543   -0.644517   -0.165985    0.131198
    3.600000    5.659420    5.049706    4.799903   -0.376166    0.065587    0.140163
    3.700000    5.358128    5.280883    4.555938   -0.058081    0.093342    0.118535
    3.800000    4.823003    5.404848    4.599134   -0.120716   -0.079054    0.058572
    3.900000    4.548385    4.566223    4.520403   -0.261256    0.219391    0.158028
    4.000000    3.572671    4.222137    3.989529   -0.605427    0.284288   -0.004162
    4.100000    2.985476    3.060199    3.367012   -0.320809    0.244147    0.233840
    4.200000    2.734993    2.600294    3.410163   -0.431277    0.120115    0.152529
    4.300000    2.048646    2.188574    3.034055   -0.515223    0.348978    0.181848
    4.400000    1.577201    1.694590    2.460497   -0.292703    0.206518   -0.040640
    4.500000    1.367333    1.403829    2.215781   -0.124296    0.269184    0.082367
    4.600000    1.564841    1.767420    2.642496   -0.296732    0.456727    0.028520
    4.700000    1.022011    1.070911    2.163028   -0.233111    0.423734    0.011110
    4.800000    0.792636    0.958718    2.119806   -0.229696    0.346890    0.098596
    4.900000    0.754741    1.105437    2.025942   -0.272117    0.263860    0.212516
    5.000000    1.100221    1.475900    2.002842   -0.539741    0.362115    0.152662
    5.100000    1.062007    1.893481    2.607524   -0.688682    0.515881    0.231852
    5.200000    1.361293    1.992194    3.135731   -0.799838    0.618072    0.083354
    5.300000    1.533796    2.571826    3.002499   -0.446720    0.198888    0.164441
    5.400000    2.451352    2.969989    3.922648    0.194840    0.229204    0.066951
    5.500000    2.030196    2.305473    3.045430    0.174467    0.164335   -0.093785
    5.600000    2.952934    2.599014    3.137660    0.403403    0.371927   -0.103322
    5.700000    3.168418    2.730984    2.561056    0.602770    0.130729   -0.292584
    5.800000    2.582226    2.348906    1.820268    0.432016   -0.225667   -0.232649
    5.900000    2.393679    2.163348    2.097786    0.047028   -0.183858    0.060725
    6.000000    2.509010    2.557229    2.467810    0.280837   -0.551220   -0.160424
    6.100000    2.207290    2.426513    2.439517   -0.081154    0.138802    0.156028
    6.200000    2.781396    2.187527    2.859987    0.422428   -0.069371    0.043803
    6.300000    2.604478    2.063071    2.476592    0.339382    0.243119    0.055563
    6.400000    2.078483    2.045368    2.233967    0.297971    0.103080   -0.054113
    6.500000    1.889751    1.887620    2.021049    0.176427   -0.037088    0.030259
    6.600000    2.034532    2.046637    3.150914    0.209583    0.215981    0.138488
    6.700000    1.966975    2.556199    3.100965   -0.426409    0.388403    0.100837
    6.800000    2.420300    2.857596    2.349400   -0.120395   -0.013359   -0.011646
    6.900000    2.228263    2.413198    2.191314    0.385132   -0.060038   -0.113389
    7.000000    2.670905    3.040512    2.641757   -0.241147    0.067596    0.092439
    7.100000    3.346980    3.410691    3.089305    0.011979   -0.064128   -0.174931
    7.200000    4.272051    3.487699    3.300922    0.622105   -0.509297   -0.304831
    7.300000    3.904438    3.499781    2.846107    0.647158    0.060548   -0.433101
    7.400000    2.704375    2.773395    3.193116   -0.342853    0.218213    0.031482
    7.500000    3.057527    3.456871    2.862193   -0.746847   -0.391372    0.296278
    7.600000    3.479937    3.844956    3.067475   -0.805907   -0.467927    0.341576
    7.700000    2.940886    3.122508    2.716486   -0.318667   -0.195149   -0.015025
    7.800000    2.515661    3.045720    2.473363   -0.282012   -0.134755    0.009601
    7.900000    2.730325    3.417005    3.161301   -0.562079   -0.261175    0.379803
    8.000000    2.558994    2.778921    2.760272   -0.044638    0.004781    0.108412
    8.100000    2.814499    2.969153    2.843218   -0.191717    0.185570   -0.080309
    8.200000    3.066231    3.190055    2.622429   -0.326331   -0.186961    0.092662
    8.300000    3.270574    3.265084    3.012535   -0.373646   -0.030814    0.136158
    8.400000    3.239745    3.075271    3.493668   -0.118096   -0.081890    0.112671
    8.500000    3.242679    2.867883    3.099497    0.039547   -0.063434   -0.051854
    8.600000    3.250683    2.825367    3.238965    0.156473   -0.020602   -0.066477
    8.700000    3.400243    3.046839    2.985339    0.130105    0.041375   -0.068180
    8.800000    3.467953    3.244377    3.074937    0.208240   -0.034936   -0.065172
    8.900000    3.497051    3.266944    3.389909    0.016888   -0.094692   -0.122301
    9.000000    3.382031    3.255598    3.331040    0.077740   -0.026925    0.018440
    9.100000    3.413555    3.289842    3.413139    0.081814   -0.022097   -0.030801
    9.200000    4.052387    3.779482    3.884520    0.333090    0.114114   -0.080303
    9.300000    3.768148    3.701578    3.720554    0.247410   -0.016201   -0.081326
    9.400000    3.653276    3.840227    3.891995    0.099403    0.060540   -0.156118
    9.500000    3.934509    3.784341    3.779163   -0.128999    0.001436   -0.072225
    9.600000    4.030964    3.630124    3.727278    0.045886   -0.006099   -0.116355
    9.700000    4.282148    3.958841    3.722213    0.178255   -0.014029    0.048838
    9.800000    3.995439    4.174081    3.551001   -0.015822    0.013989    0.057563
    9.900000    3.810931    4.155473    3.537938    0.067216   -0.139408   -0.078988
   10.000000    4.046781    4.081784    3.683798    0.119556    0.100250   -0.163815
   10.100000    3.825070    3.944353    3.643593    0.150234   -0.010759   -0.070399
   10.200000    4.039929    3.914169    3.589755    0.295362   -0.065782   -0.024076
   10.300000    3.871705    3.846833    3.503659    0.043031   -0.074626    0.010895
   10.400000    3.822519    3.801589    3.370216    0.024902   -0.063676   -0.081983
   10.500000    3.615077    3.742311    3.380008   -0.050213   -0.092454    0.070433
   10.600000    3.464028    3.501425    3.658479   -0.245870   -0.085980    0.247675
   10.700000    3.230679    3.758571    3.334176   -0.127976   -0.239785    0.140397
   10.800000    3.515726    3.266496    3.425219   -0.072288    0.032880    0.011808
   10.900000    3.568768    3.155088    3.597624   -0.049237    0.047737    0.021148
   11.000000    3.243803    3.165599    3.112710   -0.159025    0.048102    0.074664
   11.100000    3.237344    3.068416    3.376741   -0.103124    0.095566   -0.009347
   11.200000    3.278538    3.074189    3.353081   -0.084023    0.016400    0.000605
   11.300000    3.193358    3.037333    3.347197   -0.100899    0.057613   -0.048689
   11.400000    3.161558    2.987753    3.116469    0.051733    0.065443   -0.002013
   11.500000    3.252724    2.909690    3.138085    0.070266    0.093823    0.007568
   11.600000    3.361880    3.070892    3.250648    0.017191    0.036058    0.068172
   11.700000    3.112137    3.089508    3.099704    0.028351   -0.040924    0.052585
   11.800000    3.107448    3.062772    3.191887    0.005288    0.152152   -0.049585
   11.900000    3.096418    3.138991    3.118215    0.088772    0.008919    0.000189
   12.000000    3.158678    3.176913    3.194311    0.106715    0.015790    0.110193
   12.100000    3.228960    3.445164    3.369925    0.107262   -0.084588   -0.072231
   12.500000    2.911224    3.321937    3.128506    0.035674    0.014810    0.003233
   13.000000    2.645580    2.816377    2.957372    0.032749    0.066528    0.049970
   13.500000    2.604707    2.717692    2.745748    0.016937    0.062094   -0.042289
   14.000000    2.382360    2.208003    2.185390   -0.073909    0.010739   -0.054129
   14.500000    2.015571    1.843589    1.957140    0.070421    0.080279    0.026077
   15.000000    1.746304    1.510168    1.635720   -0.035477    0.025798   -0.005091
   15.500000    1.413704    1.344443    1.361484   -0.002960    0.005157   -0.021069
   16.000000    1.233487    1.197398    1.182120    0.015165    0.032617    0.019229
   16.500000    1.316584    1.320890    1.581729   -0.070595    0.114123    0.023603
   17.000000    1.106397    1.016279    1.016983    0.099346    0.003039   -0.026698
   17.500000    0.780282    0.761275    0.734539   -0.010429    0.015434    0.006114
   18.000000    0.680021    0.754667    0.768171   -0.023573   -0.004398    0.003752
   18.500000    0.657244    0.739385    0.626627    0.034387   -0.014130   -0.006869
   19.000000    0.586176    0.689201    0.616344    0.001544    0.018008    0.006604
   19.500000    0.581490    0.581745    0.587803    0.001091   -0.006519    0.002671
   20.000000    0.529767    0.522360    0.533329   -0.000765    0.014113    0.002464
   20.500000    0.472033    0.422061    0.490686   -0.010996   -0.000034    0.009330
   21.000000    0.435687    0.388969    0.438667    0.002855    0.007397   -0.002603
   21.500000    0.390708    0.351952    0.381334    0.000858    0.011838    0.002820
   22.000000    0.358712    0.322034    0.343585   -0.002851    0.007156    0.003836
   22.500000    0.291706    0.289844    0.297710    0.002067    0.003518    0.002736
   23.000000    0.272374    0.270441    0.282982   -0.003932    0.005733    0.003114
   23.500000    0.240359    0.241041    0.243944   -0.004347    0.007566    0.003895
   24.000000    0.209528    0.227029    0.223905   -0.005079    0.003651    0.001609
```

Every transition under 30 eV was moved up by the 0.675 eV that brings the gap to HSE06's, with its dipole kept, and ε₁ was found again. That takes the mean static permittivity from 5.65 to 5.09, with principal values from 4.81 to 5.48.

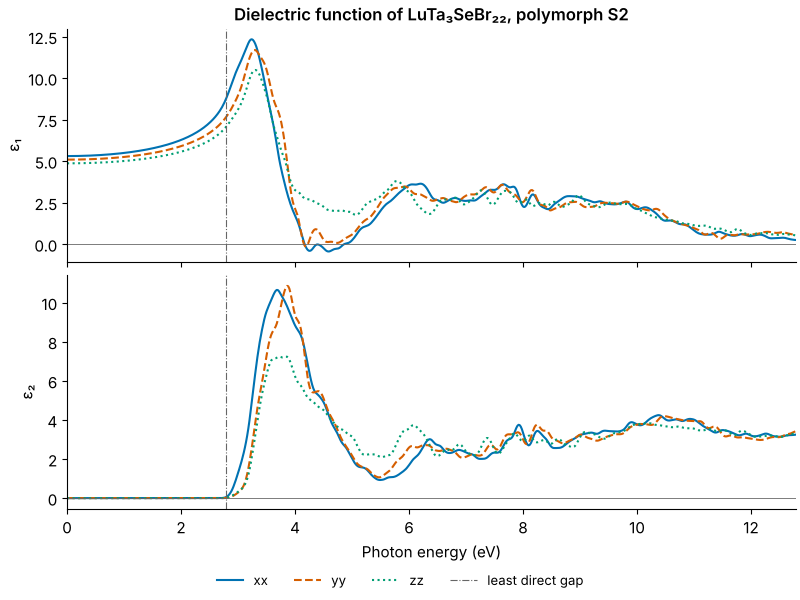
The real (top) and imaginary (bottom) diagonal parts of the dielectric tensor from independent transitions in r²SCAN+rVV10, moved up by 0.68 eV to HSE06's gap, smoothed by 0.05 eV.

The table gives the tensor that results, in the axes above, each value as a mean over 0.02 eV. The complex index is n + ik = √ε, the absorption coefficient is α = 4πk/λ, and the reflectance face on is |(√ε − 1)/(√ε + 1)|². In the table n, k and α are those of the mean of the tensor's diagonal, and R is the mean over its three principal polarisations.

| Energy (eV) | ε₁ xx | ε₁ yy | ε₁ zz | ε₁ xy | ε₁ xz | ε₁ yz | ε₂ xx | ε₂ yy | ε₂ zz | ε₂ xy | ε₂ xz | ε₂ yz | n | k | α (1/µm) | R (%) |
| --- | --- | --- | --- | --- | --- | --- | --- | --- | --- | --- | --- | --- | --- | --- | --- | --- |
| 0.0 | 5.30 | 5.09 | 4.87 | 0.22 | -0.08 | -0.13 | 0.00 | 0.00 | 0.00 | 0.00 | 0.00 | 0.00 | 2.256 | 0.000 | 0.00 | 14.9 |
| 0.5 | 5.35 | 5.13 | 4.90 | 0.23 | -0.08 | -0.13 | 0.00 | 0.00 | 0.00 | 0.00 | 0.00 | 0.00 | 2.264 | 0.000 | 0.00 | 15.0 |
| 1.0 | 5.49 | 5.25 | 5.01 | 0.25 | -0.09 | -0.15 | 0.00 | 0.00 | 0.00 | 0.00 | 0.00 | 0.00 | 2.291 | 0.000 | 0.00 | 15.4 |
| 1.5 | 5.77 | 5.49 | 5.21 | 0.29 | -0.10 | -0.17 | 0.00 | 0.00 | 0.00 | 0.00 | 0.00 | 0.00 | 2.343 | 0.000 | 0.00 | 16.1 |
| 1.8 | 6.03 | 5.71 | 5.40 | 0.33 | -0.12 | -0.19 | 0.00 | 0.00 | 0.00 | 0.00 | 0.00 | 0.00 | 2.390 | 0.000 | 0.00 | 16.8 |
| 1.9 | 6.15 | 5.80 | 5.48 | 0.35 | -0.13 | -0.20 | 0.00 | 0.00 | 0.00 | 0.00 | 0.00 | 0.00 | 2.410 | 0.000 | 0.00 | 17.1 |
| 2.0 | 6.27 | 5.90 | 5.57 | 0.37 | -0.13 | -0.21 | 0.00 | 0.00 | 0.00 | 0.00 | 0.00 | 0.00 | 2.432 | 0.000 | 0.00 | 17.4 |
| 2.1 | 6.42 | 6.02 | 5.67 | 0.40 | -0.14 | -0.22 | 0.00 | 0.00 | 0.00 | 0.00 | 0.00 | 0.00 | 2.457 | 0.000 | 0.00 | 17.7 |
| 2.2 | 6.59 | 6.15 | 5.78 | 0.43 | -0.15 | -0.24 | 0.00 | 0.00 | 0.00 | 0.00 | 0.00 | 0.00 | 2.485 | 0.000 | 0.00 | 18.1 |
| 2.3 | 6.79 | 6.31 | 5.91 | 0.47 | -0.17 | -0.25 | 0.00 | 0.00 | 0.00 | 0.00 | 0.00 | 0.00 | 2.517 | 0.000 | 0.00 | 18.5 |
| 2.4 | 7.02 | 6.49 | 6.06 | 0.51 | -0.18 | -0.28 | 0.00 | 0.00 | 0.00 | 0.00 | 0.00 | 0.00 | 2.554 | 0.000 | 0.00 | 19.1 |
| 2.5 | 7.30 | 6.70 | 6.24 | 0.57 | -0.20 | -0.30 | 0.00 | 0.00 | 0.00 | 0.00 | 0.00 | 0.00 | 2.598 | 0.000 | 0.00 | 19.6 |
| 2.6 | 7.65 | 6.95 | 6.46 | 0.65 | -0.23 | -0.34 | 0.00 | 0.00 | 0.00 | 0.00 | 0.00 | 0.00 | 2.650 | 0.000 | 0.00 | 20.3 |
| 2.7 | 8.11 | 7.27 | 6.73 | 0.75 | -0.26 | -0.38 | 0.00 | 0.00 | 0.00 | 0.00 | 0.00 | 0.00 | 2.715 | 0.000 | 0.00 | 21.2 |
| 2.8 | 8.81 | 7.68 | 7.09 | 0.92 | -0.30 | -0.44 | 0.03 | 0.01 | 0.01 | 0.01 | 0.00 | 0.00 | 2.804 | 0.003 | 0.07 | 22.3 |
| 2.9 | 9.81 | 8.25 | 7.57 | 1.21 | -0.40 | -0.54 | 0.36 | 0.07 | 0.12 | 0.09 | 0.00 | -0.01 | 2.923 | 0.032 | 0.93 | 23.8 |
| 3.0 | 10.67 | 8.93 | 8.09 | 1.43 | -0.51 | -0.67 | 1.27 | 0.28 | 0.32 | 0.41 | -0.05 | -0.06 | 3.040 | 0.103 | 3.12 | 25.3 |
| 3.1 | 11.44 | 9.89 | 8.79 | 1.48 | -0.67 | -0.83 | 2.18 | 0.53 | 0.54 | 0.67 | -0.17 | -0.13 | 3.173 | 0.171 | 5.36 | 27.0 |
| 3.2 | 12.31 | 11.27 | 9.98 | 1.97 | -0.76 | -1.10 | 3.45 | 1.79 | 1.21 | 1.15 | -0.44 | -0.54 | 3.360 | 0.320 | 10.37 | 29.4 |
| 3.3 | 12.15 | 11.86 | 10.59 | 1.97 | -0.69 | -0.94 | 6.10 | 3.83 | 3.23 | 1.93 | -0.67 | -1.08 | 3.455 | 0.635 | 21.24 | 31.5 |
| 3.4 | 10.53 | 10.81 | 9.93 | 1.25 | -0.60 | -0.55 | 8.00 | 5.35 | 5.11 | 2.87 | -1.15 | -1.21 | 3.356 | 0.916 | 31.58 | 32.0 |
| 3.5 | 8.74 | 10.43 | 8.94 | 0.14 | 0.20 | -0.43 | 9.70 | 7.54 | 6.09 | 4.22 | -1.67 | -1.89 | 3.282 | 1.185 | 42.02 | 33.4 |
| 3.6 | 7.31 | 8.70 | 7.15 | -1.62 | 0.58 | 0.73 | 10.24 | 8.75 | 7.27 | 4.17 | -1.39 | -1.66 | 3.114 | 1.405 | 51.28 | 34.6 |
| 3.7 | 5.25 | 8.16 | 6.48 | -3.09 | 1.11 | 0.58 | 11.18 | 8.98 | 7.41 | 3.21 | -0.88 | -0.71 | 2.997 | 1.533 | 57.50 | 35.8 |
| 3.8 | 4.02 | 6.63 | 5.37 | -3.67 | 1.04 | 0.41 | 10.18 | 10.32 | 6.76 | 1.16 | -0.84 | -0.65 | 2.818 | 1.613 | 62.11 | 35.6 |
| 3.9 | 2.72 | 3.78 | 3.74 | -3.31 | 1.41 | -0.21 | 9.79 | 11.22 | 7.47 | -0.72 | 0.39 | -1.41 | 2.598 | 1.827 | 72.22 | 37.1 |
| 4.0 | 1.67 | 1.90 | 2.90 | -1.96 | 0.91 | 0.73 | 8.88 | 8.86 | 6.00 | -1.16 | 0.45 | -0.97 | 2.275 | 1.739 | 70.49 | 34.4 |
| 4.1 | 0.80 | 0.63 | 3.10 | -0.82 | 0.21 | 1.59 | 8.49 | 8.97 | 5.80 | -1.69 | 0.90 | -1.30 | 2.169 | 1.788 | 74.29 | 34.8 |
| 4.2 | -0.46 | -0.61 | 2.64 | -0.33 | 0.08 | 1.43 | 7.18 | 6.45 | 5.13 | -0.44 | 0.13 | 0.12 | 1.844 | 1.696 | 72.19 | 34.1 |
| 4.3 | -0.48 | 0.89 | 2.64 | -0.43 | 0.11 | 0.92 | 5.84 | 5.44 | 5.04 | -0.39 | 0.02 | 0.33 | 1.810 | 1.503 | 65.51 | 29.9 |
| 4.4 | -0.01 | 1.01 | 2.37 | -0.49 | 0.11 | 0.43 | 5.49 | 5.46 | 4.74 | -0.11 | 0.17 | -0.09 | 1.800 | 1.454 | 64.84 | 28.4 |
| 4.5 | -0.11 | 0.17 | 2.29 | -0.58 | 0.33 | 0.67 | 5.14 | 5.14 | 4.54 | -0.09 | 0.18 | -0.18 | 1.701 | 1.452 | 66.23 | 28.8 |
| 4.6 | -0.54 | 0.13 | 1.98 | -0.69 | 0.20 | 0.75 | 4.11 | 4.21 | 4.06 | -0.10 | 0.03 | 0.22 | 1.531 | 1.349 | 62.88 | 27.5 |
| 4.7 | -0.20 | -0.01 | 1.89 | -0.59 | 0.21 | 0.62 | 3.55 | 3.81 | 3.92 | -0.40 | 0.12 | 0.21 | 1.477 | 1.272 | 60.62 | 26.0 |
| 4.8 | -0.26 | 0.13 | 2.14 | -0.59 | 0.15 | 0.47 | 2.79 | 3.10 | 3.49 | -0.57 | 0.24 | 0.26 | 1.391 | 1.124 | 54.68 | 23.9 |
| 4.9 | 0.02 | 0.44 | 1.81 | -0.37 | 0.11 | 0.54 | 2.67 | 2.72 | 3.57 | -0.66 | 0.36 | 0.12 | 1.385 | 1.079 | 53.57 | 21.4 |
| 5.0 | 0.26 | 0.59 | 2.00 | -0.04 | -0.03 | 0.40 | 1.98 | 2.28 | 3.71 | -0.44 | 0.23 | 0.64 | 1.373 | 0.968 | 49.04 | 17.5 |
| 5.1 | 0.72 | 0.98 | 1.78 | -0.11 | 0.02 | 0.29 | 1.52 | 1.68 | 2.80 | -0.30 | 0.05 | 0.19 | 1.318 | 0.760 | 39.26 | 11.7 |
| 5.2 | 1.12 | 1.40 | 2.13 | -0.13 | 0.01 | 0.24 | 1.68 | 1.63 | 2.29 | -0.09 | 0.03 | 0.14 | 1.409 | 0.661 | 34.86 | 9.9 |
| 5.3 | 1.09 | 1.43 | 2.31 | -0.22 | 0.08 | 0.36 | 1.36 | 1.50 | 2.44 | -0.29 | -0.02 | 0.42 | 1.414 | 0.624 | 33.53 | 9.1 |
| 5.4 | 1.56 | 2.01 | 2.69 | -0.22 | 0.17 | 0.21 | 1.10 | 1.23 | 2.44 | -0.28 | 0.01 | 0.54 | 1.534 | 0.518 | 28.35 | 8.1 |
| 5.5 | 2.12 | 2.58 | 2.86 | -0.28 | 0.16 | 0.15 | 0.97 | 1.00 | 2.14 | -0.27 | 0.17 | 0.36 | 1.641 | 0.417 | 23.27 | 8.2 |
| 5.6 | 2.56 | 3.01 | 3.31 | -0.36 | -0.02 | 0.37 | 1.04 | 1.40 | 2.36 | -0.42 | 0.07 | 0.41 | 1.778 | 0.450 | 25.53 | 10.1 |
| 5.7 | 2.68 | 3.43 | 3.75 | -0.24 | 0.08 | 0.27 | 0.92 | 1.37 | 2.00 | -0.44 | 0.14 | 0.38 | 1.854 | 0.386 | 22.28 | 10.5 |
| 5.8 | 3.03 | 3.39 | 3.90 | -0.12 | -0.03 | 0.13 | 1.16 | 2.01 | 2.92 | -0.78 | 0.20 | 0.64 | 1.928 | 0.526 | 30.93 | 13.0 |
| 5.9 | 3.27 | 3.49 | 3.66 | 0.37 | 0.04 | -0.18 | 1.35 | 2.19 | 3.66 | -0.80 | 0.21 | 0.60 | 1.961 | 0.612 | 36.60 | 14.8 |
| 6.0 | 3.59 | 3.38 | 3.30 | 0.75 | -0.24 | -0.02 | 1.68 | 2.72 | 3.45 | -0.34 | 0.21 | 0.32 | 1.966 | 0.665 | 40.45 | 15.4 |
| 6.1 | 3.48 | 2.85 | 2.39 | 0.53 | -0.14 | -0.31 | 2.06 | 2.66 | 3.79 | 0.00 | 0.19 | 0.39 | 1.868 | 0.760 | 46.97 | 15.7 |
| 6.2 | 3.70 | 3.16 | 2.27 | 0.47 | -0.26 | -0.05 | 2.42 | 2.80 | 3.41 | 0.22 | -0.25 | 0.30 | 1.901 | 0.756 | 47.50 | 15.8 |
| 6.3 | 3.42 | 2.85 | 1.84 | 0.25 | -0.22 | -0.41 | 2.87 | 2.73 | 3.06 | 0.20 | -0.13 | 0.32 | 1.825 | 0.791 | 50.50 | 15.7 |
| 6.4 | 2.70 | 2.49 | 1.79 | 0.05 | -0.01 | -0.47 | 3.20 | 2.72 | 2.53 | 0.55 | -0.29 | 0.17 | 1.729 | 0.815 | 52.85 | 15.0 |
| 6.5 | 2.82 | 2.74 | 2.46 | -0.29 | 0.15 | -0.35 | 2.67 | 2.55 | 2.08 | 0.13 | -0.16 | -0.31 | 1.774 | 0.685 | 45.15 | 13.1 |
| 6.6 | 2.44 | 2.93 | 2.78 | -0.05 | -0.01 | -0.13 | 2.56 | 2.50 | 2.37 | 0.06 | -0.07 | -0.22 | 1.788 | 0.692 | 46.31 | 13.4 |
| 6.7 | 2.60 | 2.61 | 2.46 | -0.11 | 0.26 | 0.12 | 2.25 | 2.47 | 2.65 | 0.14 | -0.14 | -0.12 | 1.747 | 0.703 | 47.74 | 13.2 |
| 6.8 | 2.85 | 2.52 | 2.85 | 0.04 | 0.07 | 0.08 | 2.44 | 2.63 | 2.72 | -0.01 | 0.13 | 0.23 | 1.805 | 0.719 | 49.55 | 13.9 |
| 6.9 | 2.55 | 2.64 | 2.66 | -0.10 | 0.02 | 0.12 | 2.41 | 1.89 | 2.88 | 0.43 | -0.06 | 0.10 | 1.755 | 0.682 | 47.69 | 12.9 |
| 7.0 | 2.49 | 2.90 | 2.41 | -0.27 | 0.02 | -0.05 | 2.34 | 2.09 | 2.34 | 0.22 | -0.03 | 0.10 | 1.739 | 0.649 | 46.05 | 12.4 |
| 7.1 | 2.75 | 3.12 | 2.72 | -0.17 | 0.03 | -0.08 | 2.31 | 2.32 | 2.01 | 0.44 | -0.08 | 0.01 | 1.800 | 0.615 | 44.25 | 12.5 |
| 7.2 | 2.72 | 3.10 | 3.04 | -0.51 | 0.15 | -0.08 | 1.94 | 2.29 | 2.27 | 0.04 | 0.08 | 0.02 | 1.819 | 0.596 | 43.50 | 12.4 |
| 7.3 | 2.93 | 3.43 | 3.25 | -0.59 | 0.16 | -0.03 | 2.04 | 2.16 | 2.96 | 0.14 | 0.08 | 0.17 | 1.898 | 0.629 | 46.56 | 13.9 |
| 7.4 | 3.36 | 3.48 | 2.63 | -0.36 | -0.06 | -0.21 | 2.20 | 2.85 | 3.25 | -0.55 | 0.08 | 0.28 | 1.918 | 0.722 | 54.13 | 15.3 |
| 7.5 | 3.26 | 2.97 | 2.40 | 0.25 | -0.15 | -0.20 | 2.38 | 2.59 | 2.38 | -0.21 | -0.10 | 0.03 | 1.824 | 0.671 | 51.01 | 13.6 |
| 7.6 | 3.59 | 3.70 | 3.04 | -0.33 | 0.12 | -0.11 | 2.30 | 2.56 | 2.28 | 0.25 | -0.06 | -0.11 | 1.953 | 0.609 | 46.92 | 14.2 |
| 7.7 | 3.63 | 3.37 | 3.25 | -0.16 | -0.03 | -0.10 | 3.19 | 3.68 | 3.05 | -0.46 | 0.04 | 0.21 | 2.021 | 0.818 | 63.81 | 17.5 |
| 7.8 | 3.27 | 3.04 | 3.22 | 0.01 | 0.02 | -0.18 | 2.84 | 3.23 | 3.27 | -0.27 | -0.06 | 0.10 | 1.952 | 0.797 | 63.05 | 16.5 |
| 7.9 | 3.09 | 2.95 | 2.44 | 0.16 | -0.03 | 0.00 | 4.14 | 3.46 | 3.11 | 0.79 | -0.29 | -0.43 | 1.921 | 0.929 | 74.42 | 18.0 |
| 8.0 | 1.87 | 2.20 | 2.61 | -0.95 | 0.40 | 0.13 | 3.62 | 2.98 | 2.83 | 0.60 | -0.31 | 0.04 | 1.744 | 0.901 | 73.08 | 17.4 |
| 8.1 | 2.59 | 3.13 | 2.87 | -0.76 | 0.40 | -0.31 | 2.44 | 2.66 | 3.48 | -0.25 | 0.10 | 0.34 | 1.859 | 0.770 | 63.20 | 15.4 |
| 8.2 | 3.23 | 3.32 | 2.32 | -0.47 | 0.11 | -0.40 | 3.50 | 3.95 | 2.67 | -1.00 | 0.24 | -0.43 | 1.930 | 0.875 | 72.69 | 17.0 |
| 8.3 | 2.30 | 2.25 | 2.47 | 0.22 | -0.16 | 0.12 | 3.41 | 3.65 | 2.74 | -0.64 | 0.18 | -0.44 | 1.782 | 0.917 | 77.12 | 17.0 |
| 8.4 | 2.27 | 2.63 | 2.44 | -0.12 | 0.12 | -0.04 | 3.20 | 3.54 | 3.04 | -0.53 | 0.03 | -0.31 | 1.807 | 0.903 | 76.84 | 16.8 |
| 8.5 | 2.23 | 1.95 | 2.53 | 0.27 | 0.13 | 0.11 | 2.50 | 2.95 | 2.59 | -0.16 | 0.09 | -0.18 | 1.692 | 0.792 | 68.22 | 14.2 |
| 8.6 | 2.46 | 1.96 | 2.42 | 0.46 | -0.17 | 0.25 | 2.52 | 2.84 | 2.85 | -0.07 | 0.19 | -0.13 | 1.709 | 0.800 | 69.74 | 14.7 |
| 8.7 | 2.79 | 2.29 | 2.13 | 0.09 | -0.14 | 0.03 | 2.60 | 2.65 | 2.59 | 0.02 | 0.11 | -0.12 | 1.725 | 0.757 | 66.75 | 13.8 |
| 8.8 | 2.93 | 2.52 | 2.30 | -0.04 | 0.04 | -0.10 | 2.87 | 2.95 | 2.66 | -0.20 | 0.02 | 0.11 | 1.790 | 0.789 | 70.35 | 14.8 |
| 8.9 | 2.87 | 2.47 | 2.73 | 0.10 | 0.00 | 0.04 | 2.97 | 2.96 | 2.37 | -0.34 | 0.14 | -0.18 | 1.810 | 0.765 | 68.98 | 14.7 |
| 9.0 | 2.78 | 2.49 | 3.02 | 0.35 | -0.09 | 0.05 | 3.22 | 3.28 | 3.05 | -0.28 | 0.08 | 0.01 | 1.868 | 0.853 | 77.79 | 16.7 |
| 9.1 | 2.70 | 2.23 | 2.45 | 0.45 | -0.17 | -0.02 | 3.31 | 3.17 | 3.42 | -0.17 | 0.11 | -0.09 | 1.813 | 0.910 | 83.92 | 17.2 |
| 9.2 | 2.62 | 2.34 | 2.39 | 0.32 | -0.09 | 0.05 | 3.46 | 3.15 | 3.34 | -0.12 | 0.01 | -0.09 | 1.813 | 0.915 | 85.36 | 17.2 |
| 9.3 | 2.53 | 2.39 | 2.21 | 0.28 | -0.05 | 0.05 | 3.16 | 2.88 | 3.27 | 0.11 | -0.01 | 0.01 | 1.773 | 0.876 | 82.57 | 16.2 |
| 9.4 | 2.54 | 2.50 | 2.34 | 0.20 | -0.10 | -0.05 | 3.57 | 3.06 | 3.05 | 0.13 | -0.06 | -0.01 | 1.805 | 0.894 | 85.17 | 16.7 |
| 9.5 | 2.38 | 2.45 | 2.54 | 0.15 | -0.11 | -0.01 | 3.47 | 3.18 | 3.13 | 0.25 | -0.08 | -0.07 | 1.809 | 0.902 | 86.87 | 16.9 |
| 9.6 | 2.35 | 2.46 | 2.42 | 0.09 | 0.02 | 0.05 | 3.51 | 3.34 | 3.39 | 0.01 | -0.11 | -0.09 | 1.815 | 0.941 | 91.54 | 17.6 |
| 9.7 | 2.47 | 2.41 | 2.43 | 0.17 | -0.01 | 0.08 | 3.46 | 3.27 | 3.42 | 0.07 | 0.03 | -0.02 | 1.818 | 0.931 | 91.53 | 17.4 |
| 9.8 | 2.68 | 2.62 | 2.45 | 0.26 | -0.10 | 0.06 | 3.41 | 3.37 | 3.43 | 0.06 | -0.04 | -0.01 | 1.852 | 0.920 | 91.39 | 17.5 |
| 9.9 | 2.22 | 2.42 | 2.32 | 0.08 | 0.01 | 0.01 | 3.96 | 3.71 | 3.78 | 0.36 | -0.06 | 0.03 | 1.842 | 1.035 | 103.83 | 19.4 |
| 10.0 | 2.07 | 2.30 | 2.09 | -0.14 | -0.07 | 0.04 | 3.75 | 3.72 | 3.68 | 0.21 | -0.11 | 0.00 | 1.795 | 1.035 | 104.94 | 19.2 |
| 10.1 | 2.22 | 2.10 | 1.93 | -0.18 | 0.07 | 0.00 | 3.72 | 3.75 | 3.85 | 0.06 | -0.12 | 0.05 | 1.788 | 1.055 | 107.99 | 19.5 |
| 10.2 | 2.21 | 2.00 | 1.86 | 0.05 | 0.06 | -0.03 | 4.04 | 3.81 | 3.86 | -0.13 | -0.04 | 0.05 | 1.791 | 1.089 | 112.56 | 20.2 |
| 10.3 | 2.00 | 2.16 | 1.61 | 0.14 | 0.03 | -0.03 | 4.21 | 3.73 | 3.78 | 0.10 | -0.14 | -0.05 | 1.772 | 1.102 | 115.08 | 20.4 |
| 10.4 | 1.65 | 2.11 | 1.60 | -0.01 | 0.08 | -0.03 | 4.38 | 4.23 | 3.79 | 0.25 | 0.10 | -0.01 | 1.773 | 1.165 | 122.85 | 21.6 |
| 10.5 | 1.41 | 1.68 | 1.57 | -0.01 | -0.19 | -0.12 | 4.01 | 4.21 | 3.64 | 0.00 | -0.03 | -0.10 | 1.703 | 1.161 | 123.51 | 21.3 |
| 10.6 | 1.45 | 1.39 | 1.41 | 0.08 | 0.01 | 0.11 | 4.08 | 4.15 | 3.65 | 0.15 | -0.12 | -0.12 | 1.676 | 1.181 | 126.87 | 21.6 |
| 10.7 | 1.31 | 1.31 | 1.39 | 0.08 | 0.10 | -0.04 | 4.06 | 4.02 | 3.68 | 0.21 | -0.13 | 0.10 | 1.655 | 1.185 | 128.52 | 21.7 |
| 10.8 | 1.21 | 1.19 | 1.22 | -0.02 | 0.07 | -0.07 | 3.91 | 3.99 | 3.61 | 0.16 | -0.10 | -0.06 | 1.617 | 1.187 | 129.92 | 21.6 |
| 10.9 | 1.07 | 1.08 | 1.21 | -0.23 | 0.09 | 0.01 | 4.15 | 4.00 | 3.59 | 0.24 | -0.02 | 0.01 | 1.612 | 1.215 | 134.19 | 22.3 |
| 11.0 | 0.90 | 0.97 | 1.15 | -0.21 | 0.07 | -0.04 | 4.14 | 4.10 | 3.65 | 0.08 | 0.00 | -0.11 | 1.597 | 1.242 | 138.42 | 22.9 |
| 11.1 | 0.64 | 0.98 | 1.17 | -0.21 | 0.14 | 0.05 | 3.86 | 4.02 | 3.46 | -0.01 | -0.04 | -0.02 | 1.552 | 1.217 | 136.93 | 22.4 |
| 11.2 | 0.62 | 0.51 | 1.17 | -0.21 | 0.18 | 0.04 | 3.64 | 3.67 | 3.44 | -0.07 | 0.10 | -0.11 | 1.489 | 1.204 | 136.63 | 22.2 |
| 11.3 | 0.58 | 0.80 | 0.96 | -0.05 | 0.00 | -0.06 | 3.49 | 3.60 | 3.61 | -0.15 | 0.18 | -0.19 | 1.488 | 1.198 | 137.24 | 22.0 |
| 11.4 | 0.77 | 0.41 | 0.97 | 0.00 | -0.07 | 0.25 | 3.27 | 3.69 | 3.34 | -0.01 | 0.09 | -0.17 | 1.454 | 1.182 | 136.56 | 21.7 |
| 11.5 | 0.64 | 0.30 | 0.93 | -0.02 | -0.03 | 0.26 | 3.61 | 3.19 | 3.50 | -0.06 | 0.02 | 0.15 | 1.434 | 1.197 | 139.52 | 22.3 |
| 11.6 | 0.53 | 0.65 | 0.67 | -0.07 | 0.05 | 0.09 | 3.51 | 3.23 | 3.46 | -0.08 | 0.06 | 0.02 | 1.427 | 1.191 | 140.07 | 21.9 |
| 11.7 | 0.55 | 0.53 | 0.81 | -0.02 | 0.01 | 0.13 | 3.29 | 3.14 | 3.09 | -0.19 | 0.15 | 0.10 | 1.390 | 1.142 | 135.39 | 20.8 |
| 11.8 | 0.56 | 0.65 | 0.97 | 0.08 | -0.08 | 0.05 | 3.11 | 3.05 | 3.48 | -0.06 | -0.03 | 0.11 | 1.418 | 1.133 | 135.47 | 20.5 |
| 11.9 | 0.60 | 0.56 | 0.63 | 0.09 | -0.05 | 0.05 | 3.37 | 3.07 | 3.42 | -0.03 | 0.03 | -0.01 | 1.403 | 1.172 | 141.31 | 21.5 |
| 12.0 | 0.44 | 0.59 | 0.46 | 0.15 | -0.01 | 0.06 | 3.20 | 3.08 | 3.22 | -0.04 | -0.05 | 0.07 | 1.361 | 1.164 | 141.57 | 21.5 |
| 12.1 | 0.54 | 0.64 | 0.70 | 0.11 | -0.01 | 0.05 | 3.15 | 3.00 | 3.18 | 0.00 | -0.02 | 0.06 | 1.378 | 1.129 | 138.44 | 20.5 |
| 12.2 | 0.57 | 0.73 | 0.66 | -0.03 | 0.04 | 0.01 | 3.28 | 2.99 | 3.14 | 0.08 | 0.03 | 0.09 | 1.389 | 1.129 | 139.59 | 20.4 |
| 12.3 | 0.38 | 0.75 | 0.67 | 0.02 | -0.02 | -0.04 | 3.32 | 3.05 | 3.20 | -0.04 | 0.05 | 0.04 | 1.386 | 1.151 | 143.44 | 21.0 |
| 12.4 | 0.40 | 0.67 | 0.61 | 0.07 | -0.11 | 0.06 | 3.15 | 3.17 | 3.15 | 0.03 | 0.04 | -0.01 | 1.372 | 1.150 | 144.54 | 21.1 |
| 12.5 | 0.38 | 0.70 | 0.50 | 0.12 | -0.04 | -0.07 | 3.09 | 3.04 | 3.06 | 0.05 | -0.07 | 0.09 | 1.348 | 1.136 | 143.91 | 20.8 |
| 12.6 | 0.43 | 0.77 | 0.64 | 0.13 | 0.05 | -0.03 | 3.21 | 3.26 | 3.26 | 0.18 | 0.06 | -0.01 | 1.399 | 1.159 | 147.97 | 21.2 |
| 12.7 | 0.29 | 0.63 | 0.60 | -0.03 | -0.16 | -0.08 | 3.27 | 3.30 | 3.21 | 0.11 | 0.04 | 0.01 | 1.379 | 1.181 | 152.08 | 21.9 |
| 13.0 | 0.07 | 0.39 | 0.33 | -0.05 | 0.05 | 0.08 | 3.09 | 3.44 | 3.42 | 0.06 | -0.13 | 0.08 | 1.339 | 1.237 | 163.02 | 23.5 |
| 13.5 | -0.16 | -0.38 | -0.12 | -0.06 | 0.06 | 0.02 | 2.88 | 3.27 | 2.97 | 0.03 | 0.04 | 0.02 | 1.188 | 1.278 | 174.90 | 26.0 |
| 14.0 | -0.35 | -0.53 | -0.33 | 0.01 | -0.05 | 0.07 | 2.54 | 2.81 | 2.72 | -0.06 | 0.08 | -0.01 | 1.076 | 1.250 | 177.34 | 26.7 |
| 14.5 | -0.52 | -0.71 | -0.76 | -0.05 | -0.04 | -0.05 | 2.29 | 2.35 | 2.47 | -0.06 | -0.05 | -0.03 | 0.949 | 1.249 | 183.59 | 29.2 |
| 15.0 | -0.77 | -0.80 | -0.74 | 0.00 | 0.09 | 0.04 | 2.20 | 2.03 | 2.11 | 0.01 | -0.03 | -0.01 | 0.860 | 1.227 | 186.58 | 30.7 |
| 15.5 | -0.63 | -0.76 | -0.71 | 0.00 | 0.02 | 0.00 | 1.82 | 1.70 | 1.75 | 0.04 | 0.01 | -0.01 | 0.771 | 1.138 | 178.83 | 30.5 |
| 16.0 | -0.64 | -0.63 | -0.60 | 0.02 | 0.00 | 0.01 | 1.55 | 1.41 | 1.49 | 0.01 | 0.02 | -0.02 | 0.701 | 1.056 | 171.30 | 30.1 |
| 16.5 | -0.60 | -0.52 | -0.51 | -0.04 | 0.02 | -0.01 | 1.31 | 1.22 | 1.28 | 0.03 | -0.01 | 0.01 | 0.646 | 0.981 | 164.05 | 29.6 |
| 17.0 | -0.36 | -0.41 | -0.35 | 0.06 | -0.03 | 0.04 | 1.23 | 1.29 | 1.33 | -0.07 | 0.01 | 0.08 | 0.694 | 0.924 | 159.15 | 25.5 |
| 17.5 | -0.58 | -0.53 | -0.58 | 0.03 | -0.03 | -0.03 | 1.20 | 1.08 | 1.06 | 0.03 | -0.01 | -0.04 | 0.584 | 0.951 | 168.67 | 31.6 |
| 18.0 | -0.48 | -0.39 | -0.51 | -0.05 | 0.00 | -0.01 | 0.84 | 0.82 | 0.85 | 0.03 | 0.01 | 0.01 | 0.498 | 0.840 | 153.32 | 32.4 |
| 18.5 | -0.35 | -0.24 | -0.28 | -0.03 | 0.02 | 0.01 | 0.71 | 0.75 | 0.73 | -0.03 | 0.00 | 0.00 | 0.498 | 0.733 | 137.40 | 28.5 |
| 19.0 | -0.22 | -0.14 | -0.18 | 0.02 | 0.00 | 0.01 | 0.61 | 0.70 | 0.67 | -0.03 | 0.01 | 0.00 | 0.503 | 0.658 | 126.75 | 25.4 |
| 19.5 | -0.15 | -0.16 | -0.18 | 0.00 | 0.01 | 0.02 | 0.64 | 0.75 | 0.75 | -0.04 | 0.01 | 0.00 | 0.532 | 0.668 | 131.96 | 23.9 |
| 20.0 | -0.10 | -0.19 | -0.14 | 0.01 | -0.01 | 0.01 | 0.63 | 0.74 | 0.62 | -0.07 | 0.01 | -0.02 | 0.519 | 0.643 | 130.24 | 23.8 |
| 20.5 | -0.05 | -0.12 | -0.08 | -0.01 | 0.01 | 0.01 | 0.55 | 0.55 | 0.56 | -0.01 | 0.01 | 0.01 | 0.489 | 0.567 | 117.80 | 23.0 |
| 21.0 | -0.03 | -0.08 | -0.04 | 0.01 | 0.02 | -0.01 | 0.51 | 0.48 | 0.50 | 0.00 | 0.00 | 0.02 | 0.473 | 0.525 | 111.74 | 22.7 |
| 21.5 | -0.01 | -0.02 | 0.00 | -0.01 | 0.00 | -0.01 | 0.45 | 0.42 | 0.45 | 0.00 | 0.00 | 0.02 | 0.465 | 0.476 | 103.68 | 21.6 |
| 22.0 | 0.04 | 0.03 | 0.04 | 0.00 | 0.00 | 0.00 | 0.41 | 0.37 | 0.41 | -0.01 | 0.00 | 0.00 | 0.466 | 0.425 | 94.75 | 20.0 |
| 22.5 | 0.07 | 0.09 | 0.09 | 0.00 | 0.01 | 0.01 | 0.36 | 0.33 | 0.35 | 0.00 | 0.01 | 0.01 | 0.469 | 0.372 | 84.77 | 18.3 |
| 23.0 | 0.10 | 0.12 | 0.11 | -0.01 | 0.00 | -0.01 | 0.31 | 0.31 | 0.33 | 0.00 | 0.00 | 0.02 | 0.472 | 0.336 | 78.33 | 17.2 |
| 23.5 | 0.14 | 0.17 | 0.16 | 0.00 | 0.00 | 0.00 | 0.28 | 0.28 | 0.30 | 0.00 | 0.00 | 0.01 | 0.491 | 0.294 | 69.92 | 15.0 |
| 24.0 | 0.18 | 0.20 | 0.19 | -0.01 | 0.00 | 0.00 | 0.24 | 0.26 | 0.25 | 0.00 | 0.00 | 0.01 | 0.503 | 0.245 | 59.64 | 13.3 |
| 24.5 | 0.21 | 0.22 | 0.21 | 0.00 | -0.01 | 0.00 | 0.23 | 0.23 | 0.24 | 0.00 | 0.00 | 0.00 | 0.513 | 0.226 | 56.17 | 12.3 |
| 25.0 | 0.23 | 0.24 | 0.23 | 0.00 | 0.00 | 0.00 | 0.21 | 0.21 | 0.21 | -0.01 | 0.00 | 0.00 | 0.525 | 0.199 | 50.48 | 11.2 |

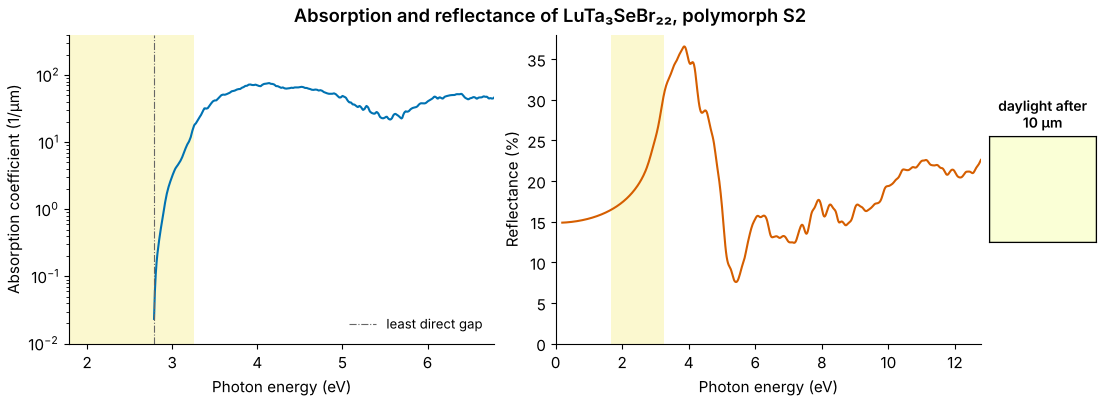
The absorption coefficient of the mean permittivity (left), and the reflectance face on as a mean over polarisations, smoothed by 0.05 eV (middle), moved up by 0.68 eV to HSE06's gap. Yellow marks the visible range. The square is the colour of daylight after 10 µm of the crystal, with no loss to reflection.

Daylight that has passed 10 µm of the crystal has the CIELAB coordinates L* 100, a* -11, b* 21, which is yellow-green. With no shift it has L* 60, a* 78, b* 102, which is orange. Daylight and the eye are the CIE's standards, D65 and the observer of 1931.

These are the most prominent peaks of the mean ε₂ between bands below 13 eV, after smoothing by 0.1 eV. The shares are those of the transitions within 0.25 eV of each, by the shells on which they start and end.

| Energy (eV) | ε₂ | Largest shares |
| --- | --- | --- |
| 3.80 | 9.10 | Br p → Ta d 51%, Br p → Br p 28% and Br p → Se p 13% |
| 6.24 | 2.83 | Br p → Ta d 41%, Br p → Lu d 24% and Br p → Br p 19% |
| 10.44 | 3.97 | Br p → Br d 29%, Br p → Br p 23% and Br p → Br s 11% |

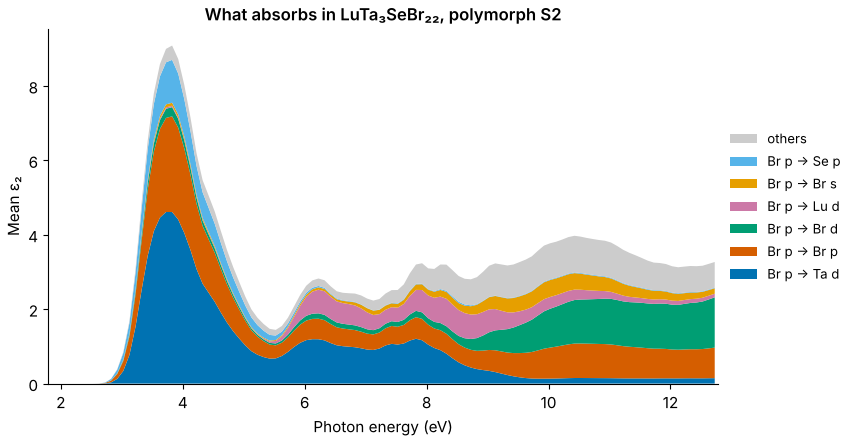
The mean ε₂, moved up by 0.68 eV to HSE06's gap, smoothed by 0.1 eV and split by the shells on which its transitions start and end. The shares are those at the coarser mesh's points, by the states' weights in the atoms' spheres.

#### Energy loss and films

A fast electron loses energy in proportion to −Im(1/ε), which peaks at a plasmon, where ε₁ passes through zero. A peak at which ε₁ stays far from zero comes from transitions between bands, and the main plasmon can lie above the range shown. Local fields, which are left out, move such peaks, and transitions above 30 eV count here only by their static part. The curve is highest near the end of its range, and isn't reliable there, since local fields can damp such a rise strongly and the calculated bands are running out.

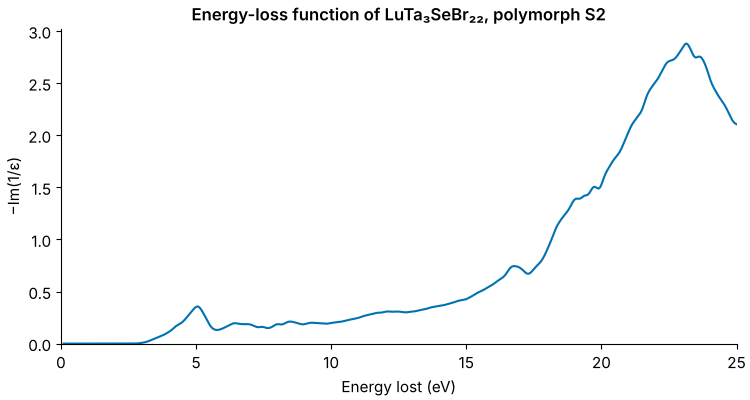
The loss function of the mean permittivity, as fast electrons would see it at small angles, moved up by 0.68 eV to HSE06's gap, smoothed by 0.1 eV.

| Peak (eV) | −Im(1/ε) | ε₁ there | ε₂ there |
| --- | --- | --- | --- |
| 23.14 | 2.88 | 0.12 | 0.29 |

A free-standing film of thickness d passes the share |(1 − r²) e^(iδ) / (1 − r² e^(2iδ))|² of the light, with r = (√ε − 1)/(√ε + 1) and δ = 2π √ε d/λ. The table gives it in %, for the mean permittivity.

| Wavelength (nm) | 50 nm | 200 nm | 1000 nm |
| --- | --- | --- | --- |
| 193 | 8.0 | 0.0 | 0.0 |
| 248 | 9.1 | 0.0 | 0.0 |
| 355 | 6.8 | 0.0 | 0.0 |
| 405 | 44.7 | 26.9 | 0.6 |
| 486 | 44.7 | 77.7 | 68.7 |
| 589 | 50.4 | 56.1 | 54.8 |
| 656 | 54.7 | 50.4 | 56.7 |
| 1064 | 74.2 | 87.3 | 60.4 |
| 1550 | 85.6 | 56.1 | 97.1 |
| 2500 | 93.9 | 59.4 | 79.4 |

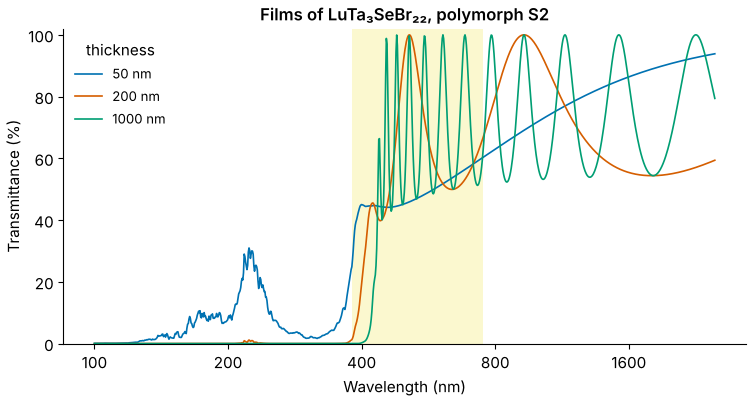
The transmittance of free-standing films of fine grains, with their interference fringes, moved up by 0.68 eV to HSE06's gap. Yellow marks the visible range.

#### Refractive index

Under the gap the principal indices are the roots of the tensor's eigenvalues, and the birefringence is the greatest less the least. The lattice's part, which lowers the index in the infrared, is left out.

| Wavelength (nm) | Least | Middle | Greatest | Mean | Birefringence |
| --- | --- | --- | --- | --- | --- |
| 486 | 2.486 | 2.559 | 2.813 | 2.619 | 0.327 |
| 589 | 2.358 | 2.415 | 2.594 | 2.456 | 0.236 |
| 656 | 2.318 | 2.371 | 2.530 | 2.406 | 0.212 |
| 1064 | 2.234 | 2.278 | 2.401 | 2.304 | 0.168 |
| 1550 | 2.211 | 2.252 | 2.368 | 2.277 | 0.157 |
| 2500 | 2.199 | 2.239 | 2.351 | 2.263 | 0.151 |
| 5000 | 2.194 | 2.234 | 2.343 | 2.257 | 0.149 |

The Abbe number is (n₅₈₉ − 1)/(n₄₈₆ − n₆₅₆) = 1.4559/0.21317 = 7. Infrared phonons and excitons, which are missing, would both lower it.

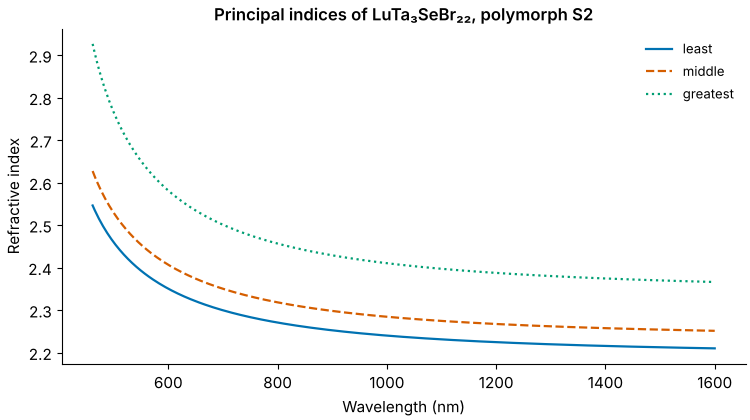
The three principal refractive indices where the crystal doesn't absorb by direct transitions, moved up by 0.68 eV to HSE06's gap. The lattice's part is left out.

Up to 2.09 eV the mean permittivity fits Sellmeier's form n² = 2.8081 + 2.2798 λ²/(λ² − 0.10221), with λ in µm, and misses by 3.8e-04 as a root mean square. From it come the group index, n − λ dn/dλ, and the dispersion of the group velocity, λ³/(2πc²) d²n/dλ². The lattice's part, which turns the dispersion negative in the infrared, is left out.

| Wavelength (nm) | Index | Group index | Dispersion (fs²/mm) |
| --- | --- | --- | --- |
| 656 | 2.408 | 2.795 | 1836 |
| 1064 | 2.305 | 2.413 | 681 |
| 1550 | 2.278 | 2.324 | 402 |
| 2500 | 2.264 | 2.281 | 230 |

#### Excitons

The gap is indirect, so this is the exciton between the two band edges, and not the one that light makes directly. The band structure's run gave the edges' curvatures along x, y and z, as inverse masses in units of the free electron's: 0.262, 0.289, 0.168 for holes and 0.304, 0.567, 0.000 for electrons. Their means are 0.240 and 0.290, so the reduced mass is μ = 1/(0.240 + 0.290) = 1.887. With the electronic permittivity ε = 5.09, the hydrogen model binds an exciton by 13.606 eV × μ/ε² = 992 meV, at a radius of 0.529 Å × ε/μ = 1.4 Å. That radius is under 8 Å, the least at which the model is trusted here, so the number only says that the exciton is tightly bound.

#### As a solar absorber

A film of thickness d with a mirror behind it absorbs the share 1 − exp(−2αd) of each energy in the standard spectrum AM1.5G (ASTM G173, 1000 W/m²), which gives its short-circuit current J. Its dark current is taken as the emission of a perfect absorber with its gap of 2.7294 eV, without spin–orbit coupling, at 300 K: J₀ = 2πq (kT)³ (x² + 2x + 2) exp(−x)/(h³c²) = 4.37e-40 mA/cm², with q the electron's charge and x the gap over kT. So a weak edge lowers the current, and isn't allowed to raise the open-circuit voltage, V = kT ln(J/J₀ + 1)/q. The efficiency is the greatest power on the diode's curve, J × V × the fill factor, over the sunlight's. All the sunlight above the gap would give 3.7 mA/cm² and 8.3%, which is Shockley and Queisser's limit. Defects, reflection and transport are left out.

| Thickness (nm) | J (mA/cm²) | Share of the light above the gap (%) | V (V) | Fill factor | Efficiency (%) |
| --- | --- | --- | --- | --- | --- |
| 50 | 1.45 | 39 | 2.352 | 0.940 | 3.2 |
| 100 | 1.80 | 48 | 2.358 | 0.940 | 4.0 |
| 200 | 2.15 | 58 | 2.363 | 0.940 | 4.8 |
| 500 | 2.54 | 68 | 2.367 | 0.940 | 5.7 |
| 1000 | 2.76 | 74 | 2.369 | 0.940 | 6.1 |
| 2000 | 2.92 | 79 | 2.371 | 0.940 | 6.5 |
| 5000 | 3.08 | 83 | 2.372 | 0.940 | 6.9 |

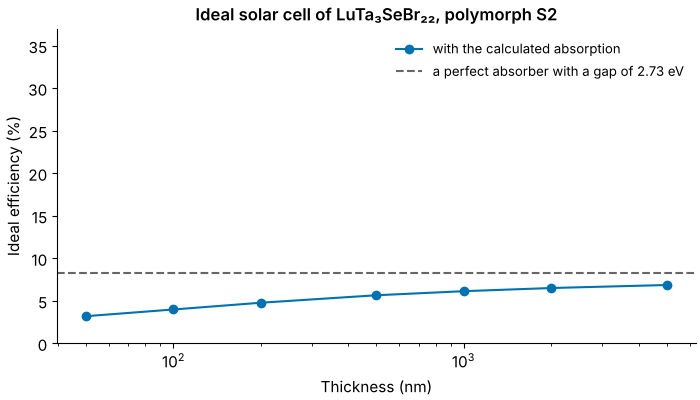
An ideal solar cell's efficiency against the film's thickness, with two passes of the light and a perfect absorber's dark current.

#### Error bars

Each value was found again from the coarser mesh's spectrum, and with the gap raised by its own error bar. Its error bar is the root of the sum of the two changes' squares. That covers the sampling of the Brillouin zone alone. The last column has each value with r²SCAN+rVV10's own gap, and so shows how much it hangs on the functional. Neither covers excitons, local fields or the lattice's motion.

|  | Finer mesh | Coarser mesh | Gap raised by its error bar | ± | With no shift |
| --- | --- | --- | --- | --- | --- |
| Mean electronic permittivity after the shift | 5.087 | 5.141 | 5.085 | 0.054 | 5.653 |
| Least principal permittivity | 4.805 | 4.844 | 4.803 | 0.039 | 5.294 |
| Greatest principal permittivity | 5.477 | 5.559 | 5.474 | 0.082 | 6.152 |
| Mean index at 589 nm | 2.4559 | 2.4703 | 2.4548 | 0.0144 | – |
| Birefringence at 589 nm without local fields | 0.2359 | 0.2475 | 0.2355 | 0.0116 | – |
| Abbe number | 6.8 | 6.8 | 6.9 | 0.0 | – |
| Energy at which absorption first reaches 1 per µm (eV) | 2.903 | 2.923 | 2.907 | 0.020 | 2.244 |
| Absorption 0.5 eV above the least direct gap (1/µm) | 19.85 | 21.18 | 19.85 | 1.33 | 15.61 |
| Absorption 1 eV above the least direct gap (1/µm) | 61.97 | 60.51 | 61.84 | 1.46 | 50.22 |
| Ideal solar efficiency of a 500 nm film (%) | 5.66 | 5.38 | 5.62 | 0.28 | 16.39 |
| Ideal solar efficiency of a 2 µm film (%) | 6.51 | 6.23 | 6.46 | 0.28 | 18.29 |
| Solar limit of a perfect absorber with the same gap (%) | 8.30 | 8.30 | 8.24 | 0.06 | 21.66 |
| Reflectance at 589 nm (%) | 17.73 | 17.94 | 17.72 | 0.20 | 22.64 |

The error bar of HSE06's gaps is the 0.0034 eV between its two meshes, and covers the mesh alone.

#### Limits

The least gap is 0.06 eV under the least direct one, and absorption between the two, which needs a phonon, is left out.

HSE06's own direct gap is as low as 2.74 eV at its few points, so the single shift's 2.79 eV is too high.

The shift rests on HSE06. Another hybrid can give another gap, which the error bars don't cover.

The exciton's radius is too small for the hydrogen model, so its binding is only a rough size.

Local fields differ between the axes, so they can change the birefringence by far more than its error bar here. A self-consistent response to a field includes them, and this spectrum doesn't.

HSE06's gap may not have fully settled, since a run with more cycles gives a slightly different one. The error bars don't cover that.





Further known sources of error: the limited number of empty bands.

## The gap against temperature of LuTa3SeBr22 in polymorph S2

Structure: S2 (P1), 27 atoms

Atoms move even at 0 K, and that moves the band edges. The shift is found here by freezing the motion. In a supercell every phonon is given its root mean square amplitude at a temperature, with a random sign, and DFT gives the levels of that one arrangement. Each pattern of signs is calculated forward and reversed, which cancels every term that is odd in the displacements, and several patterns show how much is left of the cross terms between modes. The same signs serve at every temperature. Freezing the atoms is sound between levels that lie far more than a phonon's energy apart, and is rough for closer ones.

The levels are from VASP with r²SCAN+rVV10 at a cutoff of 500 eV. The density is summed at the one wave vector (¼, ¼, ¼) of the supercell, which can split degenerate levels a little, and the wave vectors of the band edges are added with no weight. The weighted point alone sets the Fermi level, so the occupations that VASP prints at the others mean nothing, and the edges are found by counting bands. Only differences from the same supercell at rest are used. A single edge's shift is measured from the cell's mean electrostatic potential, and only the gap's is free of that reference.

### The supercells and their phonons

A displaced supercell samples only the phonons whose waves fit it, so it should be wide in every direction. Among the multiples of the cell of its size, the roundest was taken, and a smaller one to show how much the size matters.

| Supercell | Atoms | Rows, in the cell's vectors | Lengths (Å) | Volume (Å³) |
| --- | --- | --- | --- | --- |
| Main | 81 | −1 −1 0; −2 1 0; 0 0 −1 | 11.74, 11.85, 19.91 | 2533 |
| Small | 27 | 1 0 0; 0 1 0; 0 0 1 | 6.59, 7.20, 19.91 | 844 |

The phonons come from PET-MAD, a potential learned from r²SCAN, which is the one meant here unless another is named, by displacements of 0.02 Å at DFT's lattice. Its atoms were first relaxed, and moved by at most 0.050 Å. The modes are then laid on DFT's own positions. The main supercell has 240 modes besides the translations, all real. Their frequencies in THz are:

```
0.51 0.55 0.61 0.63 0.73 0.73 0.79 0.79 0.87 0.89 0.91 0.91 0.94 0.94 0.96 0.96
1.02 1.02 1.03 1.03 1.05 1.05 1.07 1.07 1.08 1.08 1.08 1.12 1.12 1.13 1.17 1.17
1.26 1.26 1.29 1.29 1.31 1.31 1.36 1.38 1.38 1.39 1.42 1.42 1.43 1.46 1.46 1.48
1.54 1.54 1.54 1.57 1.58 1.58 1.60 1.61 1.61 1.66 1.66 1.66 1.74 1.77 1.77 1.88
1.91 1.91 1.99 2.01 2.01 2.03 2.05 2.05 2.08 2.10 2.10 2.12 2.12 2.16 2.20 2.20
2.21 2.25 2.25 2.25 2.31 2.31 2.33 2.35 2.35 2.41 2.41 2.41 2.45 2.45 2.47 2.51
2.51 2.56 2.56 2.56 2.59 2.60 2.62 2.64 2.64 2.69 2.69 2.71 2.81 2.91 2.91 2.92
2.92 2.96 2.96 2.98 3.02 3.09 3.09 3.13 3.15 3.15 3.17 3.17 3.17 3.27 3.28 3.28
3.29 3.31 3.33 3.33 3.34 3.35 3.35 3.37 3.37 3.39 3.39 3.41 3.43 3.44 3.44 3.46
3.46 3.48 3.48 3.59 3.59 3.59 3.62 3.62 3.69 3.72 3.81 3.84 3.84 3.92 3.92 4.02
4.08 4.08 4.17 4.17 4.22 4.23 4.27 4.27 4.36 4.36 4.40 4.40 4.42 4.44 4.44 4.48
4.54 4.54 4.62 4.81 4.86 4.88 4.89 4.89 4.96 4.96 5.11 5.11 5.15 5.24 5.24 5.33
5.42 5.45 5.45 6.05 6.47 6.47 6.48 6.52 6.52 6.55 6.55 6.57 6.57 6.58 6.62 6.98
6.99 7.08 7.08 7.11 7.18 7.18 7.19 7.23 7.31 7.31 7.42 7.42 7.45 7.48 7.48 7.49
7.59 7.59 7.63 7.66 7.66 7.69 7.70 7.70 7.75 7.75 7.81 7.82 7.82 7.93 8.03 8.03
```

A mode of angular frequency ω has the mean square amplitude σ² = (ħ/2ω) coth(ħω/2kT), in coordinates weighted by the square root of the mass. Summed over the modes, that gives each element's root mean square displacement along one axis, in pm:

| T (K) | Se | Br | Lu | Ta |
| --- | --- | --- | --- | --- |
| 0 | 4.3 | 5.2 | 3.9 | 3.6 |
| 75 | 6.3 | 7.9 | 6.4 | 6.0 |
| 150 | 8.5 | 10.8 | 8.8 | 8.2 |
| 300 | 11.8 | 15.2 | 12.4 | 11.5 |
| 600 | 16.6 | 21.4 | 17.5 | 16.2 |

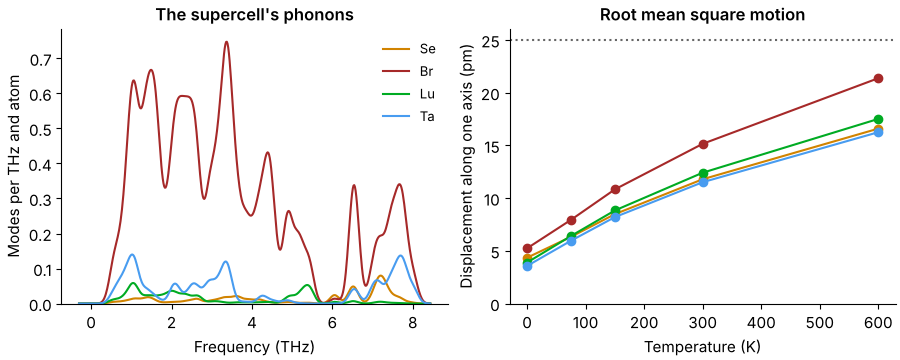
The phonons from which the supercell of 81 atoms is displaced, divided among the elements by their shares of each mode's kinetic energy (left), and each element's harmonic motion (right). Temperatures at which any element passes the dotted line aren't used.

Harmonic motion is taken as a guide only up to 25 pm, and the supercells are displaced as at 0, 300 and 600 K.

### The main supercell, of 81 atoms

At rest its 672 electrons fill 336 bands. VASP's settings, its cycles and its levels round the gap were:

```
ENCUT = 500
EDIFF = 2.4299999999999998e-05
NBANDS = 409
ISMEAR = 0
SIGMA = 0.02
METAGGA = R2SCAN
LUSE_VDW = True
BPARAM = 11.95
CPARAM = 0.0093
ISYM = -1
```

```
       N       E                     dE             d eps       ncg     rms          rms(c)
DAV:   1    -0.155706559906E+04   -0.15571E+04   -0.16521E+01  2640   0.940E+00    0.112E+02
DAV:   2    -0.155664812998E+04    0.41747E+00   -0.12270E+00  3555   0.289E+00    0.670E+01
DAV:   3    -0.155686096418E+04   -0.21283E+00   -0.40998E-01  2970   0.188E+00    0.938E+00
DAV:   4    -0.155665061887E+04    0.21035E+00   -0.15435E-01  2820   0.112E+00    0.138E+00
DAV:   5    -0.155666289624E+04   -0.12277E-01   -0.60448E-02  3255   0.496E-01    0.830E-01
DAV:   6    -0.155666305636E+04   -0.16012E-03   -0.57479E-03  3480   0.191E-01    0.193E-01
DAV:   7    -0.155666310745E+04   -0.51090E-04   -0.65123E-04  3660   0.153E-01    0.150E-01
DAV:   8    -0.155666313529E+04   -0.27837E-04   -0.16062E-04  2715   0.613E-02    0.397E-02
DAV:   9    -0.155666315669E+04   -0.21405E-04   -0.78166E-05  1620   0.212E-02    0.260E-02
DAV:  10    -0.155666316309E+04   -0.64009E-05   -0.18042E-05  1620   0.322E-02    0.104E-02
DAV:  11    -0.155666317178E+04   -0.86871E-05   -0.11292E-05  1530   0.697E-03    0.547E-03
DAV:  12    -0.155666317421E+04   -0.24311E-05   -0.27788E-06  1395   0.948E-03
   1 F= -.15566632E+04 E0= -.15566632E+04  d E =-.516216E-35
```

```
 k-point     2 :      -0.5000   -0.2500   -0.5000
  band No.  band energies     occupation
    331      -0.1977      2.00000
    332      -0.1668      2.00000
    333      -0.1618      2.00000
    334      -0.1478      2.00000
    335      -0.1348      2.00000
    336      -0.0880      2.00000
    337       2.0859      0.00000
    338       2.1233      0.00000
    339       2.1797      0.00000
    340       2.2882      0.00000
    341       2.3062      0.00000
    342       2.3191      0.00000
 k-point     3 :       0.0000    0.0000    0.0000
  band No.  band energies     occupation
    331      -0.2143      2.00000
    332      -0.2036      2.00000
    333      -0.2036      2.00000
    334      -0.1951      2.00000
    335      -0.1747      2.00000
    336      -0.1404      2.00000
    337       1.9708      0.00000
    338       2.2316      0.00000
    339       2.2316      0.00000
    340       2.2887      0.00000
    341       2.2887      0.00000
    342       2.2968      0.00000
```
The first 24 valence levels, from the gap outwards: −0.0880 −0.1348 −0.1478 −0.1618 −0.1668 −0.1977 −0.2098 −0.2377 −0.2606 −0.2641 −0.2656 −0.2837 −0.2913 −0.3100 −0.3102 −0.3382 −0.3494 −0.3659 −0.3747 −0.3781 −0.4005 −0.4073 −0.4107 −0.4377

In the supercell's zone the valence edge lies at (−0.5, −0.25, −0.5), and the conduction edge at Γ. The gap at rest is 1.9708 − (−0.0880) = 2.0588 eV, the energy is −1556.6632 eV, and the root mean square force 0.011 eV/Å.

Vibrations mix levels that are closer than a phonon's energy, which here reaches 33 meV. So each edge is followed as the mean of a group of levels, cut off at the widest spacing that starts within 35 meV of the edge and ends beyond 35 meV. That is one level for the valence edge, at −0.0880 eV, and one level for the conduction edge, at 1.9708 eV. Their separation at rest is 2.0588 eV, and its change is taken as the gap's shift.

#### Main supercell at 0 K

Pattern 1, forward: 12 cycles, energy −1555.7718 eV, root mean square force 0.303 eV/Å.

```
 k-point     2 :      -0.5000   -0.2500   -0.5000
  band No.  band energies     occupation
    331      -0.1000      2.00000
    332      -0.0841      2.00000
    333      -0.0686      2.00000
    334      -0.0440      2.00000
    335      -0.0214      2.00000
    336       0.0439      2.00000
    337       1.8595      0.00000
    338       1.9634      0.00000
    339       2.0677      0.00000
    340       2.1892      0.00000
    341       2.2652      0.00000
    342       2.2877      0.00000
 k-point     3 :       0.0000    0.0000    0.0000
  band No.  band energies     occupation
    331      -0.1264      2.00000
    332      -0.1229      2.00000
    333      -0.0911      2.00000
    334      -0.0699      2.00000
    335      -0.0562      2.00000
    336      -0.0084      2.00000
    337       1.7680      0.00000
    338       2.0308      0.00000
    339       2.1264      0.00000
    340       2.1908      0.00000
    341       2.2470      0.00000
    342       2.3102      0.00000
```
The first 24 valence levels, from the gap outwards: 0.0439 −0.0214 −0.0440 −0.0686 −0.0841 −0.1000 −0.1365 −0.1623 −0.1859 −0.1945 −0.2260 −0.2340 −0.2591 −0.2815 −0.3019 −0.3106 −0.3252 −0.3370 −0.3481 −0.3676 −0.3816 −0.3948 −0.4079 −0.4219

Pattern 1, reversed: 12 cycles, energy −1555.7778 eV, root mean square force 0.294 eV/Å.

```
 k-point     2 :      -0.5000   -0.2500   -0.5000
  band No.  band energies     occupation
    331      -0.1758      2.00000
    332      -0.1588      2.00000
    333      -0.1370      2.00000
    334      -0.1099      2.00000
    335      -0.1002      2.00000
    336      -0.0658      2.00000
    337       2.1865      0.00000
    338       2.1918      0.00000
    339       2.2342      0.00000
    340       2.2592      0.00000
    341       2.2720      0.00000
    342       2.3040      0.00000
 k-point     3 :       0.0000    0.0000    0.0000
  band No.  band energies     occupation
    331      -0.1890      2.00000
    332      -0.1676      2.00000
    333      -0.1532      2.00000
    334      -0.1274      2.00000
    335      -0.1105      2.00000
    336      -0.0694      2.00000
    337       2.1267      0.00000
    338       2.1900      0.00000
    339       2.2257      0.00000
    340       2.2517      0.00000
    341       2.2764      0.00000
    342       2.2985      0.00000
```
The first 24 valence levels, from the gap outwards: −0.0658 −0.1002 −0.1099 −0.1370 −0.1588 −0.1758 −0.1818 −0.1942 −0.2050 −0.2322 −0.2414 −0.2551 −0.2697 −0.2924 −0.3031 −0.3237 −0.3329 −0.3443 −0.3519 −0.3813 −0.3903 −0.4055 −0.4142 −0.4342

Pattern 2, forward: 12 cycles, energy −1555.7565 eV, root mean square force 0.307 eV/Å.

```
 k-point     2 :      -0.5000   -0.2500   -0.5000
  band No.  band energies     occupation
    331      -0.1529      2.00000
    332      -0.1311      2.00000
    333      -0.1013      2.00000
    334      -0.0927      2.00000
    335      -0.0603      2.00000
    336      -0.0106      2.00000
    337       1.9941      0.00000
    338       2.0740      0.00000
    339       2.1717      0.00000
    340       2.2645      0.00000
    341       2.3010      0.00000
    342       2.3156      0.00000
 k-point     3 :       0.0000    0.0000    0.0000
  band No.  band energies     occupation
    331      -0.1559      2.00000
    332      -0.1520      2.00000
    333      -0.1271      2.00000
    334      -0.1149      2.00000
    335      -0.0989      2.00000
    336      -0.0595      2.00000
    337       1.9080      0.00000
    338       2.1629      0.00000
    339       2.2418      0.00000
    340       2.2638      0.00000
    341       2.2829      0.00000
    342       2.2985      0.00000
```
The first 24 valence levels, from the gap outwards: −0.0106 −0.0603 −0.0927 −0.1013 −0.1311 −0.1529 −0.1727 −0.1930 −0.2109 −0.2196 −0.2309 −0.2548 −0.2713 −0.2874 −0.2965 −0.3140 −0.3208 −0.3427 −0.3663 −0.3695 −0.3875 −0.4004 −0.4073 −0.4226

Pattern 2, reversed: 12 cycles, energy −1555.7903 eV, root mean square force 0.287 eV/Å.

```
 k-point     2 :      -0.5000   -0.2500   -0.5000
  band No.  band energies     occupation
    331      -0.1562      2.00000
    332      -0.1413      2.00000
    333      -0.1164      2.00000
    334      -0.1032      2.00000
    335      -0.0827      2.00000
    336      -0.0383      2.00000
    337       2.0370      0.00000
    338       2.1940      0.00000
    339       2.2184      0.00000
    340       2.2533      0.00000
    341       2.2802      0.00000
    342       2.3189      0.00000
 k-point     3 :       0.0000    0.0000    0.0000
  band No.  band energies     occupation
    331      -0.1598      2.00000
    332      -0.1418      2.00000
    333      -0.1297      2.00000
    334      -0.1121      2.00000
    335      -0.0986      2.00000
    336      -0.0691      2.00000
    337       1.9740      0.00000
    338       2.2255      0.00000
    339       2.2457      0.00000
    340       2.2641      0.00000
    341       2.2764      0.00000
    342       2.2968      0.00000
```
The first 24 valence levels, from the gap outwards: −0.0383 −0.0827 −0.1032 −0.1164 −0.1413 −0.1562 −0.1672 −0.1848 −0.2096 −0.2234 −0.2381 −0.2524 −0.2649 −0.2830 −0.3006 −0.3104 −0.3272 −0.3538 −0.3669 −0.3763 −0.3911 −0.4062 −0.4178 −0.4297

Pattern 3, forward: 12 cycles, energy −1555.7809 eV, root mean square force 0.299 eV/Å.

```
 k-point     2 :      -0.5000   -0.2500   -0.5000
  band No.  band energies     occupation
    331      -0.1362      2.00000
    332      -0.1219      2.00000
    333      -0.1051      2.00000
    334      -0.0718      2.00000
    335      -0.0170      2.00000
    336       0.0629      2.00000
    337       2.0561      0.00000
    338       2.1330      0.00000
    339       2.1966      0.00000
    340       2.2762      0.00000
    341       2.3058      0.00000
    342       2.3405      0.00000
 k-point     3 :       0.0000    0.0000    0.0000
  band No.  band energies     occupation
    331      -0.1610      2.00000
    332      -0.1277      2.00000
    333      -0.1012      2.00000
    334      -0.0831      2.00000
    335      -0.0580      2.00000
    336       0.0202      2.00000
    337       1.9649      0.00000
    338       2.1997      0.00000
    339       2.2526      0.00000
    340       2.2759      0.00000
    341       2.2835      0.00000
    342       2.3069      0.00000
```
The first 24 valence levels, from the gap outwards: 0.0629 −0.0170 −0.0718 −0.1051 −0.1219 −0.1362 −0.1544 −0.1792 −0.1888 −0.2128 −0.2302 −0.2401 −0.2474 −0.2763 −0.2832 −0.3098 −0.3186 −0.3404 −0.3530 −0.3731 −0.3772 −0.3975 −0.4099 −0.4304

Pattern 3, reversed: 12 cycles, energy −1555.7672 eV, root mean square force 0.299 eV/Å.

```
 k-point     2 :      -0.5000   -0.2500   -0.5000
  band No.  band energies     occupation
    331      -0.1840      2.00000
    332      -0.1529      2.00000
    333      -0.1438      2.00000
    334      -0.1150      2.00000
    335      -0.0935      2.00000
    336      -0.0619      2.00000
    337       2.0758      0.00000
    338       2.1193      0.00000
    339       2.1602      0.00000
    340       2.2370      0.00000
    341       2.2594      0.00000
    342       2.2777      0.00000
 k-point     3 :       0.0000    0.0000    0.0000
  band No.  band energies     occupation
    331      -0.1824      2.00000
    332      -0.1763      2.00000
    333      -0.1551      2.00000
    334      -0.1421      2.00000
    335      -0.1316      2.00000
    336      -0.0531      2.00000
    337       1.9678      0.00000
    338       2.1950      0.00000
    339       2.2232      0.00000
    340       2.2330      0.00000
    341       2.2592      0.00000
    342       2.2726      0.00000
```
The first 24 valence levels, from the gap outwards: −0.0619 −0.0935 −0.1150 −0.1438 −0.1529 −0.1840 −0.1897 −0.2082 −0.2245 −0.2384 −0.2530 −0.2636 −0.2789 −0.2876 −0.3000 −0.3142 −0.3444 −0.3569 −0.3629 −0.3817 −0.3933 −0.4194 −0.4320 −0.4507

| Pattern | Separation, forward (eV) | Reversed (eV) | Their mean (eV) | Less that at rest (meV) | Valence edge's shift (meV) | Conduction edge's shift (meV) |
| --- | --- | --- | --- | --- | --- | --- |
| 1 | 1.7241 | 2.1925 | 1.9583 | −100.5 | +77.0 | −23.4 |
| 2 | 1.9186 | 2.0123 | 1.9654 | −93.4 | +63.5 | −29.8 |
| 3 | 1.9020 | 2.0297 | 1.9659 | −93.0 | +88.5 | −4.5 |

The mean shift of the gap is −95.6 meV, with a standard error of 2.5 meV over the 3 patterns.

#### Main supercell at 300 K

Pattern 1, forward: 12 cycles, energy −1553.2519 eV, root mean square force 0.468 eV/Å.

```
 k-point     2 :      -0.5000   -0.2500   -0.5000
  band No.  band energies     occupation
    331       0.0170      2.00000
    332       0.0695      2.00000
    333       0.0910      2.00000
    334       0.1120      2.00000
    335       0.1620      2.00000
    336       0.2888      2.00000
    337       1.7219      0.00000
    338       1.7991      0.00000
    339       1.9369      0.00000
    340       2.1255      0.00000
    341       2.1359      0.00000
    342       2.2428      0.00000
 k-point     3 :       0.0000    0.0000    0.0000
  band No.  band energies     occupation
    331      -0.0123      2.00000
    332       0.0733      2.00000
    333       0.0878      2.00000
    334       0.1049      2.00000
    335       0.1245      2.00000
    336       0.2689      2.00000
    337       1.6209      0.00000
    338       1.8922      0.00000
    339       1.9605      0.00000
    340       2.1174      0.00000
    341       2.1827      0.00000
    342       2.2394      0.00000
```
The first 24 valence levels, from the gap outwards: 0.2888 0.1620 0.1120 0.0910 0.0695 0.0170 −0.0084 −0.0339 −0.0663 −0.0758 −0.1271 −0.1405 −0.1725 −0.2027 −0.2269 −0.2435 −0.2740 −0.2894 −0.3023 −0.3132 −0.3288 −0.3498 −0.3730 −0.3790

Pattern 1, reversed: 12 cycles, energy −1553.2866 eV, root mean square force 0.449 eV/Å.

```
 k-point     2 :      -0.5000   -0.2500   -0.5000
  band No.  band energies     occupation
    331      -0.0651      2.00000
    332      -0.0331      2.00000
    333      -0.0053      2.00000
    334       0.0087      2.00000
    335       0.0849      2.00000
    336       0.2862      2.00000
    337       2.0692      0.00000
    338       2.1623      0.00000
    339       2.1745      0.00000
    340       2.2061      0.00000
    341       2.2424      0.00000
    342       2.2665      0.00000
 k-point     3 :       0.0000    0.0000    0.0000
  band No.  band energies     occupation
    331      -0.0644      2.00000
    332      -0.0470      2.00000
    333      -0.0155      2.00000
    334       0.0129      2.00000
    335       0.0988      2.00000
    336       0.2768      2.00000
    337       2.0720      0.00000
    338       2.1487      0.00000
    339       2.1752      0.00000
    340       2.1910      0.00000
    341       2.2107      0.00000
    342       2.2518      0.00000
```
The first 24 valence levels, from the gap outwards: 0.2862 0.0849 0.0087 −0.0053 −0.0331 −0.0651 −0.0765 −0.0956 −0.1005 −0.1376 −0.1634 −0.1882 −0.1952 −0.2093 −0.2323 −0.2435 −0.2632 −0.2795 −0.2992 −0.3201 −0.3284 −0.3601 −0.3642 −0.3857

Pattern 2, forward: 12 cycles, energy −1553.2267 eV, root mean square force 0.478 eV/Å.

```
 k-point     2 :      -0.5000   -0.2500   -0.5000
  band No.  band energies     occupation
    331      -0.0581      2.00000
    332      -0.0153      2.00000
    333       0.0121      2.00000
    334       0.0250      2.00000
    335       0.0772      2.00000
    336       0.1372      2.00000
    337       1.8924      0.00000
    338       2.0047      0.00000
    339       2.2139      0.00000
    340       2.2489      0.00000
    341       2.2733      0.00000
    342       2.3189      0.00000
 k-point     3 :       0.0000    0.0000    0.0000
  band No.  band energies     occupation
    331      -0.0693      2.00000
    332      -0.0271      2.00000
    333      -0.0135      2.00000
    334       0.0348      2.00000
    335       0.0597      2.00000
    336       0.0913      2.00000
    337       1.8421      0.00000
    338       2.1162      0.00000
    339       2.2389      0.00000
    340       2.2535      0.00000
    341       2.2635      0.00000
    342       2.3020      0.00000
```
The first 24 valence levels, from the gap outwards: 0.1372 0.0772 0.0250 0.0121 −0.0153 −0.0581 −0.0985 −0.1109 −0.1237 −0.1442 −0.1560 −0.1950 −0.2091 −0.2185 −0.2262 −0.2545 −0.2689 −0.2901 −0.2979 −0.3080 −0.3262 −0.3395 −0.3626 −0.3703

Pattern 2, reversed: 12 cycles, energy −1553.3246 eV, root mean square force 0.444 eV/Å.

```
 k-point     2 :      -0.5000   -0.2500   -0.5000
  band No.  band energies     occupation
    331      -0.0531      2.00000
    332      -0.0184      2.00000
    333       0.0108      2.00000
    334       0.0312      2.00000
    335       0.0532      2.00000
    336       0.1074      2.00000
    337       1.9363      0.00000
    338       2.0884      0.00000
    339       2.2029      0.00000
    340       2.2180      0.00000
    341       2.2571      0.00000
    342       2.2675      0.00000
 k-point     3 :       0.0000    0.0000    0.0000
  band No.  band energies     occupation
    331      -0.0613      2.00000
    332      -0.0153      2.00000
    333       0.0044      2.00000
    334       0.0316      2.00000
    335       0.0766      2.00000
    336       0.0962      2.00000
    337       1.8970      0.00000
    338       2.1040      0.00000
    339       2.1994      0.00000
    340       2.2329      0.00000
    341       2.2541      0.00000
    342       2.2601      0.00000
```
The first 24 valence levels, from the gap outwards: 0.1074 0.0532 0.0312 0.0108 −0.0184 −0.0531 −0.0728 −0.1117 −0.1228 −0.1477 −0.1675 −0.1819 −0.2056 −0.2296 −0.2535 −0.2640 −0.2742 −0.2910 −0.3120 −0.3280 −0.3475 −0.3636 −0.3766 −0.4063

Pattern 3, forward: 12 cycles, energy −1553.3926 eV, root mean square force 0.441 eV/Å.

```
 k-point     2 :      -0.5000   -0.2500   -0.5000
  band No.  band energies     occupation
    331      -0.0484      2.00000
    332      -0.0361      2.00000
    333      -0.0045      2.00000
    334       0.0141      2.00000
    335       0.1277      2.00000
    336       0.2038      2.00000
    337       1.9394      0.00000
    338       2.0937      0.00000
    339       2.2153      0.00000
    340       2.2284      0.00000
    341       2.2631      0.00000
    342       2.2872      0.00000
 k-point     3 :       0.0000    0.0000    0.0000
  band No.  band energies     occupation
    331      -0.0769      2.00000
    332      -0.0211      2.00000
    333       0.0112      2.00000
    334       0.0290      2.00000
    335       0.0925      2.00000
    336       0.1786      2.00000
    337       1.8974      0.00000
    338       2.1093      0.00000
    339       2.2224      0.00000
    340       2.2329      0.00000
    341       2.2624      0.00000
    342       2.2810      0.00000
```
The first 24 valence levels, from the gap outwards: 0.2038 0.1277 0.0141 −0.0045 −0.0361 −0.0484 −0.0651 −0.0976 −0.1161 −0.1355 −0.1555 −0.1818 −0.1861 −0.2032 −0.2144 −0.2406 −0.2636 −0.2825 −0.2993 −0.3214 −0.3290 −0.3557 −0.3753 −0.3879

Pattern 3, reversed: 12 cycles, energy −1553.1496 eV, root mean square force 0.479 eV/Å.

```
 k-point     2 :      -0.5000   -0.2500   -0.5000
  band No.  band energies     occupation
    331      -0.0761      2.00000
    332      -0.0579      2.00000
    333      -0.0359      2.00000
    334       0.0144      2.00000
    335       0.0446      2.00000
    336       0.0628      2.00000
    337       2.0117      0.00000
    338       2.0584      0.00000
    339       2.1121      0.00000
    340       2.1949      0.00000
    341       2.2160      0.00000
    342       2.2290      0.00000
 k-point     3 :       0.0000    0.0000    0.0000
  band No.  band energies     occupation
    331      -0.0750      2.00000
    332      -0.0533      2.00000
    333      -0.0292      2.00000
    334       0.0052      2.00000
    335       0.0247      2.00000
    336       0.0798      2.00000
    337       1.9355      0.00000
    338       2.0940      0.00000
    339       2.1256      0.00000
    340       2.1923      0.00000
    341       2.2195      0.00000
    342       2.2268      0.00000
```
The first 24 valence levels, from the gap outwards: 0.0628 0.0446 0.0144 −0.0359 −0.0579 −0.0761 −0.0922 −0.1167 −0.1326 −0.1444 −0.1585 −0.1921 −0.2243 −0.2325 −0.2464 −0.2547 −0.2804 −0.3033 −0.3202 −0.3267 −0.3428 −0.3691 −0.3820 −0.4015

| Pattern | Separation, forward (eV) | Reversed (eV) | Their mean (eV) | Less that at rest (meV) | Valence edge's shift (meV) | Conduction edge's shift (meV) |
| --- | --- | --- | --- | --- | --- | --- |
| 1 | 1.3321 | 1.7858 | 1.5590 | −499.9 | +375.5 | −124.4 |
| 2 | 1.7049 | 1.7896 | 1.7473 | −311.6 | +210.3 | −101.3 |
| 3 | 1.6936 | 1.8727 | 1.7832 | −275.7 | +221.3 | −54.4 |

The mean shift of the gap is −362.4 meV, with a standard error of 69.5 meV over the 3 patterns.

#### Main supercell at 600 K

Pattern 1, forward: 12 cycles, energy −1549.8109 eV, root mean square force 0.660 eV/Å.

```
 k-point     2 :      -0.5000   -0.2500   -0.5000
  band No.  band energies     occupation
    331       0.1607      2.00000
    332       0.2333      2.00000
    333       0.2426      2.00000
    334       0.2869      2.00000
    335       0.3524      2.00000
    336       0.5508      2.00000
    337       1.6156      0.00000
    338       1.6592      0.00000
    339       1.7441      0.00000
    340       1.9578      0.00000
    341       2.1466      0.00000
    342       2.1725      0.00000
 k-point     3 :       0.0000    0.0000    0.0000
  band No.  band energies     occupation
    331       0.1356      2.00000
    332       0.2325      2.00000
    333       0.2578      2.00000
    334       0.2709      2.00000
    335       0.3310      2.00000
    336       0.5444      2.00000
    337       1.5095      0.00000
    338       1.7361      0.00000
    339       1.8081      0.00000
    340       1.9566      0.00000
    341       2.1326      0.00000
    342       2.1848      0.00000
```
The first 24 valence levels, from the gap outwards: 0.5508 0.3524 0.2869 0.2426 0.2333 0.1607 0.1215 0.0982 0.0567 0.0287 −0.0067 −0.0220 −0.0747 −0.1231 −0.1367 −0.1489 −0.1838 −0.2121 −0.2339 −0.2438 −0.2484 −0.2726 −0.3133 −0.3201

Pattern 1, reversed: 12 cycles, energy −1549.8435 eV, root mean square force 0.640 eV/Å.

```
 k-point     2 :      -0.5000   -0.2500   -0.5000
  band No.  band energies     occupation
    331       0.0818      2.00000
    332       0.1042      2.00000
    333       0.1304      2.00000
    334       0.1785      2.00000
    335       0.2915      2.00000
    336       0.7520      2.00000
    337       1.9534      0.00000
    338       2.0775      0.00000
    339       2.1181      0.00000
    340       2.1591      0.00000
    341       2.2115      0.00000
    342       2.2154      0.00000
 k-point     3 :       0.0000    0.0000    0.0000
  band No.  band energies     occupation
    331       0.0517      2.00000
    332       0.0772      2.00000
    333       0.1518      2.00000
    334       0.1862      2.00000
    335       0.3013      2.00000
    336       0.7470      2.00000
    337       1.9576      0.00000
    338       2.0744      0.00000
    339       2.1145      0.00000
    340       2.1390      0.00000
    341       2.1609      0.00000
    342       2.2181      0.00000
```
The first 24 valence levels, from the gap outwards: 0.7520 0.2915 0.1785 0.1304 0.1042 0.0818 0.0655 0.0421 0.0222 −0.0022 −0.0316 −0.0862 −0.1105 −0.1206 −0.1442 −0.1586 −0.1897 −0.1960 −0.2142 −0.2398 −0.2582 −0.2739 −0.3132 −0.3198

Pattern 2, forward: 12 cycles, energy −1549.7425 eV, root mean square force 0.681 eV/Å.

```
 k-point     2 :      -0.5000   -0.2500   -0.5000
  band No.  band energies     occupation
    331       0.0487      2.00000
    332       0.1154      2.00000
    333       0.1674      2.00000
    334       0.2059      2.00000
    335       0.2358      2.00000
    336       0.2933      2.00000
    337       1.7907      0.00000
    338       1.9241      0.00000
    339       2.1876      0.00000
    340       2.2111      0.00000
    341       2.2508      0.00000
    342       2.2926      0.00000
 k-point     3 :       0.0000    0.0000    0.0000
  band No.  band energies     occupation
    331       0.0360      2.00000
    332       0.1148      2.00000
    333       0.1242      2.00000
    334       0.2156      2.00000
    335       0.2395      2.00000
    336       0.2454      2.00000
    337       1.7581      0.00000
    338       2.0555      0.00000
    339       2.1913      0.00000
    340       2.2238      0.00000
    341       2.2352      0.00000
    342       2.2920      0.00000
```
The first 24 valence levels, from the gap outwards: 0.2933 0.2358 0.2059 0.1674 0.1154 0.0487 0.0145 −0.0148 −0.0338 −0.0543 −0.0763 −0.1020 −0.1059 −0.1313 −0.1399 −0.1677 −0.1745 −0.1982 −0.2239 −0.2430 −0.2506 −0.2677 −0.2830 −0.3205

Pattern 2, reversed: 12 cycles, energy −1549.9302 eV, root mean square force 0.629 eV/Å.

```
 k-point     2 :      -0.5000   -0.2500   -0.5000
  band No.  band energies     occupation
    331       0.0868      2.00000
    332       0.0938      2.00000
    333       0.1554      2.00000
    334       0.1814      2.00000
    335       0.2310      2.00000
    336       0.3275      2.00000
    337       1.8714      0.00000
    338       1.9419      0.00000
    339       2.1511      0.00000
    340       2.1658      0.00000
    341       2.2162      0.00000
    342       2.2390      0.00000
 k-point     3 :       0.0000    0.0000    0.0000
  band No.  band energies     occupation
    331       0.0466      2.00000
    332       0.1432      2.00000
    333       0.1625      2.00000
    334       0.1866      2.00000
    335       0.2510      2.00000
    336       0.3208      2.00000
    337       1.8548      0.00000
    338       1.9382      0.00000
    339       2.1452      0.00000
    340       2.1721      0.00000
    341       2.2054      0.00000
    342       2.2446      0.00000
```
The first 24 valence levels, from the gap outwards: 0.3275 0.2310 0.1814 0.1554 0.0938 0.0868 0.0369 0.0221 −0.0308 −0.0518 −0.0887 −0.1178 −0.1474 −0.1509 −0.1664 −0.2028 −0.2087 −0.2293 −0.2479 −0.2595 −0.2756 −0.3077 −0.3183 −0.3388

Pattern 3, forward: 12 cycles, energy −1550.2062 eV, root mean square force 0.609 eV/Å.

```
 k-point     2 :      -0.5000   -0.2500   -0.5000
  band No.  band energies     occupation
    331       0.0669      2.00000
    332       0.0867      2.00000
    333       0.1130      2.00000
    334       0.1232      2.00000
    335       0.2703      2.00000
    336       0.3649      2.00000
    337       1.8110      0.00000
    338       2.0653      0.00000
    339       2.1572      0.00000
    340       2.1934      0.00000
    341       2.2293      0.00000
    342       2.2609      0.00000
 k-point     3 :       0.0000    0.0000    0.0000
  band No.  band energies     occupation
    331       0.0464      2.00000
    332       0.1036      2.00000
    333       0.1168      2.00000
    334       0.1476      2.00000
    335       0.2415      2.00000
    336       0.3511      2.00000
    337       1.7929      0.00000
    338       2.0533      0.00000
    339       2.1544      0.00000
    340       2.1789      0.00000
    341       2.2328      0.00000
    342       2.2525      0.00000
```
The first 24 valence levels, from the gap outwards: 0.3649 0.2703 0.1232 0.1130 0.0867 0.0669 0.0265 −0.0055 −0.0283 −0.0453 −0.0704 −0.0949 −0.1119 −0.1275 −0.1449 −0.1698 −0.1902 −0.2005 −0.2282 −0.2353 −0.2656 −0.2861 −0.2983 −0.3308

Pattern 3, reversed: 12 cycles, energy −1549.4863 eV, root mean square force 0.689 eV/Å.

```
 k-point     2 :      -0.5000   -0.2500   -0.5000
  band No.  band energies     occupation
    331       0.0384      2.00000
    332       0.0709      2.00000
    333       0.1163      2.00000
    334       0.1533      2.00000
    335       0.1728      2.00000
    336       0.2285      2.00000
    337       1.9319      0.00000
    338       1.9727      0.00000
    339       2.0284      0.00000
    340       2.1190      0.00000
    341       2.1672      0.00000
    342       2.2051      0.00000
 k-point     3 :       0.0000    0.0000    0.0000
  band No.  band energies     occupation
    331       0.0573      2.00000
    332       0.0893      2.00000
    333       0.1091      2.00000
    334       0.1608      2.00000
    335       0.1882      2.00000
    336       0.2315      2.00000
    337       1.8971      0.00000
    338       1.9679      0.00000
    339       2.0466      0.00000
    340       2.1146      0.00000
    341       2.1666      0.00000
    342       2.1716      0.00000
```
The first 24 valence levels, from the gap outwards: 0.2285 0.1728 0.1533 0.1163 0.0709 0.0384 0.0280 0.0055 −0.0096 −0.0241 −0.0409 −0.0615 −0.1182 −0.1322 −0.1486 −0.1806 −0.2020 −0.2376 −0.2541 −0.2734 −0.2859 −0.3139 −0.3289 −0.3411

| Pattern | Separation, forward (eV) | Reversed (eV) | Their mean (eV) | Less that at rest (meV) | Valence edge's shift (meV) | Conduction edge's shift (meV) |
| --- | --- | --- | --- | --- | --- | --- |
| 1 | 0.9587 | 1.2056 | 1.0821 | −976.7 | +739.4 | −237.2 |
| 2 | 1.4648 | 1.5273 | 1.4960 | −562.8 | +398.4 | −164.4 |
| 3 | 1.4280 | 1.6686 | 1.5483 | −510.5 | +384.7 | −125.8 |

The mean shift of the gap is −683.3 meV, with a standard error of 147.4 meV over the 3 patterns.

### The small supercell, of 27 atoms

At rest its 224 electrons fill 112 bands. VASP's settings, its cycles and its levels round the gap were:

```
ENCUT = 500
EDIFF = 8.1e-06
NBANDS = 137
ISMEAR = 0
SIGMA = 0.02
METAGGA = R2SCAN
LUSE_VDW = True
BPARAM = 11.95
CPARAM = 0.0093
ISYM = -1
```

```
       N       E                     dE             d eps       ncg     rms          rms(c)
DAV:   1    -0.518289607236E+03   -0.51829E+03   -0.56949E+00  1056   0.151E+01    0.625E+01
DAV:   2    -0.518130062423E+03    0.15954E+00   -0.63552E-01  1208   0.580E+00    0.372E+01
DAV:   3    -0.518207188660E+03   -0.77126E-01   -0.28500E-01  1120   0.254E+00    0.505E+00
DAV:   4    -0.518127713215E+03    0.79475E-01   -0.96621E-02   896   0.122E+00    0.650E-01
DAV:   5    -0.518129995770E+03   -0.22826E-02   -0.29693E-02  1184   0.733E-01    0.779E-01
DAV:   6    -0.518130313718E+03   -0.31795E-03   -0.57472E-03   992   0.185E-01    0.162E-01
DAV:   7    -0.518130339452E+03   -0.25734E-04   -0.43952E-04  1304   0.977E-02    0.137E-01
DAV:   8    -0.518130338843E+03    0.60867E-06   -0.52910E-05  1000   0.322E-02    0.141E-02
DAV:   9    -0.518130342504E+03   -0.36603E-05   -0.11239E-05   560   0.218E-02    0.125E-02
DAV:  10    -0.518130344814E+03   -0.23106E-05   -0.13293E-05   528   0.115E-02    0.329E-03
DAV:  11    -0.518130345018E+03   -0.20359E-06   -0.27247E-06   528   0.934E-03    0.324E-03
DAV:  12    -0.518130344820E+03    0.19757E-06   -0.12220E-06   464   0.396E-03
   1 F= -.51813034E+03 E0= -.51813034E+03  d E =-.258373E-72
```

```
 k-point     2 :       0.2500    0.2500   -0.5000
  band No.  band energies     occupation
    107      -0.3013      2.00000
    108      -0.2777      2.00000
    109      -0.2575      2.00000
    110      -0.1647      2.00000
    111      -0.1423      2.00000
    112      -0.0805      2.00000
    113       2.1298      0.00000
    114       2.3182      0.00000
    115       2.3767      0.00000
    116       2.4221      0.00000
    117       2.4321      0.00000
    118       2.5666      0.00000
 k-point     3 :       0.0000    0.0000    0.0000
  band No.  band energies     occupation
    107      -0.2454      2.00000
    108      -0.2331      2.00000
    109      -0.2101      2.00000
    110      -0.1902      2.00000
    111      -0.1730      2.00000
    112      -0.1380      2.00000
    113       1.9770      0.00000
    114       2.3105      0.00000
    115       2.3552      0.00000
    116       2.3849      0.00000
    117       2.4062      0.00000
    118       2.4815      0.00000
```

In the supercell's zone the valence edge lies at (0.25, 0.25, −0.5), and the conduction edge at Γ. The gap at rest is 1.9770 − (−0.0805) = 2.0575 eV, the energy is −518.1303 eV, and the root mean square force 0.097 eV/Å.

Vibrations mix levels that are closer than a phonon's energy, which here reaches 33 meV. So each edge is followed as the mean of a group of levels, cut off at the widest spacing that starts within 35 meV of the edge and ends beyond 35 meV. That is one level for the valence edge, at −0.0805 eV, and one level for the conduction edge, at 1.9770 eV. Their separation at rest is 2.0575 eV, and its change is taken as the gap's shift.

#### Small supercell at 300 K

Pattern 1, forward: 12 cycles, energy −517.0776 eV, root mean square force 0.459 eV/Å.

```
 k-point     2 :       0.2500    0.2500   -0.5000
  band No.  band energies     occupation
    107      -0.2744      2.00000
    108      -0.2054      2.00000
    109      -0.1767      2.00000
    110      -0.1085      2.00000
    111      -0.0248      2.00000
    112       0.0806      2.00000
    113       2.1772      0.00000
    114       2.2970      0.00000
    115       2.3713      0.00000
    116       2.3895      0.00000
    117       2.4970      0.00000
    118       2.5847      0.00000
 k-point     3 :       0.0000    0.0000    0.0000
  band No.  band energies     occupation
    107      -0.2091      2.00000
    108      -0.1679      2.00000
    109      -0.1283      2.00000
    110      -0.0549      2.00000
    111       0.0211      2.00000
    112       0.0714      2.00000
    113       2.0648      0.00000
    114       2.2900      0.00000
    115       2.3119      0.00000
    116       2.3909      0.00000
    117       2.4305      0.00000
    118       2.5031      0.00000
```

Pattern 1, reversed: 12 cycles, energy −516.9757 eV, root mean square force 0.492 eV/Å.

```
 k-point     2 :       0.2500    0.2500   -0.5000
  band No.  band energies     occupation
    107      -0.2508      2.00000
    108      -0.2123      2.00000
    109      -0.1087      2.00000
    110      -0.0625      2.00000
    111       0.0120      2.00000
    112       0.1196      2.00000
    113       1.9539      0.00000
    114       2.2371      0.00000
    115       2.3095      0.00000
    116       2.3362      0.00000
    117       2.3792      0.00000
    118       2.4429      0.00000
 k-point     3 :       0.0000    0.0000    0.0000
  band No.  band energies     occupation
    107      -0.1406      2.00000
    108      -0.1203      2.00000
    109      -0.0647      2.00000
    110      -0.0083      2.00000
    111       0.0347      2.00000
    112       0.1519      2.00000
    113       1.7881      0.00000
    114       2.2427      0.00000
    115       2.3161      0.00000
    116       2.3442      0.00000
    117       2.3501      0.00000
    118       2.4660      0.00000
```

Pattern 2, forward: 12 cycles, energy −517.0558 eV, root mean square force 0.442 eV/Å.

```
 k-point     2 :       0.2500    0.2500   -0.5000
  band No.  band energies     occupation
    107      -0.2753      2.00000
    108      -0.2197      2.00000
    109      -0.1207      2.00000
    110      -0.0365      2.00000
    111      -0.0081      2.00000
    112       0.1064      2.00000
    113       1.8781      0.00000
    114       2.0928      0.00000
    115       2.3179      0.00000
    116       2.3918      0.00000
    117       2.4338      0.00000
    118       2.4510      0.00000
 k-point     3 :       0.0000    0.0000    0.0000
  band No.  band energies     occupation
    107      -0.2167      2.00000
    108      -0.1984      2.00000
    109      -0.1226      2.00000
    110      -0.0375      2.00000
    111       0.0459      2.00000
    112       0.1818      2.00000
    113       1.7081      0.00000
    114       2.0777      0.00000
    115       2.2262      0.00000
    116       2.3718      0.00000
    117       2.4365      0.00000
    118       2.4812      0.00000
```

Pattern 2, reversed: 12 cycles, energy −517.0709 eV, root mean square force 0.440 eV/Å.

```
 k-point     2 :       0.2500    0.2500   -0.5000
  band No.  band energies     occupation
    107      -0.2077      2.00000
    108      -0.1434      2.00000
    109      -0.1022      2.00000
    110      -0.0543      2.00000
    111      -0.0139      2.00000
    112       0.0657      2.00000
    113       2.1054      0.00000
    114       2.2098      0.00000
    115       2.3242      0.00000
    116       2.4443      0.00000
    117       2.4607      0.00000
    118       2.4789      0.00000
 k-point     3 :       0.0000    0.0000    0.0000
  band No.  band energies     occupation
    107      -0.1231      2.00000
    108      -0.1081      2.00000
    109      -0.0802      2.00000
    110      -0.0073      2.00000
    111       0.0211      2.00000
    112       0.0692      2.00000
    113       2.1185      0.00000
    114       2.2040      0.00000
    115       2.3065      0.00000
    116       2.3485      0.00000
    117       2.3985      0.00000
    118       2.4293      0.00000
```

| Pattern | Separation, forward (eV) | Reversed (eV) | Their mean (eV) | Less that at rest (meV) | Valence edge's shift (meV) | Conduction edge's shift (meV) |
| --- | --- | --- | --- | --- | --- | --- |
| 1 | 1.9842 | 1.6685 | 1.8264 | −231.1 | +180.6 | −50.6 |
| 2 | 1.6017 | 2.0528 | 1.8272 | −230.3 | +166.5 | −63.7 |

The mean shift of the gap is −230.7 meV, with a standard error of 0.4 meV over the 2 patterns.

### Wider groups of levels

Displacements also make the edge's levels repel those a little further out. That narrows the gap in the real crystal too, but a supercell holds only a few of those levels, and one that happens to lie close can push far too hard. In a flat band the outermost level is also just that of the site which the displacements favour most. The mean of a wider group, cut off at the widest spacing between 0.15 and 0.35 eV from the edge, has none of these effects among its own levels, real or not, though it keeps those with deeper ones, and may take in other bands that move differently. Its difference from the edge's own shift is counted as an error. In the main supercell the wide groups have 24 and 1 of the valence and conduction levels, whose means lie 2.2538 eV apart at rest. In the small supercell the wide groups have 3 and 1 of the valence and conduction levels, whose means lie 2.1062 eV apart at rest.

| Supercell | T (K) | Pattern | Separation, forward (eV) | Reversed (eV) | Their mean less that at rest (meV) |
| --- | --- | --- | --- | --- | --- |
| Main | 0 | 1 | 1.9993 | 2.3892 | −59.6 |
| Main | 0 | 2 | 2.1587 | 2.2299 | −59.5 |
| Main | 0 | 3 | 2.2029 | 2.2366 | −34.1 |
| Main | 300 | 1 | 1.7529 | 2.2373 | −258.8 |
| Main | 300 | 2 | 2.0139 | 2.0772 | −208.3 |
| Main | 300 | 3 | 2.0621 | 2.1259 | −159.8 |
| Main | 600 | 1 | 1.5265 | 1.9989 | −491.1 |
| Main | 600 | 2 | 1.8292 | 1.9384 | −370.0 |
| Main | 600 | 3 | 1.8671 | 1.9862 | −327.1 |
| Small | 300 | 1 | 2.0824 | 1.7651 | −182.4 |
| Small | 300 | 2 | 1.6875 | 2.1193 | −202.8 |

### The amplitudes against DFT's forces

The displaced supercells also test the amplitudes. DFT's forces F do the work W = −F·u against the displacements u, which for harmonic motion is twice the energy E above rest. So 2E − W/2 is the quadratic part of DFT's energy, which should equal the potential's harmonic energy, and W/2 − E is the quartic part.

| T (K) | Pattern | Potential's harmonic energy (eV) | E, mean of the pair (eV) | W, mean of the pair (eV) | Quadratic part (eV) | Quartic part (eV) |
| --- | --- | --- | --- | --- | --- | --- |
| 0 | 1 | 0.873 | 0.888 | 1.779 | 0.887 | 0.001 |
| 0 | 2 | 0.873 | 0.890 | 1.777 | 0.891 | −0.001 |
| 0 | 3 | 0.873 | 0.889 | 1.779 | 0.889 | 0.000 |
| 300 | 1 | 3.213 | 3.394 | 6.998 | 3.289 | 0.105 |
| 300 | 2 | 3.213 | 3.388 | 6.990 | 3.280 | 0.107 |
| 300 | 3 | 3.213 | 3.392 | 6.970 | 3.299 | 0.093 |
| 600 | 1 | 6.260 | 6.836 | 14.525 | 6.409 | 0.427 |
| 600 | 2 | 6.260 | 6.827 | 14.529 | 6.389 | 0.438 |
| 600 | 3 | 6.260 | 6.817 | 14.433 | 6.418 | 0.399 |

The mean work over twice the potential's mean harmonic energy is r = 1.018 at 0 K, r = 1.087 at 300 K and r = 1.158 at 600 K. A ratio above 1, from either part, means that DFT's own amplitudes would be smaller. Their squares, and with them the shift, go as 1/√r at 0 K and nearer to 1/r when warm.

### Polar waves longer than the supercell

A periodic supercell holds no wave longer than itself, and so misses the long-range field of those longitudinal optical phonons, which binds a free electron and a free hole. That part is added by Fröhlich's model, to lowest order, over a sphere of wave vectors with the volume of the supercell's zone. Its radius is q = (6π²/2533)^(1/3) = 0.2859 Å⁻¹. A phonon of energy ħω and strength s moves an edge of mass m into the gap by s (e²k/π) [(n + 1) arctan(q/k) + (n/2) ln|(q − k)/(q + k)|], where k = √(2mω/ħ), n is its Bose occupation and e² = 14.400 eV Å. The second term, for absorption, works against the first, so this part need not grow on warming. Its singularity at q = k is rounded off over a tenth of k.

The phonons and strengths are the poles of the inverse of the direction-averaged permittivity, from this structure's Born charges, modes at Γ and electronic permittivity, ε∞ = 4.458. Those three are taken from the calculation of the permittivity and Born charges, by perturbation theory and finite displacements. The strengths add up to 0.0851, which is 1/ε∞ less the inverse of the static permittivity. The bands' curvatures are second differences of VASP's r²SCAN levels in the relaxed structure, at each edge and 0.05 Å⁻¹ to either side of it:

| Inverse mass (1/mₑ) | Along x | Along y | Along z |
| --- | --- | --- | --- |
| Holes | 0.262 | 0.289 | 0.168 |
| Electrons | 0.304 | 0.567 | 0.000 |

The masses are the inverses of these, and are capped at 50 electron masses. An inverse mass under 0.1 means that the level moves by under 1 meV over that step, or the wrong way, so it shows little more than that the band is flat there. The formula is averaged over 400 directions d, along each of which the inverse mass is the sum of d²/m over x, y and z.

| Phonon (meV) | Strength s | Hole at 0 K (meV) | Electron at 0 K (meV) | Hole at 300 K (meV) | Electron at 300 K (meV) | Hole at 600 K (meV) | Electron at 600 K (meV) |
| --- | --- | --- | --- | --- | --- | --- | --- |
| 2.58 | 0.0002 | 0.1 | 0.1 | 0.6 | 0.6 | 1.1 | 1.1 |
| 3.69 | 0.0001 | 0.0 | 0.0 | 0.3 | 0.2 | 0.5 | 0.5 |
| 4.55 | 0.0001 | 0.1 | 0.1 | 0.3 | 0.3 | 0.5 | 0.5 |
| 4.90 | 0.0008 | 0.4 | 0.4 | 1.8 | 1.6 | 3.3 | 3.0 |
| 5.71 | 0.0001 | 0.1 | 0.1 | 0.3 | 0.3 | 0.5 | 0.5 |
| 6.16 | 0.0002 | 0.1 | 0.1 | 0.4 | 0.4 | 0.7 | 0.7 |
| 6.31 | 0.0003 | 0.1 | 0.1 | 0.5 | 0.5 | 0.9 | 0.8 |
| 6.54 | 0.0004 | 0.2 | 0.2 | 0.7 | 0.6 | 1.2 | 1.1 |
| 6.86 | 0.0001 | 0.1 | 0.1 | 0.2 | 0.2 | 0.5 | 0.4 |
| 7.43 | 0.0013 | 0.7 | 0.7 | 2.2 | 2.0 | 4.0 | 3.5 |
| 7.97 | 0.0006 | 0.3 | 0.3 | 1.0 | 0.9 | 1.7 | 1.5 |
| 8.42 | 0.0007 | 0.4 | 0.4 | 1.1 | 1.0 | 2.0 | 1.7 |
| 8.49 | 0.0008 | 0.4 | 0.4 | 1.3 | 1.1 | 2.2 | 1.9 |
| 8.97 | 0.0004 | 0.2 | 0.2 | 0.6 | 0.6 | 1.1 | 0.9 |
| 9.20 | 0.0012 | 0.7 | 0.7 | 1.8 | 1.6 | 3.1 | 2.7 |
| 9.37 | 0.0007 | 0.4 | 0.4 | 1.1 | 0.9 | 1.8 | 1.6 |
| 9.62 | 0.0005 | 0.3 | 0.3 | 0.7 | 0.6 | 1.2 | 1.0 |
| 10.42 | 0.0002 | 0.1 | 0.1 | 0.3 | 0.2 | 0.5 | 0.4 |
| 10.84 | 0.0005 | 0.3 | 0.3 | 0.6 | 0.6 | 1.1 | 0.9 |
| 11.03 | 0.0002 | 0.1 | 0.1 | 0.3 | 0.2 | 0.4 | 0.4 |
| 11.63 | 0.0003 | 0.2 | 0.2 | 0.4 | 0.3 | 0.6 | 0.5 |
| 11.80 | 0.0003 | 0.2 | 0.2 | 0.5 | 0.4 | 0.8 | 0.6 |
| 12.72 | 0.0010 | 0.7 | 0.7 | 1.3 | 1.2 | 2.1 | 1.8 |
| 12.94 | 0.0029 | 1.9 | 1.8 | 3.7 | 3.2 | 5.9 | 5.0 |
| 13.18 | 0.0002 | 0.1 | 0.1 | 0.2 | 0.2 | 0.4 | 0.3 |
| 13.41 | 0.0004 | 0.3 | 0.3 | 0.5 | 0.4 | 0.8 | 0.7 |
| 13.76 | 0.0004 | 0.2 | 0.2 | 0.4 | 0.4 | 0.7 | 0.6 |
| 13.89 | 0.0004 | 0.3 | 0.2 | 0.5 | 0.4 | 0.7 | 0.6 |
| 14.02 | 0.0001 | 0.1 | 0.1 | 0.2 | 0.2 | 0.3 | 0.2 |
| 14.39 | 0.0002 | 0.1 | 0.1 | 0.2 | 0.2 | 0.3 | 0.3 |
| 15.03 | 0.0004 | 0.2 | 0.2 | 0.4 | 0.4 | 0.7 | 0.5 |
| 15.76 | 0.0022 | 1.5 | 1.5 | 2.5 | 2.2 | 3.8 | 3.2 |
| 15.88 | 0.0005 | 0.4 | 0.4 | 0.6 | 0.5 | 0.9 | 0.8 |
| 16.01 | 0.0023 | 1.6 | 1.6 | 2.6 | 2.3 | 4.0 | 3.4 |
| 16.80 | 0.0008 | 0.6 | 0.6 | 0.9 | 0.8 | 1.4 | 1.2 |
| 17.83 | 0.0002 | 0.1 | 0.1 | 0.2 | 0.2 | 0.3 | 0.2 |
| 18.41 | 0.0044 | 3.2 | 3.1 | 4.7 | 4.2 | 6.9 | 5.8 |
| 18.83 | 0.0019 | 1.4 | 1.4 | 2.0 | 1.8 | 3.0 | 2.5 |
| 19.16 | 0.0016 | 1.1 | 1.1 | 1.6 | 1.5 | 2.4 | 2.0 |
| 20.28 | 0.0006 | 0.4 | 0.4 | 0.6 | 0.5 | 0.8 | 0.7 |
| 20.51 | 0.0025 | 1.9 | 1.8 | 2.6 | 2.3 | 3.6 | 3.0 |
| 20.63 | 0.0002 | 0.2 | 0.2 | 0.2 | 0.2 | 0.3 | 0.3 |
| 21.15 | 0.0004 | 0.3 | 0.3 | 0.4 | 0.3 | 0.5 | 0.4 |
| 22.16 | 0.0025 | 2.0 | 1.9 | 2.6 | 2.3 | 3.5 | 3.0 |
| 22.94 | 0.0027 | 2.1 | 2.1 | 2.7 | 2.5 | 3.6 | 3.1 |
| 25.64 | 0.0017 | 1.3 | 1.3 | 1.6 | 1.5 | 2.1 | 1.8 |
| 26.65 | 0.0008 | 0.6 | 0.6 | 0.7 | 0.7 | 0.9 | 0.8 |
| 27.29 | 0.0010 | 0.8 | 0.8 | 1.0 | 0.9 | 1.2 | 1.1 |
| 27.36 | 0.0001 | 0.1 | 0.1 | 0.1 | 0.1 | 0.2 | 0.1 |
| 29.02 | 0.0007 | 0.6 | 0.6 | 0.7 | 0.6 | 0.8 | 0.7 |
| 29.65 | 0.0016 | 1.4 | 1.3 | 1.5 | 1.4 | 1.8 | 1.6 |
| 30.52 | 0.0045 | 3.7 | 3.7 | 4.1 | 3.9 | 4.8 | 4.4 |
| 30.82 | 0.0002 | 0.2 | 0.2 | 0.2 | 0.2 | 0.3 | 0.2 |
| 31.16 | 0.0026 | 2.2 | 2.2 | 2.4 | 2.3 | 2.8 | 2.6 |
| 31.94 | 0.0016 | 1.3 | 1.3 | 1.5 | 1.4 | 1.7 | 1.5 |
| 32.56 | 0.0017 | 1.5 | 1.4 | 1.6 | 1.5 | 1.8 | 1.6 |
| 32.67 | 0.0042 | 3.6 | 3.5 | 3.9 | 3.7 | 4.3 | 4.0 |
| 33.25 | 0.0256 | 22.1 | 21.5 | 23.4 | 22.5 | 26.1 | 24.4 |
| Sum | 0.0851 | 65.5 | 64.1 | 91.1 | 84.2 | 125.5 | 110.8 |

Both edges move into the gap, so its shift is minus their sum. A band isn't parabolic over the whole sphere, so the sum is repeated with every mass halved and doubled, and the larger change is its error bar.

| T (K) | Shift of the gap (meV) | With the masses halved | Doubled | Error bar |
| --- | --- | --- | --- | --- |
| 0 | −129.6 | −104.0 | −155.0 | 25.6 |
| 300 | −175.3 | −157.0 | −163.7 | 18.3 |
| 600 | −236.3 | −232.4 | −162.6 | 73.6 |

Fröhlich's coupling constant, the sum of s e²k/2ħω averaged over directions, is 4.49 for holes and 4.65 for electrons with these masses. The carriers' calculation uses its own bands' thermally averaged masses and one effective phonon, so its constants differ.

### Thermal expansion

The expansion hasn't been calculated up to these temperatures, so the shifts are at a fixed lattice.

### Error bars and the sum

The sampling error is the standard error over the patterns. The error from the choice of levels is the difference from the wide groups' mean shifts, of −51.1 meV at 0 K, −209.0 meV at 300 K and −396.1 meV at 600 K. The error from the size is the difference between the two supercells' wide groups at 300 K, |−209.0 − (−192.6)| = 16.4 meV, or that difference's standard error of 30.3 meV if it is more. It includes the smaller supercell's sampling noise and its coarser sum over the electrons' wave vectors, and tests no direction in which the two are equally long. At another temperature it is multiplied by the ratio of the wide groups' shifts, capped at 2. The error from the amplitudes is the shift times |1/√r − 1| at 0 K, and times |1/r − 1| above.

| T (K) | Sampling (meV) | Choice of levels (meV) | Supercell's size, by the wider groups (meV) | Amplitudes (meV) | In quadrature (meV) | DFT's restoring work over the harmonic one |
| --- | --- | --- | --- | --- | --- | --- |
| 0 | 2.5 | 44.5 | 7.4 | 0.9 | 45.2 | 1.02 |
| 300 | 69.5 | 153.4 | 30.3 | 29.1 | 173.6 | 1.09 |
| 600 | 147.4 | 287.2 | 57.5 | 93.1 | 340.9 | 1.16 |

The parts add up as follows, and their bars in quadrature.

| T (K) | In the supercell (meV) | By longer polar waves (meV) | In all (meV) |
| --- | --- | --- | --- |
| 0 | −96 ± 45 | −130 ± 26 | −226 ± 52 |
| 300 | −362 ± 174 | −175 ± 18 | −537 ± 175 |
| 600 | −683 ± 341 | −236 ± 74 | −919 ± 349 |

Between 300 and 600 K the slope is (−919 − (−537))/300 = −1.273 meV/K. The patterns' own slopes in the supercell are −1.589, −0.837 and −0.783 meV/K, with a standard error of 0.260. The errors from the levels, the size and the amplitudes change between those temperatures by 0.446, 0.090 and 0.213 meV/K, and all four in quadrature give ±0.566 meV/K.

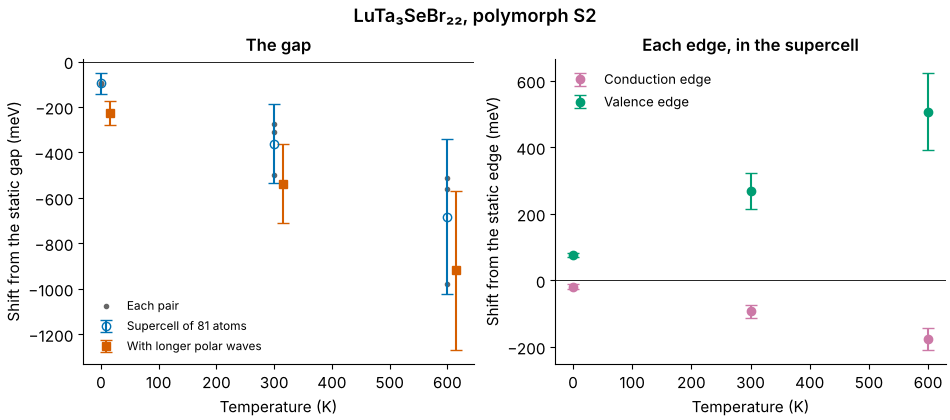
The gap's shift from its value with the atoms at rest, with its error bars (left), and each edge's shift in the main supercell, with its standard error (right). Points of one temperature are set a little apart.

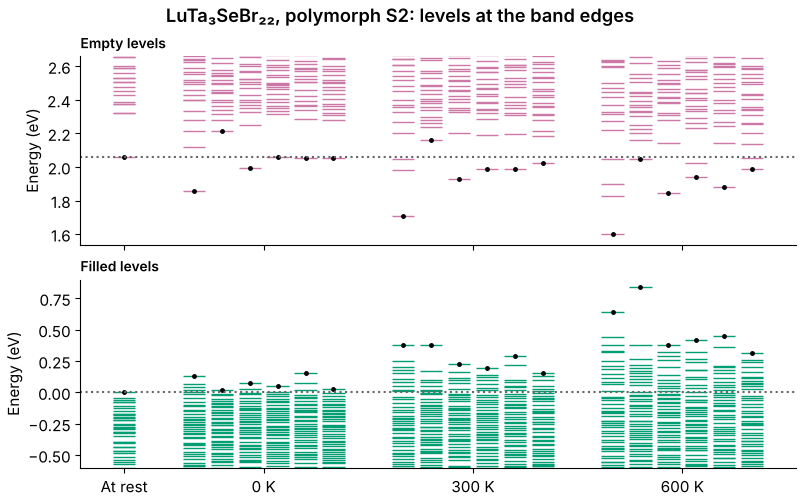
The levels at each band edge's wave vector in the main supercell, at rest and in each displaced arrangement that is used, measured from the highest filled level at rest. Black dots are the means that stand for the edges, and the dotted lines are those at rest.

### Limits

No bar covers the functional's error in the coupling. Self-trapping and spin–orbit coupling are left out. Each edge is followed at one wave vector, and another may pass it.

The valence edge lies among many close levels, so its outermost ones pick out whichever sites the displacements favour. Reversal doesn't cancel that, and it grows with the supercell. Its wider group moves by +32, +116 and +220 meV, which that edge's standard errors don't cover, and the error from the choice of levels is one-sided, towards a smaller shift.

Fröhlich's coupling constant is 4.5 for holes and 4.7 for electrons, from the masses at the very edges and summed over all polar phonons (thermally averaged masses and one effective phonon, as used for mobility, give other values). The longer polar waves are taken only to lowest order, which no bar covers.

The longer polar waves' part is for a free electron and a free hole, and would be smaller for a bound pair. Its bar is from halving and doubling the masses.

Thermal expansion is left out.

### Wall time and hardware

Phonons by finite displacements in PET-MAD, supercells of 81 and 27 atoms: 63 s of wall time on 16 virtual x86-64 CPUs (AMD EPYC), loading included

## Molecular dynamics of LuTa3SeBr22, polymorph S2

Classical molecular dynamics in a learned interatomic potential, by velocity Verlet with stochastic rescaling of the velocities and of the cell, which sample the constant-temperature, constant-pressure ensemble. It asks whether the structure survives heat, where it melts, and how its atoms move. The nuclei are classical, which overstates the heat capacity and the expansion of light or stiffly bound atoms near room temperature, and understates their motion. The potential has no explicit electrons. The runs last tens of picoseconds in small boxes, so surviving them shows that nothing happens quickly, and says nothing of slow decomposition.

### The box

Relaxed again in the learned potential, the cell has 27 atoms, with a = 6.518, b = 7.123 and c = 19.764 Å, α = 89.9°, β = 89.7° and γ = 63.5°. Its volume is 30.411 Å³ per atom, 2.8% less than in r²SCAN+rVV10. This is the smallest cell with its shortest edges, and all directions below refer to it.

| Atom | Element | x | y | z |
| --- | --- | --- | --- | --- |
| 1 | Se | 0.5360 | 0.5228 | 0.0779 |
| 2 | Br | 0.4154 | 0.1153 | 0.9261 |
| 3 | Br | 0.2059 | 0.8540 | 0.1537 |
| 4 | Br | 0.4544 | 0.2919 | 0.6181 |
| 5 | Br | 0.4762 | 0.9539 | 0.7504 |
| 6 | Br | 0.0524 | 0.8679 | 0.6647 |
| 7 | Br | 0.6620 | 0.9413 | 0.2631 |
| 8 | Br | 0.3130 | 0.6658 | 0.9793 |
| 9 | Br | 0.3229 | 0.3077 | 0.1125 |
| 10 | Br | 0.5749 | 0.7640 | 0.5804 |
| 11 | Br | 0.0960 | 0.0139 | 0.3458 |
| 12 | Br | 0.3857 | 0.4612 | 0.7941 |
| 13 | Br | 0.7739 | 0.3840 | 0.2005 |
| 14 | Br | 0.0191 | 0.2190 | 0.5331 |
| 15 | Br | 0.6980 | 0.5872 | 0.3914 |
| 16 | Br | 0.8300 | 0.2352 | 0.0214 |
| 17 | Br | 0.1297 | 0.6655 | 0.4795 |
| 18 | Br | 0.8620 | 0.5685 | 0.8778 |
| 19 | Br | 0.2064 | 0.4975 | 0.3066 |
| 20 | Br | 0.9837 | 0.0365 | 0.8433 |
| 21 | Br | 0.9583 | 0.3749 | 0.7092 |
| 22 | Br | 0.7436 | 0.7590 | 0.0659 |
| 23 | Br | 0.5801 | 0.1124 | 0.4348 |
| 24 | Lu | 0.9823 | 0.6307 | 0.1878 |
| 25 | Ta | 0.2609 | 0.0652 | 0.6295 |
| 26 | Ta | 0.1757 | 0.2658 | 0.8292 |
| 27 | Ta | 0.8899 | 0.8156 | 0.3823 |

It was repeated 3×3×1 times, which gives 243 atoms and a box 17.5 Å wide at its narrowest. The time step was 3 fs, set by the lightest atom.

### Heating until it flows

Three independent runs began at 100 K and were heated at 20 K/ps at zero pressure, with the cell free to change size and shape. The first run's table has every element. Each row is a mean over 2 ps. An element's order is the projection of its 20 strongest Bragg amplitudes on those of the crystal at rest, Re Σ F(hkl) F₀(hkl)* / Σ |F₀(hkl)|². Vibration lowers it gently, and melting takes it to 0. Its move is the mean squared shift, in Å², of its atoms' mean positions since two rows before. The order counts as lost from where its mean over the atoms stays under 0.25, which sliding layers or turning groups can bring about too. The box flows from where every element's move stays over 1.5 Å².

| T (K) | Enthalpy (meV/atom) | V (Å³/atom) | Se order | Br order | Lu order | Ta order | Mean order | Se move | Br move | Lu move | Ta move |
| --- | --- | --- | --- | --- | --- | --- | --- | --- | --- | --- | --- |
| 120 | 0.0 | 30.749 | 1.00 | 0.95 | 1.00 | 0.99 | 0.96 | 0.00 | 0.00 | 0.00 | 0.00 |
| 160 | 10.8 | 30.888 | 0.99 | 0.93 | 0.99 | 0.99 | 0.94 | 0.00 | 0.00 | 0.00 | 0.00 |
| 199 | 20.4 | 30.997 | 0.99 | 0.91 | 0.99 | 0.98 | 0.93 | 0.00 | 0.00 | 0.00 | 0.00 |
| 239 | 29.5 | 31.325 | 0.99 | 0.89 | 0.99 | 0.98 | 0.91 | 0.00 | 0.00 | 0.00 | 0.00 |
| 279 | 42.1 | 31.290 | 0.99 | 0.87 | 0.99 | 0.97 | 0.89 | 0.00 | 0.01 | 0.00 | 0.00 |
| 319 | 52.5 | 31.379 | 0.99 | 0.87 | 0.99 | 0.97 | 0.89 | 0.00 | 0.01 | 0.00 | 0.00 |
| 358 | 62.9 | 31.758 | 0.99 | 0.86 | 0.99 | 0.97 | 0.88 | 0.00 | 0.01 | 0.00 | 0.00 |
| 398 | 78.7 | 31.924 | 0.99 | 0.83 | 0.98 | 0.97 | 0.86 | 0.00 | 0.01 | 0.00 | 0.01 |
| 438 | 87.6 | 32.188 | 0.98 | 0.81 | 0.98 | 0.96 | 0.84 | 0.00 | 0.01 | 0.01 | 0.01 |
| 478 | 96.5 | 32.259 | 0.98 | 0.77 | 0.98 | 0.94 | 0.80 | 0.01 | 0.01 | 0.01 | 0.01 |
| 518 | 108.9 | 32.429 | 0.98 | 0.76 | 0.97 | 0.95 | 0.80 | 0.01 | 0.01 | 0.01 | 0.01 |
| 557 | 116.2 | 32.766 | 0.98 | 0.76 | 0.98 | 0.94 | 0.80 | 0.01 | 0.01 | 0.01 | 0.01 |
| 597 | 128.2 | 32.663 | 0.98 | 0.74 | 0.97 | 0.94 | 0.78 | 0.01 | 0.02 | 0.01 | 0.01 |
| 637 | 141.6 | 33.146 | 0.97 | 0.71 | 0.97 | 0.93 | 0.75 | 0.01 | 0.02 | 0.01 | 0.01 |
| 677 | 151.5 | 33.084 | 0.97 | 0.69 | 0.97 | 0.93 | 0.74 | 0.01 | 0.03 | 0.02 | 0.03 |
| 716 | 164.3 | 33.085 | 0.97 | 0.67 | 0.97 | 0.92 | 0.72 | 0.01 | 0.03 | 0.01 | 0.02 |
| 756 | 172.0 | 33.491 | 0.96 | 0.62 | 0.96 | 0.90 | 0.67 | 0.02 | 0.06 | 0.02 | 0.05 |
| 796 | 190.4 | 33.959 | 0.96 | 0.60 | 0.96 | 0.90 | 0.66 | 0.02 | 0.04 | 0.04 | 0.03 |
| 836 | 200.3 | 33.911 | 0.96 | 0.56 | 0.95 | 0.88 | 0.62 | 0.03 | 0.06 | 0.03 | 0.06 |
| 876 | 214.0 | 34.707 | 0.96 | 0.53 | 0.94 | 0.86 | 0.60 | 0.11 | 0.12 | 0.11 | 0.09 |
| 915 | 230.2 | 35.465 | 0.94 | 0.48 | 0.92 | 0.83 | 0.55 | 0.06 | 0.13 | 0.07 | 0.11 |
| 955 | 246.3 | 36.167 | 0.96 | 0.47 | 0.95 | 0.80 | 0.55 | 0.05 | 0.15 | 0.06 | 0.20 |
| 995 | 268.1 | 36.988 | 0.93 | 0.34 | 0.91 | 0.71 | 0.43 | 0.37 | 0.68 | 0.38 | 0.51 |
| 1035 | 274.0 | 37.794 | 0.87 | 0.22 | 0.86 | 0.60 | 0.31 | 0.52 | 1.42 | 0.64 | 0.72 |
| 1074 | 306.6 | 38.838 | 0.82 | 0.12 | 0.77 | 0.45 | 0.21 | 0.76 | 1.97 | 1.01 | 1.23 |
| 1114 | 325.3 | 40.959 | 0.71 | 0.06 | 0.70 | 0.27 | 0.13 | 1.20 | 3.98 | 1.21 | 2.54 |
| 1154 | 332.2 | 42.844 | 0.41 | 0.01 | 0.50 | 0.18 | 0.06 | 3.72 | 7.86 | 3.79 | 3.55 |
| 1194 | 358.4 | 45.026 | 0.23 | 0.00 | 0.39 | 0.14 | 0.04 | 5.82 | 9.80 | 3.94 | 4.11 |
| 1234 | 374.7 | 46.788 | 0.18 | 0.01 | 0.17 | 0.11 | 0.03 | 8.48 | 14.19 | 9.46 | 7.20 |
| 1273 | 386.7 | 48.664 | 0.01 | 0.00 | 0.10 | 0.01 | 0.01 | 14.36 | 18.13 | 9.97 | 10.55 |
| 1313 | 399.6 | 50.087 | 0.12 | 0.00 | 0.09 | 0.02 | 0.01 | 15.64 | 17.00 | 8.01 | 8.18 |
| 1353 | 407.4 | 51.668 | 0.07 | 0.00 | 0.04 | 0.02 | 0.01 | 20.21 | 20.92 | 13.92 | 11.52 |
| 1393 | 425.8 | 53.145 | -0.01 | -0.01 | 0.13 | -0.02 | 0.00 | 18.86 | 21.28 | 8.99 | 15.31 |

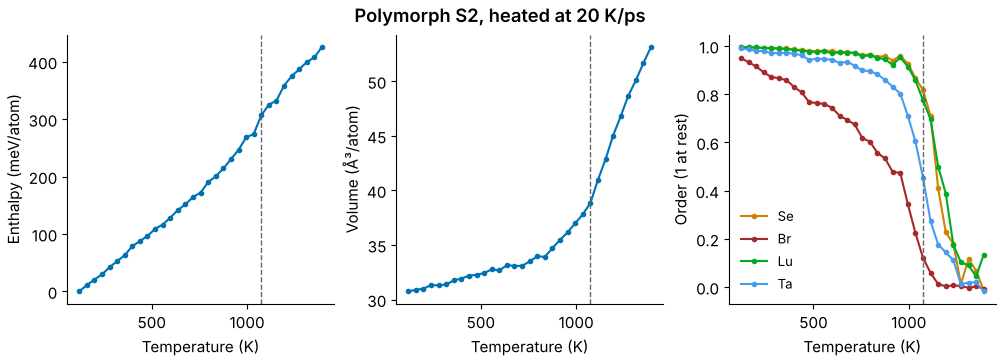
The enthalpy (from the first point), volume and each element's order as polymorph S2 is heated at 20 K/ps in the learned potential. The dashed line, at 1074 K, is where the order's mean over the atoms falls under 0.25 for good.

Heated at 20 K/ps, the crystal lost its order at about 1074 K, and all its atoms flowed from about 1154 K. A perfect crystal with no surface superheats at this rate, so it would melt below where it flowed.

Another run, with the order's mean over the atoms, and the least move among the elements:

| T (K) | Enthalpy (meV/atom) | V (Å³/atom) | Mean order | Move |
| --- | --- | --- | --- | --- |
| 120 | 0.0 | 30.605 | 0.96 | 0.00 |
| 160 | 8.8 | 30.837 | 0.94 | 0.00 |
| 199 | 19.0 | 31.164 | 0.93 | 0.00 |
| 239 | 28.7 | 31.093 | 0.92 | 0.00 |
| 279 | 38.8 | 31.404 | 0.91 | 0.00 |
| 319 | 52.7 | 31.482 | 0.89 | 0.00 |
| 358 | 60.4 | 31.319 | 0.89 | 0.00 |
| 398 | 69.9 | 31.712 | 0.87 | 0.00 |
| 438 | 81.8 | 32.076 | 0.85 | 0.00 |
| 478 | 99.0 | 32.414 | 0.82 | 0.01 |
| 518 | 107.2 | 32.514 | 0.81 | 0.01 |
| 557 | 112.2 | 32.558 | 0.81 | 0.01 |
| 597 | 133.5 | 32.894 | 0.78 | 0.01 |
| 637 | 143.3 | 33.146 | 0.75 | 0.01 |
| 677 | 152.9 | 33.717 | 0.72 | 0.01 |
| 716 | 166.2 | 33.786 | 0.71 | 0.03 |
| 756 | 175.3 | 33.889 | 0.69 | 0.03 |
| 796 | 187.4 | 34.244 | 0.64 | 0.03 |
| 836 | 197.1 | 34.611 | 0.60 | 0.07 |
| 876 | 213.5 | 35.337 | 0.57 | 0.04 |
| 915 | 222.4 | 35.421 | 0.54 | 0.05 |
| 955 | 237.4 | 36.044 | 0.43 | 0.17 |
| 995 | 262.2 | 37.323 | 0.30 | 0.66 |
| 1035 | 281.8 | 39.292 | 0.23 | 0.84 |
| 1074 | 295.2 | 39.953 | 0.17 | 0.39 |
| 1114 | 315.5 | 40.646 | 0.10 | 1.92 |
| 1154 | 338.9 | 42.859 | 0.03 | 3.47 |
| 1194 | 358.6 | 44.525 | 0.01 | 3.97 |
| 1234 | 364.5 | 44.770 | 0.01 | 5.73 |
| 1273 | 375.4 | 46.711 | 0.00 | 7.20 |
| 1313 | 399.5 | 48.349 | -0.01 | 7.53 |
| 1353 | 412.4 | 48.935 | 0.00 | 7.17 |

Another run, with the order's mean over the atoms, and the least move among the elements:

| T (K) | Enthalpy (meV/atom) | V (Å³/atom) | Mean order | Move |
| --- | --- | --- | --- | --- |
| 120 | 0.0 | 30.812 | 0.96 | 0.00 |
| 160 | 10.0 | 30.764 | 0.95 | 0.00 |
| 199 | 18.8 | 30.994 | 0.94 | 0.00 |
| 239 | 31.2 | 31.553 | 0.91 | 0.00 |
| 279 | 41.3 | 31.379 | 0.90 | 0.00 |
| 319 | 50.6 | 31.514 | 0.89 | 0.00 |
| 358 | 60.4 | 31.592 | 0.88 | 0.00 |
| 398 | 69.2 | 31.739 | 0.87 | 0.00 |
| 438 | 81.7 | 32.027 | 0.85 | 0.01 |
| 478 | 95.0 | 32.300 | 0.82 | 0.00 |
| 518 | 110.4 | 32.796 | 0.79 | 0.01 |
| 557 | 116.9 | 32.974 | 0.78 | 0.01 |
| 597 | 128.7 | 33.014 | 0.77 | 0.00 |
| 637 | 139.9 | 32.810 | 0.75 | 0.01 |
| 677 | 144.9 | 33.266 | 0.72 | 0.01 |
| 716 | 163.4 | 33.343 | 0.70 | 0.02 |
| 756 | 172.9 | 33.568 | 0.70 | 0.04 |
| 796 | 182.5 | 33.773 | 0.68 | 0.03 |
| 836 | 194.8 | 33.316 | 0.70 | 0.02 |
| 876 | 204.5 | 33.172 | 0.69 | 0.02 |
| 915 | 213.3 | 34.038 | 0.67 | 0.01 |
| 955 | 231.2 | 35.159 | 0.60 | 0.05 |
| 995 | 249.7 | 35.809 | 0.52 | 0.11 |
| 1035 | 269.9 | 36.921 | 0.43 | 0.11 |
| 1074 | 284.6 | 37.849 | 0.37 | 0.31 |
| 1114 | 302.8 | 39.034 | 0.25 | 0.55 |
| 1154 | 337.5 | 41.642 | 0.10 | 1.17 |
| 1194 | 351.9 | 43.238 | 0.04 | 3.75 |
| 1234 | 362.2 | 45.804 | 0.01 | 5.63 |
| 1273 | 375.4 | 48.150 | 0.01 | 7.47 |
| 1313 | 405.3 | 48.124 | 0.00 | 6.17 |
| 1353 | 412.2 | 48.521 | 0.00 | 8.70 |
| 1393 | 433.5 | 50.530 | -0.01 | 11.75 |
| 1433 | 438.5 | 53.004 | 0.00 | 9.62 |

Read in the same way, the runs give:

| Run | Order lost (K) | Flows (K) |
| --- | --- | --- |
| 1 | 1074 | 1154 |
| 2 | 1035 | 1114 |
| 3 | 1154 | 1194 |

Over 3 independent heating runs the order was lost at 1088 ± 35 K. That error is the runs' scatter, and leaves out the potential's own. It is the standard error of the mean, or half the step between rows if that is larger.

### The crystal beside its own melt

A second copy of the box was melted, and cooled to 880 K. That melt and the crystal were each followed there for 8 ps at zero pressure. The enthalpy is from the crystal at rest. Errors are from five blocks, and are doubled, since blocks so short are correlated.

|  | Enthalpy (meV/atom) | V (Å³/atom) |
| --- | --- | --- |
| Crystal | 245.2 ± 2.8 | 34.692 ± 0.277 |
| Melt | 322.9 ± 3.2 | 56.179 ± 2.189 |

So the difference in enthalpy at that temperature is 322.9 − 245.2 = 78 ± 4 meV per atom, and the volume changes by 56.179/34.692 − 1 = 62%. A melt that is thick at that temperature may not have had time to settle, which those errors leave out. So large a change suggests that the melt holds a gas, and the difference in enthalpy serves below only as a unit. This is not given as a heat of melting, since a separate melt at 820 K swelled by 17% in 60 ps.

That separate melt had volumes of 58.04, 57.59, 61.36, 63.43, 63.54, 66.33, 67.77, 70.45, 70.80 and 65.93 Å³ per atom in successive tenths of its run. Its swelling is the rise from the mean of the first three to that of the last three.

A surface takes away the barrier to melting, so such a melt was stacked on a slab of the crystal 37.0 Å thick, cut across the a axis where that leaves the least dipole. That gave 729 atoms, 70.1 Å long, with two interfaces of 456 Å². Copies settled for 4 ps at each temperature and then ran for 40 ps at zero pressure. Melting takes up heat and freezing gives it out, so the enthalpy shows which side grows. The table has it in meV per atom, from the mean of each run's first three values.

| Time (ps) | 690 K | 780 K | 860 K | 950 K | 1040 K | 1120 K |
| --- | --- | --- | --- | --- | --- | --- |
| 1 | 0.5 | 3.2 | -0.6 | -3.6 | 3.2 | -3.4 |
| 3 | 2.6 | -4.2 | 1.8 | -1.5 | -0.3 | 0.3 |
| 5 | -3.0 | 1.0 | -1.2 | 5.2 | -2.9 | 3.1 |
| 7 | -0.4 | -1.1 | -1.4 | 2.1 | -0.3 | 7.2 |
| 9 | -2.6 | -3.9 | 1.8 | 1.0 | -7.1 | 9.4 |
| 11 | -1.7 | -5.3 | 2.7 | 7.0 | -6.6 | 12.1 |
| 13 | -0.7 | -1.8 | -2.0 | 10.1 | 1.6 | 18.2 |
| 15 | -2.7 | 0.8 | 2.2 | 5.8 | -3.6 | 16.3 |
| 17 | -2.2 | -1.0 | 1.5 | 9.9 | -2.8 | 25.4 |
| 19 | 0.9 | 2.6 | 4.6 | 12.8 | -2.2 | 16.1 |
| 21 | -0.2 | -0.7 | 7.4 | 13.3 | 6.0 | 19.0 |
| 23 | 0.2 | 0.7 | 10.6 | 13.6 | 3.5 | 19.1 |
| 25 | -0.2 | 0.9 | 12.4 | 11.0 | 4.1 | 19.2 |
| 27 | -3.9 | 1.2 | 12.4 | 18.1 | 8.5 | 20.8 |
| 29 | 0.5 | 5.1 | 14.5 | 17.9 | 2.2 | 6.5 |
| 31 | 0.8 | 6.2 | 13.8 | 23.3 | 9.8 | 18.4 |
| 33 | -4.8 | 7.4 | 10.0 | 22.8 | 8.7 | 20.1 |
| 35 | 2.8 | 13.6 | 12.4 | 24.3 | 3.4 | 24.3 |
| 37 | 0.7 | 7.5 | 10.5 | 23.1 | 5.2 | 18.5 |
| 39 | -2.0 | 12.1 | 19.2 | 19.8 | 10.4 | 20.5 |

The mean of the last three values, over the melt's excess enthalpy of 78 meV per atom, is the run's rise. It misses what melted sooner, so it can be small in a hot run whose slab has gone. Its error is from the scatter between successive values, taken 1.6 times since they are correlated. The table also gives the share of each element's atoms in the slab that ended within 1.5 Å of where they began, and the share of the melt's atoms within 0.7 Å of the crystal's lattice, carried on beyond its faces, at the start and at the end. A run melts if its rise is over 6% and over twice its error. If instead no element kept 30% of its places, its slab counts as gone, by melting while it settled, provided that a colder run melted. Otherwise it has only left its places, as sliding would do too. It grows if half the melt ends on the lattice, or if the enthalpy fell by 6% and the share on the lattice rose by 10 points, since a cold melt also gives out heat by relaxing.

| T (K) | Rise (%) | Se kept (%) | Br kept (%) | Lu kept (%) | Ta kept (%) | Melt on the lattice (%) | Verdict |
| --- | --- | --- | --- | --- | --- | --- | --- |
| 690 | 1 ± 4 | 67 | 54 | 67 | 57 | 2 to 1 | steady |
| 780 | 14 ± 4 | 6 | 3 | 6 | 7 | 5 to 3 | melts |
| 860 | 18 ± 4 | 0 | 2 | 0 | 0 | 2 to 2 | melts |
| 950 | 29 ± 4 | 6 | 1 | 6 | 0 | 4 to 3 | melts |
| 1040 | 8 ± 6 | 0 | 0 | 0 | 2 | 5 to 1 | slab gone |
| 1120 | 27 ± 7 | 0 | 1 | 0 | 0 | 3 to 2 | melts |

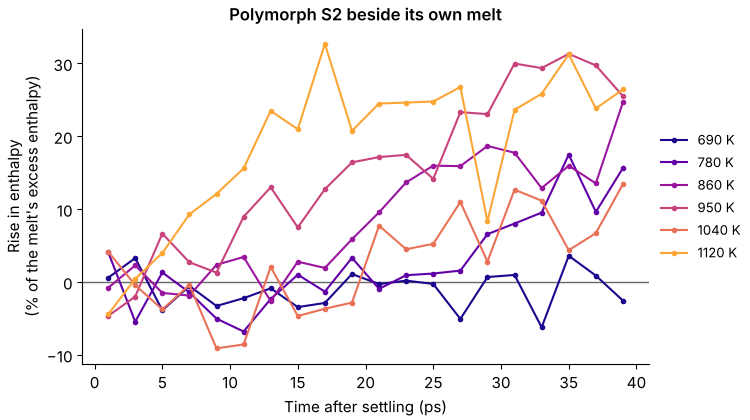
The enthalpy of a box of polymorph S2 and its melt against time, at 6 temperatures, from each run's start and as a share of the melt's excess enthalpy. A rising line is melting, and a falling one is growth or a relaxing melt. A level line is a slab that neither melts nor grows, or one that has already gone. At 1040 K the slab had gone, but any rise from the run's start to its end is too small or too uncertain to show by itself that it melted.

Beside its own melt it melted from 780 K, and at 690 K did not clearly melt in 40 ps. It was never seen to grow, so the melting point may be well below 780 K, and below runs in which the slab stood. A complex crystal grows far more slowly than it melts, and a slab this thin can melt a little below the bulk. This is melting to a liquid of the same composition, and a real sample may first split into other compounds, which takes longer than any of these runs.

### Runs at fixed temperatures

Independent runs began from the crystal at rest. Each settled for 10 ps and was measured for 20 ps at zero pressure, and then ran for 20 ps in its mean cell with a weak thermostat, so that the vibrations are undisturbed. The temperatures were chosen from the runs above. The enthalpy is measured from the crystal at rest, and errors are from five blocks.

| T set (K) | T found (K) | Enthalpy (meV/atom) | V (Å³/atom) | a (Å) | b (Å) | c (Å) | α (°) | β (°) | γ (°) |
| --- | --- | --- | --- | --- | --- | --- | --- | --- | --- |
| 300 | 295 | 77.3 ± 0.5 | 31.450 ± 0.043 | 6.585 ± 0.009 | 7.206 ± 0.007 | 19.952 ± 0.055 | 90.10 ± 0.24 | 89.93 ± 0.25 | 63.77 ± 0.15 |
| 400 | 403 | 107.5 ± 1.1 | 32.241 ± 0.085 | 6.619 ± 0.017 | 7.297 ± 0.022 | 20.175 ± 0.026 | 89.46 ± 0.28 | 89.78 ± 0.17 | 63.32 ± 0.15 |
| 500 | 505 | 135.9 ± 1.3 | 32.774 ± 0.157 | 6.624 ± 0.019 | 7.372 ± 0.011 | 20.332 ± 0.023 | 90.31 ± 0.24 | 89.90 ± 0.40 | 63.06 ± 0.25 |
| 625 | 623 | 167.4 ± 1.3 | 32.932 ± 0.081 | 6.672 ± 0.009 | 7.335 ± 0.035 | 20.382 ± 0.062 | 90.67 ± 0.56 | 89.63 ± 0.28 | 63.13 ± 0.26 |
| 725 | 724 | 198.3 ± 2.4 | 34.069 ± 0.211 | 6.706 ± 0.013 | 7.372 ± 0.020 | 20.509 ± 0.101 | 89.73 ± 0.17 | 88.45 ± 0.15 | 65.19 ± 0.30 |

A run that is still changing shows a drift. These are successive tenths of each measured stretch, as the enthalpy in meV per atom and V in Å³ per atom.

| Tenth | 300 K | 400 K | 500 K | 625 K | 725 K |
| --- | --- | --- | --- | --- | --- |
| 1 | 79.3, 31.496 | 105.8, 32.248 | 136.5, 32.588 | 164.7, 33.054 | 197.3, 34.393 |
| 2 | 78.9, 31.525 | 106.5, 32.329 | 139.6, 32.819 | 161.8, 32.953 | 187.4, 33.433 |
| 3 | 77.3, 31.482 | 106.4, 32.001 | 133.3, 32.328 | 172.5, 33.432 | 199.1, 33.340 |
| 4 | 74.8, 31.417 | 108.3, 32.280 | 132.3, 32.551 | 167.1, 32.937 | 189.6, 33.780 |
| 5 | 76.8, 31.333 | 105.3, 31.969 | 138.6, 32.857 | 167.3, 32.810 | 198.8, 33.945 |
| 6 | 77.0, 31.256 | 104.2, 31.957 | 135.2, 33.064 | 165.5, 32.579 | 202.1, 33.932 |
| 7 | 75.4, 31.330 | 112.5, 32.191 | 137.8, 33.476 | 168.5, 32.845 | 199.5, 33.758 |
| 8 | 79.9, 31.567 | 110.7, 32.597 | 140.0, 33.090 | 165.2, 32.996 | 197.6, 34.446 |
| 9 | 77.1, 31.768 | 107.2, 32.590 | 133.3, 32.690 | 170.3, 33.060 | 203.5, 34.433 |
| 10 | 76.1, 31.330 | 108.3, 32.247 | 131.9, 32.279 | 170.9, 32.654 | 208.3, 35.235 |

Straight lines were put through the runs at 300, 400, 500, 625 and 725 K. They take the two coldest runs, and further ones for as long as the framework stands, no element diffuses and the relaxed frame stays within 3 meV per atom of the coldest's (below). A line's slope is Σ (T − T̄) y / Σ (T − T̄)², where T is the temperature found and Σ (T − T̄)² = 116264 K². With y = ln V, the volume's expansion is 19.457/116264 = 167 ± 24 × 10⁻⁶/K. The same for a, b and c gives 41 ± 5, 47 ± 17 and 60 ± 11 × 10⁻⁶/K. With y the enthalpy in meV, the heat capacity is 32556/116264 = 0.2800 meV/K per atom, or 3.25 ± 0.06 k. The errors are from the blocks' errors, or from the points' scatter about the line where that is larger. These are means over that range with classical nuclei, and a classical harmonic crystal has exactly 3 k.

### Whether it survives

The last frame of each run was relaxed at 0 K, cell and all. A crystal that only vibrated returns to its starting energy, one that gathered defects ends above it, and an end below it is a lower structure or distortion that this box can hold. The framework counts as standing if the order's mean over the atoms is over 0.2 and some element's is over 0.3.

| T (K) | Se order | Br order | Lu order | Ta order | Mean order | Relaxed energy (meV/atom) | Relaxed V (Å³/atom) | Atoms off their sites |
| --- | --- | --- | --- | --- | --- | --- | --- | --- |
| 300 | 0.99 | 0.87 | 0.99 | 0.97 | 0.89 | 0.0 | 30.409 | 0 |
| 400 | 0.99 | 0.82 | 0.98 | 0.97 | 0.85 | 0.0 | 30.414 | 0 |
| 500 | 0.98 | 0.76 | 0.98 | 0.95 | 0.80 | 0.0 | 30.414 | 0 |
| 625 | 0.98 | 0.71 | 0.97 | 0.92 | 0.75 | 0.0 | 30.413 | 0 |
| 725 | 0.96 | 0.62 | 0.96 | 0.90 | 0.67 | 0.0 | 30.411 | 0 |

The framework stood for 50 ps at 300, 400, 500, 625 and 725 K. Relaxed at 0 K, the last frame from 300, 400, 500, 625 and 725 K returned to the starting structure. No element's own diffusion was resolved while the framework stood.

### Thermal motion

The atoms' paths were followed over the last 40 ps of each run.

The mean squared displacement of Se, in Å²:

| Time (ps) | 300 K | 400 K | 500 K | 625 K | 725 K |
| --- | --- | --- | --- | --- | --- |
| 0.05 | 0.018 | 0.025 | 0.031 | 0.040 | 0.047 |
| 0.10 | 0.037 | 0.051 | 0.063 | 0.082 | 0.099 |
| 0.15 | 0.051 | 0.071 | 0.089 | 0.112 | 0.140 |
| 0.26 | 0.076 | 0.107 | 0.139 | 0.170 | 0.218 |
| 0.46 | 0.117 | 0.169 | 0.227 | 0.271 | 0.354 |
| 0.77 | 0.104 | 0.179 | 0.239 | 0.282 | 0.408 |
| 1.33 | 0.090 | 0.151 | 0.214 | 0.252 | 0.405 |
| 2.29 | 0.086 | 0.129 | 0.183 | 0.231 | 0.324 |
| 3.98 | 0.086 | 0.150 | 0.190 | 0.247 | 0.345 |
| 6.02 | 0.094 | 0.139 | 0.184 | 0.226 | 0.317 |
| 8.01 | 0.092 | 0.125 | 0.199 | 0.253 | 0.334 |
| 10.00 | 0.092 | 0.134 | 0.194 | 0.229 | 0.322 |
| 11.98 | 0.091 | 0.147 | 0.195 | 0.233 | 0.366 |
| 13.97 | 0.079 | 0.122 | 0.186 | 0.240 | 0.309 |
| 16.01 | 0.097 | 0.155 | 0.208 | 0.227 | 0.360 |

The mean squared displacement of Br, in Å²:

| Time (ps) | 300 K | 400 K | 500 K | 625 K | 725 K |
| --- | --- | --- | --- | --- | --- |
| 0.05 | 0.022 | 0.029 | 0.036 | 0.045 | 0.052 |
| 0.10 | 0.063 | 0.084 | 0.107 | 0.132 | 0.155 |
| 0.15 | 0.102 | 0.137 | 0.176 | 0.216 | 0.258 |
| 0.26 | 0.154 | 0.213 | 0.276 | 0.335 | 0.420 |
| 0.46 | 0.207 | 0.305 | 0.409 | 0.495 | 0.672 |
| 0.77 | 0.188 | 0.309 | 0.428 | 0.517 | 0.798 |
| 1.33 | 0.154 | 0.240 | 0.343 | 0.419 | 0.713 |
| 2.29 | 0.158 | 0.232 | 0.324 | 0.402 | 0.596 |
| 3.98 | 0.152 | 0.244 | 0.326 | 0.419 | 0.645 |
| 6.02 | 0.156 | 0.240 | 0.331 | 0.408 | 0.624 |
| 8.01 | 0.162 | 0.243 | 0.335 | 0.421 | 0.655 |
| 10.00 | 0.160 | 0.245 | 0.332 | 0.419 | 0.666 |
| 11.98 | 0.155 | 0.248 | 0.343 | 0.432 | 0.687 |
| 13.97 | 0.154 | 0.239 | 0.359 | 0.437 | 0.650 |
| 16.01 | 0.159 | 0.251 | 0.350 | 0.406 | 0.662 |

The mean squared displacement of Lu, in Å²:

| Time (ps) | 300 K | 400 K | 500 K | 625 K | 725 K |
| --- | --- | --- | --- | --- | --- |
| 0.05 | 0.010 | 0.014 | 0.018 | 0.021 | 0.025 |
| 0.10 | 0.030 | 0.043 | 0.054 | 0.064 | 0.078 |
| 0.15 | 0.052 | 0.075 | 0.095 | 0.111 | 0.135 |
| 0.26 | 0.099 | 0.142 | 0.184 | 0.207 | 0.259 |
| 0.46 | 0.144 | 0.212 | 0.286 | 0.301 | 0.409 |
| 0.77 | 0.139 | 0.242 | 0.322 | 0.349 | 0.523 |
| 1.33 | 0.108 | 0.178 | 0.251 | 0.272 | 0.466 |
| 2.29 | 0.103 | 0.158 | 0.219 | 0.262 | 0.378 |
| 3.98 | 0.093 | 0.169 | 0.240 | 0.282 | 0.419 |
| 6.02 | 0.105 | 0.161 | 0.220 | 0.254 | 0.397 |
| 8.01 | 0.106 | 0.162 | 0.230 | 0.273 | 0.413 |
| 10.00 | 0.105 | 0.155 | 0.241 | 0.278 | 0.392 |
| 11.98 | 0.103 | 0.169 | 0.237 | 0.265 | 0.456 |
| 13.97 | 0.104 | 0.156 | 0.270 | 0.287 | 0.391 |
| 16.01 | 0.110 | 0.165 | 0.258 | 0.259 | 0.418 |

The mean squared displacement of Ta, in Å²:

| Time (ps) | 300 K | 400 K | 500 K | 625 K | 725 K |
| --- | --- | --- | --- | --- | --- |
| 0.05 | 0.009 | 0.012 | 0.016 | 0.019 | 0.023 |
| 0.10 | 0.024 | 0.032 | 0.042 | 0.052 | 0.060 |
| 0.15 | 0.041 | 0.055 | 0.072 | 0.089 | 0.104 |
| 0.26 | 0.070 | 0.096 | 0.124 | 0.155 | 0.188 |
| 0.46 | 0.130 | 0.186 | 0.245 | 0.304 | 0.392 |
| 0.77 | 0.141 | 0.228 | 0.315 | 0.385 | 0.580 |
| 1.33 | 0.093 | 0.151 | 0.221 | 0.274 | 0.533 |
| 2.29 | 0.095 | 0.143 | 0.197 | 0.253 | 0.385 |
| 3.98 | 0.093 | 0.153 | 0.203 | 0.272 | 0.445 |
| 6.02 | 0.099 | 0.145 | 0.212 | 0.260 | 0.424 |
| 8.01 | 0.106 | 0.151 | 0.205 | 0.264 | 0.456 |
| 10.00 | 0.099 | 0.156 | 0.203 | 0.275 | 0.472 |
| 11.98 | 0.096 | 0.154 | 0.209 | 0.278 | 0.475 |
| 13.97 | 0.096 | 0.146 | 0.236 | 0.288 | 0.454 |
| 16.01 | 0.102 | 0.151 | 0.217 | 0.274 | 0.430 |

U is the variance of an atom's position along one direction, for the atoms that kept to one site, with their mean position over each picosecond within 1 Å of it, and B = 8π²U is the thermal factor that diffraction would measure. Their errors are from the scatter among copies of one site, and from how far the run was off its temperature, and are doubled, since the copies don't move independently. The counts and the furthest move compare an atom's mean position in the last picosecond with that in the first, so they leave out vibration and fast turning. D is a sixth of the slope of the mean squared displacement, between a tenth and four tenths of the run. It is resolved if it's over three times its error, from resampling the atoms, and ten atoms went beyond 2 Å, or if it's over twice its error and five went beyond 6 Å. The element then diffuses if two went beyond 6 Å, and otherwise D is an upper limit. Short of that, it changes place if any atom went beyond 2 Å, and strays if over a quarter of its atoms didn't keep to one site. Otherwise it vibrates, off its site if half its atoms ended over 0.5 Å from any.

| T (K) | Element | Atoms | Kept one site | Median from a site (Å) | U (Å²) | B (Å²) | Over 2 Å | Over 6 Å | Furthest (Å) | D (cm²/s) | Verdict |
| --- | --- | --- | --- | --- | --- | --- | --- | --- | --- | --- | --- |
| 300 | Se | 9 | 9 | 0.06 | 0.0151 ± 0.0008 | 1.19 ± 0.06 | 0 | 0 | 0.2 | not resolved | vibrates |
| 300 | Br | 198 | 198 | 0.08 | 0.0267 ± 0.0010 | 2.11 ± 0.08 | 0 | 0 | 0.3 | not resolved | vibrates |
| 300 | Lu | 9 | 9 | 0.07 | 0.0180 ± 0.0016 | 1.42 ± 0.13 | 0 | 0 | 0.3 | not resolved | vibrates |
| 300 | Ta | 27 | 27 | 0.07 | 0.0164 ± 0.0009 | 1.30 ± 0.07 | 0 | 0 | 0.3 | not resolved | vibrates |
| 400 | Se | 9 | 9 | 0.07 | 0.0240 ± 0.0023 | 1.89 ± 0.18 | 0 | 0 | 0.2 | not resolved | vibrates |
| 400 | Br | 198 | 198 | 0.12 | 0.0411 ± 0.0009 | 3.25 ± 0.07 | 0 | 0 | 0.4 | not resolved | vibrates |
| 400 | Lu | 9 | 9 | 0.08 | 0.0291 ± 0.0030 | 2.30 ± 0.23 | 0 | 0 | 0.2 | not resolved | vibrates |
| 400 | Ta | 27 | 27 | 0.12 | 0.0257 ± 0.0010 | 2.03 ± 0.08 | 0 | 0 | 0.3 | not resolved | vibrates |
| 500 | Se | 9 | 9 | 0.10 | 0.0328 ± 0.0021 | 2.59 ± 0.17 | 0 | 0 | 0.1 | not resolved | vibrates |
| 500 | Br | 198 | 198 | 0.16 | 0.0571 ± 0.0013 | 4.51 ± 0.10 | 0 | 0 | 0.5 | not resolved | vibrates |
| 500 | Lu | 9 | 9 | 0.08 | 0.0402 ± 0.0027 | 3.17 ± 0.21 | 0 | 0 | 0.2 | not resolved | vibrates |
| 500 | Ta | 27 | 27 | 0.19 | 0.0361 ± 0.0015 | 2.85 ± 0.11 | 0 | 0 | 0.3 | not resolved | vibrates |
| 625 | Se | 9 | 9 | 0.14 | 0.0395 ± 0.0011 | 3.12 ± 0.09 | 0 | 0 | 0.3 | not resolved | vibrates |
| 625 | Br | 198 | 198 | 0.23 | 0.0700 ± 0.0009 | 5.53 ± 0.07 | 0 | 0 | 0.8 | not resolved | vibrates |
| 625 | Lu | 9 | 9 | 0.15 | 0.0447 ± 0.0022 | 3.53 ± 0.18 | 0 | 0 | 0.3 | not resolved | vibrates |
| 625 | Ta | 27 | 27 | 0.24 | 0.0454 ± 0.0018 | 3.58 ± 0.15 | 0 | 0 | 0.6 | not resolved | vibrates |
| 725 | Se | 9 | 9 | 0.22 | 0.0580 ± 0.0032 | 4.58 ± 0.25 | 0 | 0 | 0.4 | not resolved | vibrates |
| 725 | Br | 198 | 191 | 0.27 | 0.1067 ± 0.0015 | 8.42 ± 0.12 | 0 | 0 | 1.0 | not resolved | vibrates |
| 725 | Lu | 9 | 9 | 0.27 | 0.0688 ± 0.0045 | 5.43 ± 0.35 | 0 | 0 | 0.7 | not resolved | vibrates |
| 725 | Ta | 27 | 26 | 0.25 | 0.0726 ± 0.0026 | 5.73 ± 0.21 | 0 | 0 | 0.7 | not resolved | vibrates |

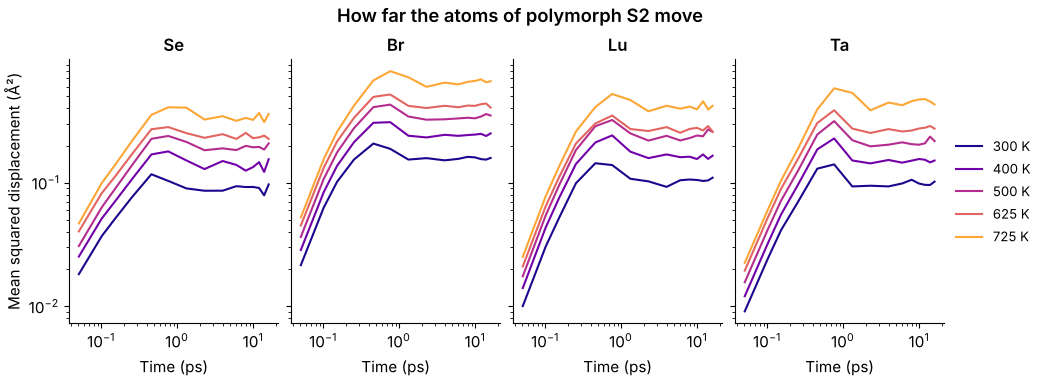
Each element's mean squared displacement against time in polymorph S2, with no defects put in. A level line is bounded motion, such as vibration or a group's turning, and one that keeps rising is hopping, diffusion or the sliding of layers or chains.

### Radial distributions

g(r) is the density of one element's atoms at a distance r from another's, over their mean density. It was gathered in the mean cell in steps of 0.05 Å, and is printed in steps of 0.1 Å from the first that isn't empty.

At 300 K:

| r (Å) | Se–Se | Se–Br | Se–Lu | Se–Ta | Br–Br | Br–Lu | Br–Ta | Lu–Lu | Lu–Ta | Ta–Ta |
| --- | --- | --- | --- | --- | --- | --- | --- | --- | --- | --- |
| 2.25 | 0 | 1.05 | 0 | 0 | 0 | 0 | 0.02 | 0 | 0 | 0 |
| 2.35 | 0 | 6.60 | 0 | 0 | 0 | 0 | 5.28 | 0 | 0 | 0 |
| 2.45 | 0 | 4.20 | 0 | 0 | 0 | 0.02 | 12.89 | 0 | 0 | 0 |
| 2.55 | 0 | 4.02 | 0 | 0 | 0 | 1.57 | 3.07 | 0 | 0 | 0 |
| 2.65 | 0 | 3.74 | 0 | 0 | 0 | 8.26 | 3.04 | 0 | 0 | 0 |
| 2.75 | 0 | 3.22 | 0 | 0 | 0 | 8.72 | 3.32 | 0 | 0 | 0 |
| 2.85 | 0 | 3.06 | 0 | 0 | 0 | 4.60 | 1.15 | 0 | 0 | 0 |
| 2.95 | 0 | 1.41 | 0 | 0 | 0 | 1.17 | 0.19 | 0 | 0 | 0 |
| 3.05 | 0 | 0.29 | 0 | 0 | 0 | 0.23 | 0.03 | 0 | 0 | 0 |
| 3.15 | 0 | 0.04 | 0 | 0 | 0.02 | 0.03 | 0 | 0 | 0 | 0 |
| 3.25 | 0 | 0.01 | 0 | 0 | 0.15 | 0.01 | 0 | 0 | 0 | 0 |
| 3.35 | 0 | 0 | 0 | 0 | 0.91 | 0 | 0 | 0 | 0 | 0 |
| 3.45 | 0 | 0 | 0 | 0 | 2.47 | 0 | 0 | 0 | 0 | 0 |
| 3.55 | 0 | 0 | 0 | 0 | 3.66 | 0 | 0 | 0 | 0 | 0 |
| 3.65 | 0 | 0 | 0.23 | 0 | 3.96 | 0 | 0 | 0 | 0 | 0 |
| 3.75 | 0 | 0 | 1.62 | 0 | 3.51 | 0 | 0 | 0 | 0.11 | 0 |
| 3.85 | 0 | 0 | 8.73 | 0 | 3.16 | 0 | 0 | 0 | 1.03 | 0.02 |
| 3.95 | 0 | 0 | 29.22 | 0 | 2.69 | 0.01 | 0 | 0 | 3.63 | 0.20 |
| 4.05 | 0 | 0.01 | 28.70 | 0 | 2.18 | 0.06 | 0 | 0 | 5.51 | 1.39 |
| 4.15 | 0 | 0.04 | 12.60 | 0 | 1.39 | 0.20 | 0.05 | 0 | 2.76 | 3.69 |
| 4.25 | 0 | 0.13 | 2.39 | 0 | 0.85 | 0.38 | 0.17 | 0 | 0.68 | 2.61 |
| 4.35 | 0 | 0.34 | 0.41 | 0 | 0.44 | 0.64 | 0.48 | 0 | 0.05 | 0.56 |
| 4.45 | 0 | 0.57 | 0.08 | 0 | 0.21 | 1.03 | 0.95 | 0 | 0.03 | 0.12 |
| 4.55 | 0 | 0.91 | 0 | 0 | 0.10 | 1.33 | 1.32 | 0 | 0 | 0.02 |
| 4.65 | 0 | 1.25 | 0 | 0 | 0.05 | 1.64 | 1.41 | 0 | 0 | 0 |
| 4.75 | 0 | 1.39 | 0 | 0 | 0.08 | 1.78 | 1.39 | 0 | 0 | 0 |
| 4.85 | 0 | 1.56 | 0 | 0 | 0.25 | 1.53 | 1.38 | 0 | 0 | 0 |
| 4.95 | 0 | 1.61 | 0 | 0 | 0.37 | 1.31 | 1.32 | 0 | 0 | 0 |
| 5.05 | 0 | 1.76 | 0 | 0 | 0.58 | 1.23 | 1.44 | 0 | 0 | 0 |
| 5.15 | 0 | 1.58 | 0 | 0 | 0.77 | 1.30 | 1.45 | 0 | 0 | 0 |
| 5.25 | 0 | 1.41 | 0 | 0 | 0.81 | 1.12 | 1.33 | 0 | 0 | 0 |
| 5.35 | 0 | 1.06 | 0 | 0 | 0.81 | 0.89 | 1.14 | 0 | 0 | 0 |
| 5.45 | 0 | 0.83 | 0 | 0 | 0.80 | 0.56 | 0.89 | 0 | 0 | 0 |
| 5.55 | 0 | 0.66 | 0 | 0 | 0.72 | 0.35 | 0.81 | 0 | 0 | 0 |
| 5.65 | 0 | 0.75 | 0.10 | 0.06 | 0.57 | 0.39 | 0.88 | 0 | 0 | 0 |
| 5.75 | 0 | 0.92 | 0.32 | 0.06 | 0.44 | 0.93 | 1.16 | 0 | 0 | 0.03 |
| 5.85 | 0 | 1.36 | 1.03 | 0.42 | 0.37 | 1.71 | 1.50 | 0 | 0 | 0.27 |
| 5.95 | 0 | 1.55 | 1.98 | 1.04 | 0.43 | 2.08 | 1.80 | 0 | 0 | 0.68 |

At 400 K:

| r (Å) | Se–Se | Se–Br | Se–Lu | Se–Ta | Br–Br | Br–Lu | Br–Ta | Lu–Lu | Lu–Ta | Ta–Ta |
| --- | --- | --- | --- | --- | --- | --- | --- | --- | --- | --- |
| 2.25 | 0 | 1.35 | 0 | 0 | 0 | 0 | 0.08 | 0 | 0 | 0 |
| 2.35 | 0 | 6.20 | 0 | 0 | 0 | 0 | 5.61 | 0 | 0 | 0 |
| 2.45 | 0 | 4.74 | 0 | 0 | 0 | 0.11 | 12.36 | 0 | 0 | 0 |
| 2.55 | 0 | 3.96 | 0 | 0 | 0 | 1.90 | 3.83 | 0 | 0 | 0 |
| 2.65 | 0 | 3.51 | 0 | 0 | 0 | 7.93 | 3.02 | 0 | 0 | 0 |
| 2.75 | 0 | 3.35 | 0 | 0 | 0 | 8.68 | 3.03 | 0 | 0 | 0 |
| 2.85 | 0 | 2.90 | 0 | 0 | 0 | 4.53 | 1.27 | 0 | 0 | 0 |
| 2.95 | 0 | 1.45 | 0 | 0 | 0 | 1.49 | 0.37 | 0 | 0 | 0 |
| 3.05 | 0 | 0.55 | 0 | 0 | 0 | 0.40 | 0.08 | 0 | 0 | 0 |
| 3.15 | 0 | 0.21 | 0 | 0 | 0.04 | 0.09 | 0.01 | 0 | 0 | 0 |
| 3.25 | 0 | 0.03 | 0 | 0 | 0.29 | 0.01 | 0 | 0 | 0 | 0 |
| 3.35 | 0 | 0.01 | 0 | 0 | 1.08 | 0.01 | 0 | 0 | 0 | 0 |
| 3.45 | 0 | 0 | 0 | 0 | 2.45 | 0 | 0 | 0 | 0 | 0 |
| 3.55 | 0 | 0 | 0 | 0 | 3.49 | 0 | 0 | 0 | 0 | 0 |
| 3.65 | 0 | 0 | 0 | 0 | 3.49 | 0 | 0 | 0 | 0 | 0 |
| 3.75 | 0 | 0 | 2.00 | 0 | 3.26 | 0 | 0 | 0 | 0.04 | 0 |
| 3.85 | 0 | 0 | 10.64 | 0 | 2.87 | 0.01 | 0 | 0 | 0.84 | 0 |
| 3.95 | 0 | 0 | 21.41 | 0 | 2.52 | 0.03 | 0 | 0 | 3.22 | 0.27 |
| 4.05 | 0 | 0 | 24.88 | 0 | 2.09 | 0.07 | 0.01 | 0 | 4.75 | 1.21 |
| 4.15 | 0 | 0.02 | 19.28 | 0 | 1.61 | 0.18 | 0.02 | 0 | 3.29 | 2.85 |
| 4.25 | 0 | 0.11 | 5.59 | 0 | 1.13 | 0.38 | 0.13 | 0 | 1.54 | 3.02 |
| 4.35 | 0 | 0.19 | 1.00 | 0 | 0.74 | 0.59 | 0.33 | 0 | 0.25 | 1.11 |
| 4.45 | 0 | 0.48 | 0.16 | 0 | 0.46 | 1.00 | 0.65 | 0 | 0.03 | 0.23 |
| 4.55 | 0 | 0.74 | 0.08 | 0 | 0.26 | 1.26 | 1.09 | 0 | 0 | 0.03 |
| 4.65 | 0 | 1.17 | 0 | 0 | 0.14 | 1.40 | 1.42 | 0 | 0 | 0 |
| 4.75 | 0 | 1.30 | 0 | 0 | 0.15 | 1.69 | 1.49 | 0 | 0 | 0 |
| 4.85 | 0 | 1.54 | 0 | 0 | 0.28 | 1.49 | 1.38 | 0 | 0 | 0 |
| 4.95 | 0 | 1.59 | 0 | 0 | 0.40 | 1.49 | 1.43 | 0 | 0 | 0 |
| 5.05 | 0 | 1.62 | 0 | 0 | 0.55 | 1.18 | 1.39 | 0 | 0 | 0 |
| 5.15 | 0 | 1.65 | 0 | 0 | 0.68 | 1.28 | 1.36 | 0 | 0 | 0 |
| 5.25 | 0 | 1.49 | 0 | 0 | 0.69 | 1.10 | 1.28 | 0 | 0 | 0 |
| 5.35 | 0 | 1.27 | 0 | 0 | 0.67 | 0.85 | 1.19 | 0 | 0 | 0 |
| 5.45 | 0 | 0.91 | 0 | 0 | 0.71 | 0.66 | 1.01 | 0 | 0 | 0 |
| 5.55 | 0 | 0.74 | 0.10 | 0 | 0.69 | 0.56 | 0.92 | 0 | 0 | 0 |
| 5.65 | 0 | 0.79 | 0.15 | 0 | 0.61 | 0.57 | 0.90 | 0 | 0 | 0 |
| 5.75 | 0 | 0.90 | 0.33 | 0.02 | 0.54 | 0.96 | 1.07 | 0 | 0 | 0.04 |
| 5.85 | 0 | 1.16 | 1.05 | 0.15 | 0.49 | 1.50 | 1.37 | 0 | 0 | 0.13 |
| 5.95 | 0 | 1.52 | 1.64 | 0.50 | 0.52 | 1.87 | 1.68 | 0 | 0 | 0.39 |

At 500 K:

| r (Å) | Se–Se | Se–Br | Se–Lu | Se–Ta | Br–Br | Br–Lu | Br–Ta | Lu–Lu | Lu–Ta | Ta–Ta |
| --- | --- | --- | --- | --- | --- | --- | --- | --- | --- | --- |
| 2.15 | 0 | 0.06 | 0 | 0 | 0 | 0 | 0 | 0 | 0 | 0 |
| 2.25 | 0 | 1.57 | 0 | 0 | 0 | 0 | 0.28 | 0 | 0 | 0 |
| 2.35 | 0 | 5.56 | 0 | 0 | 0 | 0 | 6.18 | 0 | 0 | 0 |
| 2.45 | 0 | 5.02 | 0 | 0 | 0 | 0.14 | 11.04 | 0 | 0 | 0 |
| 2.55 | 0 | 4.22 | 0 | 0 | 0 | 2.50 | 4.67 | 0 | 0 | 0 |
| 2.65 | 0 | 3.66 | 0 | 0 | 0 | 7.74 | 2.84 | 0 | 0 | 0 |
| 2.75 | 0 | 3.35 | 0 | 0 | 0 | 8.08 | 2.74 | 0 | 0 | 0 |
| 2.85 | 0 | 2.51 | 0 | 0 | 0 | 4.37 | 1.59 | 0 | 0 | 0 |
| 2.95 | 0 | 1.56 | 0 | 0 | 0 | 1.86 | 0.51 | 0 | 0 | 0 |
| 3.05 | 0 | 0.73 | 0 | 0 | 0.01 | 0.56 | 0.15 | 0 | 0 | 0 |
| 3.15 | 0 | 0.24 | 0 | 0 | 0.10 | 0.15 | 0.03 | 0 | 0 | 0 |
| 3.25 | 0 | 0.07 | 0 | 0 | 0.43 | 0.06 | 0 | 0 | 0 | 0 |
| 3.35 | 0 | 0.05 | 0 | 0 | 1.27 | 0.01 | 0 | 0 | 0 | 0 |
| 3.45 | 0 | 0.01 | 0 | 0 | 2.41 | 0.01 | 0 | 0 | 0 | 0 |
| 3.55 | 0 | 0 | 0 | 0 | 3.24 | 0 | 0 | 0 | 0 | 0 |
| 3.65 | 0 | 0 | 0.24 | 0 | 3.43 | 0 | 0 | 0 | 0.04 | 0 |
| 3.75 | 0 | 0 | 2.61 | 0 | 3.09 | 0 | 0 | 0 | 0.19 | 0 |
| 3.85 | 0 | 0 | 9.24 | 0 | 2.67 | 0.03 | 0 | 0 | 1.18 | 0.05 |
| 3.95 | 0 | 0 | 21.55 | 0 | 2.28 | 0.03 | 0 | 0 | 2.79 | 0.23 |
| 4.05 | 0 | 0.03 | 25.03 | 0 | 1.95 | 0.10 | 0.03 | 0 | 3.70 | 1.23 |
| 4.15 | 0 | 0.05 | 17.37 | 0 | 1.61 | 0.21 | 0.08 | 0 | 3.71 | 2.47 |
| 4.25 | 0 | 0.15 | 7.17 | 0 | 1.21 | 0.44 | 0.17 | 0 | 1.80 | 2.92 |
| 4.35 | 0 | 0.28 | 2.46 | 0 | 0.89 | 0.67 | 0.41 | 0 | 0.48 | 1.50 |
| 4.45 | 0 | 0.47 | 0.49 | 0 | 0.61 | 0.87 | 0.70 | 0 | 0.22 | 0.38 |
| 4.55 | 0 | 0.69 | 0 | 0 | 0.42 | 1.20 | 0.99 | 0 | 0 | 0.03 |
| 4.65 | 0 | 1.04 | 0 | 0 | 0.30 | 1.43 | 1.25 | 0 | 0 | 0.02 |
| 4.75 | 0 | 1.24 | 0 | 0 | 0.27 | 1.52 | 1.30 | 0 | 0 | 0 |
| 4.85 | 0 | 1.44 | 0 | 0 | 0.34 | 1.45 | 1.33 | 0 | 0 | 0 |
| 4.95 | 0 | 1.47 | 0 | 0 | 0.44 | 1.30 | 1.28 | 0 | 0 | 0 |
| 5.05 | 0 | 1.55 | 0 | 0 | 0.54 | 1.18 | 1.22 | 0 | 0 | 0 |
| 5.15 | 0 | 1.56 | 0 | 0 | 0.65 | 1.10 | 1.33 | 0 | 0 | 0 |
| 5.25 | 0 | 1.35 | 0 | 0 | 0.64 | 1.02 | 1.25 | 0 | 0 | 0 |
| 5.35 | 0 | 1.22 | 0 | 0 | 0.63 | 0.84 | 1.17 | 0 | 0 | 0 |
| 5.45 | 0 | 1.06 | 0.05 | 0 | 0.61 | 0.78 | 1.13 | 0 | 0 | 0 |
| 5.55 | 0 | 0.93 | 0.10 | 0 | 0.62 | 0.70 | 1.14 | 0 | 0 | 0 |
| 5.65 | 0 | 1.03 | 0.20 | 0.07 | 0.58 | 0.84 | 1.11 | 0 | 0 | 0 |
| 5.75 | 0 | 1.00 | 0.29 | 0.16 | 0.56 | 1.13 | 1.21 | 0 | 0 | 0.04 |
| 5.85 | 0 | 1.24 | 0.56 | 0.25 | 0.56 | 1.58 | 1.37 | 0 | 0 | 0.13 |
| 5.95 | 0.09 | 1.45 | 1.44 | 0.61 | 0.61 | 1.79 | 1.55 | 0 | 0 | 0.45 |

At 625 K:

| r (Å) | Se–Se | Se–Br | Se–Lu | Se–Ta | Br–Br | Br–Lu | Br–Ta | Lu–Lu | Lu–Ta | Ta–Ta |
| --- | --- | --- | --- | --- | --- | --- | --- | --- | --- | --- |
| 2.15 | 0 | 0.05 | 0 | 0 | 0 | 0 | 0.01 | 0 | 0 | 0 |
| 2.25 | 0 | 1.98 | 0 | 0 | 0 | 0 | 0.43 | 0 | 0 | 0 |
| 2.35 | 0 | 5.32 | 0 | 0 | 0 | 0 | 6.13 | 0 | 0 | 0 |
| 2.45 | 0 | 4.97 | 0 | 0 | 0 | 0.26 | 10.82 | 0 | 0 | 0 |
| 2.55 | 0 | 3.92 | 0 | 0 | 0 | 2.68 | 4.99 | 0 | 0 | 0 |
| 2.65 | 0 | 3.62 | 0 | 0 | 0 | 7.25 | 2.96 | 0 | 0 | 0 |
| 2.75 | 0 | 3.21 | 0 | 0 | 0 | 7.74 | 2.57 | 0 | 0 | 0 |
| 2.85 | 0 | 2.53 | 0 | 0 | 0 | 4.67 | 1.43 | 0 | 0 | 0 |
| 2.95 | 0 | 1.63 | 0 | 0 | 0 | 1.84 | 0.55 | 0 | 0 | 0 |
| 3.05 | 0 | 0.80 | 0 | 0 | 0.03 | 0.66 | 0.19 | 0 | 0 | 0 |
| 3.15 | 0 | 0.39 | 0 | 0 | 0.18 | 0.28 | 0.07 | 0 | 0 | 0 |
| 3.25 | 0 | 0.13 | 0 | 0 | 0.61 | 0.08 | 0.04 | 0 | 0 | 0 |
| 3.35 | 0 | 0.06 | 0 | 0 | 1.45 | 0.04 | 0 | 0 | 0 | 0 |
| 3.45 | 0 | 0 | 0.14 | 0 | 2.47 | 0.02 | 0 | 0 | 0 | 0 |
| 3.55 | 0 | 0.02 | 0 | 0 | 3.10 | 0.01 | 0 | 0 | 0.04 | 0 |
| 3.65 | 0 | 0 | 0.60 | 0 | 3.18 | 0.01 | 0 | 0 | 0.04 | 0 |
| 3.75 | 0 | 0 | 3.06 | 0 | 2.99 | 0.02 | 0 | 0 | 0.34 | 0 |
| 3.85 | 0 | 0 | 9.07 | 0 | 2.54 | 0.02 | 0 | 0 | 0.93 | 0.05 |
| 3.95 | 0 | 0 | 17.85 | 0 | 2.20 | 0.08 | 0.02 | 0 | 3.04 | 0.39 |
| 4.05 | 0 | 0.04 | 23.06 | 0 | 1.87 | 0.13 | 0.03 | 0 | 3.62 | 1.13 |
| 4.15 | 0 | 0.06 | 18.57 | 0 | 1.54 | 0.25 | 0.10 | 0 | 3.26 | 2.44 |
| 4.25 | 0 | 0.10 | 8.46 | 0 | 1.24 | 0.36 | 0.21 | 0 | 2.02 | 2.59 |
| 4.35 | 0 | 0.27 | 3.67 | 0 | 0.92 | 0.67 | 0.42 | 0 | 0.71 | 1.59 |
| 4.45 | 0 | 0.49 | 1.22 | 0 | 0.67 | 0.93 | 0.68 | 0 | 0.13 | 0.40 |
| 4.55 | 0 | 0.65 | 0.16 | 0 | 0.50 | 1.21 | 0.97 | 0 | 0 | 0.19 |
| 4.65 | 0 | 1.00 | 0.07 | 0 | 0.37 | 1.22 | 1.12 | 0 | 0.02 | 0.05 |
| 4.75 | 0 | 1.25 | 0 | 0 | 0.32 | 1.37 | 1.19 | 0 | 0 | 0.02 |
| 4.85 | 0 | 1.40 | 0 | 0 | 0.41 | 1.40 | 1.30 | 0 | 0 | 0 |
| 4.95 | 0 | 1.47 | 0 | 0 | 0.49 | 1.36 | 1.27 | 0 | 0 | 0 |
| 5.05 | 0 | 1.60 | 0 | 0 | 0.56 | 1.30 | 1.26 | 0 | 0 | 0 |
| 5.15 | 0 | 1.54 | 0 | 0 | 0.61 | 1.17 | 1.32 | 0 | 0 | 0 |
| 5.25 | 0 | 1.30 | 0 | 0 | 0.62 | 1.01 | 1.34 | 0 | 0 | 0 |
| 5.35 | 0 | 1.38 | 0 | 0.02 | 0.60 | 1.01 | 1.26 | 0 | 0 | 0 |
| 5.45 | 0 | 1.10 | 0 | 0 | 0.63 | 0.84 | 1.14 | 0 | 0 | 0 |
| 5.55 | 0 | 0.95 | 0.16 | 0 | 0.60 | 0.76 | 1.11 | 0 | 0 | 0.01 |
| 5.65 | 0 | 1.03 | 0.25 | 0.03 | 0.57 | 0.84 | 1.15 | 0 | 0 | 0.01 |
| 5.75 | 0 | 1.09 | 0.19 | 0.13 | 0.58 | 1.06 | 1.25 | 0 | 0 | 0.08 |
| 5.85 | 0 | 1.14 | 0.65 | 0.42 | 0.62 | 1.43 | 1.38 | 0 | 0 | 0.21 |
| 5.95 | 0 | 1.34 | 1.09 | 0.60 | 0.68 | 1.66 | 1.50 | 0 | 0 | 0.54 |

At 725 K:

| r (Å) | Se–Se | Se–Br | Se–Lu | Se–Ta | Br–Br | Br–Lu | Br–Ta | Lu–Lu | Lu–Ta | Ta–Ta |
| --- | --- | --- | --- | --- | --- | --- | --- | --- | --- | --- |
| 2.15 | 0 | 0.18 | 0 | 0 | 0 | 0 | 0 | 0 | 0 | 0 |
| 2.25 | 0 | 2.30 | 0 | 0 | 0 | 0 | 0.60 | 0 | 0 | 0 |
| 2.35 | 0 | 5.34 | 0 | 0 | 0 | 0.01 | 6.32 | 0 | 0 | 0 |
| 2.45 | 0 | 4.97 | 0 | 0 | 0 | 0.66 | 10.59 | 0 | 0 | 0 |
| 2.55 | 0 | 4.03 | 0 | 0 | 0 | 3.09 | 5.61 | 0 | 0 | 0 |
| 2.65 | 0 | 3.30 | 0 | 0 | 0 | 6.75 | 3.11 | 0 | 0 | 0 |
| 2.75 | 0 | 3.17 | 0 | 0 | 0 | 7.51 | 2.35 | 0 | 0 | 0 |
| 2.85 | 0 | 2.44 | 0 | 0 | 0 | 4.50 | 1.48 | 0 | 0 | 0 |
| 2.95 | 0 | 1.73 | 0 | 0 | 0.01 | 2.31 | 0.65 | 0 | 0 | 0 |
| 3.05 | 0 | 1.02 | 0 | 0 | 0.05 | 0.84 | 0.25 | 0 | 0 | 0 |
| 3.15 | 0 | 0.53 | 0 | 0 | 0.23 | 0.31 | 0.10 | 0 | 0 | 0 |
| 3.25 | 0 | 0.26 | 0 | 0 | 0.71 | 0.20 | 0.03 | 0 | 0 | 0 |
| 3.35 | 0 | 0.09 | 0.15 | 0 | 1.58 | 0.03 | 0.02 | 0 | 0 | 0 |
| 3.45 | 0 | 0.03 | 0 | 0 | 2.47 | 0.06 | 0.02 | 0 | 0 | 0 |
| 3.55 | 0 | 0.04 | 0 | 0 | 2.93 | 0.02 | 0 | 0 | 0.04 | 0 |
| 3.65 | 0 | 0.01 | 1.61 | 0 | 3.07 | 0.03 | 0 | 0 | 0.04 | 0 |
| 3.75 | 0 | 0.01 | 3.07 | 0 | 2.71 | 0.05 | 0.01 | 0 | 0.51 | 0.03 |
| 3.85 | 0 | 0.01 | 6.91 | 0 | 2.32 | 0.07 | 0.01 | 0 | 1.26 | 0 |
| 3.95 | 0 | 0.01 | 16.24 | 0 | 1.99 | 0.11 | 0.01 | 0 | 3.08 | 0.28 |
| 4.05 | 0 | 0.01 | 19.44 | 0 | 1.71 | 0.17 | 0.03 | 0 | 3.07 | 1.17 |
| 4.15 | 0 | 0.05 | 16.80 | 0 | 1.49 | 0.24 | 0.08 | 0 | 2.96 | 2.29 |
| 4.25 | 0 | 0.15 | 13.42 | 0 | 1.21 | 0.47 | 0.17 | 0 | 2.19 | 2.53 |
| 4.35 | 0 | 0.34 | 6.41 | 0 | 1.02 | 0.57 | 0.40 | 0 | 0.88 | 1.64 |
| 4.45 | 0 | 0.43 | 2.27 | 0 | 0.88 | 0.79 | 0.58 | 0 | 0.31 | 0.73 |
| 4.55 | 0 | 0.68 | 0.72 | 0 | 0.68 | 1.00 | 0.82 | 0 | 0.16 | 0.18 |
| 4.65 | 0 | 0.83 | 0.38 | 0 | 0.56 | 1.19 | 1.05 | 0 | 0.10 | 0.10 |
| 4.75 | 0 | 0.99 | 0 | 0 | 0.52 | 1.32 | 1.21 | 0 | 0 | 0.03 |
| 4.85 | 0 | 1.20 | 0 | 0 | 0.57 | 1.23 | 1.18 | 0 | 0 | 0 |
| 4.95 | 0 | 1.41 | 0 | 0 | 0.59 | 1.18 | 1.19 | 0 | 0 | 0.03 |
| 5.05 | 0 | 1.38 | 0.06 | 0 | 0.62 | 1.35 | 1.18 | 0 | 0 | 0.03 |
| 5.15 | 0 | 1.42 | 0 | 0 | 0.63 | 1.13 | 1.20 | 0 | 0 | 0 |
| 5.25 | 0 | 1.39 | 0 | 0 | 0.58 | 0.90 | 1.22 | 0 | 0 | 0 |
| 5.35 | 0 | 1.17 | 0 | 0 | 0.55 | 0.92 | 1.18 | 0 | 0 | 0 |
| 5.45 | 0 | 1.25 | 0 | 0 | 0.55 | 0.86 | 1.17 | 0 | 0 | 0 |
| 5.55 | 0 | 1.13 | 0.11 | 0.05 | 0.55 | 0.93 | 1.29 | 0 | 0 | 0.01 |
| 5.65 | 0 | 1.11 | 0.31 | 0.09 | 0.55 | 1.03 | 1.27 | 0 | 0 | 0.07 |
| 5.75 | 0 | 1.18 | 0.40 | 0.22 | 0.57 | 1.33 | 1.30 | 0 | 0 | 0.07 |
| 5.85 | 0 | 1.20 | 0.92 | 0.31 | 0.64 | 1.61 | 1.42 | 0 | 0 | 0.22 |
| 5.95 | 0 | 1.28 | 0.84 | 0.55 | 0.71 | 1.68 | 1.47 | 0.09 | 0 | 0.43 |

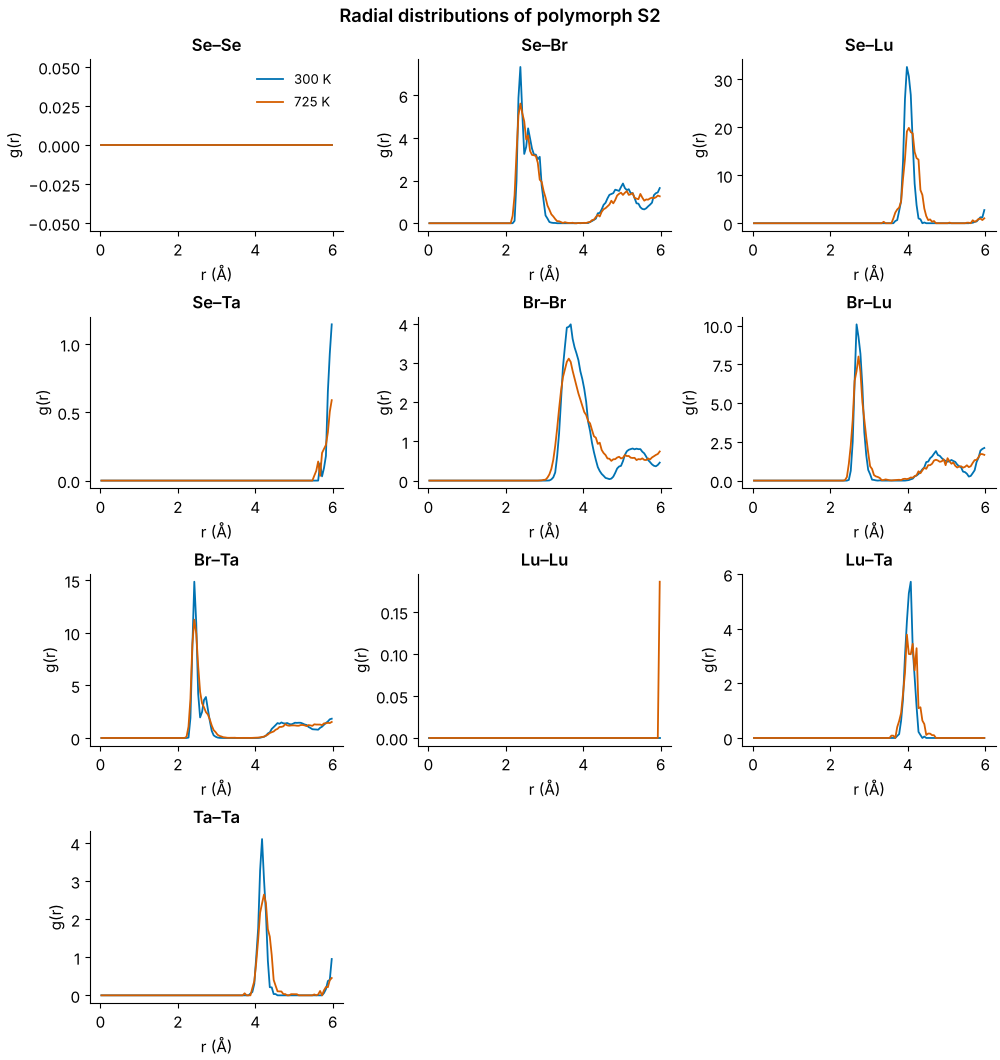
The radial distribution of each pair of elements in polymorph S2, at 300 and 725 K.

The number of neighbours is the integral of 4πr²ρ g(r) out to the minimum after the first peak, on the finer steps. A peak under 0.8 doesn't count, and a pair is left out unless g(r), smoothed, then falls to under 1 and under 0.6 of the peak within the range gathered.

| T (K) | Pair | Peak (Å) | Height | Minimum (Å) | Of the second round the first | Of the first round the second |
| --- | --- | --- | --- | --- | --- | --- |
| 300 | Se–Br | 2.38 | 7.3 | 3.45 | 6.00 | 0.27 |
| 400 | Se–Br | 2.38 | 6.4 | 3.50 | 6.00 | 0.27 |
| 500 | Se–Br | 2.38 | 6.0 | 3.65 | 6.00 | 0.27 |
| 625 | Se–Br | 2.38 | 6.3 | 3.70 | 6.00 | 0.27 |
| 725 | Se–Br | 2.38 | 5.6 | 3.85 | 6.00 | 0.27 |
| 300 | Se–Lu | 3.98 | 32.6 | 4.60 | 2.00 | 2.00 |
| 400 | Se–Lu | 4.08 | 26.1 | 4.70 | 2.00 | 2.00 |
| 500 | Se–Lu | 4.03 | 26.4 | 4.65 | 2.00 | 2.00 |
| 625 | Se–Lu | 4.08 | 25.5 | 4.85 | 2.00 | 2.00 |
| 725 | Se–Lu | 4.03 | 19.9 | 4.85 | 2.00 | 2.00 |
| 300 | Br–Br | 3.68 | 4.0 | 4.70 | 12.00 | 12.00 |
| 400 | Br–Br | 3.58 | 3.6 | 4.70 | 11.96 | 11.96 |
| 500 | Br–Br | 3.62 | 3.5 | 4.75 | 11.95 | 11.95 |
| 625 | Br–Br | 3.58 | 3.2 | 4.75 | 11.87 | 11.87 |
| 725 | Br–Br | 3.62 | 3.1 | 4.75 | 11.50 | 11.50 |
| 300 | Br–Lu | 2.68 | 10.1 | 3.45 | 0.27 | 6.00 |
| 400 | Br–Lu | 2.73 | 9.8 | 3.55 | 0.27 | 6.00 |
| 500 | Br–Lu | 2.68 | 8.6 | 3.65 | 0.27 | 6.00 |
| 625 | Br–Lu | 2.73 | 8.0 | 3.65 | 0.27 | 6.00 |
| 725 | Br–Lu | 2.73 | 8.0 | 3.60 | 0.27 | 5.99 |
| 300 | Br–Ta | 2.43 | 14.9 | 3.55 | 0.82 | 6.00 |
| 400 | Br–Ta | 2.43 | 13.7 | 3.40 | 0.82 | 6.00 |
| 500 | Br–Ta | 2.43 | 12.1 | 3.50 | 0.82 | 6.00 |
| 625 | Br–Ta | 2.43 | 11.7 | 3.80 | 0.82 | 6.00 |
| 725 | Br–Ta | 2.43 | 11.3 | 3.65 | 0.82 | 5.99 |
| 300 | Lu–Ta | 4.08 | 5.7 | 4.60 | 1.00 | 0.33 |
| 400 | Lu–Ta | 4.08 | 5.5 | 4.60 | 1.00 | 0.33 |
| 500 | Lu–Ta | 4.08 | 3.9 | 4.65 | 1.00 | 0.33 |
| 625 | Lu–Ta | 3.98 | 4.0 | 4.85 | 1.00 | 0.33 |
| 725 | Lu–Ta | 3.98 | 3.8 | 4.85 | 1.00 | 0.33 |
| 300 | Ta–Ta | 4.17 | 4.1 | 4.70 | 0.67 | 0.67 |
| 400 | Ta–Ta | 4.23 | 3.2 | 4.75 | 0.67 | 0.67 |
| 500 | Ta–Ta | 4.23 | 3.7 | 4.80 | 0.67 | 0.67 |
| 625 | Ta–Ta | 4.23 | 2.8 | 4.90 | 0.67 | 0.67 |
| 725 | Ta–Ta | 4.23 | 2.6 | 5.25 | 0.67 | 0.67 |

### Vibrational spectra

Each element's spectrum is the power of the Fourier transform of its velocities, in overlapping windows of 4 ps, with the frequencies corrected for the time step. For comparison the 729 harmonic modes of the same box were found at 0 K by finite displacements, up to 8.4 THz, and none is imaginary beyond 0.3i THz. The difference between the two is from expansion and anharmonic motion.

The spectrum of Se in 1/THz, smoothed by a Gaussian of σ = 0.15 THz, up to 9.6 THz and without the empty rows:

| THz | Harmonic | 300 K | 400 K | 500 K | 625 K | 725 K |
| --- | --- | --- | --- | --- | --- | --- |
| 0.12 | 0.007 | 0.006 | 0.009 | 0.010 | 0.009 | 0.016 |
| 0.38 | 0.016 | 0.029 | 0.037 | 0.041 | 0.037 | 0.047 |
| 0.62 | 0.064 | 0.063 | 0.070 | 0.081 | 0.072 | 0.078 |
| 0.88 | 0.094 | 0.090 | 0.088 | 0.105 | 0.091 | 0.092 |
| 1.12 | 0.104 | 0.115 | 0.105 | 0.113 | 0.104 | 0.106 |
| 1.38 | 0.139 | 0.126 | 0.110 | 0.106 | 0.100 | 0.108 |
| 1.62 | 0.096 | 0.093 | 0.081 | 0.071 | 0.073 | 0.079 |
| 1.88 | 0.038 | 0.056 | 0.063 | 0.053 | 0.065 | 0.063 |
| 2.12 | 0.054 | 0.061 | 0.081 | 0.072 | 0.083 | 0.085 |
| 2.38 | 0.087 | 0.091 | 0.091 | 0.090 | 0.094 | 0.105 |
| 2.62 | 0.107 | 0.104 | 0.081 | 0.094 | 0.082 | 0.099 |
| 2.88 | 0.064 | 0.085 | 0.079 | 0.088 | 0.077 | 0.093 |
| 3.12 | 0.071 | 0.082 | 0.101 | 0.095 | 0.101 | 0.112 |
| 3.38 | 0.074 | 0.123 | 0.129 | 0.136 | 0.139 | 0.143 |
| 3.62 | 0.119 | 0.186 | 0.146 | 0.165 | 0.160 | 0.144 |
| 3.88 | 0.211 | 0.178 | 0.131 | 0.132 | 0.135 | 0.119 |
| 4.12 | 0.126 | 0.115 | 0.105 | 0.087 | 0.091 | 0.094 |
| 4.38 | 0.078 | 0.082 | 0.078 | 0.060 | 0.063 | 0.068 |
| 4.62 | 0.073 | 0.056 | 0.051 | 0.044 | 0.046 | 0.049 |
| 4.88 | 0.032 | 0.043 | 0.040 | 0.037 | 0.039 | 0.045 |
| 5.12 | 0.036 | 0.039 | 0.035 | 0.033 | 0.037 | 0.045 |
| 5.38 | 0.023 | 0.032 | 0.031 | 0.029 | 0.036 | 0.047 |
| 5.62 | 0.014 | 0.026 | 0.033 | 0.030 | 0.044 | 0.061 |
| 5.88 | 0.002 | 0.031 | 0.058 | 0.046 | 0.071 | 0.090 |
| 6.12 | 0.010 | 0.071 | 0.119 | 0.092 | 0.124 | 0.131 |
| 6.38 | 0.120 | 0.143 | 0.194 | 0.151 | 0.185 | 0.183 |
| 6.62 | 0.253 | 0.197 | 0.229 | 0.185 | 0.210 | 0.218 |
| 6.88 | 0.263 | 0.232 | 0.229 | 0.231 | 0.257 | 0.253 |
| 7.12 | 0.286 | 0.333 | 0.324 | 0.341 | 0.368 | 0.328 |
| 7.38 | 0.470 | 0.401 | 0.397 | 0.402 | 0.396 | 0.328 |
| 7.62 | 0.392 | 0.325 | 0.304 | 0.346 | 0.289 | 0.238 |
| 7.88 | 0.281 | 0.205 | 0.184 | 0.232 | 0.152 | 0.142 |
| 8.12 | 0.146 | 0.100 | 0.096 | 0.106 | 0.062 | 0.066 |
| 8.38 | 0.039 | 0.032 | 0.033 | 0.030 | 0.025 | 0.028 |
| 8.62 | 0.004 | 0.010 | 0.009 | 0.010 | 0.013 | 0.014 |
| 8.88 | 0.000 | 0.005 | 0.005 | 0.005 | 0.008 | 0.008 |
| 9.12 | 0.000 | 0.003 | 0.003 | 0.003 | 0.005 | 0.006 |
| 9.38 | 0.000 | 0.002 | 0.003 | 0.003 | 0.004 | 0.005 |
| 9.62 | 0.000 | 0.001 | 0.002 | 0.002 | 0.003 | 0.004 |

The spectrum of Br in 1/THz, smoothed by a Gaussian of σ = 0.15 THz, up to 9.6 THz and without the empty rows:

| THz | Harmonic | 300 K | 400 K | 500 K | 625 K | 725 K |
| --- | --- | --- | --- | --- | --- | --- |
| 0.12 | 0.007 | 0.007 | 0.011 | 0.014 | 0.015 | 0.028 |
| 0.38 | 0.020 | 0.041 | 0.054 | 0.061 | 0.067 | 0.095 |
| 0.62 | 0.096 | 0.111 | 0.129 | 0.146 | 0.145 | 0.179 |
| 0.88 | 0.177 | 0.182 | 0.188 | 0.210 | 0.197 | 0.212 |
| 1.12 | 0.220 | 0.213 | 0.211 | 0.218 | 0.210 | 0.212 |
| 1.38 | 0.232 | 0.219 | 0.216 | 0.201 | 0.198 | 0.205 |
| 1.62 | 0.230 | 0.206 | 0.193 | 0.175 | 0.178 | 0.179 |
| 1.88 | 0.168 | 0.185 | 0.185 | 0.169 | 0.178 | 0.174 |
| 2.12 | 0.198 | 0.208 | 0.210 | 0.202 | 0.199 | 0.196 |
| 2.38 | 0.236 | 0.234 | 0.209 | 0.216 | 0.204 | 0.200 |
| 2.62 | 0.213 | 0.202 | 0.171 | 0.181 | 0.180 | 0.175 |
| 2.88 | 0.138 | 0.159 | 0.158 | 0.163 | 0.170 | 0.169 |
| 3.12 | 0.194 | 0.192 | 0.215 | 0.207 | 0.217 | 0.210 |
| 3.38 | 0.275 | 0.234 | 0.247 | 0.232 | 0.249 | 0.229 |
| 3.62 | 0.169 | 0.199 | 0.193 | 0.193 | 0.201 | 0.186 |
| 3.88 | 0.125 | 0.141 | 0.130 | 0.144 | 0.140 | 0.136 |
| 4.12 | 0.088 | 0.114 | 0.113 | 0.116 | 0.115 | 0.113 |
| 4.38 | 0.106 | 0.116 | 0.120 | 0.108 | 0.106 | 0.099 |
| 4.62 | 0.146 | 0.112 | 0.114 | 0.101 | 0.098 | 0.089 |
| 4.88 | 0.123 | 0.104 | 0.102 | 0.093 | 0.090 | 0.085 |
| 5.12 | 0.119 | 0.089 | 0.081 | 0.077 | 0.075 | 0.074 |
| 5.38 | 0.066 | 0.062 | 0.051 | 0.051 | 0.052 | 0.054 |
| 5.62 | 0.037 | 0.035 | 0.029 | 0.030 | 0.033 | 0.036 |
| 5.88 | 0.005 | 0.017 | 0.018 | 0.021 | 0.025 | 0.029 |
| 6.12 | 0.001 | 0.019 | 0.025 | 0.029 | 0.034 | 0.036 |
| 6.38 | 0.024 | 0.047 | 0.057 | 0.057 | 0.056 | 0.052 |
| 6.62 | 0.101 | 0.068 | 0.071 | 0.068 | 0.066 | 0.061 |
| 6.88 | 0.053 | 0.059 | 0.056 | 0.058 | 0.063 | 0.063 |
| 7.12 | 0.042 | 0.064 | 0.068 | 0.074 | 0.081 | 0.082 |
| 7.38 | 0.089 | 0.092 | 0.105 | 0.108 | 0.107 | 0.102 |
| 7.62 | 0.116 | 0.104 | 0.112 | 0.118 | 0.106 | 0.095 |
| 7.88 | 0.105 | 0.085 | 0.080 | 0.084 | 0.070 | 0.062 |
| 8.12 | 0.058 | 0.044 | 0.040 | 0.036 | 0.030 | 0.028 |
| 8.38 | 0.017 | 0.013 | 0.013 | 0.011 | 0.011 | 0.012 |
| 8.62 | 0.002 | 0.004 | 0.004 | 0.004 | 0.005 | 0.006 |
| 8.88 | 0.000 | 0.002 | 0.002 | 0.003 | 0.003 | 0.004 |
| 9.12 | 0.000 | 0.001 | 0.002 | 0.002 | 0.002 | 0.003 |
| 9.38 | 0.000 | 0.001 | 0.001 | 0.001 | 0.002 | 0.002 |
| 9.62 | 0.000 | 0.001 | 0.001 | 0.001 | 0.001 | 0.002 |

The spectrum of Lu in 1/THz, smoothed by a Gaussian of σ = 0.15 THz, up to 9.6 THz and without the empty rows:

| THz | Harmonic | 300 K | 400 K | 500 K | 625 K | 725 K |
| --- | --- | --- | --- | --- | --- | --- |
| 0.12 | 0.016 | 0.013 | 0.020 | 0.027 | 0.026 | 0.041 |
| 0.38 | 0.041 | 0.075 | 0.099 | 0.113 | 0.114 | 0.132 |
| 0.62 | 0.187 | 0.208 | 0.245 | 0.273 | 0.241 | 0.242 |
| 0.88 | 0.351 | 0.341 | 0.352 | 0.396 | 0.292 | 0.279 |
| 1.12 | 0.368 | 0.329 | 0.300 | 0.325 | 0.252 | 0.258 |
| 1.38 | 0.211 | 0.236 | 0.217 | 0.216 | 0.220 | 0.253 |
| 1.62 | 0.193 | 0.244 | 0.249 | 0.232 | 0.246 | 0.259 |
| 1.88 | 0.296 | 0.275 | 0.315 | 0.255 | 0.301 | 0.270 |
| 2.12 | 0.287 | 0.251 | 0.325 | 0.248 | 0.309 | 0.274 |
| 2.38 | 0.235 | 0.218 | 0.250 | 0.236 | 0.241 | 0.232 |
| 2.62 | 0.203 | 0.173 | 0.156 | 0.183 | 0.155 | 0.158 |
| 2.88 | 0.109 | 0.101 | 0.091 | 0.101 | 0.092 | 0.098 |
| 3.12 | 0.047 | 0.056 | 0.055 | 0.057 | 0.063 | 0.066 |
| 3.38 | 0.039 | 0.045 | 0.041 | 0.045 | 0.051 | 0.049 |
| 3.62 | 0.029 | 0.035 | 0.033 | 0.038 | 0.040 | 0.039 |
| 3.88 | 0.035 | 0.031 | 0.031 | 0.035 | 0.037 | 0.041 |
| 4.12 | 0.029 | 0.034 | 0.033 | 0.036 | 0.042 | 0.054 |
| 4.38 | 0.031 | 0.038 | 0.046 | 0.047 | 0.055 | 0.071 |
| 4.62 | 0.024 | 0.060 | 0.086 | 0.080 | 0.093 | 0.109 |
| 4.88 | 0.058 | 0.142 | 0.162 | 0.141 | 0.168 | 0.161 |
| 5.12 | 0.230 | 0.253 | 0.219 | 0.222 | 0.245 | 0.207 |
| 5.38 | 0.375 | 0.317 | 0.220 | 0.232 | 0.229 | 0.198 |
| 5.62 | 0.339 | 0.223 | 0.142 | 0.140 | 0.131 | 0.127 |
| 5.88 | 0.053 | 0.073 | 0.058 | 0.058 | 0.062 | 0.073 |
| 6.12 | 0.002 | 0.026 | 0.036 | 0.034 | 0.042 | 0.053 |
| 6.38 | 0.019 | 0.027 | 0.037 | 0.031 | 0.041 | 0.043 |
| 6.62 | 0.036 | 0.028 | 0.034 | 0.030 | 0.037 | 0.036 |
| 6.88 | 0.031 | 0.025 | 0.025 | 0.026 | 0.030 | 0.030 |
| 7.12 | 0.022 | 0.025 | 0.023 | 0.025 | 0.029 | 0.028 |
| 7.38 | 0.030 | 0.027 | 0.025 | 0.027 | 0.028 | 0.026 |
| 7.62 | 0.029 | 0.022 | 0.021 | 0.024 | 0.023 | 0.020 |
| 7.88 | 0.019 | 0.015 | 0.015 | 0.018 | 0.015 | 0.014 |
| 8.12 | 0.011 | 0.008 | 0.009 | 0.010 | 0.009 | 0.009 |
| 8.38 | 0.003 | 0.003 | 0.004 | 0.005 | 0.005 | 0.006 |
| 8.62 | 0.000 | 0.002 | 0.002 | 0.003 | 0.004 | 0.004 |
| 8.88 | 0.000 | 0.002 | 0.002 | 0.003 | 0.003 | 0.004 |
| 9.12 | 0.000 | 0.002 | 0.002 | 0.002 | 0.002 | 0.003 |
| 9.38 | 0.000 | 0.001 | 0.002 | 0.002 | 0.002 | 0.003 |
| 9.62 | 0.000 | 0.001 | 0.001 | 0.002 | 0.002 | 0.003 |

The spectrum of Ta in 1/THz, smoothed by a Gaussian of σ = 0.15 THz, up to 9.6 THz and without the empty rows:

| THz | Harmonic | 300 K | 400 K | 500 K | 625 K | 725 K |
| --- | --- | --- | --- | --- | --- | --- |
| 0.12 | 0.016 | 0.016 | 0.023 | 0.027 | 0.032 | 0.062 |
| 0.38 | 0.045 | 0.092 | 0.111 | 0.121 | 0.136 | 0.189 |
| 0.62 | 0.212 | 0.227 | 0.239 | 0.254 | 0.263 | 0.292 |
| 0.88 | 0.340 | 0.300 | 0.270 | 0.271 | 0.273 | 0.251 |
| 1.12 | 0.294 | 0.226 | 0.188 | 0.170 | 0.177 | 0.154 |
| 1.38 | 0.126 | 0.119 | 0.114 | 0.099 | 0.100 | 0.100 |
| 1.62 | 0.070 | 0.077 | 0.081 | 0.080 | 0.082 | 0.080 |
| 1.88 | 0.054 | 0.089 | 0.091 | 0.097 | 0.099 | 0.093 |
| 2.12 | 0.128 | 0.134 | 0.120 | 0.128 | 0.122 | 0.120 |
| 2.38 | 0.156 | 0.167 | 0.130 | 0.140 | 0.136 | 0.139 |
| 2.62 | 0.160 | 0.164 | 0.132 | 0.136 | 0.146 | 0.141 |
| 2.88 | 0.153 | 0.157 | 0.154 | 0.159 | 0.166 | 0.156 |
| 3.12 | 0.227 | 0.213 | 0.236 | 0.231 | 0.233 | 0.214 |
| 3.38 | 0.322 | 0.245 | 0.274 | 0.236 | 0.260 | 0.222 |
| 3.62 | 0.114 | 0.147 | 0.162 | 0.129 | 0.158 | 0.134 |
| 3.88 | 0.018 | 0.047 | 0.053 | 0.049 | 0.060 | 0.058 |
| 4.12 | 0.013 | 0.037 | 0.037 | 0.039 | 0.041 | 0.039 |
| 4.38 | 0.050 | 0.043 | 0.039 | 0.037 | 0.033 | 0.031 |
| 4.62 | 0.046 | 0.034 | 0.030 | 0.029 | 0.025 | 0.024 |
| 4.88 | 0.027 | 0.024 | 0.022 | 0.021 | 0.021 | 0.020 |
| 5.12 | 0.021 | 0.016 | 0.015 | 0.014 | 0.015 | 0.015 |
| 5.38 | 0.005 | 0.008 | 0.009 | 0.010 | 0.011 | 0.012 |
| 5.62 | 0.001 | 0.006 | 0.006 | 0.009 | 0.010 | 0.011 |
| 5.88 | 0.000 | 0.006 | 0.007 | 0.011 | 0.013 | 0.015 |
| 6.12 | 0.001 | 0.014 | 0.019 | 0.023 | 0.025 | 0.029 |
| 6.38 | 0.024 | 0.044 | 0.055 | 0.055 | 0.054 | 0.053 |
| 6.62 | 0.099 | 0.075 | 0.079 | 0.080 | 0.077 | 0.079 |
| 6.88 | 0.063 | 0.104 | 0.094 | 0.107 | 0.108 | 0.125 |
| 7.12 | 0.127 | 0.169 | 0.165 | 0.182 | 0.180 | 0.206 |
| 7.38 | 0.234 | 0.237 | 0.259 | 0.268 | 0.247 | 0.261 |
| 7.62 | 0.275 | 0.269 | 0.288 | 0.308 | 0.266 | 0.254 |
| 7.88 | 0.286 | 0.247 | 0.241 | 0.248 | 0.205 | 0.188 |
| 8.12 | 0.193 | 0.148 | 0.145 | 0.121 | 0.104 | 0.098 |
| 8.38 | 0.073 | 0.050 | 0.053 | 0.038 | 0.040 | 0.041 |
| 8.62 | 0.010 | 0.013 | 0.014 | 0.014 | 0.017 | 0.018 |
| 8.88 | 0.000 | 0.006 | 0.006 | 0.008 | 0.009 | 0.010 |
| 9.12 | 0.000 | 0.004 | 0.004 | 0.005 | 0.006 | 0.007 |
| 9.38 | 0.000 | 0.002 | 0.003 | 0.004 | 0.004 | 0.005 |
| 9.62 | 0.000 | 0.002 | 0.002 | 0.003 | 0.004 | 0.004 |

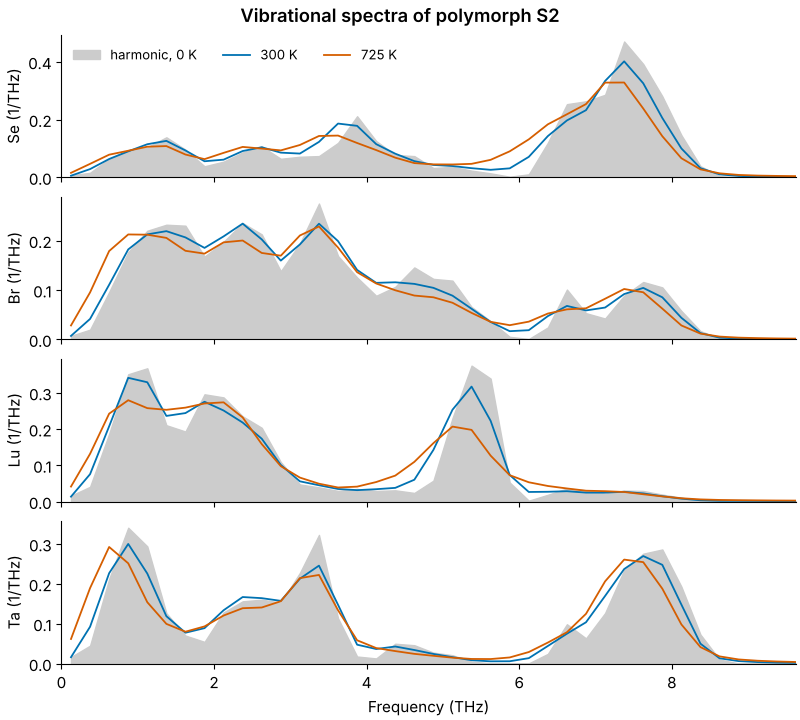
Each element's vibrational spectrum in polymorph S2, from its velocities at 300 and 725 K, over the harmonic spectrum of the same box at 0 K (grey). Each curve has an area of 1.

Each element's mean frequency is the first moment of its spectrum before smoothing, from 0.2 THz to a quarter above the highest harmonic mode. Broad tails count in it, so it can rise while the peaks fall. The table has it in THz, with the error from the scatter between parts of the run, and its change from the harmonic one.

| Element | Harmonic | 300 K | 400 K | 500 K | 625 K | 725 K |
| --- | --- | --- | --- | --- | --- | --- |
| Se | 5.37 | 5.17 ± 0.17 (−3.7%) | 5.22 ± 0.05 (−2.8%) | 5.23 ± 0.10 (−2.6%) | 5.20 ± 0.11 (−3.1%) | 5.06 ± 0.05 (−5.8%) |
| Br | 3.46 | 3.42 ± 0.03 (−1.2%) | 3.42 ± 0.03 (−1.0%) | 3.42 ± 0.01 (−1.3%) | 3.41 ± 0.02 (−1.5%) | 3.31 ± 0.02 (−4.3%) |
| Lu | 3.01 | 3.00 ± 0.14 (−0.5%) | 2.84 ± 0.05 (−5.7%) | 2.82 ± 0.06 (−6.2%) | 2.96 ± 0.07 (−1.6%) | 2.93 ± 0.10 (−2.7%) |
| Ta | 4.05 | 4.06 ± 0.07 (+0.2%) | 4.13 ± 0.09 (+2.0%) | 4.15 ± 0.03 (+2.6%) | 4.00 ± 0.07 (−1.1%) | 3.98 ± 0.06 (−1.7%) |

## NMR shieldings of LuTa3SeBr22, polymorph S2

A magnetic field drives currents in the electrons, whose own field at a nucleus is −σB. The shielding tensor σ has principal values σ₁₁ ≤ σ₂₂ ≤ σ₃₃. Their mean is the isotropic shielding, which places a line under fast spinning. The span σ₃₃ − σ₁₁ and the skew, 3(mean − σ₂₂)/span, give the shape of a powder's line at rest. A spectrum shows shifts and not shieldings, δ = σ(reference) − σ, so each reference here is calculated too.

VASP finds the currents by linear response with gauge-including projectors (GIPAW), at a cutoff of 600 eV and with scalar relativity. It has that response neither for hybrids nor with the kinetic-energy density, so the functional is r²SCAN-L, the form of r²SCAN that takes the density's Laplacian in its place, on the structures as r²SCAN+rVV10 relaxed them. Its gaps are too narrow, which tends to stretch the differences between sites. The k-meshes are moved off Γ, which makes them converge faster, and each crystal is run on two. Their difference is the error bar, which leaves out the functional's error, vibrations and spin–orbit coupling. That last omission matters at and beside Se, Br, Ta.

VASP lists each atom's tensor without and with the field of the sample's own magnetisation. The first is used here, and that field is added for a sphere from the valence electrons' susceptibility, since spherical cores add nothing to another nucleus's isotropic shielding. VASP has two approximations to that susceptibility, and this is the one called vGv, whereas its own second column takes pGv. The tensors are then averaged over the crystal's symmetry, of which VASP may use only a part.

Polymorph S2 has the space group P1 and 27 atoms in its cell.

For reference, TaBr5, TaSeBr9 and LuBr3 are relaxed in the same way and put through the same calculation. They made up the lowest mixture of competing phases at 0 K in the learned potential of the structure search. DFT may favour another mixture, so a sample that split could hold other phases, with other spectra.

### LuTa3SeBr22, polymorph S2

Within 0.02 Å its space group is P1, and its cell of 27 atoms has these vectors in Å, which fix x, y and z: a₁ = (6.5928, 0.0000, 0.0000); a₂ = (3.2306, 6.4341, 0.0000); a₃ = (0.0973, 0.0057, 19.9078). Each atom's number in VASP's tables for this cell (a supercell has its own), its site and its fractional coordinates are:

```
  1 Se1   0.53572 0.52350 0.07785
  2 Br1   0.41379 0.11890 0.92562
  3 Br2   0.20724 0.85079 0.15445
  4 Br3   0.45179 0.29151 0.61759
  5 Br4   0.47509 0.95575 0.75021
  6 Br5   0.05433 0.86815 0.66448
  7 Br6   0.66543 0.94028 0.26227
  8 Br7   0.31138 0.66895 0.97937
  9 Br8   0.32168 0.30815 0.11392
 10 Br9   0.57207 0.76635 0.58026
 11 Br10  0.09598 0.01164 0.34541
 12 Br11  0.38281 0.46137 0.79387
 13 Br12  0.77081 0.38761 0.20113
 14 Br13  0.02139 0.21717 0.53371
 15 Br14  0.69927 0.58841 0.39075
 16 Br15  0.83078 0.23434 0.02229
 17 Br16  0.12650 0.66671 0.47860
 18 Br17  0.86409 0.56550 0.87806
 19 Br18  0.20522 0.49747 0.30607
 20 Br19  0.98799 0.03580 0.84403
 21 Br20  0.95938 0.37260 0.70946
 22 Br21  0.74177 0.76155 0.06742
 23 Br22  0.58375 0.10977 0.43419
 24 Lu1   0.98347 0.62846 0.18742
 25 Ta1   0.26133 0.06509 0.63010
 26 Ta2   0.17535 0.26593 0.82885
 27 Ta3   0.89009 0.81496 0.38112
```

| Site | Atoms in the cell | Neighbours (within 1.2 times either atom's nearest, as they are or scaled by covalent radii, with no atom but hydrogen between; a cation among anions lists only those) |
| --- | --- | --- |
| Se1 | 1 | 6 Br at 2.39–2.84 Å |
| Br1 | 1 | 1 Ta at 2.41 Å |
| Br2 | 1 | 1 Lu at 2.70 Å; 1 Se at 2.82 Å |
| Br3 | 1 | 1 Ta at 2.48 Å |
| Br4 | 1 | 2 Ta at 2.71 Å |
| Br5 | 1 | 1 Ta at 2.46 Å |
| Br6 | 1 | 1 Lu at 2.72 Å; 1 Ta at 2.73 Å |
| Br7 | 1 | 1 Se at 2.40 Å |
| Br8 | 1 | 1 Se at 2.62 Å; 1 Lu at 2.79 Å |
| Br9 | 1 | 1 Ta at 2.42 Å |
| Br10 | 1 | 1 Ta at 2.46 Å |
| Br11 | 1 | 1 Ta at 2.46 Å |
| Br12 | 1 | 1 Lu at 2.69 Å; 1 Se at 2.84 Å |
| Br13 | 1 | 1 Ta at 2.42 Å |
| Br14 | 1 | 1 Ta at 2.47 Å |
| Br15 | 1 | 1 Se at 2.39 Å |
| Br16 | 1 | 1 Ta at 2.42 Å |
| Br17 | 1 | 1 Ta at 2.42 Å |
| Br18 | 1 | 1 Lu at 2.72 Å; 1 Ta at 2.74 Å |
| Br19 | 1 | 1 Ta at 2.49 Å |
| Br20 | 1 | 2 Ta at 2.70–2.72 Å |
| Br21 | 1 | 1 Se at 2.63 Å; 1 Lu at 2.80 Å |
| Br22 | 1 | 1 Ta at 2.42 Å |
| Lu1 | 1 | 6 Br at 2.69–2.80 Å |
| Ta1 | 1 | 6 Br at 2.42–2.72 Å |
| Ta2 | 1 | 6 Br at 2.41–2.71 Å |
| Ta3 | 1 | 6 Br at 2.42–2.74 Å |

The main mesh makes the crystal repeat after at least 19.9 Å, with 12 k-points. On it r²SCAN-L's least direct gap is 1.93 eV. VASP's susceptibility, in 10⁻⁶ cm³ per mole of cells, and its tensors, in ppm, are:

```
Approximate magnetic susceptibility, vGv (10^-6 cm^3/mole)
     1       -359.410551          1.222489         -0.260760
     2          1.435116       -358.866194          4.160955
     3         -0.780406          3.953972       -334.341189

CSA tensor (J. Mason, Solid State Nucl. Magn. Reson. 2, 285 (1993))
  for chemical shielding  (including the isotropic core contribution)
  BDIR labels direction of applied magnetic field (i.e. B0)
  For BDIR==1, B0 along x-axis, etc.
  Induced field listed along cartesian directions for each BDIR
 ------------------------------------------------------------------------------------------
                 EXCLUDING G=0 CONTRIBUTION              INCLUDING G=0 CONTRIBUTION
 ------------------------------------------------------------------------------------------
  ion  BDIR            X           Y           Z                X           Y           Z
          (   iso_shield        span        skew ) (   iso_shield        span        skew )
 ------------------------------------------------------------------------------------------
    1     1     489.1125     14.2365     21.9739         498.9779     14.2880     21.9738
          2      47.7006    504.7364     24.7952          47.7330    514.6208     24.7310
          3       8.4674     21.6250    646.7987           8.5215     21.5768    656.3707
          (     546.8825    188.0353      0.3858 ) (     556.6565    187.7773      0.3841 )
    2     1     414.0046   -503.1383    553.7941         423.8700   -503.0868    553.7941
          2    -495.3738    606.4470   -247.7433        -495.3413    616.3314   -247.8074
          3     531.5575   -263.4755   1396.7093         531.6116   -263.5236   1406.2812
          (     805.7203   1860.4447      0.2279 ) (     815.4942   1860.2577      0.2281 )
    3     1    1695.4006    -18.0578   -145.6819        1705.2661    -18.0064   -145.6820
          2     -39.9122   1742.5477     95.6421         -39.8797   1752.4321     95.5780
          3    -111.2677    117.6357   1590.5221        -111.2136    117.5875   1600.0941
          (    1676.1568    371.9002     -0.1304 ) (    1685.9307    371.9089     -0.1315 )
    4     1    1549.9594    517.9381     -7.7098        1559.8248    517.9896     -7.7098
          2     429.6577   1236.6632     -6.9092         429.6902   1246.5477     -6.9733
          3    -157.0254   -121.7227    927.0488        -156.9713   -121.7708    936.6208
          (    1237.8905   1009.8844      0.9546 ) (    1247.6644   1009.9846      0.9550 )
    5     1    2098.1852     85.5529    -42.3148        2108.0506     85.6044    -42.3149
          2      89.5413   2002.6293    -85.8553          89.5738   2012.5138    -85.9194
          3     -36.3205    -74.9066   1823.2018         -36.2664    -74.9548   1832.7737
          (    1974.6721    374.6300      0.0799 ) (    1984.4460    374.9523      0.0793 )
    6     1    1497.7700    395.2858   -296.9187        1507.6354    395.3372   -296.9187
          2     495.6782   1119.8318   -233.9759         495.7107   1129.7162   -234.0400
          3    -130.6223   -102.5740    896.1346        -130.5682   -102.6221    905.7065
          (    1171.2454   1067.2623      0.9191 ) (    1181.0194   1067.5026      0.9189 )
    7     1    1896.6470    -89.8542   -124.3603        1906.5124    -89.8027   -124.3604
          2     -54.9717   2013.7739    176.0778         -54.9393   2023.6584    176.0136
          3    -102.0395    138.0343   1816.9463        -101.9854    137.9862   1826.5182
          (    1909.1224    452.4857      0.2803 ) (    1918.8963    452.5193      0.2794 )
    8     1     646.7937   -250.7890    618.2421         656.6592   -250.7376    618.2420
          2    -246.3106    668.4536   -614.4119        -246.2781    678.3381   -614.4760
          3     528.3155   -555.2737   1456.8675         528.3696   -555.3219   1466.4394
          (     924.0383   1728.2129      0.8938 ) (     933.8122   1728.2408      0.8935 )
    9     1    1694.7624    474.5385   -238.5259        1704.6278    474.5900   -238.5259
          2     436.4665   1229.7669   -238.0948         436.4990   1239.6514   -238.1590
          3    -251.7949   -285.2631   1090.7843        -251.7408   -285.3113   1100.3563
          (    1338.4379   1223.5774      0.7040 ) (    1348.2118   1223.7718      0.7039 )
   10     1     450.1860   -715.7074   -141.9770         460.0515   -715.6559   -141.9770
          2    -702.8112   1160.5120    494.8836        -702.7787   1170.3964    494.8195
          3    -119.9504    489.5594    862.2673        -119.8963    489.5113    871.8393
          (     824.3218   1861.2138      0.2864 ) (     834.0957   1861.0510      0.2865 )
   11     1    1495.1222    377.7946   -348.2321        1504.9876    377.8461   -348.2322
          2     475.7991   1140.7158   -278.2508         475.8316   1150.6002   -278.3150
          3     -76.0644    -54.0947    850.6069         -76.0103    -54.1428    860.1789
          (    1162.1483   1078.3907      0.8391 ) (    1171.9222   1078.7032      0.8387 )
   12     1    1479.6585    380.8929   -263.5638        1489.5239    380.9444   -263.5639
          2     506.3931   1073.8359   -244.8369         506.4256   1083.7203   -244.9010
          3    -169.3596   -135.1463    907.9244        -169.3055   -135.1944    917.4964
          (    1153.8063   1089.7239      0.8375 ) (    1163.5802   1089.8955      0.8375 )
   13     1    1709.4439     70.8273    151.8425        1719.3093     70.8788    151.8425
          2      35.3504   1577.9513    -88.9366          35.3828   1587.8357    -89.0008
          3     112.3304   -120.2049   1766.3496         112.3845   -120.2530   1775.9215
          (    1684.5816    402.4372     -0.0599 ) (    1694.3555    402.4172     -0.0608 )
   14     1     409.7809   -513.8705    495.6713         419.6463   -513.8191    495.6713
          2    -527.7778    622.6993   -246.4439        -527.7454    632.5837   -246.5080
          3     494.5561   -249.7671   1420.7413         494.6102   -249.8153   1430.3132
          (     817.7405   1848.7573      0.1625 ) (     827.5144   1848.5633      0.1626 )
   15     1    1545.1363    517.1743     65.8810        1555.0017    517.2258     65.8809
          2     421.4965   1232.0609     18.1232         421.5290   1241.9453     18.0590
          3    -174.9131   -188.1333    878.3075        -174.8590   -188.1814    887.8795
          (    1218.5016   1049.2148      0.8518 ) (    1228.2755   1049.5181      0.8515 )
   16     1     733.8248   -531.0644   -365.3610         743.6902   -531.0130   -365.3611
          2    -477.4653   1422.7715    570.5064        -477.4329   1432.6559    570.4422
          3    -253.0312    461.7687    662.5140        -252.9771    461.7205    672.0860
          (     939.7034   1589.9605      0.8731 ) (     949.4774   1590.0304      0.8728 )
   17     1     640.1122   -365.5451    488.5527         649.9776   -365.4936    488.5527
          2    -388.0648    711.1324   -343.7533        -388.0324    721.0169   -343.8174
          3     464.0235   -321.5805   1414.0197         464.0776   -321.6287   1423.5916
          (     921.7548   1561.0357      0.5123 ) (     931.5287   1560.8482      0.5125 )
   18     1     484.1689   -731.5636   -159.6073         494.0343   -731.5121   -159.6074
          2    -686.0040   1183.5762    489.8608        -685.9715   1193.4606    489.7966
          3    -150.6810    505.7538    837.9548        -150.6269    505.7056    847.5267
          (     835.2333   1855.0922      0.3553 ) (     845.0072   1854.9309      0.3555 )
   19     1    1923.6655      0.0657    157.7673        1933.5309      0.1172    157.7673
          2      15.3107   1813.9270   -173.6310          15.3431   1823.8114   -173.6952
          3     118.9961   -137.6277   2012.5908         119.0502   -137.6758   2022.1627
          (    1916.7278    459.5860      0.1731 ) (    1926.5017    459.5878      0.1723 )
   20     1    1574.5206    477.1758    -41.9194        1584.3860    477.2273    -41.9194
          2     360.9078   1241.1724     -0.7221         360.9402   1251.0569     -0.7863
          3    -100.4870    -70.4677    982.4829        -100.4329    -70.5158    992.0549
          (    1266.0587    913.7119      0.9387 ) (    1275.8326    913.7824      0.9393 )
   21     1    2085.3735    142.6917    -19.8950        2095.2389    142.7432    -19.8950
          2     117.5609   1971.4126   -118.3748         117.5934   1981.2970   -118.4390
          3     -23.0714    -93.6745   1834.6185         -23.0173    -93.7226   1844.1905
          (    1963.8015    418.2774      0.2127 ) (    1973.5755    418.5717      0.2123 )
   22     1    1716.2096    503.4372    -96.9572        1726.0750    503.4886    -96.9573
          2     502.7965   1432.6990     38.0209         502.8290   1442.5834     37.9567
          3     -53.9199     63.7503    854.0611         -53.8658     63.7021    863.6331
          (    1334.3233   1276.6403      0.5885 ) (    1344.0972   1276.9096      0.5884 )
   23     1     607.4712   -598.8685   -211.7975         617.3366   -598.8171   -211.7975
          2    -585.5293   1244.1993    483.1304        -585.4968   1254.0837    483.0662
          3    -168.2588    447.7312    843.7264        -168.2047    447.6831    853.2984
          (     898.4656   1605.7085      0.5392 ) (     908.2396   1605.5452      0.5394 )
   24     1    5603.2134    211.8565    -76.4161        5613.0788    211.9080    -76.4161
          2     219.3475   5385.9661    -10.9568         219.3800   5395.8506    -11.0210
          3     -78.0372     -4.7103   5334.5398         -77.9831     -4.7585   5344.1118
          (    5441.2398    508.1781      0.6205 ) (    5451.0137    508.2334      0.6216 )
   25     1     906.7861    131.2604    -67.2082         916.6515    131.3119    -67.2082
          2     107.3322    788.2110   -155.5631         107.3647    798.0954   -155.6273
          3     -47.5669   -160.3399    366.3822         -47.5128   -160.3881    375.9541
          (     687.1264    696.1485     -0.2220 ) (     696.9003    696.4785     -0.2222 )
   26     1     886.5955    119.6290    -80.1275         896.4609    119.6805    -80.1275
          2      90.8340    798.3890   -133.8727          90.8665    808.2734   -133.9369
          3     -78.0710   -142.2784    406.4063         -78.0169   -142.3265    415.9782
          (     697.1303    633.5202     -0.2041 ) (     706.9042    633.8439     -0.2044 )
   27     1    1050.7868    229.7559    -83.8011        1060.6522    229.8073    -83.8012
          2     210.3581    856.8117   -165.3707         210.3906    866.6962   -165.4349
          3     -68.1831   -168.2424    375.3395         -68.1290   -168.2906    384.9114
          (     760.9793    900.0558      0.0811 ) (     770.7533    900.3910      0.0808 )
```

The susceptibility's mean is -350.9. For a cell of 844.5 Å³ that is -0.690×10⁻⁶ by volume, so the sample's own field adds −(8π/3) × (-0.690) = 5.78 ppm. Atom 1's tensor without that term has the diagonal 489.11, 504.74, 646.80, whose mean is 546.88. With the term, and averaged over like atoms, Se1 has 552.66 ppm. Like atoms differ by at most 0.00 ppm before they are averaged.

| Site | σ₁₁ | σ₂₂ | σ₃₃ | Isotropic |
| --- | --- | --- | --- | --- |
| Se1 | 470.9 | 528.6 | 658.5 | 552.7 |
| Br1 | -47.9 | 670.1 | 1812.3 | 811.5 |
| Br2 | 1487.8 | 1698.2 | 1859.8 | 1681.9 |
| Br3 | 899.5 | 922.1 | 1909.4 | 1243.7 |
| Br4 | 1797.9 | 1970.6 | 2172.9 | 1980.5 |
| Br5 | 806.7 | 850.1 | 1874.2 | 1177.0 |
| Br6 | 1709.7 | 1872.7 | 2162.3 | 1914.9 |
| Br7 | 323.1 | 415.0 | 2051.3 | 929.8 |
| Br8 | 875.9 | 1057.1 | 2099.7 | 1344.2 |
| Br9 | -11.6 | 652.3 | 1849.6 | 830.1 |
| Br10 | 779.3 | 866.5 | 1858.0 | 1167.9 |
| Br11 | 766.8 | 855.3 | 1856.7 | 1159.6 |
| Br12 | 1485.1 | 1698.5 | 1887.5 | 1690.4 |
| Br13 | -50.7 | 723.4 | 1797.9 | 823.5 |
| Br14 | 848.4 | 926.4 | 1898.0 | 1224.3 |
| Br15 | 381.7 | 482.9 | 1971.8 | 945.5 |
| Br16 | 280.4 | 660.9 | 1841.3 | 927.5 |
| Br17 | 23.4 | 621.1 | 1878.4 | 841.0 |
| Br18 | 1705.9 | 1896.1 | 2165.5 | 1922.5 |
| Br19 | 958.1 | 985.7 | 1871.8 | 1271.8 |
| Br20 | 1775.1 | 1940.0 | 2193.7 | 1969.6 |
| Br21 | 826.8 | 1089.7 | 2103.8 | 1340.1 |
| Br22 | 245.8 | 615.5 | 1851.4 | 904.2 |
| Lu1 | 5245.6 | 5341.7 | 5753.8 | 5447.0 |
| Ta1 | 318.8 | 744.6 | 1015.3 | 692.9 |
| Ta2 | 364.3 | 746.2 | 998.2 | 702.9 |
| Ta3 | 328.6 | 742.6 | 1229.1 | 766.8 |

The coarser mesh makes the crystal repeat after at least 14.4 Å, with 6 k-points. On it r²SCAN-L's least direct gap is 1.99 eV. VASP's susceptibility, in 10⁻⁶ cm³ per mole of cells, and its tensors, in ppm, are:

```
Approximate magnetic susceptibility, vGv (10^-6 cm^3/mole)
     1       -357.984821          1.217373         -5.215043
     2          1.165469       -358.961586          5.921724
     3         -4.884577          6.184026       -286.861272

CSA tensor (J. Mason, Solid State Nucl. Magn. Reson. 2, 285 (1993))
  for chemical shielding  (including the isotropic core contribution)
  BDIR labels direction of applied magnetic field (i.e. B0)
  For BDIR==1, B0 along x-axis, etc.
  Induced field listed along cartesian directions for each BDIR
 ------------------------------------------------------------------------------------------
                 EXCLUDING G=0 CONTRIBUTION              INCLUDING G=0 CONTRIBUTION
 ------------------------------------------------------------------------------------------
  ion  BDIR            X           Y           Z                X           Y           Z
          (   iso_shield        span        skew ) (   iso_shield        span        skew )
 ------------------------------------------------------------------------------------------
    1     1     478.4508     21.9565     23.6628         488.2762     22.0046     23.7756
          2      48.2443    505.1978     22.8092          48.2837    515.0697     22.7254
          3      -6.8762     46.2491    636.4502          -6.6513     46.2055    645.2630
          (     540.0329    193.3713      0.3091 ) (     549.5363    192.4503      0.3061 )
    2     1     415.9724   -508.9610    544.6958         425.7978   -508.9129    544.8086
          2    -498.9456    611.5013   -245.8314        -498.9062    621.3731   -245.9152
          3     530.5015   -266.7512   1396.3263         530.7263   -266.7948   1405.1391
          (     807.9333   1858.9376      0.2202 ) (     817.4367   1858.4507      0.2204 )
    3     1    1763.9109    -39.9304    -47.6410        1773.7363    -39.8823    -47.5282
          2     -93.5471   1762.6494     45.1842         -93.5076   1772.5213     45.1004
          3      10.1681     90.8980   1706.0252          10.3930     90.8543   1714.8380
          (    1744.1952    201.3612      0.3403 ) (    1753.6985    201.6064      0.3374 )
    4     1    1552.6621    511.7894     10.3064        1562.4875    511.8375     10.4192
          2     424.0225   1256.6257    -20.8857         424.0619   1266.4975    -20.9695
          3    -204.9720   -135.8958    934.4035        -204.7471   -135.9395    943.2163
          (    1247.8971   1001.3105      0.9756 ) (    1257.4004   1001.7944      0.9757 )
    5     1    2118.2138     69.4537    -56.0618        2128.0392     69.5018    -55.9490
          2      81.7597   2014.4972    -83.8388          81.7992   2024.3691    -83.9225
          3     -25.0861    -88.0429   1794.7385         -24.8612    -88.0866   1803.5513
          (    1975.8165    409.3897     -0.0964 ) (    1985.3199    410.2824     -0.0985 )
    6     1    1602.4547    376.2330   -279.7709        1612.2801    376.2811   -279.6581
          2     451.7659   1144.0829   -262.0550         451.8054   1153.9547   -262.1388
          3     -24.7535    -86.1307    977.1135         -24.5286    -86.1743    985.9263
          (    1241.2170   1058.5500      0.7288 ) (    1250.7204   1059.0031      0.7287 )
    7     1    1902.1245    -97.0626   -105.8716        1911.9499    -97.0145   -105.7588
          2     -65.0211   2026.4820    176.8634         -64.9817   2036.3538    176.7796
          3     -84.2328    139.1632   1814.2990         -84.0080    139.1196   1823.1118
          (    1914.3018    447.1377      0.3425 ) (    1923.8052    447.4696      0.3399 )
    8     1     638.5885   -252.5705    611.3566         648.4139   -252.5224    611.4694
          2    -253.7224    679.6969   -638.6204        -253.6829    689.5688   -638.7042
          3     538.7529   -552.7157   1479.8453         538.9778   -552.7593   1488.6581
          (     932.7102   1751.3665      0.9015 ) (     942.2136   1751.3602      0.9008 )
    9     1    1666.5968    464.1551   -353.1687        1676.4222    464.2032   -353.0559
          2     456.2462   1219.7969   -178.0092         456.2856   1229.6687   -178.0929
          3    -317.8907   -327.9000    780.7885        -317.6658   -327.9437    789.6013
          (    1222.3941   1446.1872      0.5948 ) (    1231.8974   1446.9473      0.5938 )
   10     1     442.4433   -708.0504   -148.1483         452.2687   -708.0023   -148.0355
          2    -700.8462   1155.4885    490.4194        -700.8067   1165.3604    490.3357
          3    -138.3548    506.9057    873.5603        -138.1300    506.8620    882.3731
          (     823.8307   1864.6433      0.2948 ) (     833.3341   1864.3322      0.2953 )
   11     1    1551.8260    372.3132   -314.3703        1561.6513    372.3613   -314.2575
          2     444.5726   1144.4999   -312.2395         444.6120   1154.3718   -312.3232
          3      23.2283    -36.9565    915.2512          23.4531    -37.0002    924.0640
          (    1203.8590   1046.9897      0.7279 ) (    1213.3624   1047.6179      0.7273 )
   12     1    1597.8829    360.4044   -240.5842        1607.7083    360.4525   -240.4714
          2     451.5310   1097.3160   -278.2238         451.5704   1107.1878   -278.3075
          3     -55.9460   -129.0930    994.4304         -55.7212   -129.1367   1003.2432
          (    1229.8764   1088.5986      0.6057 ) (    1239.3798   1088.9662      0.6058 )
   13     1    1763.1383     57.2605    189.0854        1772.9637     57.3086    189.1982
          2       5.6580   1598.5901   -125.0559           5.6974   1608.4619   -125.1397
          3     139.5630   -151.1968   1887.6754         139.7878   -151.2405   1896.4882
          (    1749.8012    519.3935      0.1706 ) (    1759.3046    519.1595      0.1695 )
   14     1     416.4794   -528.2047    481.5940         426.3048   -528.1566    481.7068
          2    -532.0659    629.0491   -241.3832        -532.0264    638.9210   -241.4670
          3     494.5223   -246.8251   1428.4559         494.7471   -246.8688   1437.2687
          (     824.6615   1852.2157      0.1434 ) (     834.1648   1851.6931      0.1436 )
   15     1    1539.6421    510.8217     72.1095        1549.4675    510.8698     72.2223
          2     421.4947   1235.5710     10.6364         421.5341   1245.4429     10.5526
          3    -221.4335   -197.1704    878.8001        -221.2086   -197.2141    887.6129
          (    1218.0044   1044.7512      0.8653 ) (    1227.5078   1045.6168      0.8641 )
   16     1     739.7219   -533.1387   -407.9782         749.5472   -533.0906   -407.8654
          2    -472.0601   1423.8165    574.4590        -472.0206   1433.6884    574.3752
          3    -235.7737    422.2260    600.7012        -235.5488    422.1823    609.5140
          (     921.4132   1622.6190      0.8001 ) (     930.9166   1622.9799      0.7995 )
   17     1     637.8284   -368.2081    484.6008         647.6538   -368.1600    484.7136
          2    -390.6383    715.1730   -341.3872        -390.5989    725.0448   -341.4710
          3     467.0566   -320.7512   1415.3812         467.2815   -320.7949   1424.1940
          (     922.7942   1564.3866      0.5032 ) (     932.2975   1563.8906      0.5036 )
   18     1     478.4250   -726.3951   -165.4529         488.2504   -726.3470   -165.3401
          2    -684.3928   1179.1887    485.9601        -684.3534   1189.0606    485.8763
          3    -169.6702    523.6453    852.0069        -169.4453    523.6016    860.8197
          (     836.5402   1860.8474      0.3617 ) (     846.0436   1860.5405      0.3622 )
   19     1    1931.5272     -7.6445    146.7867        1941.3526     -7.5964    146.8995
          2       6.0947   1814.1168   -171.4831           6.1342   1823.9887   -171.5668
          3     113.2716   -144.7619   2005.5534         113.4965   -144.8056   2014.3662
          (    1917.0658    450.5565      0.1683 ) (    1926.5691    450.4657      0.1667 )
   20     1    1573.9894    472.0942    -29.9836        1583.8148    472.1423    -29.8708
          2     352.1073   1256.3749    -14.1883         352.1468   1266.2467    -14.2720
          3    -159.9291    -84.0169    986.5104        -159.7043    -84.0606    995.3232
          (    1272.2915    909.0692      0.9421 ) (    1281.7949    909.4387      0.9427 )
   21     1    2107.4270    125.3934    -27.3597        2117.2524    125.4415    -27.2469
          2     106.4100   1985.1728   -117.4731         106.4494   1995.0446   -117.5569
          3     -12.5603   -103.5864   1809.4317         -12.3355   -103.6300   1818.2445
          (    1967.3438    440.0023      0.0733 ) (    1976.8472    440.8309      0.0715 )
   22     1    1714.6941    511.3187   -181.7249        1724.5195    511.3668   -181.6121
          2     512.8330   1420.6434     69.9582         512.8724   1430.5153     69.8744
          3    -129.1809    109.1812    560.7160        -128.9560    109.1376    569.5288
          (    1232.0178   1597.5993      0.2737 ) (    1241.5212   1598.4753      0.2733 )
   23     1     603.7570   -592.4566   -210.8357         613.5824   -592.4085   -210.7229
          2    -589.2469   1239.6868    476.8091        -589.2075   1249.5587    476.7254
          3    -177.4895    460.9924    857.7183        -177.2646    460.9487    866.5311
          (     900.3873   1609.9594      0.5321 ) (     909.8907   1609.6461      0.5328 )
   24     1    5607.3409    215.2111    -86.5908        5617.1663    215.2592    -86.4780
          2     223.4158   5388.3420     -5.3796         223.4552   5398.2139     -5.4634
          3     -87.1183      3.5082   5315.7853         -86.8935      3.4645   5324.5981
          (    5437.1561    528.7306      0.6143 ) (    5446.6594    528.8436      0.6170 )
   25     1     911.7055    125.0813    -54.1581         921.5309    125.1294    -54.0453
          2     107.0708    787.9118   -166.6911         107.1102    797.7836   -166.7749
          3     -53.4928   -176.3757    359.2353         -53.2680   -176.4193    368.0481
          (     686.2842    712.5115     -0.2631 ) (     695.7876    713.4089     -0.2641 )
   26     1     890.3817    116.7236    -70.0335         900.2071    116.7717    -69.9207
          2      89.4947    798.7795   -143.3440          89.5342    808.6513   -143.4277
          3     -81.4070   -156.5655    403.3700         -81.1821   -156.6092    412.1828
          (     697.5104    644.8020     -0.2339 ) (     707.0137    645.6718     -0.2351 )
   27     1    1050.4234    229.0443    -71.5450        1060.2488    229.0924    -71.4322
          2     201.0066    842.2219   -170.7452         201.0460    852.0938   -170.8290
          3     -71.4871   -177.1370    364.1930         -71.2623   -177.1807    373.0058
          (     752.2794    905.9681      0.0550 ) (     761.7828    906.8998      0.0539 )
```

The susceptibility's mean is -334.6. For a cell of 844.5 Å³ that is -0.658×10⁻⁶ by volume, so the sample's own field adds −(8π/3) × (-0.658) = 5.51 ppm. Atom 1's tensor without that term has the diagonal 478.45, 505.20, 636.45, whose mean is 540.03. With the term, and averaged over like atoms, Se1 has 545.55 ppm. Like atoms differ by at most 0.00 ppm before they are averaged.

| Site | σ₁₁ | σ₂₂ | σ₃₃ | Isotropic |
| --- | --- | --- | --- | --- |
| Se1 | 459.2 | 525.9 | 651.5 | 545.5 |
| Br1 | -47.5 | 676.9 | 1810.9 | 813.4 |
| Br2 | 1660.3 | 1726.9 | 1861.9 | 1749.7 |
| Br3 | 915.5 | 927.6 | 1917.2 | 1253.4 |
| Br4 | 1769.3 | 1994.9 | 2179.8 | 1981.3 |
| Br5 | 845.8 | 989.5 | 1904.9 | 1246.7 |
| Br6 | 1721.4 | 1869.1 | 2169.0 | 1919.8 |
| Br7 | 325.6 | 412.3 | 2076.8 | 938.2 |
| Br8 | 647.5 | 941.6 | 2094.6 | 1227.9 |
| Br9 | -11.0 | 645.8 | 1853.3 | 829.3 |
| Br10 | 812.5 | 955.4 | 1860.2 | 1209.4 |
| Br11 | 800.9 | 1015.4 | 1889.9 | 1235.4 |
| Br12 | 1510.4 | 1726.0 | 2029.5 | 1755.3 |
| Br13 | -51.3 | 741.6 | 1800.3 | 830.2 |
| Br14 | 851.3 | 922.4 | 1896.9 | 1223.5 |
| Br15 | 331.6 | 494.4 | 1954.7 | 926.9 |
| Br16 | 277.6 | 665.8 | 1841.4 | 928.3 |
| Br17 | 24.1 | 617.3 | 1884.7 | 842.1 |
| Br18 | 1709.9 | 1897.6 | 2160.3 | 1922.6 |
| Br19 | 966.0 | 992.0 | 1875.4 | 1277.8 |
| Br20 | 1757.6 | 1962.4 | 2198.6 | 1972.9 |
| Br21 | 511.0 | 1092.0 | 2109.6 | 1237.5 |
| Br22 | 244.0 | 620.0 | 1853.7 | 905.9 |
| Lu1 | 5232.7 | 5333.8 | 5761.5 | 5442.7 |
| Ta1 | 303.6 | 754.7 | 1017.1 | 691.8 |
| Ta2 | 354.8 | 753.7 | 1000.6 | 703.0 |
| Ta3 | 312.4 | 741.6 | 1219.4 | 757.8 |

| Site | Atoms | Isotropic shielding (ppm) | Span (ppm) | Skew |
| --- | --- | --- | --- | --- |
| Se1 | 1 | 552.7 ± 7.1 | 187.6 ± 4.6 | +0.38 |
| Br1 | 1 | 811.5 ± 1.9 | 1860.2 ± 1.9 | +0.23 |
| Br2 | 1 | 1681.9 ± 67.8 | 372.0 ± 170.3 | -0.13 |
| Br3 | 1 | 1243.7 ± 9.7 | 1009.9 ± 8.1 | +0.96 |
| Br4 | 1 | 1980.5 ± 0.9 | 375.0 ± 35.4 | +0.08 |
| Br5 | 1 | 1177.0 ± 69.7 | 1067.5 ± 8.5 | +0.92 |
| Br6 | 1 | 1914.9 ± 4.9 | 452.6 ± 5.0 | +0.28 |
| Br7 | 1 | 929.8 ± 8.4 | 1728.2 ± 23.0 | +0.89 |
| Br8 | 1 | 1344.2 ± 116.3 | 1223.8 ± 223.4 | +0.70 |
| Br9 | 1 | 830.1 ± 0.8 | 1861.1 ± 3.3 | +0.29 |
| Br10 | 1 | 1167.9 ± 41.4 | 1078.8 ± 31.1 | +0.84 |
| Br11 | 1 | 1159.6 ± 75.8 | 1089.9 ± 0.9 | +0.84 |
| Br12 | 1 | 1690.4 ± 65.0 | 402.3 ± 116.7 | -0.06 |
| Br13 | 1 | 823.5 ± 6.7 | 1848.6 ± 3.0 | +0.16 |
| Br14 | 1 | 1224.3 ± 0.8 | 1049.5 ± 3.8 | +0.85 |
| Br15 | 1 | 945.5 ± 18.6 | 1590.1 ± 33.0 | +0.87 |
| Br16 | 1 | 927.5 ± 0.8 | 1560.8 ± 3.0 | +0.51 |
| Br17 | 1 | 841.0 ± 1.0 | 1855.0 ± 5.6 | +0.36 |
| Br18 | 1 | 1922.5 ± 0.1 | 459.5 ± 9.2 | +0.17 |
| Br19 | 1 | 1271.8 ± 6.0 | 913.7 ± 4.2 | +0.94 |
| Br20 | 1 | 1969.6 ± 3.3 | 418.6 ± 22.3 | +0.21 |
| Br21 | 1 | 1340.1 ± 102.6 | 1276.9 ± 321.6 | +0.59 |
| Br22 | 1 | 904.2 ± 1.7 | 1605.6 ± 4.1 | +0.54 |
| Lu1 | 1 | 5447.0 ± 4.4 | 508.2 ± 20.7 | +0.62 |
| Ta1 | 1 | 692.9 ± 1.1 | 696.5 ± 17.0 | -0.22 |
| Ta2 | 1 | 702.9 ± 0.1 | 633.9 ± 11.9 | -0.20 |
| Ta3 | 1 | 766.8 ± 9.0 | 900.4 ± 6.6 | +0.08 |

### TaBr5, a competing phase

Within 0.02 Å its space group is Pnma, and its cell of 48 atoms has these vectors in Å, which fix x, y and z: a₁ = (0.0000, 0.0000, 6.1583); a₂ = (12.9502, 0.0000, 0.0000); a₃ = (0.0000, 18.6911, 0.0000). Each atom's number in VASP's tables for this cell (a supercell has its own), its site and its fractional coordinates are:

```
  1 Br1   0.23615 0.21965 0.34846
  2 Br2   0.24003 0.70814 0.94346
  3 Br3   0.75364 0.04169 0.94288
  4 Br4   0.72431 0.79697 0.25000
  5 Br5   0.77445 0.53022 0.34863
  6 Br1   0.73615 0.28035 0.84846
  7 Br6   0.23571 0.45327 0.25000
  8 Br4   0.22431 0.70303 0.75000
  9 Br1   0.26385 0.71965 0.34846
 10 Br2   0.24003 0.70814 0.55654
 11 Br5   0.22555 0.46978 0.65137
 12 Br3   0.25364 0.45831 0.05712
 13 Br2   0.74002 0.79186 0.44346
 14 Br3   0.24636 0.95831 0.05712
 15 Br2   0.25997 0.20814 0.55654
 16 Br2   0.74002 0.79186 0.05654
 17 Br5   0.72555 0.03022 0.34863
 18 Br2   0.75998 0.29186 0.44346
 19 Br5   0.72555 0.03022 0.15137
 20 Br3   0.75364 0.04169 0.55712
 21 Br4   0.27569 0.20303 0.75000
 22 Br2   0.75998 0.29186 0.05654
 23 Br3   0.74636 0.54169 0.94288
 24 Br4   0.77569 0.29697 0.25000
 25 Br3   0.24636 0.95831 0.44288
 26 Br1   0.73615 0.28035 0.65154
 27 Br3   0.74636 0.54169 0.55712
 28 Br5   0.27445 0.96978 0.65137
 29 Br1   0.76385 0.78035 0.84846
 30 Br3   0.25364 0.45831 0.44288
 31 Br6   0.26429 0.95327 0.25000
 32 Br6   0.73571 0.04673 0.75000
 33 Br1   0.26385 0.71965 0.15154
 34 Br5   0.22555 0.46978 0.84863
 35 Br5   0.77445 0.53022 0.15137
 36 Br5   0.27445 0.96978 0.84863
 37 Br6   0.76429 0.54673 0.75000
 38 Br1   0.76385 0.78035 0.65154
 39 Br2   0.25997 0.20814 0.94346
 40 Br1   0.23615 0.21965 0.15154
 41 Ta1   0.99398 0.62489 0.63924
 42 Ta1   0.99398 0.62489 0.86076
 43 Ta1   0.50602 0.12489 0.63924
 44 Ta1   0.49398 0.87511 0.36076
 45 Ta1   0.49398 0.87511 0.13924
 46 Ta1   0.50602 0.12489 0.86076
 47 Ta1   0.00602 0.37511 0.13924
 48 Ta1   0.00602 0.37511 0.36076
```

| Site | Atoms in the cell | Neighbours (within 1.2 times either atom's nearest, as they are or scaled by covalent radii, with no atom but hydrogen between; a cation among anions lists only those) |
| --- | --- | --- |
| Br1 | 8 | 1 Ta at 2.47 Å |
| Br2 | 8 | 1 Ta at 2.42 Å |
| Br3 | 8 | 1 Ta at 2.42 Å |
| Br4 | 4 | 2 Ta at 2.71 Å |
| Br5 | 8 | 1 Ta at 2.47 Å |
| Br6 | 4 | 2 Ta at 2.70 Å |
| Ta1 | 8 | 6 Br at 2.42–2.71 Å |

The main mesh makes the crystal repeat after at least 24.6 Å, with 16 k-points. On it r²SCAN-L's least direct gap is 2.15 eV. VASP's susceptibility, in 10⁻⁶ cm³ per mole of cells, and its tensors, in ppm, are:

```
Approximate magnetic susceptibility, vGv (10^-6 cm^3/mole)
     1       -572.337974          0.000000          0.000000
     2          0.000000       -563.867557          0.000000
     3          0.000000          0.000000       -578.209484

CSA tensor (J. Mason, Solid State Nucl. Magn. Reson. 2, 285 (1993))
  for chemical shielding  (including the isotropic core contribution)
  BDIR labels direction of applied magnetic field (i.e. B0)
  For BDIR==1, B0 along x-axis, etc.
  Induced field listed along cartesian directions for each BDIR
 ------------------------------------------------------------------------------------------
                 EXCLUDING G=0 CONTRIBUTION              INCLUDING G=0 CONTRIBUTION
 ------------------------------------------------------------------------------------------
  ion  BDIR            X           Y           Z                X           Y           Z
          (   iso_shield        span        skew ) (   iso_shield        span        skew )
 ------------------------------------------------------------------------------------------
    1     1    1566.7957    145.3283   -491.1098        1576.4353    145.3283   -491.1098
          2      -4.7048    882.6100     34.0693          -4.7048    892.2769     34.0693
          3    -489.2515    -75.7602   1204.0521        -489.2515    -75.7602   1213.7641
          (    1217.8193   1066.6851      0.9091 ) (    1227.4921   1066.6693      0.9091 )
    2     1     438.3615    358.9657    620.8276         448.0011    358.9657    620.8276
          2     363.1012   1236.0379    489.1439         363.1012   1245.7048    489.1439
          3     623.8043    484.7254    845.8664         623.8043    484.7254    855.5784
          (     840.0886   1886.1564      0.2871 ) (     849.7614   1886.1694      0.2870 )
    3     1     448.6510   -374.8461   -608.5640         458.2906   -374.8461   -608.5640
          2    -373.2219   1235.0363    504.9077        -373.2219   1244.7033    504.9077
          3    -626.1348    493.8677    869.1889        -626.1348    493.8677    878.9009
          (     850.9587   1891.5055      0.3215 ) (     860.6316   1891.5195      0.3215 )
    4     1    2063.8199      0.0000    103.3220        2073.4595      0.0000    103.3220
          2      -0.0000   1785.1840      0.0000          -0.0000   1794.8510      0.0000
          3      94.3459      0.0000   2006.3305          94.3459      0.0000   2016.0425
          (    1951.7781    352.8203      0.1669 ) (    1961.4510    352.8191      0.1668 )
    5     1    1554.6728   -142.9558   -488.7111        1564.3124   -142.9558   -488.7111
          2      19.2864    880.9000    -41.8700          19.2864    890.5669    -41.8700
          3    -474.9440     74.7295   1214.4924        -474.9440     74.7295   1224.2044
          (    1216.6884   1045.9343      0.9146 ) (    1226.3612   1045.9217      0.9146 )
    6     1    1566.7957   -145.3283    491.1098        1576.4353   -145.3283    491.1098
          2       4.7048    882.6100     34.0693           4.7048    892.2769     34.0693
          3     489.2515    -75.7602   1204.0521         489.2515    -75.7602   1213.7641
          (    1217.8193   1066.6851      0.9091 ) (    1227.4921   1066.6693      0.9091 )
    7     1    2059.9626      0.0000   -119.0468        2069.6022      0.0000   -119.0468
          2       0.0000   1788.3939      0.0000           0.0000   1798.0608      0.0000
          3    -111.5255      0.0000   2001.4463        -111.5255      0.0000   2011.1583
          (    1949.9343    361.2514      0.3170 ) (    1959.6071    361.2514      0.3169 )
    8     1    2063.8199     -0.0000   -103.3220        2073.4595     -0.0000   -103.3220
          2       0.0000   1785.1840      0.0000           0.0000   1794.8510      0.0000
          3     -94.3459      0.0000   2006.3305         -94.3459      0.0000   2016.0425
          (    1951.7781    352.8203      0.1669 ) (    1961.4510    352.8191      0.1668 )
    9     1    1566.7957    145.3283    491.1098        1576.4353    145.3283    491.1098
          2      -4.7048    882.6100    -34.0693          -4.7048    892.2769    -34.0693
          3     489.2515     75.7602   1204.0521         489.2515     75.7602   1213.7641
          (    1217.8193   1066.6851      0.9091 ) (    1227.4921   1066.6693      0.9091 )
   10     1     438.3615   -358.9657    620.8276         448.0011   -358.9657    620.8276
          2    -363.1012   1236.0379   -489.1439        -363.1012   1245.7048   -489.1439
          3     623.8043   -484.7254    845.8664         623.8043   -484.7254    855.5784
          (     840.0886   1886.1564      0.2871 ) (     849.7614   1886.1694      0.2870 )
   11     1    1554.6728   -142.9558   -488.7111        1564.3124   -142.9558   -488.7111
          2      19.2864    880.9000    -41.8700          19.2864    890.5669    -41.8700
          3    -474.9440     74.7295   1214.4924        -474.9440     74.7295   1224.2044
          (    1216.6884   1045.9343      0.9146 ) (    1226.3612   1045.9217      0.9146 )
   12     1     448.6510   -374.8461    608.5640         458.2906   -374.8461    608.5640
          2    -373.2219   1235.0363   -504.9077        -373.2219   1244.7033   -504.9077
          3     626.1348   -493.8677    869.1889         626.1348   -493.8677    878.9009
          (     850.9587   1891.5055      0.3215 ) (     860.6316   1891.5195      0.3215 )
   13     1     438.3615   -358.9657   -620.8276         448.0011   -358.9657   -620.8276
          2    -363.1012   1236.0379    489.1439        -363.1012   1245.7048    489.1439
          3    -623.8043    484.7254    845.8664        -623.8043    484.7254    855.5784
          (     840.0886   1886.1564      0.2871 ) (     849.7614   1886.1694      0.2870 )
   14     1     448.6510   -374.8461   -608.5640         458.2906   -374.8461   -608.5640
          2    -373.2219   1235.0363    504.9077        -373.2219   1244.7033    504.9077
          3    -626.1348    493.8677    869.1889        -626.1348    493.8677    878.9009
          (     850.9587   1891.5055      0.3215 ) (     860.6316   1891.5195      0.3215 )
   15     1     438.3615   -358.9657   -620.8276         448.0011   -358.9657   -620.8276
          2    -363.1012   1236.0379    489.1439        -363.1012   1245.7048    489.1439
          3    -623.8043    484.7254    845.8664        -623.8043    484.7254    855.5784
          (     840.0886   1886.1564      0.2871 ) (     849.7614   1886.1694      0.2870 )
   16     1     438.3615    358.9657   -620.8276         448.0011    358.9657   -620.8276
          2     363.1012   1236.0379   -489.1439         363.1012   1245.7048   -489.1439
          3    -623.8043   -484.7254    845.8664        -623.8043   -484.7254    855.5784
          (     840.0886   1886.1564      0.2871 ) (     849.7614   1886.1694      0.2870 )
   17     1    1554.6728   -142.9558    488.7111        1564.3124   -142.9558    488.7111
          2      19.2864    880.9000     41.8700          19.2864    890.5669     41.8700
          3     474.9440    -74.7295   1214.4924         474.9440    -74.7295   1224.2044
          (    1216.6884   1045.9343      0.9146 ) (    1226.3612   1045.9217      0.9146 )
   18     1     438.3615   -358.9657    620.8276         448.0011   -358.9657    620.8276
          2    -363.1012   1236.0379   -489.1439        -363.1012   1245.7048   -489.1439
          3     623.8043   -484.7254    845.8664         623.8043   -484.7254    855.5784
          (     840.0886   1886.1564      0.2871 ) (     849.7614   1886.1694      0.2870 )
   19     1    1554.6728    142.9558    488.7111        1564.3124    142.9558    488.7111
          2     -19.2864    880.9000    -41.8700         -19.2864    890.5669    -41.8700
          3     474.9440     74.7295   1214.4924         474.9440     74.7295   1224.2044
          (    1216.6884   1045.9343      0.9146 ) (    1226.3612   1045.9217      0.9146 )
   20     1     448.6510    374.8461   -608.5640         458.2906    374.8461   -608.5640
          2     373.2219   1235.0363   -504.9077         373.2219   1244.7033   -504.9077
          3    -626.1348   -493.8677    869.1889        -626.1348   -493.8677    878.9009
          (     850.9587   1891.5055      0.3215 ) (     860.6316   1891.5195      0.3215 )
   21     1    2063.8199      0.0000    103.3220        2073.4595      0.0000    103.3220
          2      -0.0000   1785.1840      0.0000          -0.0000   1794.8510      0.0000
          3      94.3459      0.0000   2006.3305          94.3459      0.0000   2016.0425
          (    1951.7781    352.8203      0.1669 ) (    1961.4510    352.8191      0.1668 )
   22     1     438.3615    358.9657    620.8276         448.0011    358.9657    620.8276
          2     363.1012   1236.0379    489.1439         363.1012   1245.7048    489.1439
          3     623.8043    484.7254    845.8664         623.8043    484.7254    855.5784
          (     840.0886   1886.1564      0.2871 ) (     849.7614   1886.1694      0.2870 )
   23     1     448.6510   -374.8461    608.5640         458.2906   -374.8461    608.5640
          2    -373.2219   1235.0363   -504.9077        -373.2219   1244.7033   -504.9077
          3     626.1348   -493.8677    869.1889         626.1348   -493.8677    878.9009
          (     850.9587   1891.5055      0.3215 ) (     860.6316   1891.5195      0.3215 )
   24     1    2063.8199     -0.0000   -103.3220        2073.4595     -0.0000   -103.3220
          2       0.0000   1785.1840      0.0000           0.0000   1794.8510      0.0000
          3     -94.3459      0.0000   2006.3305         -94.3459      0.0000   2016.0425
          (    1951.7781    352.8203      0.1669 ) (    1961.4510    352.8191      0.1668 )
   25     1     448.6510    374.8461   -608.5640         458.2906    374.8461   -608.5640
          2     373.2219   1235.0363   -504.9077         373.2219   1244.7033   -504.9077
          3    -626.1348   -493.8677    869.1889        -626.1348   -493.8677    878.9009
          (     850.9587   1891.5055      0.3215 ) (     860.6316   1891.5195      0.3215 )
   26     1    1566.7957    145.3283    491.1098        1576.4353    145.3283    491.1098
          2      -4.7048    882.6100    -34.0693          -4.7048    892.2769    -34.0693
          3     489.2515     75.7602   1204.0521         489.2515     75.7602   1213.7641
          (    1217.8193   1066.6851      0.9091 ) (    1227.4921   1066.6693      0.9091 )
   27     1     448.6510    374.8461    608.5640         458.2906    374.8461    608.5640
          2     373.2219   1235.0363    504.9077         373.2219   1244.7033    504.9077
          3     626.1348    493.8677    869.1889         626.1348    493.8677    878.9009
          (     850.9587   1891.5055      0.3215 ) (     860.6316   1891.5195      0.3215 )
   28     1    1554.6728   -142.9558    488.7111        1564.3124   -142.9558    488.7111
          2      19.2864    880.9000     41.8700          19.2864    890.5669     41.8700
          3     474.9440    -74.7295   1214.4924         474.9440    -74.7295   1224.2044
          (    1216.6884   1045.9343      0.9146 ) (    1226.3612   1045.9217      0.9146 )
   29     1    1566.7957   -145.3283   -491.1098        1576.4353   -145.3283   -491.1098
          2       4.7048    882.6100    -34.0693           4.7048    892.2769    -34.0693
          3    -489.2515     75.7602   1204.0521        -489.2515     75.7602   1213.7641
          (    1217.8193   1066.6851      0.9091 ) (    1227.4921   1066.6693      0.9091 )
   30     1     448.6510    374.8461    608.5640         458.2906    374.8461    608.5640
          2     373.2219   1235.0363    504.9077         373.2219   1244.7033    504.9077
          3     626.1348    493.8677    869.1889         626.1348    493.8677    878.9009
          (     850.9587   1891.5055      0.3215 ) (     860.6316   1891.5195      0.3215 )
   31     1    2059.9626      0.0000    119.0468        2069.6022      0.0000    119.0468
          2      -0.0000   1788.3939      0.0000          -0.0000   1798.0608      0.0000
          3     111.5255      0.0000   2001.4463         111.5255      0.0000   2011.1583
          (    1949.9343    361.2514      0.3170 ) (    1959.6071    361.2514      0.3169 )
   32     1    2059.9626      0.0000    119.0468        2069.6022      0.0000    119.0468
          2      -0.0000   1788.3939      0.0000          -0.0000   1798.0608      0.0000
          3     111.5255      0.0000   2001.4463         111.5255      0.0000   2011.1583
          (    1949.9343    361.2514      0.3170 ) (    1959.6071    361.2514      0.3169 )
   33     1    1566.7957   -145.3283    491.1098        1576.4353   -145.3283    491.1098
          2       4.7048    882.6100     34.0693           4.7048    892.2769     34.0693
          3     489.2515    -75.7602   1204.0521         489.2515    -75.7602   1213.7641
          (    1217.8193   1066.6851      0.9091 ) (    1227.4921   1066.6693      0.9091 )
   34     1    1554.6728    142.9558   -488.7111        1564.3124    142.9558   -488.7111
          2     -19.2864    880.9000     41.8700         -19.2864    890.5669     41.8700
          3    -474.9440    -74.7295   1214.4924        -474.9440    -74.7295   1224.2044
          (    1216.6884   1045.9343      0.9146 ) (    1226.3612   1045.9217      0.9146 )
   35     1    1554.6728    142.9558   -488.7111        1564.3124    142.9558   -488.7111
          2     -19.2864    880.9000     41.8700         -19.2864    890.5669     41.8700
          3    -474.9440    -74.7295   1214.4924        -474.9440    -74.7295   1224.2044
          (    1216.6884   1045.9343      0.9146 ) (    1226.3612   1045.9217      0.9146 )
   36     1    1554.6728    142.9558    488.7111        1564.3124    142.9558    488.7111
          2     -19.2864    880.9000    -41.8700         -19.2864    890.5669    -41.8700
          3     474.9440     74.7295   1214.4924         474.9440     74.7295   1224.2044
          (    1216.6884   1045.9343      0.9146 ) (    1226.3612   1045.9217      0.9146 )
   37     1    2059.9626      0.0000   -119.0468        2069.6022      0.0000   -119.0468
          2       0.0000   1788.3939      0.0000           0.0000   1798.0608      0.0000
          3    -111.5255      0.0000   2001.4463        -111.5255      0.0000   2011.1583
          (    1949.9343    361.2514      0.3170 ) (    1959.6071    361.2514      0.3169 )
   38     1    1566.7957    145.3283   -491.1098        1576.4353    145.3283   -491.1098
          2      -4.7048    882.6100     34.0693          -4.7048    892.2769     34.0693
          3    -489.2515    -75.7602   1204.0521        -489.2515    -75.7602   1213.7641
          (    1217.8193   1066.6851      0.9091 ) (    1227.4921   1066.6693      0.9091 )
   39     1     438.3615    358.9657   -620.8276         448.0011    358.9657   -620.8276
          2     363.1012   1236.0379   -489.1439         363.1012   1245.7048   -489.1439
          3    -623.8043   -484.7254    845.8664        -623.8043   -484.7254    855.5784
          (     840.0886   1886.1564      0.2871 ) (     849.7614   1886.1694      0.2870 )
   40     1    1566.7957   -145.3283   -491.1098        1576.4353   -145.3283   -491.1098
          2       4.7048    882.6100    -34.0693           4.7048    892.2769    -34.0693
          3    -489.2515     75.7602   1204.0521        -489.2515     75.7602   1213.7641
          (    1217.8193   1066.6851      0.9091 ) (    1227.4921   1066.6693      0.9091 )
   41     1     976.9837      2.4861   -154.9512         986.6233      2.4861   -154.9512
          2       4.8533    425.3625     -3.6763           4.8533    435.0295     -3.6763
          3    -156.7001     -7.1404    864.8439        -156.7001     -7.1404    874.5560
          (     755.7301    661.2869      0.0018 ) (     765.4029    661.2835      0.0018 )
   42     1     976.9837     -2.4861   -154.9512         986.6233     -2.4861   -154.9512
          2      -4.8533    425.3625      3.6763          -4.8533    435.0295      3.6763
          3    -156.7001      7.1404    864.8439        -156.7001      7.1404    874.5560
          (     755.7301    661.2869      0.0018 ) (     765.4029    661.2835      0.0018 )
   43     1     976.9837      2.4861    154.9512         986.6233      2.4861    154.9512
          2       4.8533    425.3625      3.6763           4.8533    435.0295      3.6763
          3     156.7001      7.1404    864.8439         156.7001      7.1404    874.5560
          (     755.7301    661.2869      0.0018 ) (     765.4029    661.2835      0.0018 )
   44     1     976.9837      2.4861    154.9512         986.6233      2.4861    154.9512
          2       4.8533    425.3625      3.6763           4.8533    435.0295      3.6763
          3     156.7001      7.1404    864.8439         156.7001      7.1404    874.5560
          (     755.7301    661.2869      0.0018 ) (     765.4029    661.2835      0.0018 )
   45     1     976.9837     -2.4861    154.9512         986.6233     -2.4861    154.9512
          2      -4.8533    425.3625     -3.6763          -4.8533    435.0295     -3.6763
          3     156.7001     -7.1404    864.8439         156.7001     -7.1404    874.5560
          (     755.7301    661.2869      0.0018 ) (     765.4029    661.2835      0.0018 )
   46     1     976.9837     -2.4861    154.9512         986.6233     -2.4861    154.9512
          2      -4.8533    425.3625     -3.6763          -4.8533    435.0295     -3.6763
          3     156.7001     -7.1404    864.8439         156.7001     -7.1404    874.5560
          (     755.7301    661.2869      0.0018 ) (     765.4029    661.2835      0.0018 )
   47     1     976.9837     -2.4861   -154.9512         986.6233     -2.4861   -154.9512
          2      -4.8533    425.3625      3.6763          -4.8533    435.0295      3.6763
          3    -156.7001      7.1404    864.8439        -156.7001      7.1404    874.5560
          (     755.7301    661.2869      0.0018 ) (     765.4029    661.2835      0.0018 )
   48     1     976.9837      2.4861   -154.9512         986.6233      2.4861   -154.9512
          2       4.8533    425.3625     -3.6763           4.8533    435.0295     -3.6763
          3    -156.7001     -7.1404    864.8439        -156.7001     -7.1404    874.5560
          (     755.7301    661.2869      0.0018 ) (     765.4029    661.2835      0.0018 )
```

The susceptibility's mean is -571.5. For a cell of 1490.6 Å³ that is -0.637×10⁻⁶ by volume, so the sample's own field adds −(8π/3) × (-0.637) = 5.33 ppm. Atom 1's tensor without that term has the diagonal 1566.80, 882.61, 1204.05, whose mean is 1217.82. With the term, and averaged over like atoms, Br1 has 1223.15 ppm. Like atoms differ by at most 0.00 ppm before they are averaged.

| Site | σ₁₁ | σ₂₂ | σ₃₃ | Isotropic |
| --- | --- | --- | --- | --- |
| Br1 | 851.4 | 899.9 | 1918.1 | 1223.2 |
| Br2 | -7.4 | 664.9 | 1878.7 | 845.4 |
| Br3 | 11.9 | 653.6 | 1903.4 | 856.3 |
| Br4 | 1790.4 | 1937.5 | 2143.4 | 1957.1 |
| Br5 | 858.5 | 903.1 | 1904.4 | 1222.0 |
| Br6 | 1793.7 | 1917.1 | 2155.0 | 1955.3 |
| Ta1 | 430.6 | 760.7 | 1091.9 | 761.1 |

The coarser mesh makes the crystal repeat after at least 18.5 Å, with 6 k-points. On it r²SCAN-L's least direct gap is 2.19 eV. VASP's susceptibility, in 10⁻⁶ cm³ per mole of cells, and its tensors, in ppm, are:

```
Approximate magnetic susceptibility, vGv (10^-6 cm^3/mole)
     1       -568.073455          0.000000          0.000000
     2          0.000000       -557.226360          0.000000
     3         -0.000000          0.000000       -576.534444

CSA tensor (J. Mason, Solid State Nucl. Magn. Reson. 2, 285 (1993))
  for chemical shielding  (including the isotropic core contribution)
  BDIR labels direction of applied magnetic field (i.e. B0)
  For BDIR==1, B0 along x-axis, etc.
  Induced field listed along cartesian directions for each BDIR
 ------------------------------------------------------------------------------------------
                 EXCLUDING G=0 CONTRIBUTION              INCLUDING G=0 CONTRIBUTION
 ------------------------------------------------------------------------------------------
  ion  BDIR            X           Y           Z                X           Y           Z
          (   iso_shield        span        skew ) (   iso_shield        span        skew )
 ------------------------------------------------------------------------------------------
    1     1    1599.4081    154.4867   -498.8152        1609.0196    154.4867   -498.8152
          2       2.9753    876.2757     33.3251           2.9753    885.8883     33.3251
          3    -487.8767    -75.1303   1201.1977        -487.8767    -75.1303   1210.8965
          (    1225.6272   1095.0678      0.9026 ) (    1235.2681   1095.0657      0.9026 )
    2     1     422.6041    366.4957    630.1088         432.2156    366.4957    630.1088
          2     371.8418   1235.5315    489.8662         371.8418   1245.1440    489.8662
          3     631.0131    486.2840    847.9054         631.0131    486.2840    857.6041
          (     835.3470   1911.2540      0.2821 ) (     844.9879   1911.2554      0.2821 )
    3     1     433.2268   -385.0459   -618.8621         442.8383   -385.0459   -618.8621
          2    -381.8468   1233.1628    505.9110        -381.8468   1242.7753    505.9110
          3    -628.0435    491.5876    869.9740        -628.0435    491.5876    879.6727
          (     845.4545   1912.3190      0.3172 ) (     855.0955   1912.3216      0.3172 )
    4     1    2082.3065      0.0000    103.1968        2091.9180      0.0000    103.1968
          2       0.0000   1788.3664      0.0000           0.0000   1797.9790      0.0000
          3      93.1428      0.0000   2016.6590          93.1428      0.0000   2026.3577
          (    1962.4440    364.6282      0.1355 ) (    1972.0849    364.6569      0.1353 )
    5     1    1584.0198   -151.1599   -492.1945        1593.6313   -151.1599   -492.1945
          2      11.3647    874.3144    -41.4272          11.3647    883.9269    -41.4272
          3    -474.4586     74.7771   1216.1476        -474.4586     74.7771   1225.8463
          (    1224.8273   1071.7201      0.9004 ) (    1234.4682   1071.7274      0.9004 )
    6     1    1599.4081   -154.4867    498.8152        1609.0196   -154.4867    498.8152
          2      -2.9753    876.2757     33.3251          -2.9753    885.8883     33.3251
          3     487.8767    -75.1303   1201.1977         487.8767    -75.1303   1210.8965
          (    1225.6272   1095.0678      0.9026 ) (    1235.2681   1095.0657      0.9026 )
    7     1    2071.1917      0.0000   -106.7097        2080.8032      0.0000   -106.7097
          2       0.0000   1789.7616      0.0000           0.0000   1799.3742      0.0000
          3     -99.9121      0.0000   2000.1796         -99.9121      0.0000   2009.8783
          (    1953.7110    355.1661      0.2303 ) (    1963.3519    355.1945      0.2301 )
    8     1    2082.3065     -0.0000   -103.1968        2091.9180     -0.0000   -103.1968
          2       0.0000   1788.3664     -0.0000           0.0000   1797.9790     -0.0000
          3     -93.1428      0.0000   2016.6590         -93.1428      0.0000   2026.3577
          (    1962.4440    364.6282      0.1355 ) (    1972.0849    364.6569      0.1353 )
    9     1    1599.4081    154.4867    498.8152        1609.0196    154.4867    498.8152
          2       2.9753    876.2757    -33.3251           2.9753    885.8883    -33.3251
          3     487.8767     75.1303   1201.1977         487.8767     75.1303   1210.8965
          (    1225.6272   1095.0678      0.9026 ) (    1235.2681   1095.0657      0.9026 )
   10     1     422.6041   -366.4957    630.1088         432.2156   -366.4957    630.1088
          2    -371.8418   1235.5315   -489.8662        -371.8418   1245.1440   -489.8662
          3     631.0131   -486.2840    847.9054         631.0131   -486.2840    857.6041
          (     835.3470   1911.2540      0.2821 ) (     844.9879   1911.2554      0.2821 )
   11     1    1584.0198   -151.1599   -492.1945        1593.6313   -151.1599   -492.1945
          2      11.3647    874.3144    -41.4272          11.3647    883.9269    -41.4272
          3    -474.4586     74.7771   1216.1476        -474.4586     74.7771   1225.8463
          (    1224.8273   1071.7201      0.9004 ) (    1234.4682   1071.7274      0.9004 )
   12     1     433.2268   -385.0459    618.8621         442.8383   -385.0459    618.8621
          2    -381.8468   1233.1628   -505.9110        -381.8468   1242.7753   -505.9110
          3     628.0435   -491.5876    869.9740         628.0435   -491.5876    879.6727
          (     845.4545   1912.3190      0.3172 ) (     855.0955   1912.3216      0.3172 )
   13     1     422.6041   -366.4957   -630.1088         432.2156   -366.4957   -630.1088
          2    -371.8418   1235.5315    489.8662        -371.8418   1245.1440    489.8662
          3    -631.0131    486.2840    847.9054        -631.0131    486.2840    857.6041
          (     835.3470   1911.2540      0.2821 ) (     844.9879   1911.2554      0.2821 )
   14     1     433.2268   -385.0459   -618.8621         442.8383   -385.0459   -618.8621
          2    -381.8468   1233.1628    505.9110        -381.8468   1242.7753    505.9110
          3    -628.0435    491.5876    869.9740        -628.0435    491.5876    879.6727
          (     845.4545   1912.3190      0.3172 ) (     855.0955   1912.3216      0.3172 )
   15     1     422.6041   -366.4957   -630.1088         432.2156   -366.4957   -630.1088
          2    -371.8418   1235.5315    489.8662        -371.8418   1245.1440    489.8662
          3    -631.0131    486.2840    847.9054        -631.0131    486.2840    857.6041
          (     835.3470   1911.2540      0.2821 ) (     844.9879   1911.2554      0.2821 )
   16     1     422.6041    366.4957   -630.1088         432.2156    366.4957   -630.1088
          2     371.8418   1235.5315   -489.8662         371.8418   1245.1440   -489.8662
          3    -631.0131   -486.2840    847.9054        -631.0131   -486.2840    857.6041
          (     835.3470   1911.2540      0.2821 ) (     844.9879   1911.2554      0.2821 )
   17     1    1584.0198   -151.1599    492.1945        1593.6313   -151.1599    492.1945
          2      11.3647    874.3144     41.4272          11.3647    883.9269     41.4272
          3     474.4586    -74.7771   1216.1476         474.4586    -74.7771   1225.8463
          (    1224.8273   1071.7201      0.9004 ) (    1234.4682   1071.7274      0.9004 )
   18     1     422.6041   -366.4957    630.1088         432.2156   -366.4957    630.1088
          2    -371.8418   1235.5315   -489.8662        -371.8418   1245.1440   -489.8662
          3     631.0131   -486.2840    847.9054         631.0131   -486.2840    857.6041
          (     835.3470   1911.2540      0.2821 ) (     844.9879   1911.2554      0.2821 )
   19     1    1584.0198    151.1599    492.1945        1593.6313    151.1599    492.1945
          2     -11.3647    874.3144    -41.4272         -11.3647    883.9269    -41.4272
          3     474.4586     74.7771   1216.1476         474.4586     74.7771   1225.8463
          (    1224.8273   1071.7201      0.9004 ) (    1234.4682   1071.7274      0.9004 )
   20     1     433.2268    385.0459   -618.8621         442.8383    385.0459   -618.8621
          2     381.8468   1233.1628   -505.9110         381.8468   1242.7753   -505.9110
          3    -628.0435   -491.5876    869.9740        -628.0435   -491.5876    879.6727
          (     845.4545   1912.3190      0.3172 ) (     855.0955   1912.3216      0.3172 )
   21     1    2082.3065      0.0000    103.1968        2091.9180      0.0000    103.1968
          2       0.0000   1788.3664     -0.0000           0.0000   1797.9790     -0.0000
          3      93.1428      0.0000   2016.6590          93.1428      0.0000   2026.3577
          (    1962.4440    364.6282      0.1355 ) (    1972.0849    364.6569      0.1353 )
   22     1     422.6041    366.4957    630.1088         432.2156    366.4957    630.1088
          2     371.8418   1235.5315    489.8662         371.8418   1245.1440    489.8662
          3     631.0131    486.2840    847.9054         631.0131    486.2840    857.6041
          (     835.3470   1911.2540      0.2821 ) (     844.9879   1911.2554      0.2821 )
   23     1     433.2268   -385.0459    618.8621         442.8383   -385.0459    618.8621
          2    -381.8468   1233.1628   -505.9110        -381.8468   1242.7753   -505.9110
          3     628.0435   -491.5876    869.9740         628.0435   -491.5876    879.6727
          (     845.4545   1912.3190      0.3172 ) (     855.0955   1912.3216      0.3172 )
   24     1    2082.3065      0.0000   -103.1968        2091.9180      0.0000   -103.1968
          2       0.0000   1788.3664     -0.0000           0.0000   1797.9790     -0.0000
          3     -93.1428      0.0000   2016.6590         -93.1428      0.0000   2026.3577
          (    1962.4440    364.6282      0.1355 ) (    1972.0849    364.6569      0.1353 )
   25     1     433.2268    385.0459   -618.8621         442.8383    385.0459   -618.8621
          2     381.8468   1233.1628   -505.9110         381.8468   1242.7753   -505.9110
          3    -628.0435   -491.5876    869.9740        -628.0435   -491.5876    879.6727
          (     845.4545   1912.3190      0.3172 ) (     855.0955   1912.3216      0.3172 )
   26     1    1599.4081    154.4867    498.8152        1609.0196    154.4867    498.8152
          2       2.9753    876.2757    -33.3251           2.9753    885.8883    -33.3251
          3     487.8767     75.1303   1201.1977         487.8767     75.1303   1210.8965
          (    1225.6272   1095.0678      0.9026 ) (    1235.2681   1095.0657      0.9026 )
   27     1     433.2268    385.0459    618.8621         442.8383    385.0459    618.8621
          2     381.8468   1233.1628    505.9110         381.8468   1242.7753    505.9110
          3     628.0435    491.5876    869.9740         628.0435    491.5876    879.6727
          (     845.4545   1912.3190      0.3172 ) (     855.0955   1912.3216      0.3172 )
   28     1    1584.0198   -151.1599    492.1945        1593.6313   -151.1599    492.1945
          2      11.3647    874.3144     41.4272          11.3647    883.9269     41.4272
          3     474.4586    -74.7771   1216.1476         474.4586    -74.7771   1225.8463
          (    1224.8273   1071.7201      0.9004 ) (    1234.4682   1071.7274      0.9004 )
   29     1    1599.4081   -154.4867   -498.8152        1609.0196   -154.4867   -498.8152
          2      -2.9753    876.2757    -33.3251          -2.9753    885.8883    -33.3251
          3    -487.8767     75.1303   1201.1977        -487.8767     75.1303   1210.8965
          (    1225.6272   1095.0678      0.9026 ) (    1235.2681   1095.0657      0.9026 )
   30     1     433.2268    385.0459    618.8621         442.8383    385.0459    618.8621
          2     381.8468   1233.1628    505.9110         381.8468   1242.7753    505.9110
          3     628.0435    491.5876    869.9740         628.0435    491.5876    879.6727
          (     845.4545   1912.3190      0.3172 ) (     855.0955   1912.3216      0.3172 )
   31     1    2071.1917     -0.0000    106.7097        2080.8032     -0.0000    106.7097
          2       0.0000   1789.7616      0.0000           0.0000   1799.3742      0.0000
          3      99.9121      0.0000   2000.1796          99.9121      0.0000   2009.8783
          (    1953.7110    355.1661      0.2303 ) (    1963.3519    355.1945      0.2301 )
   32     1    2071.1917      0.0000    106.7097        2080.8032      0.0000    106.7097
          2       0.0000   1789.7616      0.0000           0.0000   1799.3742      0.0000
          3      99.9121     -0.0000   2000.1796          99.9121     -0.0000   2009.8783
          (    1953.7110    355.1661      0.2303 ) (    1963.3519    355.1945      0.2301 )
   33     1    1599.4081   -154.4867    498.8152        1609.0196   -154.4867    498.8152
          2      -2.9753    876.2757     33.3251          -2.9753    885.8883     33.3251
          3     487.8767    -75.1303   1201.1977         487.8767    -75.1303   1210.8965
          (    1225.6272   1095.0678      0.9026 ) (    1235.2681   1095.0657      0.9026 )
   34     1    1584.0198    151.1599   -492.1945        1593.6313    151.1599   -492.1945
          2     -11.3647    874.3144     41.4272         -11.3647    883.9269     41.4272
          3    -474.4586    -74.7771   1216.1476        -474.4586    -74.7771   1225.8463
          (    1224.8273   1071.7201      0.9004 ) (    1234.4682   1071.7274      0.9004 )
   35     1    1584.0198    151.1599   -492.1945        1593.6313    151.1599   -492.1945
          2     -11.3647    874.3144     41.4272         -11.3647    883.9269     41.4272
          3    -474.4586    -74.7771   1216.1476        -474.4586    -74.7771   1225.8463
          (    1224.8273   1071.7201      0.9004 ) (    1234.4682   1071.7274      0.9004 )
   36     1    1584.0198    151.1599    492.1945        1593.6313    151.1599    492.1945
          2     -11.3647    874.3144    -41.4272         -11.3647    883.9269    -41.4272
          3     474.4586     74.7771   1216.1476         474.4586     74.7771   1225.8463
          (    1224.8273   1071.7201      0.9004 ) (    1234.4682   1071.7274      0.9004 )
   37     1    2071.1917      0.0000   -106.7097        2080.8032      0.0000   -106.7097
          2       0.0000   1789.7616      0.0000           0.0000   1799.3742      0.0000
          3     -99.9121     -0.0000   2000.1796         -99.9121     -0.0000   2009.8783
          (    1953.7110    355.1661      0.2303 ) (    1963.3519    355.1945      0.2301 )
   38     1    1599.4081    154.4867   -498.8152        1609.0196    154.4867   -498.8152
          2       2.9753    876.2757     33.3251           2.9753    885.8883     33.3251
          3    -487.8767    -75.1303   1201.1977        -487.8767    -75.1303   1210.8965
          (    1225.6272   1095.0678      0.9026 ) (    1235.2681   1095.0657      0.9026 )
   39     1     422.6041    366.4957   -630.1088         432.2156    366.4957   -630.1088
          2     371.8418   1235.5315   -489.8662         371.8418   1245.1440   -489.8662
          3    -631.0131   -486.2840    847.9054        -631.0131   -486.2840    857.6041
          (     835.3470   1911.2540      0.2821 ) (     844.9879   1911.2554      0.2821 )
   40     1    1599.4081   -154.4867   -498.8152        1609.0196   -154.4867   -498.8152
          2      -2.9753    876.2757    -33.3251          -2.9753    885.8883    -33.3251
          3    -487.8767     75.1303   1201.1977        -487.8767     75.1303   1210.8965
          (    1225.6272   1095.0678      0.9026 ) (    1235.2681   1095.0657      0.9026 )
   41     1     994.2945      4.4510   -171.1674        1003.9060      4.4510   -171.1674
          2       5.3235    418.0743     -4.1567           5.3235    427.6868     -4.1567
          3    -159.1111     -7.4437    873.4883        -159.1111     -7.4437    883.1871
          (     761.9524    691.8231      0.0169 ) (     771.5933    691.8507      0.0167 )
   42     1     994.2945     -4.4510   -171.1674        1003.9060     -4.4510   -171.1674
          2      -5.3235    418.0743      4.1567          -5.3235    427.6868      4.1567
          3    -159.1111      7.4437    873.4883        -159.1111      7.4437    883.1871
          (     761.9524    691.8231      0.0169 ) (     771.5933    691.8507      0.0167 )
   43     1     994.2945      4.4510    171.1674        1003.9060      4.4510    171.1674
          2       5.3235    418.0743      4.1567           5.3235    427.6868      4.1567
          3     159.1111      7.4437    873.4883         159.1111      7.4437    883.1871
          (     761.9524    691.8231      0.0169 ) (     771.5933    691.8507      0.0167 )
   44     1     994.2945      4.4510    171.1674        1003.9060      4.4510    171.1674
          2       5.3235    418.0743      4.1567           5.3235    427.6868      4.1567
          3     159.1111      7.4437    873.4883         159.1111      7.4437    883.1871
          (     761.9524    691.8231      0.0169 ) (     771.5933    691.8507      0.0167 )
   45     1     994.2945     -4.4510    171.1674        1003.9060     -4.4510    171.1674
          2      -5.3235    418.0743     -4.1567          -5.3235    427.6868     -4.1567
          3     159.1111     -7.4437    873.4883         159.1111     -7.4437    883.1871
          (     761.9524    691.8231      0.0169 ) (     771.5933    691.8507      0.0167 )
   46     1     994.2945     -4.4510    171.1674        1003.9060     -4.4510    171.1674
          2      -5.3235    418.0743     -4.1567          -5.3235    427.6868     -4.1567
          3     159.1111     -7.4437    873.4883         159.1111     -7.4437    883.1871
          (     761.9524    691.8231      0.0169 ) (     771.5933    691.8507      0.0167 )
   47     1     994.2945     -4.4510   -171.1674        1003.9060     -4.4510   -171.1674
          2      -5.3235    418.0743      4.1567          -5.3235    427.6868      4.1567
          3    -159.1111      7.4437    873.4883        -159.1111      7.4437    883.1871
          (     761.9524    691.8231      0.0169 ) (     771.5933    691.8507      0.0167 )
   48     1     994.2945      4.4510   -171.1674        1003.9060      4.4510   -171.1674
          2       5.3235    418.0743     -4.1567           5.3235    427.6868     -4.1567
          3    -159.1111     -7.4437    873.4883        -159.1111     -7.4437    883.1871
          (     761.9524    691.8231      0.0169 ) (     771.5933    691.8507      0.0167 )
```

The susceptibility's mean is -567.3. For a cell of 1490.6 Å³ that is -0.632×10⁻⁶ by volume, so the sample's own field adds −(8π/3) × (-0.632) = 5.29 ppm. Atom 1's tensor without that term has the diagonal 1599.41, 876.28, 1201.20, whose mean is 1225.63. With the term, and averaged over like atoms, Br1 has 1230.92 ppm. Like atoms differ by at most 0.00 ppm before they are averaged.

| Site | σ₁₁ | σ₂₂ | σ₃₃ | Isotropic |
| --- | --- | --- | --- | --- |
| Br1 | 848.1 | 901.4 | 1943.2 | 1230.9 |
| Br2 | -25.1 | 660.9 | 1886.1 | 840.6 |
| Br3 | -4.3 | 648.5 | 1908.0 | 850.7 |
| Br4 | 1793.6 | 1951.3 | 2158.3 | 1967.7 |
| Br5 | 855.1 | 908.5 | 1926.8 | 1230.1 |
| Br6 | 1795.0 | 1931.8 | 2150.3 | 1959.0 |
| Ta1 | 423.2 | 763.4 | 1115.1 | 767.2 |

| Site | Atoms | Isotropic shielding (ppm) | Span (ppm) | Skew |
| --- | --- | --- | --- | --- |
| Br1 | 8 | 1223.2 ± 7.8 | 1066.7 ± 28.4 | +0.91 |
| Br2 | 8 | 845.4 ± 4.8 | 1886.1 ± 25.1 | +0.29 |
| Br3 | 8 | 856.3 ± 5.5 | 1891.5 ± 20.8 | +0.32 |
| Br4 | 4 | 1957.1 ± 10.6 | 352.9 ± 11.8 | +0.17 |
| Br5 | 8 | 1222.0 ± 8.1 | 1046.0 ± 25.8 | +0.91 |
| Br6 | 4 | 1955.3 ± 3.7 | 361.4 ± 6.1 | +0.32 |
| Ta1 | 8 | 761.1 ± 6.2 | 661.4 ± 30.6 | +0.00 |

### TaSeBr9, a competing phase

Within 0.02 Å its space group is P21/m, and its cell of 22 atoms has these vectors in Å, which fix x, y and z: a₁ = (-6.5234, 0.0000, 0.0000); a₂ = (2.2344, 0.0000, -9.4201); a₃ = (0.0000, -11.4495, 0.0000). Each atom's number in VASP's tables for this cell (a supercell has its own), its site and its fractional coordinates are:

```
  1 Se1   0.27250 0.56578 0.75000
  2 Se1   0.72750 0.43422 0.25000
  3 Br1   0.95506 0.66207 0.40315
  4 Br1   0.04494 0.33792 0.90315
  5 Br1   0.04494 0.33792 0.59685
  6 Br1   0.95506 0.66207 0.09685
  7 Br2   0.21245 0.97692 0.25000
  8 Br2   0.78755 0.02308 0.75000
  9 Br3   0.00780 0.31691 0.25000
 10 Br3   0.99220 0.68309 0.75000
 11 Br4   0.48768 0.65388 0.25000
 12 Br4   0.51232 0.34612 0.75000
 13 Br5   0.73310 0.96458 0.09069
 14 Br5   0.26690 0.03542 0.59069
 15 Br5   0.26690 0.03542 0.90931
 16 Br5   0.73310 0.96458 0.40931
 17 Br6   0.52818 0.31167 0.09293
 18 Br6   0.47182 0.68833 0.59293
 19 Br6   0.47182 0.68833 0.90707
 20 Br6   0.52818 0.31167 0.40707
 21 Ta1   0.14778 0.16706 0.75000
 22 Ta1   0.85222 0.83294 0.25000
```

| Site | Atoms in the cell | Neighbours (within 1.2 times either atom's nearest, as they are or scaled by covalent radii, with no atom but hydrogen between; a cation among anions lists only those) |
| --- | --- | --- |
| Se1 | 2 | 3 Br at 2.36–2.37 Å; 3 Br at 2.92–2.94 Å |
| Br1 | 4 | 1 Ta at 2.60 Å; 1 Se at 2.94 Å |
| Br2 | 2 | 1 Ta at 2.44 Å |
| Br3 | 2 | 1 Se at 2.36 Å |
| Br4 | 2 | 1 Ta at 2.60 Å; 1 Se at 2.92 Å |
| Br5 | 4 | 1 Ta at 2.45 Å |
| Br6 | 4 | 1 Se at 2.37 Å |
| Ta1 | 2 | 6 Br at 2.44–2.60 Å |

The main mesh makes the crystal repeat after at least 22.9 Å, with 24 k-points. On it r²SCAN-L's least direct gap is 2.02 eV. VASP's susceptibility, in 10⁻⁶ cm³ per mole of cells, and its tensors, in ppm, are:

```
Approximate magnetic susceptibility, vGv (10^-6 cm^3/mole)
     1       -293.590436          0.000000          0.391297
     2          0.000000       -297.399067          0.000000
     3          0.347119          0.000000       -277.003126

CSA tensor (J. Mason, Solid State Nucl. Magn. Reson. 2, 285 (1993))
  for chemical shielding  (including the isotropic core contribution)
  BDIR labels direction of applied magnetic field (i.e. B0)
  For BDIR==1, B0 along x-axis, etc.
  Induced field listed along cartesian directions for each BDIR
 ------------------------------------------------------------------------------------------
                 EXCLUDING G=0 CONTRIBUTION              INCLUDING G=0 CONTRIBUTION
 ------------------------------------------------------------------------------------------
  ion  BDIR            X           Y           Z                X           Y           Z
          (   iso_shield        span        skew ) (   iso_shield        span        skew )
 ------------------------------------------------------------------------------------------
    1     1     275.2191      0.0000     -6.1310         284.6720      0.0000     -6.0263
          2       0.0000    287.0663      0.0000           0.0000    296.6146      0.0000
          3     -17.2021      0.0000    466.9129         -17.1782      0.0000    476.1097
          (     343.0661    193.1086      0.8700 ) (     352.4654    192.8389      0.8689 )
    2     1     275.2191      0.0000     -6.1310         284.6720      0.0000     -6.0263
          2       0.0000    287.0663      0.0000           0.0000    296.6146      0.0000
          3     -17.2021      0.0000    466.9129         -17.1782      0.0000    476.1097
          (     343.0661    193.1086      0.8700 ) (     352.4654    192.8389      0.8689 )
    3     1    1316.4373     88.8006     17.0084        1325.8902     88.8006     17.1130
          2      94.6621   1405.3541    -29.5703          94.6621   1414.9023    -29.5703
          3      47.6282     90.1459   1486.2632          47.6520     90.1459   1495.4600
          (    1402.6849    260.8832     -0.3190 ) (    1412.0842    260.7608     -0.3188 )
    4     1    1316.4373    -88.8006     17.0084        1325.8902    -88.8006     17.1130
          2     -94.6621   1405.3541     29.5703         -94.6621   1414.9023     29.5703
          3      47.6282    -90.1459   1486.2632          47.6520    -90.1459   1495.4600
          (    1402.6849    260.8832     -0.3190 ) (    1412.0842    260.7608     -0.3188 )
    5     1    1316.4373     88.8006     17.0084        1325.8902     88.8006     17.1130
          2      94.6621   1405.3541    -29.5703          94.6621   1414.9023    -29.5703
          3      47.6282     90.1459   1486.2632          47.6520     90.1459   1495.4600
          (    1402.6849    260.8832     -0.3190 ) (    1412.0842    260.7608     -0.3188 )
    6     1    1316.4373    -88.8006     17.0084        1325.8902    -88.8006     17.1130
          2     -94.6621   1405.3541     29.5703         -94.6621   1414.9023     29.5703
          3      47.6282    -90.1459   1486.2632          47.6520    -90.1459   1495.4600
          (    1402.6849    260.8832     -0.3190 ) (    1412.0842    260.7608     -0.3188 )
    7     1    1515.1488      0.0000    623.7188        1524.6017      0.0000    623.8235
          2       0.0000    561.7416      0.0000           0.0000    571.2899      0.0000
          3     595.7468      0.0000    931.3309         595.7706      0.0000    940.5277
          (    1002.7405   1352.0132      0.9785 ) (    1012.1398   1352.2397      0.9780 )
    8     1    1515.1488      0.0000    623.7188        1524.6017      0.0000    623.8235
          2       0.0000    561.7416      0.0000           0.0000    571.2899      0.0000
          3     595.7468      0.0000    931.3309         595.7706      0.0000    940.5277
          (    1002.7405   1352.0132      0.9785 ) (    1012.1398   1352.2397      0.9780 )
    9     1    1913.1873      0.0000   -687.4205        1922.6401      0.0000   -687.3159
          2       0.0000    527.5746      0.0000           0.0000    537.1229      0.0000
          3    -567.2800     -0.0000    475.8348        -567.2562     -0.0000    485.0316
          (     972.1989   1907.9454      0.6991 ) (     981.5982   1908.0538      0.6988 )
   10     1    1913.1873      0.0000   -687.4205        1922.6401      0.0000   -687.3159
          2       0.0000    527.5746      0.0000           0.0000    537.1229      0.0000
          3    -567.2800     -0.0000    475.8348        -567.2562     -0.0000    485.0316
          (     972.1989   1907.9454      0.6991 ) (     981.5982   1908.0538      0.6988 )
   11     1    1466.8236     -0.0000     -3.1329        1476.2764     -0.0000     -3.0282
          2       0.0000   1255.9859      0.0000           0.0000   1265.5342      0.0000
          3     -73.9737      0.0000   1462.6801         -73.9499      0.0000   1471.8769
          (    1395.1632    247.3748     -0.3757 ) (    1404.5625    247.0943     -0.3759 )
   12     1    1466.8236     -0.0000     -3.1329        1476.2764     -0.0000     -3.0282
          2       0.0000   1255.9859      0.0000           0.0000   1265.5342      0.0000
          3     -73.9737      0.0000   1462.6801         -73.9499      0.0000   1471.8769
          (    1395.1632    247.3748     -0.3757 ) (    1404.5625    247.0943     -0.3759 )
   13     1     829.9453    456.1268   -341.0766         839.3982    456.1268   -340.9719
          2     417.7961   1326.7287   -387.8569         417.7961   1336.2769   -387.8569
          3    -306.3279   -412.0557    896.5824        -306.3041   -412.0557    905.7793
          (    1017.7522   1326.4762      0.7769 ) (    1027.1515   1326.4534      0.7771 )
   14     1     829.9453   -456.1268   -341.0766         839.3982   -456.1268   -340.9719
          2    -417.7961   1326.7287    387.8569        -417.7961   1336.2769    387.8569
          3    -306.3279    412.0557    896.5824        -306.3041    412.0557    905.7793
          (    1017.7522   1326.4762      0.7769 ) (    1027.1515   1326.4534      0.7771 )
   15     1     829.9453    456.1268   -341.0766         839.3982    456.1268   -340.9719
          2     417.7961   1326.7287   -387.8569         417.7961   1336.2769   -387.8569
          3    -306.3279   -412.0557    896.5824        -306.3041   -412.0557    905.7793
          (    1017.7522   1326.4762      0.7769 ) (    1027.1515   1326.4534      0.7771 )
   16     1     829.9453   -456.1268   -341.0766         839.3982   -456.1268   -340.9719
          2    -417.7961   1326.7287    387.8569        -417.7961   1336.2769    387.8569
          3    -306.3279    412.0557    896.5824        -306.3041    412.0557    905.7793
          (    1017.7522   1326.4762      0.7769 ) (    1027.1515   1326.4534      0.7771 )
   17     1     833.7341    604.3097    374.7133         843.1869    604.3097    374.8180
          2     575.7395   1531.6333    686.0696         575.7395   1541.1815    686.0696
          3     318.2469    530.5721    423.1352         318.2708    530.5721    432.3320
          (     929.5008   2012.0996      0.6446 ) (     938.9001   2012.3794      0.6444 )
   18     1     833.7341   -604.3097    374.7133         843.1869   -604.3097    374.8180
          2    -575.7395   1531.6333   -686.0696        -575.7395   1541.1815   -686.0696
          3     318.2469   -530.5721    423.1352         318.2708   -530.5721    432.3320
          (     929.5008   2012.0996      0.6446 ) (     938.9001   2012.3794      0.6444 )
   19     1     833.7341    604.3097    374.7133         843.1869    604.3097    374.8180
          2     575.7395   1531.6333    686.0696         575.7395   1541.1815    686.0696
          3     318.2469    530.5721    423.1352         318.2708    530.5721    432.3320
          (     929.5008   2012.0996      0.6446 ) (     938.9001   2012.3794      0.6444 )
   20     1     833.7341   -604.3097    374.7133         843.1869   -604.3097    374.8180
          2    -575.7395   1531.6333   -686.0696        -575.7395   1541.1815   -686.0696
          3     318.2469   -530.5721    423.1352         318.2708   -530.5721    432.3320
          (     929.5008   2012.0996      0.6446 ) (     938.9001   2012.3794      0.6444 )
   21     1     820.0727      0.0000     32.9736         829.5255      0.0000     33.0783
          2       0.0000    750.3994     -0.0000           0.0000    759.9477     -0.0000
          3       9.0208      0.0000    469.3764           9.0446      0.0000    478.5732
          (     679.9495    353.2017     -0.5984 ) (     689.3488    353.4712     -0.5992 )
   22     1     820.0727      0.0000     32.9736         829.5255      0.0000     33.0783
          2       0.0000    750.3994     -0.0000           0.0000    759.9477     -0.0000
          3       9.0208      0.0000    469.3764           9.0446      0.0000    478.5732
          (     679.9495    353.2017     -0.5984 ) (     689.3488    353.4712     -0.5992 )
```

The susceptibility's mean is -289.3. For a cell of 703.6 Å³ that is -0.683×10⁻⁶ by volume, so the sample's own field adds −(8π/3) × (-0.683) = 5.72 ppm. Atom 1's tensor without that term has the diagonal 275.22, 287.07, 466.91, whose mean is 343.07. With the term, and averaged over like atoms, Se1 has 348.79 ppm. Like atoms differ by at most 0.00 ppm before they are averaged.

| Site | σ₁₁ | σ₂₂ | σ₃₃ | Isotropic |
| --- | --- | --- | --- | --- |
| Se1 | 280.3 | 292.9 | 473.1 | 348.8 |
| Br1 | 1264.2 | 1436.1 | 1524.9 | 1408.4 |
| Br2 | 552.8 | 567.6 | 1905.0 | 1008.5 |
| Br3 | 246.1 | 533.5 | 2154.3 | 977.9 |
| Br4 | 1261.9 | 1431.8 | 1509.0 | 1400.9 |
| Br5 | 532.0 | 679.9 | 1858.5 | 1023.5 |
| Br6 | 145.1 | 503.0 | 2157.5 | 935.2 |
| Ta1 | 473.6 | 756.3 | 827.1 | 685.7 |

The coarser mesh makes the crystal repeat after at least 19.4 Å, with 12 k-points. On it r²SCAN-L's least direct gap is 2.02 eV. VASP's susceptibility, in 10⁻⁶ cm³ per mole of cells, and its tensors, in ppm, are:

```
Approximate magnetic susceptibility, vGv (10^-6 cm^3/mole)
     1       -290.346976          0.000000          0.727587
     2          0.000000       -290.708743          0.000000
     3          1.080937          0.000000       -278.160576

CSA tensor (J. Mason, Solid State Nucl. Magn. Reson. 2, 285 (1993))
  for chemical shielding  (including the isotropic core contribution)
  BDIR labels direction of applied magnetic field (i.e. B0)
  For BDIR==1, B0 along x-axis, etc.
  Induced field listed along cartesian directions for each BDIR
 ------------------------------------------------------------------------------------------
                 EXCLUDING G=0 CONTRIBUTION              INCLUDING G=0 CONTRIBUTION
 ------------------------------------------------------------------------------------------
  ion  BDIR            X           Y           Z                X           Y           Z
          (   iso_shield        span        skew ) (   iso_shield        span        skew )
 ------------------------------------------------------------------------------------------
    1     1     278.6985      0.0000     -3.6071         288.0836      0.0000     -3.5130
          2       0.0000    286.0414      0.0000           0.0000    295.4736      0.0000
          3      -9.9176      0.0000    468.1670          -9.9121      0.0000    477.3738
          (     344.3023    189.9507      0.9201 ) (     353.6437    189.7657      0.9196 )
    2     1     278.6985      0.0000     -3.6071         288.0836      0.0000     -3.5130
          2       0.0000    286.0414      0.0000           0.0000    295.4736      0.0000
          3      -9.9176      0.0000    468.1670          -9.9121      0.0000    477.3738
          (     344.3023    189.9507      0.9201 ) (     353.6437    189.7657      0.9196 )
    3     1    1301.9706     82.9228     18.5303        1311.3557     82.9228     18.6244
          2      98.3557   1398.2578    -30.0266          98.3557   1407.6901    -30.0266
          3      43.3347     94.8963   1492.3734          43.3402     94.8963   1501.5801
          (    1397.5340    273.7471     -0.2978 ) (    1406.8753    273.6477     -0.2978 )
    4     1    1301.9706    -82.9228     18.5303        1311.3557    -82.9228     18.6244
          2     -98.3557   1398.2578     30.0266         -98.3557   1407.6901     30.0266
          3      43.3347    -94.8963   1492.3734          43.3402    -94.8963   1501.5801
          (    1397.5340    273.7471     -0.2978 ) (    1406.8753    273.6477     -0.2978 )
    5     1    1301.9706     82.9228     18.5303        1311.3557     82.9228     18.6244
          2      98.3557   1398.2578    -30.0266          98.3557   1407.6901    -30.0266
          3      43.3347     94.8963   1492.3734          43.3402     94.8963   1501.5801
          (    1397.5340    273.7471     -0.2978 ) (    1406.8753    273.6477     -0.2978 )
    6     1    1301.9706    -82.9228     18.5303        1311.3557    -82.9228     18.6244
          2     -98.3557   1398.2578     30.0266         -98.3557   1407.6901     30.0266
          3      43.3347    -94.8963   1492.3734          43.3402    -94.8963   1501.5801
          (    1397.5340    273.7471     -0.2978 ) (    1406.8753    273.6477     -0.2978 )
    7     1    1518.7407      0.0000    625.4480        1528.1257      0.0000    625.5421
          2      -0.0000    532.9382     -0.0000          -0.0000    542.3705     -0.0000
          3     597.7576      0.0000    937.8503         597.7631      0.0000    947.0570
          (     996.5097   1372.4218      0.9733 ) (    1005.8511   1372.3687      0.9737 )
    8     1    1518.7407      0.0000    625.4480        1528.1257      0.0000    625.5421
          2      -0.0000    532.9382     -0.0000          -0.0000    542.3705     -0.0000
          3     597.7576      0.0000    937.8503         597.7631      0.0000    947.0570
          (     996.5097   1372.4218      0.9733 ) (    1005.8511   1372.3687      0.9737 )
    9     1    1920.5955      0.0000   -685.2404        1929.9806      0.0000   -685.1463
          2       0.0000    495.9253      0.0000           0.0000    505.3575      0.0000
          3    -569.6402      0.0000    478.9849        -569.6348      0.0000    488.1916
          (     965.1686   1911.2736      0.7365 ) (     974.5099   1911.3428      0.7364 )
   10     1    1920.5955      0.0000   -685.2404        1929.9806      0.0000   -685.1463
          2       0.0000    495.9253      0.0000           0.0000    505.3575      0.0000
          3    -569.6402      0.0000    478.9849        -569.6348      0.0000    488.1916
          (     965.1686   1911.2736      0.7365 ) (     974.5099   1911.3428      0.7364 )
   11     1    1469.2797      0.0000     -5.6617        1478.6648      0.0000     -5.5676
          2       0.0000   1230.6626      0.0000           0.0000   1240.0948      0.0000
          3     -76.3405     -0.0000   1481.7358         -76.3350     -0.0000   1490.9425
          (    1393.8927    286.3166     -0.4206 ) (    1403.2340    286.1177     -0.4211 )
   12     1    1469.2797      0.0000     -5.6617        1478.6648      0.0000     -5.5676
          2       0.0000   1230.6626      0.0000           0.0000   1240.0948      0.0000
          3     -76.3405     -0.0000   1481.7358         -76.3350     -0.0000   1490.9425
          (    1393.8927    286.3166     -0.4206 ) (    1403.2340    286.1177     -0.4211 )
   13     1     835.5707    453.2014   -348.7860         844.9558    453.2014   -348.6919
          2     418.4685   1330.6983   -390.0901         418.4685   1340.1305   -390.0901
          3    -302.3759   -408.0579    891.8026        -302.3704   -408.0579    901.0093
          (    1019.3572   1327.0947      0.7761 ) (    1028.6986   1327.0663      0.7763 )
   14     1     835.5707   -453.2014   -348.7860         844.9558   -453.2014   -348.6919
          2    -418.4685   1330.6983    390.0901        -418.4685   1340.1305    390.0901
          3    -302.3759    408.0579    891.8026        -302.3704    408.0579    901.0093
          (    1019.3572   1327.0947      0.7761 ) (    1028.6986   1327.0663      0.7763 )
   15     1     835.5707    453.2014   -348.7860         844.9558    453.2014   -348.6919
          2     418.4685   1330.6983   -390.0901         418.4685   1340.1305   -390.0901
          3    -302.3759   -408.0579    891.8026        -302.3704   -408.0579    901.0093
          (    1019.3572   1327.0947      0.7761 ) (    1028.6986   1327.0663      0.7763 )
   16     1     835.5707   -453.2014   -348.7860         844.9558   -453.2014   -348.6919
          2    -418.4685   1330.6983    390.0901        -418.4685   1340.1305    390.0901
          3    -302.3759    408.0579    891.8026        -302.3704    408.0579    901.0093
          (    1019.3572   1327.0947      0.7761 ) (    1028.6986   1327.0663      0.7763 )
   17     1     822.3781    611.3735    369.1670         831.7632    611.3735    369.2611
          2     585.5975   1513.0011    691.7736         585.5975   1522.4334    691.7736
          3     319.9830    540.9431    431.0622         319.9885    540.9431    440.2690
          (     922.1472   2008.2734      0.6650 ) (     931.4885   2008.4577      0.6649 )
   18     1     822.3781   -611.3735    369.1670         831.7632   -611.3735    369.2611
          2    -585.5975   1513.0011   -691.7736        -585.5975   1522.4334   -691.7736
          3     319.9830   -540.9431    431.0622         319.9885   -540.9431    440.2690
          (     922.1472   2008.2734      0.6650 ) (     931.4885   2008.4577      0.6649 )
   19     1     822.3781    611.3735    369.1670         831.7632    611.3735    369.2611
          2     585.5975   1513.0011    691.7736         585.5975   1522.4334    691.7736
          3     319.9830    540.9431    431.0622         319.9885    540.9431    440.2690
          (     922.1472   2008.2734      0.6650 ) (     931.4885   2008.4577      0.6649 )
   20     1     822.3781   -611.3735    369.1670         831.7632   -611.3735    369.2611
          2    -585.5975   1513.0011   -691.7736        -585.5975   1522.4334   -691.7736
          3     319.9830   -540.9431    431.0622         319.9885   -540.9431    440.2690
          (     922.1472   2008.2734      0.6650 ) (     931.4885   2008.4577      0.6649 )
   21     1     820.8987     -0.0000     31.7693         830.2838     -0.0000     31.8634
          2      -0.0000    749.3612      0.0000          -0.0000    758.7934      0.0000
          3       5.4938     -0.0000    470.2999           5.4993     -0.0000    479.5067
          (     680.1866    352.5734     -0.5886 ) (     689.5279    352.7613     -0.5891 )
   22     1     820.8987     -0.0000     31.7693         830.2838     -0.0000     31.8634
          2      -0.0000    749.3612      0.0000          -0.0000    758.7934      0.0000
          3       5.4938     -0.0000    470.2999           5.4993     -0.0000    479.5067
          (     680.1866    352.5734     -0.5886 ) (     689.5279    352.7613     -0.5891 )
```

The susceptibility's mean is -286.4. For a cell of 703.6 Å³ that is -0.676×10⁻⁶ by volume, so the sample's own field adds −(8π/3) × (-0.676) = 5.66 ppm. Atom 1's tensor without that term has the diagonal 278.70, 286.04, 468.17, whose mean is 344.30. With the term, and averaged over like atoms, Se1 has 349.97 ppm. Like atoms differ by at most 0.00 ppm before they are averaged.

| Site | σ₁₁ | σ₂₂ | σ₃₃ | Isotropic |
| --- | --- | --- | --- | --- |
| Se1 | 284.2 | 291.8 | 473.9 | 350.0 |
| Br1 | 1252.8 | 1430.4 | 1526.4 | 1403.2 |
| Br2 | 538.7 | 556.8 | 1911.0 | 1002.2 |
| Br3 | 249.7 | 501.7 | 2161.1 | 970.8 |
| Br4 | 1236.4 | 1439.7 | 1522.6 | 1399.6 |
| Br5 | 533.1 | 681.7 | 1860.3 | 1025.0 |
| Br6 | 146.1 | 482.7 | 2154.6 | 927.8 |
| Ta1 | 474.8 | 755.1 | 827.6 | 685.8 |

| Site | Atoms | Isotropic shielding (ppm) | Span (ppm) | Skew |
| --- | --- | --- | --- | --- |
| Se1 | 2 | 348.8 ± 1.2 | 192.8 ± 3.1 | +0.87 |
| Br1 | 4 | 1408.4 ± 5.2 | 260.7 ± 12.9 | -0.32 |
| Br2 | 2 | 1008.5 ± 6.3 | 1352.1 ± 20.2 | +0.98 |
| Br3 | 2 | 977.9 ± 7.1 | 1908.2 ± 3.3 | +0.70 |
| Br4 | 2 | 1400.9 ± 1.3 | 247.2 ± 39.0 | -0.37 |
| Br5 | 4 | 1023.5 ± 1.5 | 1326.5 ± 0.6 | +0.78 |
| Br6 | 4 | 935.2 ± 7.4 | 2012.4 ± 3.9 | +0.64 |
| Ta1 | 2 | 685.7 ± 0.2 | 353.5 ± 0.7 | -0.60 |

### LuBr3, a competing phase

Within 0.02 Å its space group is C2/m, and its cell of 8 atoms has these vectors in Å, which fix x, y and z: a₁ = (-2.2901, 0.0000, 6.3632); a₂ = (3.4590, -5.9824, 0.0000); a₃ = (3.4590, 5.9824, 0.0000). Each atom's number in VASP's tables for this cell (a supercell has its own), its site and its fractional coordinates are:

```
  1 Br1   0.75487 0.41898 0.07071
  2 Br1   0.75487 0.07071 0.41898
  3 Br2   0.24996 0.23035 0.23035
  4 Br2   0.75004 0.76965 0.76965
  5 Br1   0.24513 0.92929 0.58102
  6 Br1   0.24513 0.58102 0.92929
  7 Lu1   0.00000 0.83359 0.16641
  8 Lu1   0.00000 0.16641 0.83359
```

| Site | Atoms in the cell | Neighbours (within 1.2 times either atom's nearest, as they are or scaled by covalent radii, with no atom but hydrogen between; a cation among anions lists only those) |
| --- | --- | --- |
| Br1 | 4 | 2 Lu at 2.74 Å |
| Br2 | 2 | 2 Lu at 2.75 Å |
| Lu1 | 2 | 6 Br at 2.74 Å |

The main mesh makes the crystal repeat after at least 33.8 Å, with 150 k-points. On it r²SCAN-L's least direct gap is 4.27 eV. VASP's susceptibility, in 10⁻⁶ cm³ per mole of cells, and its tensors, in ppm, are:

```
Approximate magnetic susceptibility, vGv (10^-6 cm^3/mole)
     1       -131.906217          0.000000          0.382991
     2          0.000000       -132.084877          0.000000
     3          0.358163          0.000000       -132.186018

CSA tensor (J. Mason, Solid State Nucl. Magn. Reson. 2, 285 (1993))
  for chemical shielding  (including the isotropic core contribution)
  BDIR labels direction of applied magnetic field (i.e. B0)
  For BDIR==1, B0 along x-axis, etc.
  Induced field listed along cartesian directions for each BDIR
 ------------------------------------------------------------------------------------------
                 EXCLUDING G=0 CONTRIBUTION              INCLUDING G=0 CONTRIBUTION
 ------------------------------------------------------------------------------------------
  ion  BDIR            X           Y           Z                X           Y           Z
          (   iso_shield        span        skew ) (   iso_shield        span        skew )
 ------------------------------------------------------------------------------------------
    1     1    2080.9546    -93.5298    -57.7444        2091.4622    -93.5298    -57.7183
          2     -95.8063   1969.1818    -92.4289         -95.8063   1979.6971    -92.4289
          3     -46.1785    -77.5245   2024.1004         -46.1727    -77.5245   2034.6402
          (    2024.7456    279.0200     -0.6262 ) (    2035.2665    279.0010     -0.6263 )
    2     1    2080.9546     93.5298    -57.7444        2091.4622     93.5298    -57.7183
          2      95.8063   1969.1818     92.4289          95.8063   1979.6971     92.4289
          3     -46.1785     77.5245   2024.1004         -46.1727     77.5245   2034.6402
          (    2024.7456    279.0200     -0.6262 ) (    2035.2665    279.0010     -0.6263 )
    3     1    1913.4551      0.0000    121.6686        1923.9627      0.0000    121.6947
          2      -0.0000   2148.5756      0.0000          -0.0000   2159.0909      0.0000
          3      98.9857      0.0000   2030.4320          98.9914      0.0000   2040.9718
          (    2030.8209    301.5039     -0.6567 ) (    2041.3418    301.5171     -0.6569 )
    4     1    1913.4551      0.0000    121.6686        1923.9627      0.0000    121.6947
          2      -0.0000   2148.5756      0.0000          -0.0000   2159.0909      0.0000
          3      98.9857      0.0000   2030.4320          98.9914      0.0000   2040.9718
          (    2030.8209    301.5039     -0.6567 ) (    2041.3418    301.5171     -0.6569 )
    5     1    2080.9546     93.5298    -57.7444        2091.4622     93.5298    -57.7183
          2      95.8063   1969.1818     92.4289          95.8063   1979.6971     92.4289
          3     -46.1785     77.5245   2024.1004         -46.1727     77.5245   2034.6402
          (    2024.7456    279.0200     -0.6262 ) (    2035.2665    279.0010     -0.6263 )
    6     1    2080.9546    -93.5298    -57.7444        2091.4622    -93.5298    -57.7183
          2     -95.8063   1969.1818    -92.4289         -95.8063   1979.6971    -92.4289
          3     -46.1785    -77.5245   2024.1004         -46.1727    -77.5245   2034.6402
          (    2024.7456    279.0200     -0.6262 ) (    2035.2665    279.0010     -0.6263 )
    7     1    5575.9989      0.0000      4.1958        5586.5065      0.0000      4.2219
          2       0.0000   5580.7944      0.0000           0.0000   5591.3097      0.0000
          3       3.7470      0.0000   5504.2696           3.7527      0.0000   5514.8093
          (    5553.6876     76.7440     -0.8807 ) (    5564.2085     76.7214     -0.8806 )
    8     1    5575.9989      0.0000      4.1958        5586.5065      0.0000      4.2219
          2       0.0000   5580.7944      0.0000           0.0000   5591.3097      0.0000
          3       3.7470      0.0000   5504.2696           3.7527      0.0000   5514.8093
          (    5553.6876     76.7440     -0.8807 ) (    5564.2085     76.7214     -0.8806 )
```

The susceptibility's mean is -132.1. For a cell of 263.3 Å³ that is -0.833×10⁻⁶ by volume, so the sample's own field adds −(8π/3) × (-0.833) = 6.98 ppm. Atom 1's tensor without that term has the diagonal 2080.95, 1969.18, 2024.10, whose mean is 2024.75. With the term, and averaged over like atoms, Br1 has 2031.72 ppm. Like atoms differ by at most 0.00 ppm before they are averaged.

| Site | σ₁₁ | σ₂₂ | σ₃₃ | Isotropic |
| --- | --- | --- | --- | --- |
| Br1 | 1863.1 | 2090.0 | 2142.1 | 2031.7 |
| Br2 | 1854.1 | 2103.8 | 2155.6 | 2037.8 |
| Lu1 | 5511.0 | 5583.2 | 5587.8 | 5560.7 |

The coarser mesh makes the crystal repeat after at least 20.3 Å, with 36 k-points. On it r²SCAN-L's least direct gap is 4.38 eV. VASP's susceptibility, in 10⁻⁶ cm³ per mole of cells, and its tensors, in ppm, are:

```
Approximate magnetic susceptibility, vGv (10^-6 cm^3/mole)
     1       -131.932839          0.000000          0.292503
     2          0.000000       -133.989748          0.000000
     3          0.320875          0.000000       -132.411114

CSA tensor (J. Mason, Solid State Nucl. Magn. Reson. 2, 285 (1993))
  for chemical shielding  (including the isotropic core contribution)
  BDIR labels direction of applied magnetic field (i.e. B0)
  For BDIR==1, B0 along x-axis, etc.
  Induced field listed along cartesian directions for each BDIR
 ------------------------------------------------------------------------------------------
                 EXCLUDING G=0 CONTRIBUTION              INCLUDING G=0 CONTRIBUTION
 ------------------------------------------------------------------------------------------
  ion  BDIR            X           Y           Z                X           Y           Z
          (   iso_shield        span        skew ) (   iso_shield        span        skew )
 ------------------------------------------------------------------------------------------
    1     1    2084.0446    -93.3877    -57.5661        2094.5555    -93.3877    -57.5278
          2     -95.4289   1972.3176    -93.1114         -95.4289   1982.9415    -93.1114
          3     -45.1607    -77.4896   2027.8395         -45.1508    -77.4896   2038.3832
          (    2028.0672    278.3807     -0.6313 ) (    2038.6267    278.3234     -0.6314 )
    2     1    2084.0446     93.3877    -57.5661        2094.5555     93.3877    -57.5278
          2      95.4289   1972.3176     93.1114          95.4289   1982.9415     93.1114
          3     -45.1607     77.4896   2027.8395         -45.1508     77.4896   2038.3832
          (    2028.0672    278.3807     -0.6313 ) (    2038.6267    278.3234     -0.6314 )
    3     1    1915.8146     -0.0000    122.2916        1926.3255     -0.0000    122.3299
          2       0.0000   2151.4524     -0.0000           0.0000   2162.0764     -0.0000
          3      99.5654      0.0000   2036.1400          99.5754      0.0000   2046.6837
          (    2034.4690    301.6682     -0.6733 ) (    2045.0285    301.7938     -0.6730 )
    4     1    1915.8146     -0.0000    122.2916        1926.3255     -0.0000    122.3299
          2       0.0000   2151.4524     -0.0000           0.0000   2162.0764     -0.0000
          3      99.5654      0.0000   2036.1400          99.5754      0.0000   2046.6837
          (    2034.4690    301.6682     -0.6733 ) (    2045.0285    301.7938     -0.6730 )
    5     1    2084.0446     93.3877    -57.5661        2094.5555     93.3877    -57.5278
          2      95.4289   1972.3176     93.1114          95.4289   1982.9415     93.1114
          3     -45.1607     77.4896   2027.8395         -45.1508     77.4896   2038.3832
          (    2028.0672    278.3807     -0.6313 ) (    2038.6267    278.3234     -0.6314 )
    6     1    2084.0446    -93.3877    -57.5661        2094.5555    -93.3877    -57.5278
          2     -95.4289   1972.3176    -93.1114         -95.4289   1982.9415    -93.1114
          3     -45.1607    -77.4896   2027.8395         -45.1508    -77.4896   2038.3832
          (    2028.0672    278.3807     -0.6313 ) (    2038.6267    278.3234     -0.6314 )
    7     1    5574.9530      0.0000      4.3212        5585.4639      0.0000      4.3595
          2       0.0000   5580.1338      0.0000           0.0000   5590.7578      0.0000
          3       3.3982      0.0000   5502.9135           3.4081      0.0000   5513.4572
          (    5552.6668     77.4266     -0.8715 ) (    5563.2263     77.5094     -0.8688 )
    8     1    5574.9530      0.0000      4.3212        5585.4639      0.0000      4.3595
          2       0.0000   5580.1338      0.0000           0.0000   5590.7578      0.0000
          3       3.3982      0.0000   5502.9135           3.4081      0.0000   5513.4572
          (    5552.6668     77.4266     -0.8715 ) (    5563.2263     77.5094     -0.8688 )
```

The susceptibility's mean is -132.8. For a cell of 263.3 Å³ that is -0.837×10⁻⁶ by volume, so the sample's own field adds −(8π/3) × (-0.837) = 7.01 ppm. Atom 1's tensor without that term has the diagonal 2084.04, 1972.32, 2027.84, whose mean is 2028.07. With the term, and averaged over like atoms, Br1 has 2035.08 ppm. Like atoms differ by at most 0.00 ppm before they are averaged.

| Site | σ₁₁ | σ₂₂ | σ₃₃ | Isotropic |
| --- | --- | --- | --- | --- |
| Br1 | 1866.6 | 2093.7 | 2145.0 | 2035.1 |
| Br2 | 1856.8 | 2109.1 | 2158.5 | 2041.5 |
| Lu1 | 5509.7 | 5582.1 | 5587.2 | 5559.7 |

| Site | Atoms | Isotropic shielding (ppm) | Span (ppm) | Skew |
| --- | --- | --- | --- | --- |
| Br1 | 4 | 2031.7 ± 3.4 | 279.0 ± 0.7 | -0.63 |
| Br2 | 2 | 2037.8 ± 3.7 | 301.5 ± 0.3 | -0.66 |
| Lu1 | 2 | 5560.7 ± 1.0 | 76.7 ± 0.8 | -0.88 |

### Shifts

Se's mean shielding in TaSeBr9 is 348.8 ppm, so Se1 has a shift of 348.8 − (552.7) = -203.9 ppm. The others follow in the same way.

| Element | Reference | Its mean shielding (ppm) |
| --- | --- | --- |
| Se | TaSeBr9 | 348.8 |
| Br | TaBr5 | 1220.6 |
| Lu | LuBr3 | 5560.7 |
| Ta | TaBr5 | 761.1 |

| Phase | Site | Reference | Shift (ppm) |
| --- | --- | --- | --- |
| S2 | Se1 | TaSeBr9 | -203.9 ± 8.3 |
| S2 | Br1 | TaBr5 | +409.1 ± 0.6 |
| S2 | Br2 | TaBr5 | -461.3 ± 65.2 |
| S2 | Br3 | TaBr5 | -23.1 ± 7.2 |
| S2 | Br4 | TaBr5 | -759.8 ± 1.7 |
| S2 | Br5 | TaBr5 | +43.6 ± 67.2 |
| S2 | Br6 | TaBr5 | -694.3 ± 2.4 |
| S2 | Br7 | TaBr5 | +290.8 ± 5.9 |
| S2 | Br8 | TaBr5 | -123.6 ± 118.9 |
| S2 | Br9 | TaBr5 | +390.5 ± 3.3 |
| S2 | Br10 | TaBr5 | +52.7 ± 38.9 |
| S2 | Br11 | TaBr5 | +61.0 ± 73.3 |
| S2 | Br12 | TaBr5 | -469.7 ± 62.4 |
| S2 | Br13 | TaBr5 | +397.1 ± 4.1 |
| S2 | Br14 | TaBr5 | -3.7 ± 3.3 |
| S2 | Br15 | TaBr5 | +275.1 ± 21.1 |
| S2 | Br16 | TaBr5 | +293.1 ± 1.8 |
| S2 | Br17 | TaBr5 | +379.6 ± 1.5 |
| S2 | Br18 | TaBr5 | -701.9 ± 2.5 |
| S2 | Br19 | TaBr5 | -51.2 ± 3.4 |
| S2 | Br20 | TaBr5 | -749.0 ± 0.7 |
| S2 | Br21 | TaBr5 | -119.5 ± 105.1 |
| S2 | Br22 | TaBr5 | +316.4 ± 0.9 |
| TaBr5 | Br1 | TaBr5 | -2.5 ± 5.2 |
| TaBr5 | Br2 | TaBr5 | +375.2 ± 7.3 |
| TaBr5 | Br3 | TaBr5 | +364.3 ± 8.1 |
| TaBr5 | Br4 | TaBr5 | -736.5 ± 8.1 |
| TaBr5 | Br5 | TaBr5 | -1.4 ± 5.6 |
| TaBr5 | Br6 | TaBr5 | -734.7 ± 1.2 |
| TaSeBr9 | Br1 | TaBr5 | -187.8 ± 7.8 |
| TaSeBr9 | Br2 | TaBr5 | +212.2 ± 8.8 |
| TaSeBr9 | Br3 | TaBr5 | +242.7 ± 9.6 |
| TaSeBr9 | Br4 | TaBr5 | -180.3 ± 3.9 |
| TaSeBr9 | Br5 | TaBr5 | +197.1 ± 1.0 |
| TaSeBr9 | Br6 | TaBr5 | +285.4 ± 10.0 |
| LuBr3 | Br1 | TaBr5 | -811.1 ± 0.8 |
| LuBr3 | Br2 | TaBr5 | -817.2 ± 1.1 |
| S2 | Lu1 | LuBr3 | +113.6 ± 3.4 |
| S2 | Ta1 | TaBr5 | +68.2 ± 7.3 |
| S2 | Ta2 | TaBr5 | +58.2 ± 6.1 |
| S2 | Ta3 | TaBr5 | -5.7 ± 15.2 |
| TaSeBr9 | Ta1 | TaBr5 | +75.4 ± 6.0 |

### Pictures

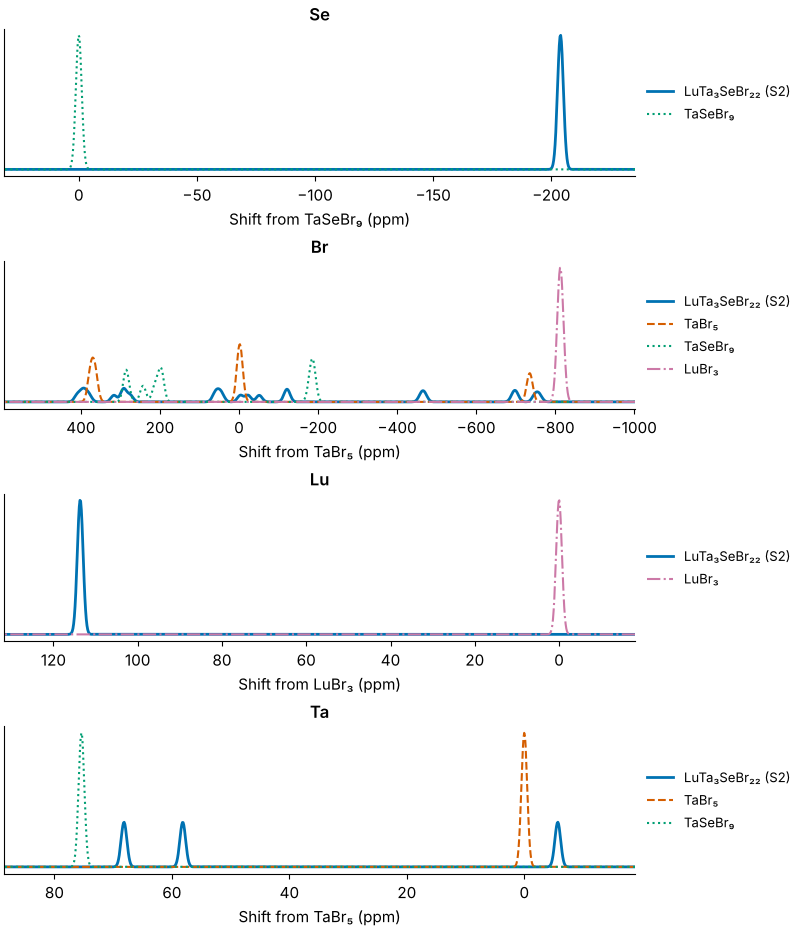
The isotropic NMR lines of LuTa3SeBr22 (S2) and of its competing phases, as fast spinning would leave them, in r²SCAN-L. Areas follow the numbers of atoms. The widths are only for drawing, and quadrupolar shifts and broadening are left out.

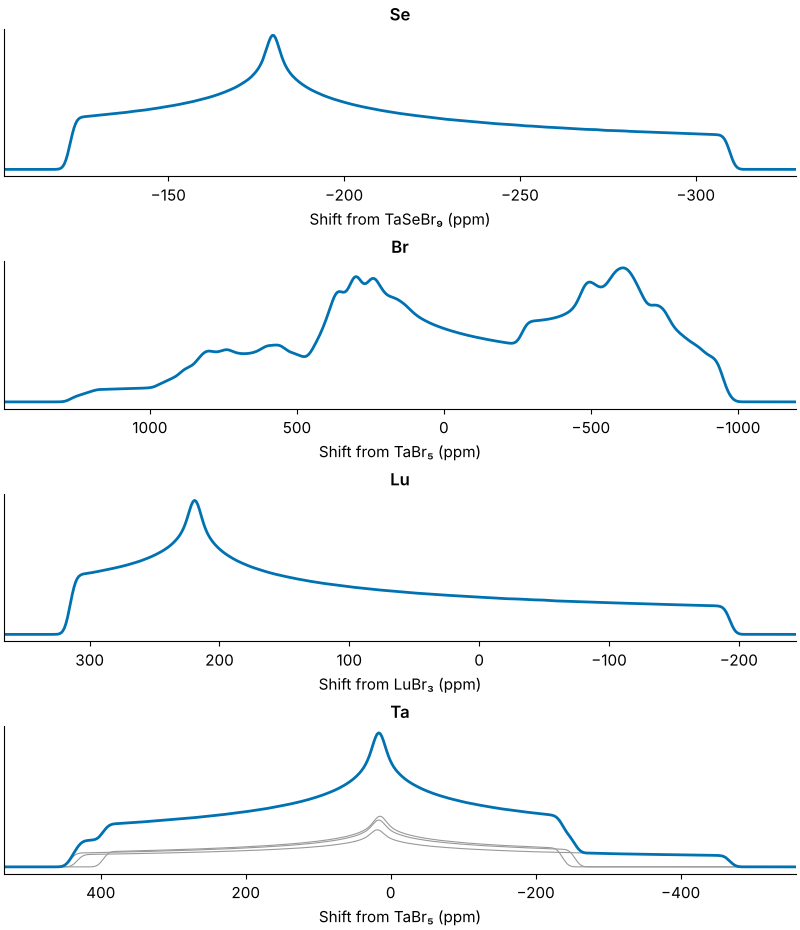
The lines of a powder of LuTa3SeBr22 (S2) at rest, from the shieldings' anisotropy alone. Thick lines are the sums, and thin ones single sites. Quadrupolar and dipolar broadening are left out.


Each is the whole time from the start to the converged result. Like runs can differ several times over from one machine to another.

```
```

## Core-level photoemission of LuTa3SeBr22, polymorph S2

A core electron's binding energy is the cost of taking it out, and has two parts. The first is the depth of its level in the ground state, which follows the electrostatic potential at the atom. The second is the energy that the other electrons gain as they screen the hole. The second's change between crystals can outweigh the first's, so both are calculated. What the hole adds to the depth is E(hole) − E(ground) + the level in that supercell + the images' correction, or in a metal less the Fermi level in place of that correction. Softer PAW files move the zero of all levels, so a supercell's level differs from that in the crystal's own cell.

The depths come from the crystal's own cell, in r²SCAN at a cutoff of 500 eV, on the structure that r²SCAN+rVV10 relaxed. They are repeated in LAK, a meta-GGA of another design, for an error bar. A level includes exchange and correlation, and feels the potential over its own shell, so its shifts differ from shell to shell, and from those of the electrostatic potential at the core. The holes are made one at a time in supercells, in the same functional at 450 eV with the atoms held, and with softer PAW files for the atoms that only screen. They are made on sites that are picked to differ in depth and in neighbours, and each other site takes the screening of the one that is most like it in both.

Every energy with a hole holds a constant of that atom's PAW file, so the sums below aren't binding energies, and only their differences between crystals or sites have meaning. Each crystal's energies are counted from its own valence top, or from its Fermi level if it has no gap. A spectrometer counts from the Fermi level, whose place in a gap depends on the sample, so a measurement would shift all of one insulator's lines together, and their spacings are the safer test. Spin–orbit partners, multiplets and satellites aren't calculated.

Polymorph S2 has the space group P1 and 27 atoms in its cell.

For reference, TaBr5, TaSeBr9 and LuBr3 are relaxed in the same way and put through the same calculation. They made up the lowest mixture of competing phases at 0 K in the learned potential of the structure search. DFT may favour another mixture, so a sample that split could hold other phases, with other spectra.

### LuTa3SeBr22, polymorph S2

Within 0.02 Å its space group is P1, and its cell of 27 atoms has these vectors in Å, which fix x, y and z: a₁ = (6.5928, 0.0079, -0.0012); a₂ = (3.2228, 6.4379, 0.0031); a₃ = (0.1009, -0.0057, 19.9078). Each atom's number in VASP's tables for this cell (a supercell has its own), its site and its fractional coordinates are:

```
  1 Se1   0.53572 0.52350 0.07785
  2 Br1   0.41379 0.11890 0.92562
  3 Br2   0.20724 0.85079 0.15445
  4 Br3   0.45179 0.29151 0.61759
  5 Br4   0.47509 0.95575 0.75021
  6 Br5   0.05433 0.86815 0.66448
  7 Br6   0.66543 0.94028 0.26227
  8 Br7   0.31138 0.66895 0.97937
  9 Br8   0.32168 0.30815 0.11392
 10 Br9   0.57207 0.76635 0.58026
 11 Br10  0.09598 0.01164 0.34541
 12 Br11  0.38281 0.46137 0.79387
 13 Br12  0.77081 0.38761 0.20113
 14 Br13  0.02139 0.21717 0.53371
 15 Br14  0.69928 0.58841 0.39075
 16 Br15  0.83078 0.23434 0.02229
 17 Br16  0.12650 0.66671 0.47860
 18 Br17  0.86409 0.56550 0.87806
 19 Br18  0.20522 0.49747 0.30607
 20 Br19  0.98799 0.03580 0.84403
 21 Br20  0.95938 0.37260 0.70946
 22 Br21  0.74177 0.76155 0.06742
 23 Br22  0.58375 0.10977 0.43419
 24 Lu1   0.98347 0.62846 0.18742
 25 Ta1   0.26133 0.06509 0.63010
 26 Ta2   0.17535 0.26593 0.82885
 27 Ta3   0.89009 0.81496 0.38112
```

(This table is printed above, under “NMR shieldings of LuTa3SeBr22, polymorph S2”.)

The ground state in r²SCAN, on a 4×4×2 mesh, where the highest filled level is at -0.0842 and the lowest empty one at 1.9815 eV. Its core levels, by atom, are:

```
       N       E                     dE             d eps       ncg     rms          rms(c)
DAV:   9    -0.525659536078E+03   -0.30197E-05   -0.15056E-05  4464   0.120E-02
   1 F= -.52565954E+03 E0= -.52565954E+03  d E =-.253630E-27

the core state eigenenergies are
   1-  1s -12575.3812  2s  -1629.2149  2p  -1437.1364  3s   -221.0340  3p   -159.7171
       3d    -57.9362
   2-  1s -13386.7359  2s  -1752.2503  2p  -1549.2575  3s   -242.4020  3p   -177.0519
       3d    -68.4692
   3-  1s -13386.1741  2s  -1751.6837  2p  -1548.6918  3s   -241.8173  3p   -176.4666
       3d    -67.8830
   4-  1s -13386.2427  2s  -1751.7566  2p  -1548.7638  3s   -241.9040  3p   -176.5537
       3d    -67.9708
   5-  1s -13386.7084  2s  -1752.2194  2p  -1549.2270  3s   -242.3637  3p   -177.0132
       3d    -68.4297
   6-  1s -13386.2681  2s  -1751.7822  2p  -1548.7894  3s   -241.9307  3p   -176.5804
       3d    -67.9976
   7-  1s -13386.4303  2s  -1751.9463  2p  -1548.9533  3s   -242.0948  3p   -176.7445
       3d    -68.1620
   8-  1s -13386.9434  2s  -1752.4331  2p  -1549.4438  3s   -242.5408  3p   -177.1893
       3d    -68.6020
   9-  1s -13386.9117  2s  -1752.4121  2p  -1549.4214  3s   -242.5335  3p   -177.1824
       3d    -68.5972
  10-  1s -13386.7622  2s  -1752.2744  2p  -1549.2818  3s   -242.4215  3p   -177.0713
       3d    -68.4882
  11-  1s -13386.2285  2s  -1751.7422  2p  -1548.7495  3s   -241.8899  3p   -176.5396
       3d    -67.9567
  12-  1s -13386.2892  2s  -1751.8033  2p  -1548.8105  3s   -241.9522  3p   -176.6020
       3d    -68.0192
  13-  1s -13386.1442  2s  -1751.6534  2p  -1548.6615  3s   -241.7864  3p   -176.4357
       3d    -67.8521
  14-  1s -13386.7375  2s  -1752.2495  2p  -1549.2570  3s   -242.3968  3p   -177.0466
       3d    -68.4635
  15-  1s -13386.2053  2s  -1751.7186  2p  -1548.7260  3s   -241.8648  3p   -176.5146
       3d    -67.9316
  16-  1s -13386.9239  2s  -1752.4159  2p  -1549.4262  3s   -242.5281  3p   -177.1768
       3d    -68.5898
  17-  1s -13386.6644  2s  -1752.1771  2p  -1549.1845  3s   -242.3254  3p   -176.9752
       3d    -68.3922
  18-  1s -13386.7737  2s  -1752.2862  2p  -1549.2936  3s   -242.4337  3p   -177.0835
       3d    -68.5004
  19-  1s -13386.4233  2s  -1751.9388  2p  -1548.9459  3s   -242.0861  3p   -176.7357
       3d    -68.1531
  20-  1s -13386.2524  2s  -1751.7644  2p  -1548.7719  3s   -241.9080  3p   -176.5576
       3d    -67.9744
  21-  1s -13386.7240  2s  -1752.2350  2p  -1549.2426  3s   -242.3793  3p   -177.0289
       3d    -68.4454
  22-  1s -13386.8863  2s  -1752.3877  2p  -1549.3968  3s   -242.5101  3p   -177.1591
       3d    -68.5740
  23-  1s -13386.6838  2s  -1752.1967  2p  -1549.2041  3s   -242.3453  3p   -176.9951
       3d    -68.4121
  24-  1s -63398.6093  2s -10825.2362  2p  -9530.7348  3s  -2465.8930  3p  -2076.0896
       3d  -1609.3222  4s   -496.4594  4p   -367.7153  4d   -199.2788
  25-  1s -67530.1996  2s -11638.6486  2p -10207.2408  3s  -2681.2545  3p  -2254.1154
       3d  -1756.9951  4s   -554.4608  4p   -413.4591  4d   -232.4934  4f    -31.3745
  26-  1s -67530.2079  2s -11638.6571  2p -10207.2493  3s  -2681.2632  3p  -2254.1241
       3d  -1757.0038  4s   -554.4697  4p   -413.4680  4d   -232.5023  4f    -31.3835
  27-  1s -67530.1873  2s -11638.6359  2p -10207.2282  3s  -2681.2400  3p  -2254.1009
       3d  -1756.9809  4s   -554.4430  4p   -413.4409  4d   -232.4748  4f    -31.3542
```

The ground state in LAK, on a 4×4×2 mesh, where the highest filled level is at -0.0290 and the lowest empty one at 2.1982 eV. Its core levels, by atom, are:

```
       N       E                     dE             d eps       ncg     rms          rms(c)
DAV:  12     0.561580171828E+03    0.33320E-05   -0.13499E-05  4504   0.149E-02
   1 F= 0.56158017E+03 E0= 0.56158017E+03  d E =-.730421E-33

the core state eigenenergies are
   1-  1s -12589.5657  2s  -1636.4209  2p  -1445.1542  3s   -224.5066  3p   -162.8964
       3d    -60.3600
   2-  1s -13401.7555  2s  -1760.0158  2p  -1557.8602  3s   -246.1341  3p   -180.5007
       3d    -71.2208
   3-  1s -13401.1343  2s  -1759.3908  2p  -1557.2360  3s   -245.4928  3p   -179.8588
       3d    -70.5781
   4-  1s -13401.2431  2s  -1759.5025  2p  -1557.3471  3s   -245.6160  3p   -179.9824
       3d    -70.7024
   5-  1s -13401.7292  2s  -1759.9875  2p  -1557.8322  3s   -246.1004  3p   -180.4665
       3d    -71.1856
   6-  1s -13401.2681  2s  -1759.5280  2p  -1557.3725  3s   -245.6430  3p   -180.0094
       3d    -70.7295
   7-  1s -13401.4397  2s  -1759.7003  2p  -1557.5448  3s   -245.8128  3p   -180.1788
       3d    -70.8984
   8-  1s -13401.9569  2s  -1760.1966  2p  -1558.0438  3s   -246.2782  3p   -180.6443
       3d    -71.3603
   9-  1s -13401.9156  2s  -1760.1641  2p  -1558.0102  3s   -246.2558  3p   -180.6218
       3d    -71.3396
  10-  1s -13401.7735  2s  -1760.0313  2p  -1557.8760  3s   -246.1446  3p   -180.5110
       3d    -71.2308
  11-  1s -13401.2170  2s  -1759.4762  2p  -1557.3208  3s   -245.5901  3p   -179.9565
       3d    -70.6764
  12-  1s -13401.2970  2s  -1759.5569  2p  -1557.4014  3s   -245.6724  3p   -180.0389
       3d    -70.7589
  13-  1s -13401.0974  2s  -1759.3536  2p  -1557.1989  3s   -245.4553  3p   -179.8213
       3d    -70.5405
  14-  1s -13401.7425  2s  -1760.0004  2p  -1557.8451  3s   -246.1144  3p   -180.4809
       3d    -71.2007
  15-  1s -13401.1978  2s  -1759.4563  2p  -1557.3010  3s   -245.5682  3p   -179.9345
       3d    -70.6543
  16-  1s -13401.9315  2s  -1760.1736  2p  -1558.0204  3s   -246.2599  3p   -180.6261
       3d    -71.3425
  17-  1s -13401.6605  2s  -1759.9191  2p  -1557.7636  3s   -246.0340  3p   -180.4005
       3d    -71.1203
  18-  1s -13401.7969  2s  -1760.0550  2p  -1557.8996  3s   -246.1687  3p   -180.5352
       3d    -71.2550
  19-  1s -13401.4316  2s  -1759.6916  2p  -1557.5362  3s   -245.8028  3p   -180.1688
       3d    -70.8883
  20-  1s -13401.2635  2s  -1759.5211  2p  -1557.3659  3s   -245.6307  3p   -179.9970
       3d    -70.7166
  21-  1s -13401.7444  2s  -1760.0027  2p  -1557.8473  3s   -246.1156  3p   -180.4817
       3d    -71.2008
  22-  1s -13401.8905  2s  -1760.1397  2p  -1557.9857  3s   -246.2321  3p   -180.5982
       3d    -71.3161
  23-  1s -13401.6815  2s  -1759.9401  2p  -1557.7847  3s   -246.0551  3p   -180.4216
       3d    -71.1415
  24-  1s -63430.6710  2s -10844.4113  2p  -9551.6474  3s  -2474.0273  3p  -2084.6722
       3d  -1619.1925  4s   -500.3269  4p   -371.5562  4d   -203.0306
  25-  1s -67562.7799  2s -11658.5664  2p -10228.9713  3s  -2689.9565  3p  -2263.2798
       3d  -1767.4387  4s   -558.7087  4p   -417.6779  4d   -236.6607  4f    -34.5364
  26-  1s -67562.7997  2s -11658.5865  2p -10228.9914  3s  -2689.9768  3p  -2263.3001
       3d  -1767.4590  4s   -558.7293  4p   -417.6985  4d   -236.6814  4f    -34.5571
  27-  1s -67562.7530  2s -11658.5391  2p -10228.9442  3s  -2689.9274  3p  -2263.2507
       3d  -1767.4099  4s   -558.6763  4p   -417.6451  4d   -236.6275  4f    -34.5015
```

A level's depth is the highest filled level less its own energy:

| Site | Shell | Depth in r²SCAN (eV) | Depth in LAK (eV) |
| --- | --- | --- | --- |
| Se1 | 3d | 57.852 | 60.331 |
| Br1 | 3d | 68.385 | 71.192 |
| Br2 | 3d | 67.799 | 70.549 |
| Br3 | 3d | 67.887 | 70.673 |
| Br4 | 3d | 68.346 | 71.157 |
| Br5 | 3d | 67.913 | 70.701 |
| Br6 | 3d | 68.078 | 70.869 |
| Br7 | 3d | 68.518 | 71.331 |
| Br8 | 3d | 68.513 | 71.311 |
| Br9 | 3d | 68.404 | 71.202 |
| Br10 | 3d | 67.873 | 70.647 |
| Br11 | 3d | 67.935 | 70.730 |
| Br12 | 3d | 67.768 | 70.511 |
| Br13 | 3d | 68.379 | 71.172 |
| Br14 | 3d | 67.847 | 70.625 |
| Br15 | 3d | 68.506 | 71.314 |
| Br16 | 3d | 68.308 | 71.091 |
| Br17 | 3d | 68.416 | 71.226 |
| Br18 | 3d | 68.069 | 70.859 |
| Br19 | 3d | 67.890 | 70.688 |
| Br20 | 3d | 68.361 | 71.172 |
| Br21 | 3d | 68.490 | 71.287 |
| Br22 | 3d | 68.328 | 71.112 |
| Lu1 | 3d | 1609.238 | 1619.164 |
| Ta1 | 4f | 31.290 | 34.507 |
| Ta2 | 4f | 31.299 | 34.528 |
| Ta3 | 4f | 31.270 | 34.472 |

Its holes are made in a supercell of 81 atoms, in which a hole's images lie at least 11.7 Å away. The electron leaves the cell, whose charge a uniform background cancels.

The charge's images are screened by the electrons' permittivity, which r²SCAN gives, for independent particles and at zero frequency, as:

```
  frequency dependent      REAL DIELECTRIC FUNCTION (independent particle, no local field effects) density-density
     E(ev)        X           Y           Z
  ------------------------------------------------
    0.000000    5.914019    5.638625    5.350691
```

Only the diagonal is shown and used.

With it, Ewald's sum for a point charge in this supercell gives 0.229 eV, which the images have taken off the hole's energy and is added back.

A hole in Se1's 3d shell, on a 2×2×1 mesh. The settings with the hole are below, and then the last cycles without it and with it.

```
ENCUT = 450
LREAL = Auto
NBANDS = 340
ISMEAR = 0
SIGMA = 0.03
METAGGA = R2SCAN
ICORELEVEL = 2
CLNT = 1
CLN = 3
CLL = 2
CLZ = 1
NELECT = 654.0

       N       E                     dE             d eps       ncg     rms          rms(c)
DAV:   7    -0.155407763256E+04   -0.15599E-03   -0.12476E-03  3400   0.129E-01    0.465E-02
DAV:   8    -0.155407767023E+04   -0.37669E-04   -0.22654E-04  1744   0.113E-01
   1 F= -.15540777E+04 E0= -.15540777E+04  d E =-.106036E-31
the core state eigenenergies are
   1-  1s -12575.7011  2s  -1629.5344  2p  -1437.4558  3s   -221.3527  3p   -160.0358
       3d    -58.2549

       N       E                     dE             d eps       ncg     rms          rms(c)
DAV:  19    -0.159710626774E+04    0.98781E-04   -0.92141E-04  2816   0.683E-02    0.130E-01
DAV:  20    -0.159710620469E+04    0.63050E-04   -0.27348E-04  2080   0.295E-02
   1 F= -.15971062E+04 E0= -.15971062E+04  d E =-.159226E-08
```

VASP's list of core levels for the supercell without the hole has it at -58.2549 eV. So the hole adds (-1597.106) − (-1554.078) + (-58.255) + 0.229 = -101.054 eV to the level's depth.

A hole in Br6's 3d shell, on a 2×2×1 mesh. The settings with the hole are below, and then the last cycles without it and with it.

```
ENCUT = 450
LREAL = Auto
NBANDS = 340
ISMEAR = 0
SIGMA = 0.03
METAGGA = R2SCAN
ICORELEVEL = 2
CLNT = 2
CLN = 3
CLL = 2
CLZ = 1
NELECT = 654.0

       N       E                     dE             d eps       ncg     rms          rms(c)
DAV:   7    -0.155406973296E+04   -0.14052E-03   -0.11683E-03  3256   0.130E-01    0.511E-02
DAV:   8    -0.155406978181E+04   -0.48846E-04   -0.39997E-04  1736   0.136E-01
   1 F= -.15540698E+04 E0= -.15540698E+04  d E =-.775817E-34
the core state eigenenergies are
   4-  1s -13386.7513  2s  -1752.2669  2p  -1549.2740  3s   -242.4148  3p   -177.0645
       3d    -68.4819

       N       E                     dE             d eps       ncg     rms          rms(c)
DAV:  19    -0.161997373616E+04   -0.64093E-04   -0.11869E-03  3672   0.736E-02    0.461E-02
DAV:  20    -0.161997371885E+04    0.17306E-04   -0.31411E-04  2264   0.394E-02
   1 F= -.16199737E+04 E0= -.16199737E+04  d E =-.110975E-33
```

VASP's list of core levels for the supercell without the hole has it at -68.4819 eV. So the hole adds (-1619.974) − (-1554.070) + (-68.482) + 0.229 = -134.157 eV to the level's depth.

A hole in Br7's 3d shell, on a 2×2×1 mesh. The settings with the hole are below, and then the last cycles without it and with it.

```
ENCUT = 450
LREAL = Auto
NBANDS = 340
ISMEAR = 0
SIGMA = 0.03
METAGGA = R2SCAN
ICORELEVEL = 2
CLNT = 2
CLN = 3
CLL = 2
CLZ = 1
NELECT = 654.0

       N       E                     dE             d eps       ncg     rms          rms(c)
DAV:   7    -0.155406981533E+04   -0.12206E-03   -0.86165E-04  2876   0.113E-01    0.432E-02
DAV:   8    -0.155406985163E+04   -0.36295E-04   -0.21127E-04  1768   0.105E-01
   1 F= -.15540699E+04 E0= -.15540699E+04  d E =-.878032E-37
the core state eigenenergies are
   4-  1s -13387.2688  2s  -1752.7577  2p  -1549.7685  3s   -242.8642  3p   -177.5127
       3d    -68.9253

       N       E                     dE             d eps       ncg     rms          rms(c)
DAV:  16    -0.162006128799E+04   -0.54012E-04   -0.25379E-03  3240   0.984E-02    0.691E-02
DAV:  17    -0.162006130730E+04   -0.19301E-04   -0.34492E-04  2080   0.342E-02
   1 F= -.16200613E+04 E0= -.16200613E+04  d E =-.338128E-16
```

VASP's list of core levels for the supercell without the hole has it at -68.9253 eV. So the hole adds (-1620.061) − (-1554.070) + (-68.925) + 0.229 = -134.687 eV to the level's depth.

A hole in Br12's 3d shell, on a 2×2×1 mesh. The settings with the hole are below, and then the last cycles without it and with it.

```
ENCUT = 450
LREAL = Auto
NBANDS = 340
ISMEAR = 0
SIGMA = 0.03
METAGGA = R2SCAN
ICORELEVEL = 2
CLNT = 2
CLN = 3
CLL = 2
CLZ = 1
NELECT = 654.0

       N       E                     dE             d eps       ncg     rms          rms(c)
DAV:   7    -0.155406968467E+04   -0.16592E-03   -0.12620E-03  3136   0.157E-01    0.473E-02
DAV:   8    -0.155406973126E+04   -0.46584E-04   -0.32633E-04  1840   0.115E-01
   1 F= -.15540697E+04 E0= -.15540697E+04  d E =-.244814E-27
the core state eigenenergies are
   4-  1s -13386.4622  2s  -1751.9711  2p  -1548.9793  3s   -242.1035  3p   -176.7528
       3d    -68.1691

       N       E                     dE             d eps       ncg     rms          rms(c)
DAV:  18    -0.162055455104E+04   -0.36240E-04   -0.12223E-03  3040   0.564E-02    0.786E-02
DAV:  19    -0.162055453636E+04    0.14684E-04   -0.11719E-04  1504   0.222E-02
   1 F= -.16205545E+04 E0= -.16205545E+04  d E =-.331035E-36
```

VASP's list of core levels for the supercell without the hole has it at -68.1691 eV. So the hole adds (-1620.555) − (-1554.070) + (-68.169) + 0.229 = -134.425 eV to the level's depth.

A hole in Br14's 3d shell, on a 2×2×1 mesh. The settings with the hole are below, and then the last cycles without it and with it.

```
ENCUT = 450
LREAL = Auto
NBANDS = 340
ISMEAR = 0
SIGMA = 0.03
METAGGA = R2SCAN
ICORELEVEL = 2
CLNT = 2
CLN = 3
CLL = 2
CLZ = 1
NELECT = 654.0

       N       E                     dE             d eps       ncg     rms          rms(c)
DAV:   7    -0.155407000076E+04   -0.15746E-03   -0.10802E-03  2984   0.941E-02    0.453E-02
DAV:   8    -0.155407002926E+04   -0.28503E-04   -0.19581E-04  1712   0.118E-01
   1 F= -.15540700E+04 E0= -.15540700E+04  d E =-.697382E-30
the core state eigenenergies are
   4-  1s -13386.5265  2s  -1752.0395  2p  -1549.0469  3s   -242.1852  3p   -176.8349
       3d    -68.2519

       N       E                     dE             d eps       ncg     rms          rms(c)
DAV:  17    -0.162039894808E+04   -0.16724E-03   -0.23530E-03  3152   0.917E-02    0.559E-02
DAV:  18    -0.162039887771E+04    0.70365E-04   -0.44585E-04  2528   0.637E-02
   1 F= -.16203989E+04 E0= -.16203989E+04  d E =-.173099E-32
```

VASP's list of core levels for the supercell without the hole has it at -68.2519 eV. So the hole adds (-1620.399) − (-1554.070) + (-68.252) + 0.229 = -134.351 eV to the level's depth.

A hole in Br20's 3d shell, on a 2×2×1 mesh. The settings with the hole are below, and then the last cycles without it and with it.

```
ENCUT = 450
LREAL = Auto
NBANDS = 340
ISMEAR = 0
SIGMA = 0.03
METAGGA = R2SCAN
ICORELEVEL = 2
CLNT = 2
CLN = 3
CLL = 2
CLZ = 1
NELECT = 654.0

       N       E                     dE             d eps       ncg     rms          rms(c)
DAV:   7    -0.155407080807E+04   -0.15582E-03   -0.11760E-03  3128   0.999E-02    0.496E-02
DAV:   8    -0.155407084238E+04   -0.34310E-04   -0.19697E-04  1720   0.117E-01
   1 F= -.15540708E+04 E0= -.15540708E+04  d E =-.123209E-30
the core state eigenenergies are
   4-  1s -13387.0450  2s  -1752.5558  2p  -1549.5634  3s   -242.6999  3p   -177.3494
       3d    -68.7659

       N       E                     dE             d eps       ncg     rms          rms(c)
DAV:  19    -0.161983962151E+04   -0.16650E-04   -0.15774E-03  3600   0.137E-01    0.539E-02
DAV:  20    -0.161983965698E+04   -0.35477E-04   -0.51533E-04  2568   0.398E-02
   1 F= -.16198397E+04 E0= -.16198397E+04  d E =-.123651E-28
```

VASP's list of core levels for the supercell without the hole has it at -68.7659 eV. So the hole adds (-1619.840) − (-1554.071) + (-68.766) + 0.229 = -134.305 eV to the level's depth.

A hole in Br21's 3d shell, on a 2×2×1 mesh. The settings with the hole are below, and then the last cycles without it and with it.

```
ENCUT = 450
LREAL = Auto
NBANDS = 340
ISMEAR = 0
SIGMA = 0.03
METAGGA = R2SCAN
ICORELEVEL = 2
CLNT = 2
CLN = 3
CLL = 2
CLZ = 1
NELECT = 654.0

       N       E                     dE             d eps       ncg     rms          rms(c)
DAV:   7    -0.155406960026E+04   -0.16519E-03   -0.12631E-03  3328   0.111E-01    0.479E-02
DAV:   8    -0.155406964107E+04   -0.40817E-04   -0.32313E-04  1760   0.131E-01
   1 F= -.15540696E+04 E0= -.15540696E+04  d E =-.256644E-27
the core state eigenenergies are
   4-  1s -13387.2083  2s  -1752.7091  2p  -1549.7184  3s   -242.8306  3p   -177.4796
       3d    -68.8944

       N       E                     dE             d eps       ncg     rms          rms(c)
DAV:  21    -0.161999358412E+04    0.27530E-04   -0.14531E-03  2688   0.515E-02    0.137E-01
DAV:  22    -0.161999354176E+04    0.42366E-04   -0.60419E-05  1504   0.166E-02
   1 F= -.16199935E+04 E0= -.16199935E+04  d E =-.777625E-37
```

VASP's list of core levels for the supercell without the hole has it at -68.8944 eV. So the hole adds (-1619.994) − (-1554.070) + (-68.894) + 0.229 = -134.589 eV to the level's depth.

A hole in Br22's 3d shell, on a 2×2×1 mesh. The settings with the hole are below, and then the last cycles without it and with it.

```
ENCUT = 450
LREAL = Auto
NBANDS = 340
ISMEAR = 0
SIGMA = 0.03
METAGGA = R2SCAN
ICORELEVEL = 2
CLNT = 2
CLN = 3
CLL = 2
CLZ = 1
NELECT = 654.0

       N       E                     dE             d eps       ncg     rms          rms(c)
DAV:   7    -0.155407035370E+04   -0.14322E-03   -0.98728E-04  3336   0.982E-02    0.450E-02
DAV:   8    -0.155407038397E+04   -0.30270E-04   -0.17411E-04  1720   0.103E-01
   1 F= -.15540704E+04 E0= -.15540704E+04  d E =-.246381E-29
the core state eigenenergies are
   4-  1s -13387.0073  2s  -1752.5199  2p  -1549.5273  3s   -242.6679  3p   -177.3177
       3d    -68.7347

       N       E                     dE             d eps       ncg     rms          rms(c)
DAV:  17    -0.161991640806E+04    0.10650E-03   -0.48383E-04  2656   0.622E-02    0.478E-02
DAV:  18    -0.161991640366E+04    0.43938E-05   -0.54179E-04  2664   0.459E-02
   1 F= -.16199164E+04 E0= -.16199164E+04  d E =-.260982E-44
```

VASP's list of core levels for the supercell without the hole has it at -68.7347 eV. So the hole adds (-1619.916) − (-1554.070) + (-68.735) + 0.229 = -134.351 eV to the level's depth.

A hole in Lu1's 3d shell, on a 2×2×1 mesh. The settings with the hole are below, and then the last cycles without it and with it.

```
ENCUT = 450
LREAL = Auto
NBANDS = 340
ISMEAR = 0
SIGMA = 0.03
METAGGA = R2SCAN
ICORELEVEL = 2
CLNT = 3
CLN = 3
CLL = 2
CLZ = 1
NELECT = 654.0

       N       E                     dE             d eps       ncg     rms          rms(c)
DAV:   7    -0.155406387421E+04   -0.16787E-03   -0.13316E-03  3216   0.109E-01    0.490E-02
DAV:   8    -0.155406390588E+04   -0.31663E-04   -0.22720E-04  1728   0.124E-01
   1 F= -.15540639E+04 E0= -.15540639E+04  d E =-.801335E-28
the core state eigenenergies are
  70-  1s -63398.9306  2s -10825.5572  2p  -9531.0559  3s  -2466.2138  3p  -2076.4104
       3d  -1609.6430  4s   -496.7808  4p   -368.0368  4d   -199.6005

       N       E                     dE             d eps       ncg     rms          rms(c)
DAV:  19    -0.228611541903E+04    0.10776E-03   -0.65025E-04  2560   0.550E-02    0.603E-02
DAV:  20    -0.228611539733E+04    0.21696E-04   -0.24785E-04  1952   0.278E-02
   1 F= -.22861154E+04 E0= -.22861154E+04  d E =-.202829E-14
```

VASP's list of core levels for the supercell without the hole has it at -1609.6430 eV. So the hole adds (-2286.115) − (-1554.064) + (-1609.643) + 0.229 = -2341.465 eV to the level's depth.

The hole in Ta1 gave nothing, since the electrons didn't settle.

| Site | Depth (eV) | Hole taken from | What it adds (eV) | Sum (eV) |
| --- | --- | --- | --- | --- |
| Se1 | 57.852 | Se1 | -101.054 | -43.202 |
| Br1 | 68.385 | Br22 | -134.351 | -65.966 |
| Br2 | 67.799 | Br12 | -134.425 | -66.626 |
| Br3 | 67.887 | Br14 | -134.351 | -66.465 |
| Br4 | 68.346 | Br20 | -134.305 | -65.960 |
| Br5 | 67.913 | Br14 | -134.351 | -66.438 |
| Br6 | 68.078 | Br6 | -134.157 | -66.079 |
| Br7 | 68.518 | Br7 | -134.687 | -66.170 |
| Br8 | 68.513 | Br21 | -134.589 | -66.076 |
| Br9 | 68.404 | Br22 | -134.351 | -65.947 |
| Br10 | 67.873 | Br14 | -134.351 | -66.479 |
| Br11 | 67.935 | Br14 | -134.351 | -66.416 |
| Br12 | 67.768 | Br12 | -134.425 | -66.657 |
| Br13 | 68.379 | Br22 | -134.351 | -65.972 |
| Br14 | 67.847 | Br14 | -134.351 | -66.504 |
| Br15 | 68.506 | Br7 | -134.687 | -66.182 |
| Br16 | 68.308 | Br22 | -134.351 | -66.043 |
| Br17 | 68.416 | Br22 | -134.351 | -65.935 |
| Br18 | 68.069 | Br6 | -134.157 | -66.088 |
| Br19 | 67.890 | Br14 | -134.351 | -66.461 |
| Br20 | 68.361 | Br20 | -134.305 | -65.944 |
| Br21 | 68.490 | Br21 | -134.589 | -66.099 |
| Br22 | 68.328 | Br22 | -134.351 | -66.024 |
| Lu1 | 1609.238 | Lu1 | -2341.465 | -732.227 |

### TaBr5, a competing phase

Within 0.02 Å its space group is Pnma, and its cell of 48 atoms has these vectors in Å, which fix x, y and z: a₁ = (0.0000, 0.0000, 6.1583); a₂ = (12.9502, 0.0000, 0.0000); a₃ = (0.0000, 18.6911, 0.0000). Each atom's number in VASP's tables for this cell (a supercell has its own), its site and its fractional coordinates are:

(This output is printed above, under “NMR shieldings of LuTa3SeBr22, polymorph S2”.)

(This table is printed above, under “NMR shieldings of LuTa3SeBr22, polymorph S2”.)

The ground state in r²SCAN, on a 4×2×2 mesh, where the highest filled level is at 0.2323 and the lowest empty one at 2.4302 eV. Its core levels, by atom, are:

```
       N       E                     dE             d eps       ncg     rms          rms(c)
DAV:   8    -0.990739129761E+03    0.20392E-05   -0.68068E-05  5184   0.130E-02
   1 F= -.99073913E+03 E0= -.99073913E+03  d E =-.299317E-17

the core state eigenenergies are
   1-  1s -13386.0471  2s  -1751.5615  2p  -1548.5687  3s   -241.7102  3p   -176.3600
       3d    -67.7772
   2-  1s -13386.5339  2s  -1752.0467  2p  -1549.0540  3s   -242.1952  3p   -176.8450
       3d    -68.2620
   3-  1s -13386.5394  2s  -1752.0524  2p  -1549.0597  3s   -242.2012  3p   -176.8510
       3d    -68.2680
   4-  1s -13386.4846  2s  -1751.9956  2p  -1549.0031  3s   -242.1405  3p   -176.7901
       3d    -68.2066
   5-  1s -13386.0476  2s  -1751.5619  2p  -1548.5691  3s   -241.7102  3p   -176.3600
       3d    -67.7771
   6-  1s -13386.0471  2s  -1751.5615  2p  -1548.5687  3s   -241.7102  3p   -176.3600
       3d    -67.7772
   7-  1s -13386.4890  2s  -1752.0002  2p  -1549.0077  3s   -242.1458  3p   -176.7954
       3d    -68.2120
   8-  1s -13386.4846  2s  -1751.9956  2p  -1549.0031  3s   -242.1405  3p   -176.7901
       3d    -68.2066
   9-  1s -13386.0471  2s  -1751.5615  2p  -1548.5687  3s   -241.7102  3p   -176.3600
       3d    -67.7772
  10-  1s -13386.5339  2s  -1752.0467  2p  -1549.0540  3s   -242.1952  3p   -176.8450
       3d    -68.2620
  11-  1s -13386.0476  2s  -1751.5619  2p  -1548.5691  3s   -241.7102  3p   -176.3600
       3d    -67.7771
  12-  1s -13386.5394  2s  -1752.0524  2p  -1549.0597  3s   -242.2012  3p   -176.8510
       3d    -68.2680
  13-  1s -13386.5339  2s  -1752.0467  2p  -1549.0540  3s   -242.1952  3p   -176.8450
       3d    -68.2620
  14-  1s -13386.5394  2s  -1752.0524  2p  -1549.0597  3s   -242.2012  3p   -176.8510
       3d    -68.2680
  15-  1s -13386.5339  2s  -1752.0467  2p  -1549.0540  3s   -242.1952  3p   -176.8450
       3d    -68.2620
  16-  1s -13386.5339  2s  -1752.0467  2p  -1549.0540  3s   -242.1952  3p   -176.8450
       3d    -68.2620
  17-  1s -13386.0476  2s  -1751.5619  2p  -1548.5691  3s   -241.7102  3p   -176.3600
       3d    -67.7771
  18-  1s -13386.5339  2s  -1752.0467  2p  -1549.0540  3s   -242.1952  3p   -176.8450
       3d    -68.2620
  19-  1s -13386.0476  2s  -1751.5619  2p  -1548.5691  3s   -241.7102  3p   -176.3600
       3d    -67.7771
  20-  1s -13386.5394  2s  -1752.0524  2p  -1549.0597  3s   -242.2012  3p   -176.8510
       3d    -68.2680
  21-  1s -13386.4846  2s  -1751.9956  2p  -1549.0031  3s   -242.1405  3p   -176.7901
       3d    -68.2066
  22-  1s -13386.5339  2s  -1752.0467  2p  -1549.0540  3s   -242.1952  3p   -176.8450
       3d    -68.2620
  23-  1s -13386.5394  2s  -1752.0524  2p  -1549.0597  3s   -242.2012  3p   -176.8510
       3d    -68.2680
  24-  1s -13386.4846  2s  -1751.9956  2p  -1549.0031  3s   -242.1405  3p   -176.7901
       3d    -68.2066
  25-  1s -13386.5394  2s  -1752.0524  2p  -1549.0597  3s   -242.2012  3p   -176.8510
       3d    -68.2680
  26-  1s -13386.0471  2s  -1751.5615  2p  -1548.5687  3s   -241.7102  3p   -176.3600
       3d    -67.7772
  27-  1s -13386.5394  2s  -1752.0524  2p  -1549.0597  3s   -242.2012  3p   -176.8510
       3d    -68.2680
  28-  1s -13386.0476  2s  -1751.5619  2p  -1548.5691  3s   -241.7102  3p   -176.3600
       3d    -67.7771
  29-  1s -13386.0471  2s  -1751.5615  2p  -1548.5687  3s   -241.7102  3p   -176.3600
       3d    -67.7772
  30-  1s -13386.5394  2s  -1752.0524  2p  -1549.0597  3s   -242.2012  3p   -176.8510
       3d    -68.2680
  31-  1s -13386.4890  2s  -1752.0002  2p  -1549.0077  3s   -242.1458  3p   -176.7954
       3d    -68.2120
  32-  1s -13386.4890  2s  -1752.0002  2p  -1549.0077  3s   -242.1458  3p   -176.7954
       3d    -68.2120
  33-  1s -13386.0471  2s  -1751.5615  2p  -1548.5687  3s   -241.7102  3p   -176.3600
       3d    -67.7772
  34-  1s -13386.0476  2s  -1751.5619  2p  -1548.5691  3s   -241.7102  3p   -176.3600
       3d    -67.7771
  35-  1s -13386.0476  2s  -1751.5619  2p  -1548.5691  3s   -241.7102  3p   -176.3600
       3d    -67.7771
  36-  1s -13386.0476  2s  -1751.5619  2p  -1548.5691  3s   -241.7102  3p   -176.3600
       3d    -67.7771
  37-  1s -13386.4890  2s  -1752.0002  2p  -1549.0077  3s   -242.1458  3p   -176.7954
       3d    -68.2120
  38-  1s -13386.0471  2s  -1751.5615  2p  -1548.5687  3s   -241.7102  3p   -176.3600
       3d    -67.7772
  39-  1s -13386.5339  2s  -1752.0467  2p  -1549.0540  3s   -242.1952  3p   -176.8450
       3d    -68.2620
  40-  1s -13386.0471  2s  -1751.5615  2p  -1548.5687  3s   -241.7102  3p   -176.3600
       3d    -67.7772
  41-  1s -67529.9859  2s -11638.4354  2p -10207.0275  3s  -2681.0415  3p  -2253.9024
       3d  -1756.7821  4s   -554.2483  4p   -413.2466  4d   -232.2810  4f    -31.1623
  42-  1s -67529.9859  2s -11638.4354  2p -10207.0275  3s  -2681.0415  3p  -2253.9024
       3d  -1756.7821  4s   -554.2483  4p   -413.2466  4d   -232.2810  4f    -31.1623
  43-  1s -67529.9859  2s -11638.4354  2p -10207.0275  3s  -2681.0415  3p  -2253.9024
       3d  -1756.7821  4s   -554.2483  4p   -413.2466  4d   -232.2810  4f    -31.1623
  44-  1s -67529.9859  2s -11638.4354  2p -10207.0275  3s  -2681.0415  3p  -2253.9024
       3d  -1756.7821  4s   -554.2483  4p   -413.2466  4d   -232.2810  4f    -31.1623
  45-  1s -67529.9859  2s -11638.4354  2p -10207.0275  3s  -2681.0415  3p  -2253.9024
       3d  -1756.7821  4s   -554.2483  4p   -413.2466  4d   -232.2810  4f    -31.1623
  46-  1s -67529.9859  2s -11638.4354  2p -10207.0275  3s  -2681.0415  3p  -2253.9024
       3d  -1756.7821  4s   -554.2483  4p   -413.2466  4d   -232.2810  4f    -31.1623
  47-  1s -67529.9859  2s -11638.4354  2p -10207.0275  3s  -2681.0415  3p  -2253.9024
       3d  -1756.7821  4s   -554.2483  4p   -413.2466  4d   -232.2810  4f    -31.1623
  48-  1s -67529.9859  2s -11638.4354  2p -10207.0275  3s  -2681.0415  3p  -2253.9024
       3d  -1756.7821  4s   -554.2483  4p   -413.2466  4d   -232.2810  4f    -31.1623
```

The ground state in LAK, on a 4×2×2 mesh, where the highest filled level is at 0.2903 and the lowest empty one at 2.6438 eV. Its core levels, by atom, are:

```
       N       E                     dE             d eps       ncg     rms          rms(c)
DAV:  10     0.100911411953E+04   -0.71567E-06   -0.17974E-05  3336   0.944E-03
   1 F= 0.10091141E+04 E0= 0.10091141E+04  d E =-.468317E-69

the core state eigenenergies are
   1-  1s -13401.0472  2s  -1759.3070  2p  -1557.1515  3s   -245.4214  3p   -179.7878
       3d    -70.5078
   2-  1s -13401.5380  2s  -1759.7964  2p  -1557.6410  3s   -245.9114  3p   -180.2779
       3d    -70.9977
   3-  1s -13401.5428  2s  -1759.8015  2p  -1557.6460  3s   -245.9168  3p   -180.2833
       3d    -71.0032
   4-  1s -13401.4913  2s  -1759.7500  2p  -1557.5945  3s   -245.8643  3p   -180.2304
       3d    -70.9496
   5-  1s -13401.0477  2s  -1759.3073  2p  -1557.1518  3s   -245.4212  3p   -179.7876
       3d    -70.5076
   6-  1s -13401.0472  2s  -1759.3070  2p  -1557.1515  3s   -245.4214  3p   -179.7878
       3d    -70.5078
   7-  1s -13401.4951  2s  -1759.7541  2p  -1557.5986  3s   -245.8691  3p   -180.2353
       3d    -70.9545
   8-  1s -13401.4913  2s  -1759.7500  2p  -1557.5945  3s   -245.8643  3p   -180.2304
       3d    -70.9496
   9-  1s -13401.0472  2s  -1759.3070  2p  -1557.1515  3s   -245.4214  3p   -179.7878
       3d    -70.5078
  10-  1s -13401.5380  2s  -1759.7964  2p  -1557.6410  3s   -245.9114  3p   -180.2779
       3d    -70.9977
  11-  1s -13401.0477  2s  -1759.3073  2p  -1557.1518  3s   -245.4212  3p   -179.7876
       3d    -70.5076
  12-  1s -13401.5428  2s  -1759.8015  2p  -1557.6460  3s   -245.9168  3p   -180.2833
       3d    -71.0032
  13-  1s -13401.5380  2s  -1759.7964  2p  -1557.6410  3s   -245.9114  3p   -180.2779
       3d    -70.9977
  14-  1s -13401.5428  2s  -1759.8015  2p  -1557.6460  3s   -245.9168  3p   -180.2833
       3d    -71.0032
  15-  1s -13401.5380  2s  -1759.7964  2p  -1557.6410  3s   -245.9114  3p   -180.2779
       3d    -70.9977
  16-  1s -13401.5380  2s  -1759.7964  2p  -1557.6410  3s   -245.9114  3p   -180.2779
       3d    -70.9977
  17-  1s -13401.0477  2s  -1759.3073  2p  -1557.1518  3s   -245.4212  3p   -179.7876
       3d    -70.5076
  18-  1s -13401.5380  2s  -1759.7964  2p  -1557.6410  3s   -245.9114  3p   -180.2779
       3d    -70.9977
  19-  1s -13401.0477  2s  -1759.3073  2p  -1557.1518  3s   -245.4212  3p   -179.7876
       3d    -70.5076
  20-  1s -13401.5428  2s  -1759.8015  2p  -1557.6460  3s   -245.9168  3p   -180.2833
       3d    -71.0032
  21-  1s -13401.4913  2s  -1759.7500  2p  -1557.5945  3s   -245.8643  3p   -180.2304
       3d    -70.9496
  22-  1s -13401.5380  2s  -1759.7964  2p  -1557.6410  3s   -245.9114  3p   -180.2779
       3d    -70.9977
  23-  1s -13401.5428  2s  -1759.8015  2p  -1557.6460  3s   -245.9168  3p   -180.2833
       3d    -71.0032
  24-  1s -13401.4913  2s  -1759.7500  2p  -1557.5945  3s   -245.8643  3p   -180.2304
       3d    -70.9496
  25-  1s -13401.5428  2s  -1759.8015  2p  -1557.6460  3s   -245.9168  3p   -180.2833
       3d    -71.0032
  26-  1s -13401.0472  2s  -1759.3070  2p  -1557.1515  3s   -245.4214  3p   -179.7878
       3d    -70.5078
  27-  1s -13401.5428  2s  -1759.8015  2p  -1557.6460  3s   -245.9168  3p   -180.2833
       3d    -71.0032
  28-  1s -13401.0477  2s  -1759.3073  2p  -1557.1518  3s   -245.4212  3p   -179.7876
       3d    -70.5076
  29-  1s -13401.0472  2s  -1759.3070  2p  -1557.1515  3s   -245.4214  3p   -179.7878
       3d    -70.5078
  30-  1s -13401.5428  2s  -1759.8015  2p  -1557.6460  3s   -245.9168  3p   -180.2833
       3d    -71.0032
  31-  1s -13401.4951  2s  -1759.7541  2p  -1557.5986  3s   -245.8691  3p   -180.2353
       3d    -70.9545
  32-  1s -13401.4951  2s  -1759.7541  2p  -1557.5986  3s   -245.8691  3p   -180.2353
       3d    -70.9545
  33-  1s -13401.0472  2s  -1759.3070  2p  -1557.1515  3s   -245.4214  3p   -179.7878
       3d    -70.5078
  34-  1s -13401.0477  2s  -1759.3073  2p  -1557.1518  3s   -245.4212  3p   -179.7876
       3d    -70.5076
  35-  1s -13401.0477  2s  -1759.3073  2p  -1557.1518  3s   -245.4212  3p   -179.7876
       3d    -70.5076
  36-  1s -13401.0477  2s  -1759.3073  2p  -1557.1518  3s   -245.4212  3p   -179.7876
       3d    -70.5076
  37-  1s -13401.4951  2s  -1759.7541  2p  -1557.5986  3s   -245.8691  3p   -180.2353
       3d    -70.9545
  38-  1s -13401.0472  2s  -1759.3070  2p  -1557.1515  3s   -245.4214  3p   -179.7878
       3d    -70.5078
  39-  1s -13401.5380  2s  -1759.7964  2p  -1557.6410  3s   -245.9114  3p   -180.2779
       3d    -70.9977
  40-  1s -13401.0472  2s  -1759.3070  2p  -1557.1515  3s   -245.4214  3p   -179.7878
       3d    -70.5078
  41-  1s -67562.5580  2s -11658.3456  2p -10228.7505  3s  -2689.7367  3p  -2263.0600
       3d  -1767.2188  4s   -558.4905  4p   -417.4599  4d   -236.4430  4f    -34.3192
  42-  1s -67562.5580  2s -11658.3456  2p -10228.7505  3s  -2689.7367  3p  -2263.0600
       3d  -1767.2188  4s   -558.4905  4p   -417.4599  4d   -236.4430  4f    -34.3192
  43-  1s -67562.5580  2s -11658.3456  2p -10228.7505  3s  -2689.7367  3p  -2263.0600
       3d  -1767.2188  4s   -558.4905  4p   -417.4599  4d   -236.4430  4f    -34.3192
  44-  1s -67562.5580  2s -11658.3456  2p -10228.7505  3s  -2689.7367  3p  -2263.0600
       3d  -1767.2188  4s   -558.4905  4p   -417.4599  4d   -236.4430  4f    -34.3192
  45-  1s -67562.5580  2s -11658.3456  2p -10228.7505  3s  -2689.7367  3p  -2263.0600
       3d  -1767.2188  4s   -558.4905  4p   -417.4599  4d   -236.4430  4f    -34.3192
  46-  1s -67562.5580  2s -11658.3456  2p -10228.7505  3s  -2689.7367  3p  -2263.0600
       3d  -1767.2188  4s   -558.4905  4p   -417.4599  4d   -236.4430  4f    -34.3192
  47-  1s -67562.5580  2s -11658.3456  2p -10228.7505  3s  -2689.7367  3p  -2263.0600
       3d  -1767.2188  4s   -558.4905  4p   -417.4599  4d   -236.4430  4f    -34.3192
  48-  1s -67562.5580  2s -11658.3456  2p -10228.7505  3s  -2689.7367  3p  -2263.0600
       3d  -1767.2188  4s   -558.4905  4p   -417.4599  4d   -236.4430  4f    -34.3192
```

A level's depth is the highest filled level less its own energy:

| Site | Shell | Depth in r²SCAN (eV) | Depth in LAK (eV) |
| --- | --- | --- | --- |
| Br1 | 3d | 68.009 | 70.798 |
| Br2 | 3d | 68.494 | 71.288 |
| Br3 | 3d | 68.500 | 71.294 |
| Br4 | 3d | 68.439 | 71.240 |
| Br5 | 3d | 68.009 | 70.798 |
| Br6 | 3d | 68.444 | 71.245 |
| Ta1 | 4f | 31.395 | 34.610 |

Its holes are made in a supercell of 96 atoms, in which a hole's images lie at least 12.3 Å away. The electron leaves the cell, whose charge a uniform background cancels.

The charge's images are screened by the electrons' permittivity, which r²SCAN gives, for independent particles and at zero frequency, as:

```
  frequency dependent      REAL DIELECTRIC FUNCTION (independent particle, no local field effects) density-density
     E(ev)        X           Y           Z          XY          YZ          ZX
  --------------------------------------------------------------------------------------------------------------
    0.000000    5.744020    5.111779    5.721835    0.000000    0.000000    0.000000
```

With it, Ewald's sum for a point charge in this supercell gives 0.238 eV, which the images have taken off the hole's energy and is added back.

A hole in Br3's 3d shell, on a 2×2×1 mesh. The settings with the hole are below, and then the last cycles without it and with it.

```
ENCUT = 450
LREAL = Auto
NBANDS = 383
ISMEAR = 0
SIGMA = 0.03
METAGGA = R2SCAN
ICORELEVEL = 2
CLNT = 1
CLN = 3
CLL = 2
CLZ = 1
NELECT = 736.0

       N       E                     dE             d eps       ncg     rms          rms(c)
DAV:   6    -0.194095164064E+04    0.28236E-03   -0.18677E-03  3400   0.583E-02    0.118E-01
DAV:   7    -0.194095163196E+04    0.86780E-05   -0.50182E-04  2664   0.327E-02
   1 F= -.19409516E+04 E0= -.19409516E+04  d E =-.288682E-23
the core state eigenenergies are
   1-  1s -13387.0242  2s  -1752.5371  2p  -1549.5445  3s   -242.6858  3p   -177.3356
       3d    -68.7527

       N       E                     dE             d eps       ncg     rms          rms(c)
DAV:  16    -0.200680569306E+04    0.24555E-03   -0.15287E-03  3640   0.650E-02    0.429E-02
DAV:  17    -0.200680570313E+04   -0.10066E-04   -0.34417E-04  2280   0.256E-02
   1 F= -.20068057E+04 E0= -.20068057E+04  d E =-.723897E-22
```

VASP's list of core levels for the supercell without the hole has it at -68.7527 eV. So the hole adds (-2006.806) − (-1940.952) + (-68.753) + 0.238 = -134.369 eV to the level's depth.

A hole in Br4's 3d shell, on a 2×2×1 mesh. The settings with the hole are below, and then the last cycles without it and with it.

```
ENCUT = 450
LREAL = Auto
NBANDS = 383
ISMEAR = 0
SIGMA = 0.03
METAGGA = R2SCAN
ICORELEVEL = 2
CLNT = 1
CLN = 3
CLL = 2
CLZ = 1
NELECT = 736.0

       N       E                     dE             d eps       ncg     rms          rms(c)
DAV:   6    -0.194095200154E+04    0.23379E-03   -0.14028E-03  3320   0.523E-02    0.109E-01
DAV:   7    -0.194095199727E+04    0.42660E-05   -0.37800E-04  2392   0.286E-02
   1 F= -.19409520E+04 E0= -.19409520E+04  d E =-.435766E-23
the core state eigenenergies are
   1-  1s -13386.9730  2s  -1752.4834  2p  -1549.4911  3s   -242.6275  3p   -177.2771
       3d    -68.6935

       N       E                     dE             d eps       ncg     rms          rms(c)
DAV:  19    -0.200679957589E+04    0.14913E-04   -0.21993E-03  4400   0.904E-02    0.717E-02
DAV:  20    -0.200679962054E+04   -0.44655E-04   -0.71271E-04  2864   0.353E-02
   1 F= -.20067996E+04 E0= -.20067996E+04  d E =-.323726E-14
```

VASP's list of core levels for the supercell without the hole has it at -68.6935 eV. So the hole adds (-2006.800) − (-1940.952) + (-68.694) + 0.238 = -134.303 eV to the level's depth.

A hole in Br5's 3d shell, on a 2×2×1 mesh. The settings with the hole are below, and then the last cycles without it and with it.

```
ENCUT = 450
LREAL = Auto
NBANDS = 383
ISMEAR = 0
SIGMA = 0.03
METAGGA = R2SCAN
ICORELEVEL = 2
CLNT = 1
CLN = 3
CLL = 2
CLZ = 1
NELECT = 736.0

       N       E                     dE             d eps       ncg     rms          rms(c)
DAV:   6    -0.194095199985E+04    0.22493E-03   -0.13170E-03  3280   0.512E-02    0.107E-01
DAV:   7    -0.194095199493E+04    0.49228E-05   -0.33389E-04  2152   0.275E-02
   1 F= -.19409520E+04 E0= -.19409520E+04  d E =-.276504E-23
the core state eigenenergies are
   1-  1s -13386.5367  2s  -1752.0502  2p  -1549.0576  3s   -242.1973  3p   -176.8471
       3d    -68.2642

       N       E                     dE             d eps       ncg     rms          rms(c)
DAV:  18    -0.200729454460E+04    0.19300E-03   -0.10613E-03  3592   0.838E-02    0.474E-02
DAV:  19    -0.200729458495E+04   -0.40342E-04   -0.58381E-04  2648   0.301E-02
   1 F= -.20072946E+04 E0= -.20072946E+04  d E =-.115584E-34
```

VASP's list of core levels for the supercell without the hole has it at -68.2642 eV. So the hole adds (-2007.295) − (-1940.952) + (-68.264) + 0.238 = -134.369 eV to the level's depth.

The hole in Ta1 gave nothing, since the electrons didn't settle.

| Site | Depth (eV) | Hole taken from | What it adds (eV) | Sum (eV) |
| --- | --- | --- | --- | --- |
| Br1 | 68.009 | Br5 | -134.369 | -66.360 |
| Br2 | 68.494 | Br3 | -134.369 | -65.875 |
| Br3 | 68.500 | Br3 | -134.369 | -65.869 |
| Br4 | 68.439 | Br4 | -134.303 | -65.864 |
| Br5 | 68.009 | Br5 | -134.369 | -66.360 |
| Br6 | 68.444 | Br4 | -134.303 | -65.859 |

### TaSeBr9, a competing phase

Within 0.02 Å its space group is P21/m, and its cell of 22 atoms has these vectors in Å, which fix x, y and z: a₁ = (-6.5233, 0.0000, 0.0213); a₂ = (2.2037, 0.0000, -9.4273); a₃ = (0.0000, -11.4495, 0.0000). Each atom's number in VASP's tables for this cell (a supercell has its own), its site and its fractional coordinates are:

```
  1 Se1   0.27250 0.56578 0.75000
  2 Se1   0.72750 0.43422 0.25000
  3 Br1   0.95506 0.66207 0.40315
  4 Br1   0.04494 0.33793 0.90315
  5 Br1   0.04494 0.33793 0.59685
  6 Br1   0.95506 0.66207 0.09685
  7 Br2   0.21245 0.97692 0.25000
  8 Br2   0.78755 0.02308 0.75000
  9 Br3   0.00780 0.31691 0.25000
 10 Br3   0.99220 0.68309 0.75000
 11 Br4   0.48768 0.65388 0.25000
 12 Br4   0.51232 0.34612 0.75000
 13 Br5   0.73310 0.96458 0.09069
 14 Br5   0.26690 0.03542 0.59069
 15 Br5   0.26690 0.03542 0.90931
 16 Br5   0.73310 0.96458 0.40931
 17 Br6   0.52818 0.31167 0.09293
 18 Br6   0.47182 0.68833 0.59293
 19 Br6   0.47182 0.68833 0.90707
 20 Br6   0.52818 0.31167 0.40707
 21 Ta1   0.14778 0.16706 0.75000
 22 Ta1   0.85222 0.83294 0.25000
```

(This table is printed above, under “NMR shieldings of LuTa3SeBr22, polymorph S2”.)

The ground state in r²SCAN, on a 4×3×2 mesh, where the highest filled level is at -0.2324 and the lowest empty one at 1.9187 eV. Its core levels, by atom, are:

```
       N       E                     dE             d eps       ncg     rms          rms(c)
DAV:   8    -0.384157325489E+03    0.56562E-06   -0.35722E-05  3018   0.160E-02
   1 F= -.38415733E+03 E0= -.38415733E+03  d E =-.381620E-31

the core state eigenenergies are
   1-  1s -12575.4915  2s  -1629.3376  2p  -1437.2570  3s   -221.1811  3p   -159.8646
       3d    -58.0856
   2-  1s -12575.4915  2s  -1629.3376  2p  -1437.2570  3s   -221.1811  3p   -159.8646
       3d    -58.0856
   3-  1s -13386.5371  2s  -1752.0446  2p  -1549.0528  3s   -242.1791  3p   -176.8285
       3d    -68.2445
   4-  1s -13386.5371  2s  -1752.0446  2p  -1549.0528  3s   -242.1791  3p   -176.8285
       3d    -68.2445
   5-  1s -13386.5371  2s  -1752.0446  2p  -1549.0528  3s   -242.1791  3p   -176.8285
       3d    -68.2445
   6-  1s -13386.5371  2s  -1752.0446  2p  -1549.0528  3s   -242.1791  3p   -176.8285
       3d    -68.2445
   7-  1s -13386.7028  2s  -1752.2161  2p  -1549.2235  3s   -242.3640  3p   -177.0138
       3d    -68.4309
   8-  1s -13386.7028  2s  -1752.2161  2p  -1549.2235  3s   -242.3640  3p   -177.0138
       3d    -68.4309
   9-  1s -13387.2638  2s  -1752.7531  2p  -1549.7638  3s   -242.8616  3p   -177.5101
       3d    -68.9227
  10-  1s -13387.2638  2s  -1752.7531  2p  -1549.7638  3s   -242.8616  3p   -177.5101
       3d    -68.9227
  11-  1s -13386.5473  2s  -1752.0553  2p  -1549.0634  3s   -242.1917  3p   -176.8411
       3d    -68.2572
  12-  1s -13386.5473  2s  -1752.0553  2p  -1549.0634  3s   -242.1917  3p   -176.8411
       3d    -68.2572
  13-  1s -13386.7009  2s  -1752.2132  2p  -1549.2207  3s   -242.3588  3p   -177.0085
       3d    -68.4254
  14-  1s -13386.7009  2s  -1752.2132  2p  -1549.2207  3s   -242.3588  3p   -177.0085
       3d    -68.4254
  15-  1s -13386.7009  2s  -1752.2132  2p  -1549.2207  3s   -242.3588  3p   -177.0085
       3d    -68.4254
  16-  1s -13386.7009  2s  -1752.2132  2p  -1549.2207  3s   -242.3588  3p   -177.0085
       3d    -68.4254
  17-  1s -13387.2960  2s  -1752.7835  2p  -1549.7944  3s   -242.8894  3p   -177.5379
       3d    -68.9502
  18-  1s -13387.2960  2s  -1752.7835  2p  -1549.7944  3s   -242.8894  3p   -177.5379
       3d    -68.9502
  19-  1s -13387.2960  2s  -1752.7835  2p  -1549.7944  3s   -242.8894  3p   -177.5379
       3d    -68.9502
  20-  1s -13387.2960  2s  -1752.7835  2p  -1549.7944  3s   -242.8894  3p   -177.5379
       3d    -68.9502
  21-  1s -67530.3990  2s -11638.8534  2p -10207.4454  3s  -2681.4584  3p  -2254.3193
       3d  -1757.1994  4s   -554.6626  4p   -413.6608  4d   -232.6952  4f    -31.5742
  22-  1s -67530.3990  2s -11638.8534  2p -10207.4454  3s  -2681.4584  3p  -2254.3193
       3d  -1757.1994  4s   -554.6626  4p   -413.6608  4d   -232.6952  4f    -31.5742
```

The ground state in LAK, on a 4×3×2 mesh, where the highest filled level is at -0.1740 and the lowest empty one at 2.1464 eV. Its core levels, by atom, are:

```
       N       E                     dE             d eps       ncg     rms          rms(c)
DAV:  11     0.420903895830E+03   -0.12837E-05   -0.96363E-06  1930   0.130E-02
   1 F= 0.42090390E+03 E0= 0.42090390E+03  d E =-.536290E-17

the core state eigenenergies are
   1-  1s -12589.6740  2s  -1636.5397  2p  -1445.2715  3s   -224.6450  3p   -163.0344
       3d    -60.5000
   2-  1s -12589.6740  2s  -1636.5397  2p  -1445.2715  3s   -224.6450  3p   -163.0344
       3d    -60.5000
   3-  1s -13401.5104  2s  -1759.7654  2p  -1557.6107  3s   -245.8694  3p   -180.2356
       3d    -70.9547
   4-  1s -13401.5104  2s  -1759.7654  2p  -1557.6107  3s   -245.8694  3p   -180.2356
       3d    -70.9547
   5-  1s -13401.5104  2s  -1759.7654  2p  -1557.6107  3s   -245.8694  3p   -180.2356
       3d    -70.9547
   6-  1s -13401.5104  2s  -1759.7654  2p  -1557.6107  3s   -245.8694  3p   -180.2356
       3d    -70.9547
   7-  1s -13401.6987  2s  -1759.9578  2p  -1557.8024  3s   -246.0723  3p   -180.4387
       3d    -71.1587
   8-  1s -13401.6987  2s  -1759.9578  2p  -1557.8024  3s   -246.0723  3p   -180.4387
       3d    -71.1587
   9-  1s -13402.3051  2s  -1760.5434  2p  -1558.3906  3s   -246.6240  3p   -180.9900
       3d    -71.7057
  10-  1s -13402.3051  2s  -1760.5434  2p  -1558.3906  3s   -246.6240  3p   -180.9900
       3d    -71.7057
  11-  1s -13401.5189  2s  -1759.7750  2p  -1557.6201  3s   -245.8817  3p   -180.2479
       3d    -70.9672
  12-  1s -13401.5189  2s  -1759.7750  2p  -1557.6201  3s   -245.8817  3p   -180.2479
       3d    -70.9672
  13-  1s -13401.6965  2s  -1759.9547  2p  -1557.7994  3s   -246.0669  3p   -180.4333
       3d    -71.1531
  14-  1s -13401.6965  2s  -1759.9547  2p  -1557.7994  3s   -246.0669  3p   -180.4333
       3d    -71.1531
  15-  1s -13401.6965  2s  -1759.9547  2p  -1557.7994  3s   -246.0669  3p   -180.4333
       3d    -71.1531
  16-  1s -13401.6965  2s  -1759.9547  2p  -1557.7994  3s   -246.0669  3p   -180.4333
       3d    -71.1531
  17-  1s -13402.3343  2s  -1760.5714  2p  -1558.4188  3s   -246.6503  3p   -181.0164
       3d    -71.7319
  18-  1s -13402.3343  2s  -1760.5714  2p  -1558.4188  3s   -246.6503  3p   -181.0164
       3d    -71.7319
  19-  1s -13402.3343  2s  -1760.5714  2p  -1558.4188  3s   -246.6503  3p   -181.0164
       3d    -71.7319
  20-  1s -13402.3343  2s  -1760.5714  2p  -1558.4188  3s   -246.6503  3p   -181.0164
       3d    -71.7319
  21-  1s -67562.9663  2s -11658.7592  2p -10229.1640  3s  -2690.1494  3p  -2263.4727
       3d  -1767.6319  4s   -558.9010  4p   -417.8702  4d   -236.8533  4f    -34.7268
  22-  1s -67562.9663  2s -11658.7592  2p -10229.1640  3s  -2690.1494  3p  -2263.4727
       3d  -1767.6319  4s   -558.9010  4p   -417.8702  4d   -236.8533  4f    -34.7268
```

A level's depth is the highest filled level less its own energy:

| Site | Shell | Depth in r²SCAN (eV) | Depth in LAK (eV) |
| --- | --- | --- | --- |
| Se1 | 3d | 57.853 | 60.326 |
| Br1 | 3d | 68.012 | 70.781 |
| Br2 | 3d | 68.198 | 70.985 |
| Br3 | 3d | 68.690 | 71.532 |
| Br4 | 3d | 68.025 | 70.793 |
| Br5 | 3d | 68.193 | 70.979 |
| Br6 | 3d | 68.718 | 71.558 |
| Ta1 | 4f | 31.342 | 34.553 |

Its holes are made in a supercell of 44 atoms, in which a hole's images lie at least 10.4 Å away. The electron leaves the cell, whose charge a uniform background cancels.

The charge's images are screened by the electrons' permittivity, which r²SCAN gives, for independent particles and at zero frequency, as:

```
  frequency dependent      REAL DIELECTRIC FUNCTION (independent particle, no local field effects) density-density
     E(ev)        X           Y           Z          XY          YZ          ZX
  --------------------------------------------------------------------------------------------------------------
    0.000000    5.838332    5.923382    6.118281    0.000000    0.000000    0.074170
```

With it, Ewald's sum for a point charge in this supercell gives 0.307 eV, which the images have taken off the hole's energy and is added back.

A hole in Se1's 3d shell, on a 2×2×2 mesh. The settings with the hole are below, and then the last cycles without it and with it.

```
ENCUT = 450
LREAL = Auto
NBANDS = 168
ISMEAR = 0
SIGMA = 0.03
METAGGA = R2SCAN
ICORELEVEL = 2
CLNT = 1
CLN = 3
CLL = 2
CLZ = 1
NELECT = 320.0

       N       E                     dE             d eps       ncg     rms          rms(c)
DAV:   7    -0.758079915685E+03   -0.12470E-04   -0.60454E-04  2176   0.538E-02    0.302E-02
DAV:   8    -0.758079909077E+03    0.66083E-05   -0.43295E-05  1152   0.211E-02
   1 F= -.75807991E+03 E0= -.75807991E+03  d E =-.193569E-31
the core state eigenenergies are
   1-  1s -12575.7490  2s  -1629.5945  2p  -1437.5140  3s   -221.4370  3p   -160.1204
       3d    -58.3413

       N       E                     dE             d eps       ncg     rms          rms(c)
DAV:  14    -0.801023178191E+03   -0.90991E-05   -0.49627E-04  2064   0.525E-02    0.403E-02
DAV:  15    -0.801023178023E+03    0.16847E-06   -0.55566E-05  1208   0.182E-02
   1 F= -.80102318E+03 E0= -.80102318E+03  d E =-.182262E-14
```

VASP's list of core levels for the supercell without the hole has it at -58.3413 eV. So the hole adds (-801.023) − (-758.080) + (-58.341) + 0.307 = -100.978 eV to the level's depth.

A hole in Br1's 3d shell, on a 2×2×2 mesh. The settings with the hole are below, and then the last cycles without it and with it.

```
ENCUT = 450
LREAL = Auto
NBANDS = 168
ISMEAR = 0
SIGMA = 0.03
METAGGA = R2SCAN
ICORELEVEL = 2
CLNT = 2
CLN = 3
CLL = 2
CLZ = 1
NELECT = 320.0

       N       E                     dE             d eps       ncg     rms          rms(c)
DAV:   7    -0.758072518301E+03   -0.18058E-04   -0.51496E-04  2808   0.504E-02    0.300E-02
DAV:   8    -0.758072512228E+03    0.60731E-05   -0.39907E-05  1536   0.207E-02
   1 F= -.75807251E+03 E0= -.75807251E+03  d E =-.966583E-31
the core state eigenenergies are
   5-  1s -13386.7952  2s  -1752.3022  2p  -1549.3105  3s   -242.4359  3p   -177.0852
       3d    -68.5011

       N       E                     dE             d eps       ncg     rms          rms(c)
DAV:  14    -0.824415281824E+03   -0.13436E-03   -0.77881E-04  3664   0.672E-02    0.384E-02
DAV:  15    -0.824415266540E+03    0.15283E-04   -0.13415E-04  1928   0.351E-02
   1 F= -.82441527E+03 E0= -.82441527E+03  d E =-.924478E-22
```

VASP's list of core levels for the supercell without the hole has it at -68.5011 eV. So the hole adds (-824.415) − (-758.073) + (-68.501) + 0.307 = -134.537 eV to the level's depth.

A hole in Br2's 3d shell, on a 2×2×2 mesh. The settings with the hole are below, and then the last cycles without it and with it.

```
ENCUT = 450
LREAL = Auto
NBANDS = 168
ISMEAR = 0
SIGMA = 0.03
METAGGA = R2SCAN
ICORELEVEL = 2
CLNT = 2
CLN = 3
CLL = 2
CLZ = 1
NELECT = 320.0

       N       E                     dE             d eps       ncg     rms          rms(c)
DAV:   7    -0.758073391191E+03   -0.17924E-04   -0.62074E-04  2248   0.541E-02    0.298E-02
DAV:   8    -0.758073384462E+03    0.67285E-05   -0.43973E-05  1152   0.221E-02
   1 F= -.75807338E+03 E0= -.75807338E+03  d E =-.289737E-31
the core state eigenenergies are
   5-  1s -13386.9586  2s  -1752.4719  2p  -1549.4792  3s   -242.6197  3p   -177.2695
       3d    -68.6866

       N       E                     dE             d eps       ncg     rms          rms(c)
DAV:  13    -0.824121668748E+03    0.96432E-04   -0.77909E-04  2408   0.730E-02    0.395E-02
DAV:  14    -0.824121661737E+03    0.70103E-05   -0.39011E-04  2128   0.427E-02
   1 F= -.82412166E+03 E0= -.82412166E+03  d E =-.747930E-22
```

VASP's list of core levels for the supercell without the hole has it at -68.6866 eV. So the hole adds (-824.122) − (-758.073) + (-68.687) + 0.307 = -134.428 eV to the level's depth.

A hole in Br6's 3d shell, on a 2×2×2 mesh. The settings with the hole are below, and then the last cycles without it and with it.

```
ENCUT = 450
LREAL = Auto
NBANDS = 168
ISMEAR = 0
SIGMA = 0.03
METAGGA = R2SCAN
ICORELEVEL = 2
CLNT = 2
CLN = 3
CLL = 2
CLZ = 1
NELECT = 320.0

       N       E                     dE             d eps       ncg     rms          rms(c)
DAV:   7    -0.758073935051E+03   -0.20215E-04   -0.55981E-04  2912   0.519E-02    0.294E-02
DAV:   8    -0.758073928650E+03    0.64009E-05   -0.41045E-05  1536   0.214E-02
   1 F= -.75807393E+03 E0= -.75807393E+03  d E =-.245326E-31
the core state eigenenergies are
   5-  1s -13387.5566  2s  -1753.0434  2p  -1550.0545  3s   -243.1481  3p   -177.7966
       3d    -69.2088

       N       E                     dE             d eps       ncg     rms          rms(c)
DAV:  11    -0.823876563156E+03   -0.55672E-03   -0.48996E-03  3344   0.137E-01    0.158E-01
DAV:  12    -0.823876588070E+03   -0.24914E-04   -0.35786E-04  2704   0.407E-02
   1 F= -.82387659E+03 E0= -.82387659E+03  d E =-.342273E-12
```

VASP's list of core levels for the supercell without the hole has it at -69.2088 eV. So the hole adds (-823.877) − (-758.074) + (-69.209) + 0.307 = -134.704 eV to the level's depth.

The hole in Ta1 gave nothing, since the electrons didn't settle.

| Site | Depth (eV) | Hole taken from | What it adds (eV) | Sum (eV) |
| --- | --- | --- | --- | --- |
| Se1 | 57.853 | Se1 | -100.978 | -43.124 |
| Br1 | 68.012 | Br1 | -134.537 | -66.525 |
| Br2 | 68.198 | Br2 | -134.428 | -66.229 |
| Br3 | 68.690 | Br6 | -134.704 | -66.014 |
| Br4 | 68.025 | Br1 | -134.537 | -66.512 |
| Br5 | 68.193 | Br2 | -134.428 | -66.235 |
| Br6 | 68.718 | Br6 | -134.704 | -65.987 |

### LuBr3, a competing phase

Within 0.02 Å its space group is C2/m, and its cell of 8 atoms has these vectors in Å, which fix x, y and z: a₁ = (-2.2959, 0.0000, 6.3611); a₂ = (3.4590, -5.9824, 0.0031); a₃ = (3.4590, 5.9824, 0.0031). Each atom's number in VASP's tables for this cell (a supercell has its own), its site and its fractional coordinates are:

```
  1 Br1   0.75487 0.41898 0.07071
  2 Br1   0.75487 0.07071 0.41898
  3 Br2   0.24997 0.23035 0.23035
  4 Br2   0.75004 0.76965 0.76965
  5 Br1   0.24513 0.92929 0.58102
  6 Br1   0.24513 0.58102 0.92929
  7 Lu1   0.00000 0.83359 0.16641
  8 Lu1   0.00000 0.16641 0.83359
```

(This table is printed above, under “NMR shieldings of LuTa3SeBr22, polymorph S2”.)

The ground state in r²SCAN, on a 4×4×4 mesh, where the highest filled level is at -1.1030 and the lowest empty one at 3.2270 eV. Its core levels, by atom, are:

```
       N       E                     dE             d eps       ncg     rms          rms(c)
DAV:  10    -0.172408846931E+03   -0.67038E-06   -0.58977E-07  1728   0.541E-03
   1 F= -.17240885E+03 E0= -.17240885E+03  d E =-.155301E-14

the core state eigenenergies are
   1-  1s -13387.0240  2s  -1752.5424  2p  -1549.5492  3s   -242.6907  3p   -177.3404
       3d    -68.7584
   2-  1s -13387.0240  2s  -1752.5424  2p  -1549.5492  3s   -242.6907  3p   -177.3404
       3d    -68.7584
   3-  1s -13387.0297  2s  -1752.5469  2p  -1549.5538  3s   -242.6929  3p   -177.3426
       3d    -68.7604
   4-  1s -13387.0297  2s  -1752.5469  2p  -1549.5538  3s   -242.6929  3p   -177.3426
       3d    -68.7604
   5-  1s -13387.0240  2s  -1752.5424  2p  -1549.5492  3s   -242.6907  3p   -177.3404
       3d    -68.7584
   6-  1s -13387.0240  2s  -1752.5424  2p  -1549.5492  3s   -242.6907  3p   -177.3404
       3d    -68.7584
   7-  1s -63399.4410  2s -10826.0662  2p  -9531.5651  3s  -2466.7207  3p  -2076.9174
       3d  -1610.1500  4s   -497.2934  4p   -368.5504  4d   -200.1151
   8-  1s -63399.4410  2s -10826.0662  2p  -9531.5651  3s  -2466.7207  3p  -2076.9174
       3d  -1610.1500  4s   -497.2934  4p   -368.5504  4d   -200.1151
```

The ground state in LAK, on a 4×4×4 mesh, where the highest filled level is at -1.0779 and the lowest empty one at 3.4178 eV. Its core levels, by atom, are:

```
       N       E                     dE             d eps       ncg     rms          rms(c)
DAV:   8     0.197016420831E+03   -0.12622E-05   -0.65813E-06  3256   0.359E-02
   1 F= 0.19701642E+03 E0= 0.19701642E+03  d E =-.325708E-52

the core state eigenenergies are
   1-  1s -13402.0817  2s  -1760.3413  2p  -1558.1861  3s   -246.4479  3p   -180.8136
       3d    -71.5330
   2-  1s -13402.0817  2s  -1760.3413  2p  -1558.1861  3s   -246.4479  3p   -180.8136
       3d    -71.5330
   3-  1s -13402.0897  2s  -1760.3477  2p  -1558.1927  3s   -246.4514  3p   -180.8170
       3d    -71.5361
   4-  1s -13402.0897  2s  -1760.3477  2p  -1558.1927  3s   -246.4514  3p   -180.8170
       3d    -71.5361
   5-  1s -13402.0817  2s  -1760.3413  2p  -1558.1861  3s   -246.4479  3p   -180.8136
       3d    -71.5330
   6-  1s -13402.0817  2s  -1760.3413  2p  -1558.1861  3s   -246.4479  3p   -180.8136
       3d    -71.5330
   7-  1s -63431.5378  2s -10845.2761  2p  -9552.5125  3s  -2474.8892  3p  -2085.5341
       3d  -1620.0546  4s   -501.1926  4p   -372.4227  4d   -203.8978
   8-  1s -63431.5378  2s -10845.2761  2p  -9552.5125  3s  -2474.8892  3p  -2085.5341
       3d  -1620.0546  4s   -501.1926  4p   -372.4227  4d   -203.8978
```

A level's depth is the highest filled level less its own energy:

| Site | Shell | Depth in r²SCAN (eV) | Depth in LAK (eV) |
| --- | --- | --- | --- |
| Br1 | 3d | 67.655 | 70.455 |
| Br2 | 3d | 67.657 | 70.458 |
| Lu1 | 3d | 1609.047 | 1618.977 |

Its holes are made in a supercell of 32 atoms, in which a hole's images lie at least 10.5 Å away. The electron leaves the cell, whose charge a uniform background cancels.

The charge's images are screened by the electrons' permittivity, which r²SCAN gives, for independent particles and at zero frequency, as:

```
  frequency dependent      REAL DIELECTRIC FUNCTION (independent particle, no local field effects) density-density
     E(ev)        X           Y           Z          XY          YZ          ZX
  --------------------------------------------------------------------------------------------------------------
    0.000000    3.770156    3.776575    3.656928    0.000000    0.000000   -0.002690
```

With it, Ewald's sum for a point charge in this supercell gives 0.545 eV, which the images have taken off the hole's energy and is added back.

A hole in Br1's 3d shell, on a 2×2×2 mesh. The settings with the hole are below, and then the last cycles without it and with it.

```
ENCUT = 450
LREAL = Auto
NBANDS = 192
ISMEAR = 0
SIGMA = 0.03
METAGGA = R2SCAN
ICORELEVEL = 2
CLNT = 1
CLN = 3
CLL = 2
CLZ = 1
NELECT = 368.0

       N       E                     dE             d eps       ncg     rms          rms(c)
DAV:  11    -0.689519279050E+03   -0.16731E-03   -0.10347E-03  2504   0.163E-01    0.217E-02
DAV:  12    -0.689519302054E+03   -0.23004E-04   -0.96750E-05  2168   0.160E-01
   1 F= -.68951930E+03 E0= -.68951930E+03  d E =-.218027E-36
the core state eigenenergies are
   1-  1s -13387.0256  2s  -1752.5435  2p  -1549.5504  3s   -242.6911  3p   -177.3408
       3d    -68.7587

       N       E                     dE             d eps       ncg     rms          rms(c)
DAV:  14    -0.755113317184E+03   -0.34643E-04   -0.15511E-04  2624   0.788E-02    0.267E-02
DAV:  15    -0.755113311686E+03    0.54979E-05   -0.26349E-05  1768   0.833E-02
   1 F= -.75511331E+03 E0= -.75511331E+03  d E =-.216104E-18
```

VASP's list of core levels for the supercell without the hole has it at -68.7587 eV. So the hole adds (-755.113) − (-689.519) + (-68.759) + 0.545 = -133.808 eV to the level's depth.

A hole in Lu1's 3d shell, on a 2×2×2 mesh. The settings with the hole are below, and then the last cycles without it and with it.

```
ENCUT = 450
LREAL = Auto
NBANDS = 192
ISMEAR = 0
SIGMA = 0.03
METAGGA = R2SCAN
ICORELEVEL = 2
CLNT = 2
CLN = 3
CLL = 2
CLZ = 1
NELECT = 368.0

       N       E                     dE             d eps       ncg     rms          rms(c)
DAV:  12    -0.689513178589E+03   -0.49725E-04   -0.21004E-04  1640   0.134E-01    0.105E-02
DAV:  13    -0.689513191455E+03   -0.12866E-04   -0.58240E-05  1408   0.831E-02
   1 F= -.68951319E+03 E0= -.68951319E+03  d E =-.252528E-37
the core state eigenenergies are
  25-  1s -63399.4376  2s -10826.0626  2p  -9531.5615  3s  -2466.7173  3p  -2076.9139
       3d  -1610.1465  4s   -497.2914  4p   -368.5485  4d   -200.1135

       N       E                     dE             d eps       ncg     rms          rms(c)
DAV:  12    -0.142108492997E+04   -0.81563E-04   -0.56855E-04  3056   0.801E-02    0.502E-02
DAV:  13    -0.142108494191E+04   -0.11940E-04   -0.64654E-05  1664   0.376E-02
   1 F= -.14210849E+04 E0= -.14210849E+04  d E =-.125564E-44
```

VASP's list of core levels for the supercell without the hole has it at -1610.1465 eV. So the hole adds (-1421.085) − (-689.513) + (-1610.147) + 0.545 = -2341.174 eV to the level's depth.

| Site | Depth (eV) | Hole taken from | What it adds (eV) | Sum (eV) |
| --- | --- | --- | --- | --- |
| Br1 | 67.655 | Br1 | -133.808 | -66.153 |
| Br2 | 67.657 | Br1 | -133.808 | -66.151 |
| Lu1 | 1609.047 | Lu1 | -2341.174 | -732.127 |

### Shifts

The mean of Br's sums in TaBr5, weighted by atoms, is -66.065 eV. So Br1's line lies at -65.966 − (-66.065) = +0.10 eV from it. The column without the hole is the same difference of the depths alone, and the error bar is how much that changes in LAK.

| Element | Reference | Mean of its sums (eV) |
| --- | --- | --- |
| Se | TaSeBr9 | -43.124 |
| Br | TaBr5 | -66.065 |
| Lu | LuBr3 | -732.127 |

| Line | Phase | Site | Atoms | Reference | Shift (eV) | That shell's level, without the hole (eV) | Own hole |
| --- | --- | --- | --- | --- | --- | --- | --- |
| Se 3d | S2 | Se1 | 1 | TaSeBr9 | -0.08 ± 0.01 | +0.00 | yes |
| Br 3d | S2 | Br1 | 1 | TaBr5 | +0.10 ± 0.01 | +0.09 | no |
| Br 3d | S2 | Br2 | 1 | TaBr5 | -0.56 ± 0.04 | -0.49 | no |
| Br 3d | S2 | Br3 | 1 | TaBr5 | -0.40 ± 0.01 | -0.40 | no |
| Br 3d | S2 | Br4 | 1 | TaBr5 | +0.11 ± 0.02 | +0.05 | no |
| Br 3d | S2 | Br5 | 1 | TaBr5 | -0.37 ± 0.01 | -0.38 | no |
| Br 3d | S2 | Br6 | 1 | TaBr5 | -0.01 ± <0.01 | -0.21 | yes |
| Br 3d | S2 | Br7 | 1 | TaBr5 | -0.10 ± 0.02 | +0.23 | yes |
| Br 3d | S2 | Br8 | 1 | TaBr5 | -0.01 ± <0.01 | +0.22 | no |
| Br 3d | S2 | Br9 | 1 | TaBr5 | +0.12 ± <0.01 | +0.11 | no |
| Br 3d | S2 | Br10 | 1 | TaBr5 | -0.41 ± 0.02 | -0.42 | no |
| Br 3d | S2 | Br11 | 1 | TaBr5 | -0.35 ± <0.01 | -0.36 | no |
| Br 3d | S2 | Br12 | 1 | TaBr5 | -0.59 ± 0.05 | -0.52 | yes |
| Br 3d | S2 | Br13 | 1 | TaBr5 | +0.09 ± <0.01 | +0.09 | no |
| Br 3d | S2 | Br14 | 1 | TaBr5 | -0.44 ± 0.02 | -0.44 | yes |
| Br 3d | S2 | Br15 | 1 | TaBr5 | -0.12 ± 0.01 | +0.21 | no |
| Br 3d | S2 | Br16 | 1 | TaBr5 | +0.02 ± 0.01 | +0.02 | no |
| Br 3d | S2 | Br17 | 1 | TaBr5 | +0.13 ± 0.02 | +0.13 | no |
| Br 3d | S2 | Br18 | 1 | TaBr5 | -0.02 ± <0.01 | -0.22 | no |
| Br 3d | S2 | Br19 | 1 | TaBr5 | -0.40 ± <0.01 | -0.40 | no |
| Br 3d | S2 | Br20 | 1 | TaBr5 | +0.12 ± 0.02 | +0.07 | yes |
| Br 3d | S2 | Br21 | 1 | TaBr5 | -0.03 ± <0.01 | +0.20 | yes |
| Br 3d | S2 | Br22 | 1 | TaBr5 | +0.04 ± 0.01 | +0.04 | yes |
| Br 3d | TaBr5 | Br1 | 8 | TaBr5 | -0.29 ± <0.01 | -0.28 | no |
| Br 3d | TaBr5 | Br2 | 8 | TaBr5 | +0.19 ± <0.01 | +0.20 | no |
| Br 3d | TaBr5 | Br3 | 8 | TaBr5 | +0.20 ± <0.01 | +0.21 | yes |
| Br 3d | TaBr5 | Br4 | 4 | TaBr5 | +0.20 ± 0.01 | +0.15 | yes |
| Br 3d | TaBr5 | Br5 | 8 | TaBr5 | -0.29 ± <0.01 | -0.28 | yes |
| Br 3d | TaBr5 | Br6 | 4 | TaBr5 | +0.21 ± 0.01 | +0.15 | no |
| Br 3d | TaSeBr9 | Br1 | 4 | TaBr5 | -0.46 ± 0.02 | -0.28 | yes |
| Br 3d | TaSeBr9 | Br2 | 2 | TaBr5 | -0.16 ± 0.01 | -0.09 | yes |
| Br 3d | TaSeBr9 | Br3 | 2 | TaBr5 | +0.05 ± 0.05 | +0.40 | no |
| Br 3d | TaSeBr9 | Br4 | 2 | TaBr5 | -0.45 ± 0.02 | -0.27 | no |
| Br 3d | TaSeBr9 | Br5 | 4 | TaBr5 | -0.17 ± 0.01 | -0.10 | no |
| Br 3d | TaSeBr9 | Br6 | 4 | TaBr5 | +0.08 ± 0.05 | +0.43 | yes |
| Br 3d | LuBr3 | Br1 | 4 | TaBr5 | -0.09 ± 0.01 | -0.64 | yes |
| Br 3d | LuBr3 | Br2 | 2 | TaBr5 | -0.09 ± 0.01 | -0.63 | no |
| Lu 3d | S2 | Lu1 | 1 | LuBr3 | -0.10 ± <0.01 | +0.19 | yes |

The spacing of two elements' lines needs no valence top, and no correction for images while both holes stay compact, so its change from a competing phase is the surer mark. Its error bar is how much the same change, taken from the depths alone, differs in LAK.

| Lines | Phase | Competing phase | Difference of the mean sums (eV) | The same in the competing phase (eV) | Change (eV) |
| --- | --- | --- | --- | --- | --- |
| Br 3d − Se 3d | S2 | TaSeBr9 | -23.004 | -23.125 | +0.12 ± 0.01 |
| Lu 3d − Br 3d | S2 | LuBr3 | -666.021 | -665.975 | -0.05 ± <0.01 |

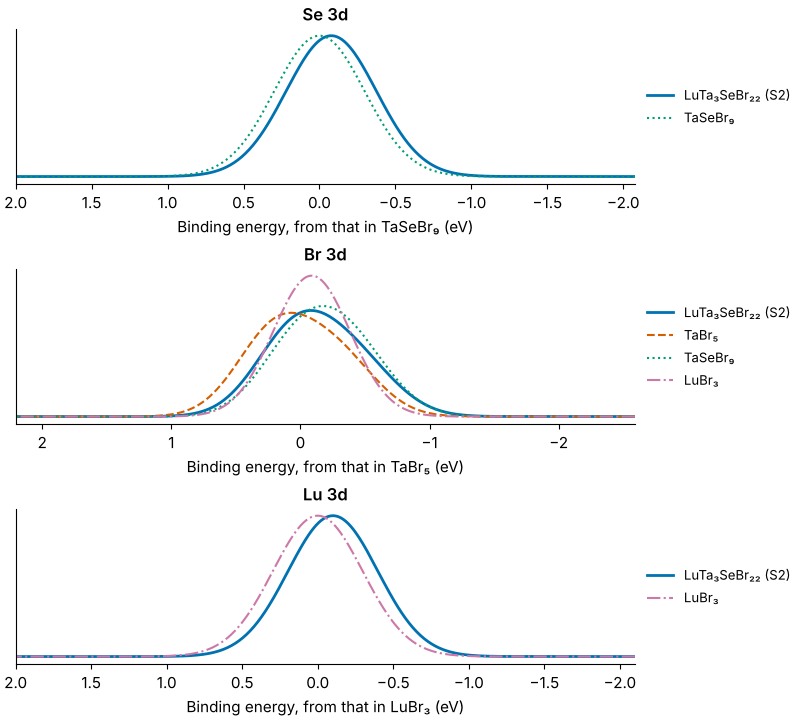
The core-level photoemission lines of LuTa3SeBr22 (S2) and of its competing phases, with a core hole, in r²SCAN. Each crystal's energies are counted from its own valence top, or Fermi level if it has no gap, so unless both are metals, an offset between two crystals' lines includes the difference between those zeros. Each panel's zero is the mean line of the phase that its axis names. Lines are drawn 0.7 eV wide, without spin–orbit partners or satellites.


Each is the whole time from the start to the converged result. Like runs can differ several times over from one machine to another.

```
```

## Valence photoemission of LuTa3SeBr22, polymorph S2

An X-ray ejects a valence electron from close to a nucleus, where its orbital is much as in the free atom. So the spectrum is the density of filled states, with each element's s, p, d and f parts weighted by that atomic shell's cross-section: I(E) = Σ (σ/s) × D(E), with s the share that is explained below. The weights fall at different rates as the photons harden, so two photon energies tell the orbitals apart.

The states are from r²SCAN, at a cutoff of 500 eV, on the structure that r²SCAN+rVV10 relaxed, and are repeated in LAK, a meta-GGA of another design, for an error bar. Their energies are Kohn–Sham levels, which put localised bands at too small a binding energy. Spin–orbit splitting, satellites, lifetimes and the angle of emission are left out. Spectra are broadened to 0.6 eV at half height.

A cross-section is for a whole electron, while D(E) counts only the part of each state that lies inside the atoms' spheres. So each cross-section is divided by the share of the free atom's orbital that lies inside the same sphere. That is rough where the share is small, as for a cation's empty outer shells.

Nothing bound by more than 34 eV is shown. The line of Ta 4f is missing too, since that shell is frozen, though it would lie among these bands and could be the tallest.

Polymorph S2 has the space group P1 and 27 atoms in its cell.

For reference, TaBr5, TaSeBr9 and LuBr3 are relaxed in the same way and put through the same calculation. They made up the lowest mixture of competing phases at 0 K in the learned potential of the structure search. DFT may favour another mixture, so a sample that split could hold other phases, with other spectra.

The cross-sections are calculated for free atoms in their ground configurations, in the Hartree–Fock–Slater model, without relativity. For each electron of a shell l they are σ = (4π²αω/3)[l R(l − 1)² + (l + 1) R(l + 1)²]/(2l + 1), with R the radial dipole integral to the continuum. Each orbital is given the cross-section of the element's outermost shell of that kind. Where the filled s or p shell beneath is in the valence too, states within 6 eV of that deep band's peak are given the deep shell's cross-section instead. A d or f part with no such shell in the valence is mostly the neighbours' tails, and gets no weight.

| Shell | Level in the free atom (eV) | Barns per electron at 1.5 keV | Barns per electron at 6 keV | Radius set for the sphere (Å) | Share inside it |
| --- | --- | --- | --- | --- | --- |
| Se 4s | -20.4 | 1070 | 63.6 | 1.2 | 0.805 |
| Se 4p | -9.6 | 695 | 18 | 1.2 | 0.602 |
| Br 4s | -23.4 | 1240 | 75.1 | 1.2 | 0.854 |
| Br 4p | -11.2 | 868 | 23.5 | 1.2 | 0.684 |
| Lu 6s | -5.7 | 204 | 15.5 | 1.45 | 0.202 |
| Lu 6p | -3.1 | 86.6 | 5.57 | 1.45 | 0.0512 |
| Lu 5p | -34.9 | 2190 | 141 | 1.45 | 0.984 |
| Lu 5d | -5.3 | 940 | 26.9 | 1.45 | 0.724 |
| Lu 4f | -24.7 | 6690 | 36.2 | 1.45 | 0.999 |
| Ta 6s | -6.4 | 252 | 19.2 | 1.45 | 0.276 |
| Ta 6p | -3.3 | 106 | 7.02 | 1.45 | 0.0776 |
| Ta 5d | -8.0 | 1380 | 42.3 | 1.45 | 0.845 |

### LuTa3SeBr22, polymorph S2

In r²SCAN, on a 5×4×2 mesh, the highest filled level is at -0.0789 eV. The settings and the last cycles are below, and then, as a sample of VASP's projections, those of the highest filled band at the first k-point. The atoms are 1 Se, 22 Br, 1 Lu, 3 Ta, in that order.

```
ENCUT = 500
ISMEAR = 0
SIGMA = 0.03
METAGGA = R2SCAN
LORBIT = 1
RWIGS = 1.2 1.2 1.45 1.45

       N       E                     dE             d eps       ncg     rms          rms(c)
DAV:   7    -0.525659767242E+03   -0.48709E-04   -0.48422E-04  9160   0.760E-02    0.135E-01
DAV:   8    -0.525659764225E+03    0.30178E-05   -0.51154E-05  4552   0.364E-02
   1 F= -.52565976E+03 E0= -.52565976E+03  d E =-.761351E-34

band   112 # energy   -0.13730205 # occ.  2.00000000
ion      s     py     pz     px    dxy    dyz    dz2    dxz  x2-y2  fy3x2   fxyz   fyz2    fz3   fxz2   fzx2    fx3    tot
    1  0.000  0.001  0.000  0.001  0.000  0.000  0.000  0.000  0.000  0.000  0.000  0.000  0.000  0.000  0.000  0.000  0.002
    2  0.000  0.000  0.001  0.000  0.000  0.000  0.000  0.000  0.000  0.000  0.000  0.000  0.000  0.000  0.000  0.000  0.001
    3  0.000  0.038  0.005  0.007  0.000  0.000  0.000  0.000  0.000  0.000  0.000  0.000  0.000  0.000  0.000  0.000  0.050
    4  0.000  0.012  0.000  0.001  0.000  0.000  0.000  0.000  0.000  0.000  0.000  0.000  0.000  0.000  0.000  0.000  0.013
    5  0.000  0.005  0.001  0.002  0.000  0.000  0.000  0.000  0.000  0.000  0.000  0.000  0.000  0.000  0.000  0.000  0.007
    6  0.000  0.014  0.006  0.003  0.000  0.000  0.000  0.000  0.000  0.000  0.000  0.000  0.000  0.000  0.000  0.000  0.023
    7  0.000  0.034  0.006  0.002  0.000  0.000  0.000  0.000  0.000  0.000  0.000  0.000  0.000  0.000  0.000  0.000  0.042
    8  0.000  0.000  0.000  0.001  0.000  0.000  0.000  0.000  0.000  0.000  0.000  0.000  0.000  0.000  0.000  0.000  0.001
    9  0.000  0.012  0.000  0.003  0.000  0.000  0.000  0.000  0.000  0.000  0.000  0.000  0.000  0.000  0.000  0.000  0.014
   10  0.000  0.002  0.000  0.000  0.000  0.000  0.000  0.000  0.000  0.000  0.000  0.000  0.000  0.000  0.000  0.000  0.002
   11  0.000  0.102  0.004  0.014  0.000  0.000  0.000  0.000  0.000  0.000  0.000  0.000  0.000  0.000  0.000  0.000  0.121
   12  0.000  0.008  0.000  0.003  0.000  0.000  0.000  0.000  0.000  0.000  0.000  0.000  0.000  0.000  0.000  0.000  0.012
   13  0.000  0.074  0.003  0.009  0.000  0.000  0.000  0.000  0.000  0.000  0.000  0.000  0.000  0.000  0.000  0.000  0.085
   14  0.000  0.005  0.002  0.002  0.000  0.000  0.000  0.000  0.000  0.000  0.000  0.000  0.000  0.000  0.000  0.000  0.009
   15  0.000  0.129  0.000  0.030  0.000  0.000  0.000  0.000  0.000  0.000  0.000  0.000  0.000  0.000  0.000  0.000  0.160
   16  0.000  0.000  0.001  0.000  0.000  0.000  0.000  0.000  0.000  0.000  0.000  0.000  0.000  0.000  0.000  0.000  0.001
   17  0.000  0.008  0.002  0.001  0.000  0.000  0.000  0.000  0.000  0.000  0.000  0.000  0.000  0.000  0.000  0.000  0.010
   18  0.000  0.000  0.000  0.002  0.000  0.000  0.000  0.000  0.000  0.000  0.000  0.000  0.000  0.000  0.000  0.000  0.002
   19  0.000  0.044  0.001  0.007  0.000  0.000  0.000  0.000  0.000  0.000  0.000  0.000  0.000  0.000  0.000  0.000  0.052
   20  0.000  0.002  0.002  0.003  0.000  0.000  0.000  0.000  0.000  0.000  0.000  0.000  0.000  0.000  0.000  0.000  0.007
   21  0.000  0.006  0.000  0.001  0.000  0.000  0.000  0.000  0.000  0.000  0.000  0.000  0.000  0.000  0.000  0.000  0.007
   22  0.000  0.006  0.001  0.002  0.000  0.000  0.000  0.000  0.000  0.000  0.000  0.000  0.000  0.000  0.000  0.000  0.009
   23  0.000  0.020  0.000  0.000  0.000  0.000  0.000  0.000  0.000  0.000  0.000  0.000  0.000  0.000  0.000  0.000  0.020
   24  0.000  0.000  0.000  0.000  0.000  0.000  0.000  0.000  0.000  0.000  0.000  0.000  0.000  0.001  0.000  0.001  0.005
   25  0.000  0.000  0.000  0.000  0.000  0.000  0.000  0.000  0.000  0.000  0.000  0.000  0.000  0.000  0.000  0.000  0.002
   26  0.000  0.000  0.000  0.000  0.000  0.000  0.000  0.000  0.000  0.000  0.000  0.000  0.000  0.000  0.000  0.000  0.001
   27  0.000  0.001  0.000  0.000  0.000  0.000  0.000  0.000  0.000  0.001  0.000  0.000  0.000  0.001  0.001  0.002  0.008
tot    0.001  0.523  0.037  0.091  0.001  0.000  0.000  0.001  0.001  0.001  0.001  0.001  0.001  0.003  0.002  0.004  0.666
```

In LAK, on a 5×4×2 mesh, the highest filled level is at -0.0243 eV. The settings and the last cycles are below, and then, as a sample of VASP's projections, those of the highest filled band at the first k-point. The atoms are 1 Se, 22 Br, 1 Lu, 3 Ta, in that order.

```
ENCUT = 500
ISMEAR = 0
SIGMA = 0.03
METAGGA = LAK
LORBIT = 1
RWIGS = 1.2 1.2 1.45 1.45

       N       E                     dE             d eps       ncg     rms          rms(c)
DAV:   4     0.561579936245E+03   -0.79199E-07   -0.10111E-06  3872   0.348E-03    0.532E-02
DAV:   5     0.561579936714E+03    0.46849E-06   -0.46927E-07  3848   0.217E-03
   1 F= 0.56157994E+03 E0= 0.56157994E+03  d E =-.708620E-45

band   112 # energy   -0.06626413 # occ.  2.00000000
ion      s     py     pz     px    dxy    dyz    dz2    dxz  x2-y2  fy3x2   fxyz   fyz2    fz3   fxz2   fzx2    fx3    tot
    1  0.000  0.001  0.000  0.001  0.000  0.000  0.000  0.000  0.000  0.000  0.000  0.000  0.000  0.000  0.000  0.000  0.002
    2  0.000  0.000  0.000  0.000  0.000  0.000  0.000  0.000  0.000  0.000  0.000  0.000  0.000  0.000  0.000  0.000  0.001
    3  0.000  0.039  0.004  0.007  0.000  0.000  0.000  0.000  0.000  0.000  0.000  0.000  0.000  0.000  0.000  0.000  0.051
    4  0.000  0.007  0.000  0.000  0.000  0.000  0.000  0.000  0.000  0.000  0.000  0.000  0.000  0.000  0.000  0.000  0.008
    5  0.000  0.002  0.001  0.001  0.000  0.000  0.000  0.000  0.000  0.000  0.000  0.000  0.000  0.000  0.000  0.000  0.004
    6  0.000  0.009  0.005  0.002  0.000  0.000  0.000  0.000  0.000  0.000  0.000  0.000  0.000  0.000  0.000  0.000  0.017
    7  0.000  0.032  0.006  0.002  0.000  0.000  0.000  0.000  0.000  0.000  0.000  0.000  0.000  0.000  0.000  0.000  0.040
    8  0.000  0.000  0.000  0.001  0.000  0.000  0.000  0.000  0.000  0.000  0.000  0.000  0.000  0.000  0.000  0.000  0.001
    9  0.000  0.010  0.000  0.002  0.000  0.000  0.000  0.000  0.000  0.000  0.000  0.000  0.000  0.000  0.000  0.000  0.013
   10  0.000  0.001  0.000  0.000  0.000  0.000  0.000  0.000  0.000  0.000  0.000  0.000  0.000  0.000  0.000  0.000  0.001
   11  0.000  0.111  0.003  0.018  0.000  0.000  0.000  0.000  0.000  0.000  0.000  0.000  0.000  0.000  0.000  0.000  0.133
   12  0.000  0.004  0.000  0.002  0.000  0.000  0.000  0.000  0.000  0.000  0.000  0.000  0.000  0.000  0.000  0.000  0.006
   13  0.000  0.074  0.003  0.010  0.000  0.000  0.000  0.000  0.000  0.000  0.000  0.000  0.000  0.000  0.000  0.000  0.088
   14  0.000  0.004  0.002  0.002  0.000  0.000  0.000  0.000  0.000  0.000  0.000  0.000  0.000  0.000  0.000  0.000  0.008
   15  0.000  0.139  0.000  0.037  0.000  0.000  0.000  0.000  0.000  0.000  0.000  0.000  0.000  0.000  0.000  0.000  0.176
   16  0.000  0.000  0.001  0.000  0.000  0.000  0.000  0.000  0.000  0.000  0.000  0.000  0.000  0.000  0.000  0.000  0.002
   17  0.000  0.007  0.002  0.001  0.000  0.000  0.000  0.000  0.000  0.000  0.000  0.000  0.000  0.000  0.000  0.000  0.009
   18  0.000  0.000  0.000  0.001  0.000  0.000  0.000  0.000  0.000  0.000  0.000  0.000  0.000  0.000  0.000  0.000  0.001
   19  0.000  0.043  0.001  0.008  0.000  0.000  0.000  0.000  0.000  0.000  0.000  0.000  0.000  0.000  0.000  0.000  0.052
   20  0.000  0.001  0.002  0.001  0.000  0.000  0.000  0.000  0.000  0.000  0.000  0.000  0.000  0.000  0.000  0.000  0.004
   21  0.000  0.003  0.000  0.001  0.000  0.000  0.000  0.000  0.000  0.000  0.000  0.000  0.000  0.000  0.000  0.000  0.004
   22  0.000  0.005  0.001  0.001  0.000  0.000  0.000  0.000  0.000  0.000  0.000  0.000  0.000  0.000  0.000  0.000  0.008
   23  0.000  0.020  0.000  0.000  0.000  0.000  0.000  0.000  0.000  0.000  0.000  0.000  0.000  0.000  0.000  0.000  0.020
   24  0.000  0.000  0.000  0.000  0.000  0.000  0.000  0.000  0.000  0.000  0.000  0.000  0.000  0.001  0.000  0.001  0.004
   25  0.000  0.000  0.000  0.000  0.000  0.000  0.000  0.000  0.000  0.000  0.000  0.000  0.000  0.000  0.000  0.000  0.001
   26  0.000  0.000  0.000  0.000  0.000  0.000  0.000  0.000  0.000  0.000  0.000  0.000  0.000  0.000  0.000  0.000  0.001
   27  0.000  0.001  0.000  0.000  0.000  0.000  0.000  0.000  0.000  0.001  0.000  0.000  0.000  0.001  0.001  0.003  0.008
tot    0.001  0.514  0.033  0.099  0.001  0.000  0.000  0.001  0.001  0.001  0.001  0.001  0.001  0.002  0.002  0.004  0.662
```

The filled states of r²SCAN, per eV and atom, summed from VASP's projections with a Gaussian of standard deviation 0.15 eV, and the two spectra in barns per eV and atom, are below. Rows with next to no filled states are left out.

| Binding energy (eV) | Se s | Se p | Br s | Br p | Br d | Lu s | Lu p | Lu d | Lu f | Ta s | Ta p | Ta d | Ta f | At 1.5 keV | At 6 keV |
| --- | --- | --- | --- | --- | --- | --- | --- | --- | --- | --- | --- | --- | --- | --- | --- |
| -0.4 | 0.000 | 0.000 | 0.000 | 0.002 | 0.000 | 0.000 | 0.000 | 0.000 | 0.000 | 0.000 | 0.000 | 0.000 | 0.000 | 63.8 | 1.73 |
| -0.2 | 0.000 | 0.000 | 0.000 | 0.063 | 0.000 | 0.000 | 0.000 | 0.000 | 0.000 | 0.000 | 0.000 | 0.001 | 0.000 | 261 | 7.07 |
| 0.0 | 0.001 | 0.001 | 0.000 | 0.464 | 0.000 | 0.000 | 0.000 | 0.001 | 0.001 | 0.000 | 0.001 | 0.005 | 0.002 | 642 | 17.4 |
| 0.2 | 0.004 | 0.001 | 0.001 | 0.967 | 0.000 | 0.000 | 0.000 | 0.002 | 0.002 | 0.000 | 0.002 | 0.010 | 0.005 | 1020 | 27.6 |
| 0.4 | 0.006 | 0.002 | 0.001 | 0.928 | 0.000 | 0.000 | 0.000 | 0.003 | 0.003 | 0.000 | 0.002 | 0.011 | 0.006 | 1180 | 31.9 |
| 0.6 | 0.005 | 0.002 | 0.002 | 0.862 | 0.000 | 0.000 | 0.001 | 0.004 | 0.003 | 0.000 | 0.003 | 0.010 | 0.006 | 1180 | 32.2 |
| 0.8 | 0.003 | 0.002 | 0.002 | 0.892 | 0.001 | 0.000 | 0.002 | 0.004 | 0.003 | 0.000 | 0.004 | 0.011 | 0.006 | 1170 | 31.8 |
| 1.0 | 0.003 | 0.002 | 0.003 | 0.846 | 0.001 | 0.000 | 0.003 | 0.004 | 0.004 | 0.000 | 0.004 | 0.014 | 0.006 | 1130 | 30.9 |
| 1.2 | 0.002 | 0.003 | 0.003 | 0.769 | 0.001 | 0.000 | 0.004 | 0.006 | 0.005 | 0.000 | 0.005 | 0.019 | 0.005 | 1060 | 29.1 |
| 1.4 | 0.002 | 0.002 | 0.004 | 0.676 | 0.001 | 0.001 | 0.004 | 0.009 | 0.005 | 0.000 | 0.008 | 0.025 | 0.004 | 979 | 27 |
| 1.6 | 0.001 | 0.002 | 0.004 | 0.618 | 0.002 | 0.001 | 0.003 | 0.011 | 0.004 | 0.000 | 0.014 | 0.034 | 0.004 | 889 | 24.9 |
| 1.8 | 0.001 | 0.002 | 0.004 | 0.524 | 0.002 | 0.001 | 0.002 | 0.012 | 0.003 | 0.000 | 0.016 | 0.033 | 0.003 | 794 | 22.5 |
| 2.0 | 0.001 | 0.002 | 0.004 | 0.428 | 0.002 | 0.001 | 0.002 | 0.011 | 0.002 | 0.000 | 0.014 | 0.029 | 0.001 | 733 | 20.9 |
| 2.2 | 0.001 | 0.002 | 0.006 | 0.468 | 0.002 | 0.001 | 0.002 | 0.011 | 0.002 | 0.001 | 0.016 | 0.041 | 0.001 | 755 | 21.7 |
| 2.4 | 0.000 | 0.001 | 0.007 | 0.532 | 0.003 | 0.001 | 0.002 | 0.009 | 0.002 | 0.001 | 0.019 | 0.063 | 0.001 | 824 | 23.8 |
| 2.6 | 0.000 | 0.001 | 0.007 | 0.549 | 0.003 | 0.001 | 0.002 | 0.006 | 0.003 | 0.002 | 0.020 | 0.084 | 0.001 | 874 | 25.3 |
| 2.8 | 0.000 | 0.001 | 0.007 | 0.515 | 0.003 | 0.002 | 0.002 | 0.005 | 0.003 | 0.002 | 0.018 | 0.095 | 0.001 | 911 | 26 |
| 3.0 | 0.000 | 0.001 | 0.008 | 0.481 | 0.004 | 0.003 | 0.001 | 0.003 | 0.004 | 0.003 | 0.014 | 0.125 | 0.001 | 1090 | 27.7 |
| 3.2 | 0.000 | 0.001 | 0.011 | 0.538 | 0.005 | 0.005 | 0.001 | 0.002 | 0.017 | 0.005 | 0.010 | 0.191 | 0.001 | 1870 | 31.9 |
| 3.4 | 0.000 | 0.001 | 0.009 | 0.431 | 0.004 | 0.006 | 0.000 | 0.001 | 0.262 | 0.004 | 0.006 | 0.164 | 0.000 | 3720 | 38.6 |
| 3.6 | 0.000 | 0.001 | 0.004 | 0.230 | 0.002 | 0.003 | 0.000 | 0.000 | 1.162 | 0.004 | 0.002 | 0.086 | 0.000 | 5550 | 43 |
| 3.8 | 0.000 | 0.000 | 0.005 | 0.136 | 0.001 | 0.001 | 0.000 | 0.000 | 0.943 | 0.013 | 0.001 | 0.040 | 0.000 | 5010 | 36.1 |
| 4.0 | 0.000 | 0.000 | 0.010 | 0.145 | 0.001 | 0.000 | 0.000 | 0.000 | 0.143 | 0.035 | 0.000 | 0.011 | 0.000 | 2640 | 21.9 |
| 4.2 | 0.000 | 0.000 | 0.011 | 0.150 | 0.001 | 0.000 | 0.000 | 0.000 | 0.010 | 0.042 | 0.000 | 0.006 | 0.000 | 908 | 12 |
| 4.4 | 0.000 | 0.004 | 0.007 | 0.111 | 0.001 | 0.000 | 0.000 | 0.000 | 0.001 | 0.030 | 0.000 | 0.005 | 0.000 | 326 | 7.96 |
| 4.6 | 0.000 | 0.042 | 0.006 | 0.077 | 0.001 | 0.000 | 0.000 | 0.000 | 0.001 | 0.009 | 0.000 | 0.001 | 0.000 | 238 | 7.05 |
| 4.8 | 0.000 | 0.113 | 0.012 | 0.133 | 0.003 | 0.000 | 0.000 | 0.001 | 0.002 | 0.001 | 0.000 | 0.000 | 0.000 | 252 | 7.24 |
| 5.0 | 0.000 | 0.093 | 0.010 | 0.111 | 0.002 | 0.000 | 0.000 | 0.001 | 0.001 | 0.000 | 0.000 | 0.000 | 0.000 | 210 | 5.91 |
| 5.2 | 0.000 | 0.020 | 0.002 | 0.024 | 0.001 | 0.000 | 0.000 | 0.000 | 0.000 | 0.000 | 0.000 | 0.000 | 0.000 | 109 | 3.05 |
| 5.4 | 0.000 | 0.001 | 0.000 | 0.001 | 0.000 | 0.000 | 0.000 | 0.000 | 0.000 | 0.000 | 0.000 | 0.000 | 0.000 | 32.7 | 0.916 |
| 11.6 | 0.001 | 0.000 | 0.001 | 0.000 | 0.000 | 0.000 | 0.000 | 0.000 | 0.000 | 0.000 | 0.000 | 0.000 | 0.000 | 28.6 | 1.69 |
| 11.8 | 0.019 | 0.000 | 0.023 | 0.001 | 0.000 | 0.000 | 0.000 | 0.000 | 0.000 | 0.000 | 0.000 | 0.000 | 0.000 | 80.2 | 4.73 |
| 12.0 | 0.062 | 0.000 | 0.076 | 0.004 | 0.000 | 0.000 | 0.000 | 0.000 | 0.000 | 0.000 | 0.000 | 0.000 | 0.000 | 123 | 7.27 |
| 12.2 | 0.039 | 0.000 | 0.047 | 0.002 | 0.000 | 0.000 | 0.000 | 0.000 | 0.000 | 0.000 | 0.000 | 0.000 | 0.000 | 104 | 6.12 |
| 12.4 | 0.005 | 0.000 | 0.006 | 0.000 | 0.000 | 0.000 | 0.000 | 0.000 | 0.000 | 0.000 | 0.000 | 0.000 | 0.000 | 47.8 | 2.82 |
| 13.2 | 0.000 | 0.000 | 0.020 | 0.000 | 0.000 | 0.000 | 0.000 | 0.000 | 0.000 | 0.000 | 0.000 | 0.000 | 0.000 | 177 | 10.6 |
| 13.4 | 0.000 | 0.000 | 0.241 | 0.000 | 0.000 | 0.000 | 0.001 | 0.000 | 0.000 | 0.000 | 0.002 | 0.001 | 0.000 | 530 | 31.8 |
| 13.6 | 0.001 | 0.001 | 0.787 | 0.002 | 0.000 | 0.000 | 0.001 | 0.001 | 0.000 | 0.001 | 0.007 | 0.005 | 0.002 | 1020 | 60.9 |
| 13.8 | 0.001 | 0.001 | 1.017 | 0.003 | 0.000 | 0.000 | 0.001 | 0.001 | 0.000 | 0.002 | 0.007 | 0.016 | 0.001 | 1390 | 83.1 |
| 14.0 | 0.000 | 0.001 | 1.040 | 0.003 | 0.000 | 0.000 | 0.001 | 0.001 | 0.000 | 0.001 | 0.008 | 0.016 | 0.002 | 1560 | 93.2 |
| 14.2 | 0.000 | 0.005 | 1.202 | 0.003 | 0.000 | 0.000 | 0.001 | 0.001 | 0.000 | 0.002 | 0.010 | 0.014 | 0.002 | 1500 | 89.9 |
| 14.4 | 0.000 | 0.005 | 0.811 | 0.003 | 0.000 | 0.001 | 0.001 | 0.000 | 0.000 | 0.007 | 0.004 | 0.006 | 0.001 | 1160 | 69.8 |
| 14.6 | 0.000 | 0.002 | 0.379 | 0.002 | 0.000 | 0.000 | 0.000 | 0.000 | 0.000 | 0.009 | 0.001 | 0.001 | 0.000 | 706 | 42.4 |
| 14.8 | 0.000 | 0.000 | 0.191 | 0.001 | 0.000 | 0.000 | 0.000 | 0.000 | 0.000 | 0.007 | 0.000 | 0.000 | 0.000 | 355 | 21.4 |
| 15.0 | 0.000 | 0.000 | 0.065 | 0.001 | 0.000 | 0.000 | 0.000 | 0.000 | 0.000 | 0.003 | 0.000 | 0.000 | 0.000 | 151 | 9.1 |
| 15.2 | 0.000 | 0.000 | 0.006 | 0.000 | 0.000 | 0.000 | 0.000 | 0.000 | 0.000 | 0.000 | 0.000 | 0.000 | 0.000 | 47.6 | 2.88 |
| 16.0 | 0.007 | 0.000 | 0.008 | 0.000 | 0.000 | 0.000 | 0.000 | 0.000 | 0.000 | 0.000 | 0.000 | 0.000 | 0.000 | 53 | 3.12 |
| 16.2 | 0.049 | 0.001 | 0.051 | 0.003 | 0.000 | 0.000 | 0.000 | 0.000 | 0.000 | 0.000 | 0.000 | 0.000 | 0.000 | 102 | 6 |
| 16.4 | 0.054 | 0.001 | 0.057 | 0.003 | 0.000 | 0.000 | 0.000 | 0.000 | 0.000 | 0.000 | 0.000 | 0.000 | 0.000 | 106 | 6.25 |
| 16.6 | 0.011 | 0.000 | 0.011 | 0.001 | 0.000 | 0.000 | 0.000 | 0.000 | 0.000 | 0.000 | 0.000 | 0.000 | 0.000 | 59.8 | 3.52 |
| 16.8 | 0.000 | 0.000 | 0.000 | 0.000 | 0.000 | 0.000 | 0.000 | 0.000 | 0.000 | 0.000 | 0.000 | 0.000 | 0.000 | 18.3 | 1.08 |
| 26.2 | 0.000 | 0.000 | 0.000 | 0.000 | 0.000 | 0.000 | 0.017 | 0.000 | 0.000 | 0.000 | 0.000 | 0.000 | 0.000 | 213 | 13.7 |
| 26.4 | 0.000 | 0.000 | 0.000 | 0.000 | 0.000 | 0.000 | 0.227 | 0.000 | 0.000 | 0.000 | 0.000 | 0.000 | 0.000 | 534 | 34.5 |
| 26.6 | 0.000 | 0.000 | 0.001 | 0.001 | 0.000 | 0.000 | 0.551 | 0.000 | 0.000 | 0.000 | 0.000 | 0.000 | 0.000 | 733 | 47.3 |
| 26.8 | 0.000 | 0.000 | 0.000 | 0.000 | 0.000 | 0.000 | 0.245 | 0.000 | 0.000 | 0.000 | 0.000 | 0.000 | 0.000 | 549 | 35.4 |
| 27.0 | 0.000 | 0.000 | 0.000 | 0.000 | 0.000 | 0.000 | 0.020 | 0.000 | 0.000 | 0.000 | 0.000 | 0.000 | 0.000 | 224 | 14.4 |

The peaks at 1.5 keV are below. A peak's place in LAK is the energy that has the same share of the electrons above it.

| Phase | Binding energy (eV) | In LAK (eV) | Height (b/eV per atom) | Made of |
| --- | --- | --- | --- | --- |
| S2 | 0.5 ± <0.1 | 0.5 | 1190 | Br p 95% |
| S2 | 3.7 ± 0.1 | 3.8 | 5640 | Lu f 93% |
| S2 | 12.0 ± 0.1 | 11.9 | 123 | Br s 56%, Se s 42% |
| S2 | 14.1 ± <0.1 | 14.1 | 1570 | Br s 97% |
| S2 | 16.3 ± <0.1 | 16.3 | 112 | Br s 52%, Se s 45% |
| S2 | 26.6 ± 0.1 | 26.5 | 733 | Lu p 100% |

### TaBr5, a competing phase

In r²SCAN, on a 5×2×2 mesh, the highest filled level is at 0.2318 eV. The settings and the last cycles are below, and then, as a sample of VASP's projections, those of the highest filled band at the first k-point. The atoms are 40 Br, 8 Ta, in that order.

```
ENCUT = 500
ISMEAR = 0
SIGMA = 0.03
METAGGA = R2SCAN
LORBIT = 1
RWIGS = 1.2 1.45

       N       E                     dE             d eps       ncg     rms          rms(c)
DAV:   6    -0.990740064044E+03    0.22661E-03   -0.17065E-03  5800   0.804E-02    0.398E-02
DAV:   7    -0.990740019355E+03    0.44688E-04   -0.17109E-04  4688   0.293E-02
   1 F= -.99074002E+03 E0= -.99074002E+03  d E =-.119525E-36

band   192 # energy    0.23183616 # occ.  2.00000000
ion      s     py     pz     px    dxy    dyz    dz2    dxz  x2-y2  fy3x2   fxyz   fyz2    fz3   fxz2   fzx2    fx3    tot
    1  0.000  0.000  0.017  0.007  0.000  0.000  0.000  0.000  0.000  0.000  0.000  0.000  0.000  0.000  0.000  0.000  0.024
    2  0.000  0.000  0.004  0.007  0.000  0.000  0.000  0.000  0.000  0.000  0.000  0.000  0.000  0.000  0.000  0.000  0.010
    3  0.000  0.000  0.001  0.006  0.000  0.000  0.000  0.000  0.000  0.000  0.000  0.000  0.000  0.000  0.000  0.000  0.007
    4  0.000  0.000  0.010  0.013  0.000  0.000  0.000  0.000  0.000  0.000  0.000  0.000  0.000  0.000  0.000  0.000  0.023
    5  0.000  0.000  0.013  0.008  0.000  0.000  0.000  0.000  0.000  0.000  0.000  0.000  0.000  0.000  0.000  0.000  0.021
    6  0.000  0.000  0.017  0.007  0.000  0.000  0.000  0.000  0.000  0.000  0.000  0.000  0.000  0.000  0.000  0.000  0.024
    7  0.000  0.000  0.005  0.012  0.000  0.000  0.000  0.000  0.000  0.000  0.000  0.000  0.000  0.000  0.000  0.000  0.017
    8  0.000  0.000  0.010  0.013  0.000  0.000  0.000  0.000  0.000  0.000  0.000  0.000  0.000  0.000  0.000  0.000  0.023
    9  0.000  0.000  0.017  0.007  0.000  0.000  0.000  0.000  0.000  0.000  0.000  0.000  0.000  0.000  0.000  0.000  0.024
   10  0.000  0.000  0.004  0.007  0.000  0.000  0.000  0.000  0.000  0.000  0.000  0.000  0.000  0.000  0.000  0.000  0.010
   11  0.000  0.000  0.013  0.008  0.000  0.000  0.000  0.000  0.000  0.000  0.000  0.000  0.000  0.000  0.000  0.000  0.021
   12  0.000  0.000  0.001  0.006  0.000  0.000  0.000  0.000  0.000  0.000  0.000  0.000  0.000  0.000  0.000  0.000  0.007
   13  0.000  0.000  0.004  0.007  0.000  0.000  0.000  0.000  0.000  0.000  0.000  0.000  0.000  0.000  0.000  0.000  0.010
   14  0.000  0.000  0.001  0.006  0.000  0.000  0.000  0.000  0.000  0.000  0.000  0.000  0.000  0.000  0.000  0.000  0.007
   15  0.000  0.000  0.004  0.007  0.000  0.000  0.000  0.000  0.000  0.000  0.000  0.000  0.000  0.000  0.000  0.000  0.010
   16  0.000  0.000  0.004  0.007  0.000  0.000  0.000  0.000  0.000  0.000  0.000  0.000  0.000  0.000  0.000  0.000  0.010
   17  0.000  0.000  0.013  0.008  0.000  0.000  0.000  0.000  0.000  0.000  0.000  0.000  0.000  0.000  0.000  0.000  0.021
   18  0.000  0.000  0.004  0.007  0.000  0.000  0.000  0.000  0.000  0.000  0.000  0.000  0.000  0.000  0.000  0.000  0.010
   19  0.000  0.000  0.013  0.008  0.000  0.000  0.000  0.000  0.000  0.000  0.000  0.000  0.000  0.000  0.000  0.000  0.021
   20  0.000  0.000  0.001  0.006  0.000  0.000  0.000  0.000  0.000  0.000  0.000  0.000  0.000  0.000  0.000  0.000  0.007
   21  0.000  0.000  0.010  0.013  0.000  0.000  0.000  0.000  0.000  0.000  0.000  0.000  0.000  0.000  0.000  0.000  0.023
   22  0.000  0.000  0.004  0.007  0.000  0.000  0.000  0.000  0.000  0.000  0.000  0.000  0.000  0.000  0.000  0.000  0.010
   23  0.000  0.000  0.001  0.006  0.000  0.000  0.000  0.000  0.000  0.000  0.000  0.000  0.000  0.000  0.000  0.000  0.007
   24  0.000  0.000  0.010  0.013  0.000  0.000  0.000  0.000  0.000  0.000  0.000  0.000  0.000  0.000  0.000  0.000  0.023
   25  0.000  0.000  0.001  0.006  0.000  0.000  0.000  0.000  0.000  0.000  0.000  0.000  0.000  0.000  0.000  0.000  0.007
   26  0.000  0.000  0.017  0.007  0.000  0.000  0.000  0.000  0.000  0.000  0.000  0.000  0.000  0.000  0.000  0.000  0.024
   27  0.000  0.000  0.001  0.006  0.000  0.000  0.000  0.000  0.000  0.000  0.000  0.000  0.000  0.000  0.000  0.000  0.007
   28  0.000  0.000  0.013  0.008  0.000  0.000  0.000  0.000  0.000  0.000  0.000  0.000  0.000  0.000  0.000  0.000  0.021
   29  0.000  0.000  0.017  0.007  0.000  0.000  0.000  0.000  0.000  0.000  0.000  0.000  0.000  0.000  0.000  0.000  0.024
   30  0.000  0.000  0.001  0.006  0.000  0.000  0.000  0.000  0.000  0.000  0.000  0.000  0.000  0.000  0.000  0.000  0.007
   31  0.000  0.000  0.005  0.012  0.000  0.000  0.000  0.000  0.000  0.000  0.000  0.000  0.000  0.000  0.000  0.000  0.017
   32  0.000  0.000  0.005  0.012  0.000  0.000  0.000  0.000  0.000  0.000  0.000  0.000  0.000  0.000  0.000  0.000  0.017
   33  0.000  0.000  0.017  0.007  0.000  0.000  0.000  0.000  0.000  0.000  0.000  0.000  0.000  0.000  0.000  0.000  0.024
   34  0.000  0.000  0.013  0.008  0.000  0.000  0.000  0.000  0.000  0.000  0.000  0.000  0.000  0.000  0.000  0.000  0.021
   35  0.000  0.000  0.013  0.008  0.000  0.000  0.000  0.000  0.000  0.000  0.000  0.000  0.000  0.000  0.000  0.000  0.021
   36  0.000  0.000  0.013  0.008  0.000  0.000  0.000  0.000  0.000  0.000  0.000  0.000  0.000  0.000  0.000  0.000  0.021
   37  0.000  0.000  0.005  0.012  0.000  0.000  0.000  0.000  0.000  0.000  0.000  0.000  0.000  0.000  0.000  0.000  0.017
   38  0.000  0.000  0.017  0.007  0.000  0.000  0.000  0.000  0.000  0.000  0.000  0.000  0.000  0.000  0.000  0.000  0.024
   39  0.000  0.000  0.004  0.007  0.000  0.000  0.000  0.000  0.000  0.000  0.000  0.000  0.000  0.000  0.000  0.000  0.010
   40  0.000  0.000  0.017  0.007  0.000  0.000  0.000  0.000  0.000  0.000  0.000  0.000  0.000  0.000  0.000  0.000  0.024
   41  0.000  0.000  0.000  0.000  0.000  0.000  0.000  0.000  0.000  0.000  0.000  0.000  0.000  0.000  0.000  0.000  0.001
   42  0.000  0.000  0.000  0.000  0.000  0.000  0.000  0.000  0.000  0.000  0.000  0.000  0.000  0.000  0.000  0.000  0.001
   43  0.000  0.000  0.000  0.000  0.000  0.000  0.000  0.000  0.000  0.000  0.000  0.000  0.000  0.000  0.000  0.000  0.001
   44  0.000  0.000  0.000  0.000  0.000  0.000  0.000  0.000  0.000  0.000  0.000  0.000  0.000  0.000  0.000  0.000  0.001
   45  0.000  0.000  0.000  0.000  0.000  0.000  0.000  0.000  0.000  0.000  0.000  0.000  0.000  0.000  0.000  0.000  0.001
   46  0.000  0.000  0.000  0.000  0.000  0.000  0.000  0.000  0.000  0.000  0.000  0.000  0.000  0.000  0.000  0.000  0.001
   47  0.000  0.000  0.000  0.000  0.000  0.000  0.000  0.000  0.000  0.000  0.000  0.000  0.000  0.000  0.000  0.000  0.001
   48  0.000  0.000  0.000  0.000  0.000  0.000  0.000  0.000  0.000  0.000  0.000  0.000  0.000  0.000  0.000  0.000  0.001
tot    0.000  0.000  0.337  0.325  0.000  0.000  0.003  0.001  0.001  0.000  0.000  0.000  0.000  0.000  0.000  0.000  0.669
```

In LAK, on a 5×2×2 mesh, the highest filled level is at 0.2903 eV. The settings and the last cycles are below, and then, as a sample of VASP's projections, those of the highest filled band at the first k-point. The atoms are 40 Br, 8 Ta, in that order.

```
ENCUT = 500
ISMEAR = 0
SIGMA = 0.03
METAGGA = LAK
LORBIT = 1
RWIGS = 1.2 1.45

       N       E                     dE             d eps       ncg     rms          rms(c)
DAV:   8     0.100911337890E+04   -0.12966E-03   -0.19035E-04  4832   0.360E-02    0.168E-01
DAV:   9     0.100911335112E+04   -0.27779E-04   -0.59876E-05  3016   0.183E-02
   1 F= 0.10091134E+04 E0= 0.10091134E+04  d E =-.657062E-39

band   192 # energy    0.29031068 # occ.  2.00000000
ion      s     py     pz     px    dxy    dyz    dz2    dxz  x2-y2  fy3x2   fxyz   fyz2    fz3   fxz2   fzx2    fx3    tot
    1  0.000  0.000  0.017  0.007  0.000  0.000  0.000  0.000  0.000  0.000  0.000  0.000  0.000  0.000  0.000  0.000  0.024
    2  0.000  0.000  0.004  0.007  0.000  0.000  0.000  0.000  0.000  0.000  0.000  0.000  0.000  0.000  0.000  0.000  0.011
    3  0.000  0.000  0.001  0.006  0.000  0.000  0.000  0.000  0.000  0.000  0.000  0.000  0.000  0.000  0.000  0.000  0.007
    4  0.000  0.000  0.009  0.013  0.000  0.000  0.000  0.000  0.000  0.000  0.000  0.000  0.000  0.000  0.000  0.000  0.022
    5  0.000  0.000  0.013  0.008  0.000  0.000  0.000  0.000  0.000  0.000  0.000  0.000  0.000  0.000  0.000  0.000  0.021
    6  0.000  0.000  0.017  0.007  0.000  0.000  0.000  0.000  0.000  0.000  0.000  0.000  0.000  0.000  0.000  0.000  0.024
    7  0.000  0.000  0.005  0.012  0.000  0.000  0.000  0.000  0.000  0.000  0.000  0.000  0.000  0.000  0.000  0.000  0.017
    8  0.000  0.000  0.009  0.013  0.000  0.000  0.000  0.000  0.000  0.000  0.000  0.000  0.000  0.000  0.000  0.000  0.022
    9  0.000  0.000  0.017  0.007  0.000  0.000  0.000  0.000  0.000  0.000  0.000  0.000  0.000  0.000  0.000  0.000  0.024
   10  0.000  0.000  0.004  0.007  0.000  0.000  0.000  0.000  0.000  0.000  0.000  0.000  0.000  0.000  0.000  0.000  0.011
   11  0.000  0.000  0.013  0.008  0.000  0.000  0.000  0.000  0.000  0.000  0.000  0.000  0.000  0.000  0.000  0.000  0.021
   12  0.000  0.000  0.001  0.006  0.000  0.000  0.000  0.000  0.000  0.000  0.000  0.000  0.000  0.000  0.000  0.000  0.007
   13  0.000  0.000  0.004  0.007  0.000  0.000  0.000  0.000  0.000  0.000  0.000  0.000  0.000  0.000  0.000  0.000  0.011
   14  0.000  0.000  0.001  0.006  0.000  0.000  0.000  0.000  0.000  0.000  0.000  0.000  0.000  0.000  0.000  0.000  0.007
   15  0.000  0.000  0.004  0.007  0.000  0.000  0.000  0.000  0.000  0.000  0.000  0.000  0.000  0.000  0.000  0.000  0.011
   16  0.000  0.000  0.004  0.007  0.000  0.000  0.000  0.000  0.000  0.000  0.000  0.000  0.000  0.000  0.000  0.000  0.011
   17  0.000  0.000  0.013  0.008  0.000  0.000  0.000  0.000  0.000  0.000  0.000  0.000  0.000  0.000  0.000  0.000  0.021
   18  0.000  0.000  0.004  0.007  0.000  0.000  0.000  0.000  0.000  0.000  0.000  0.000  0.000  0.000  0.000  0.000  0.011
   19  0.000  0.000  0.013  0.008  0.000  0.000  0.000  0.000  0.000  0.000  0.000  0.000  0.000  0.000  0.000  0.000  0.021
   20  0.000  0.000  0.001  0.006  0.000  0.000  0.000  0.000  0.000  0.000  0.000  0.000  0.000  0.000  0.000  0.000  0.007
   21  0.000  0.000  0.009  0.013  0.000  0.000  0.000  0.000  0.000  0.000  0.000  0.000  0.000  0.000  0.000  0.000  0.022
   22  0.000  0.000  0.004  0.007  0.000  0.000  0.000  0.000  0.000  0.000  0.000  0.000  0.000  0.000  0.000  0.000  0.011
   23  0.000  0.000  0.001  0.006  0.000  0.000  0.000  0.000  0.000  0.000  0.000  0.000  0.000  0.000  0.000  0.000  0.007
   24  0.000  0.000  0.009  0.013  0.000  0.000  0.000  0.000  0.000  0.000  0.000  0.000  0.000  0.000  0.000  0.000  0.022
   25  0.000  0.000  0.001  0.006  0.000  0.000  0.000  0.000  0.000  0.000  0.000  0.000  0.000  0.000  0.000  0.000  0.007
   26  0.000  0.000  0.017  0.007  0.000  0.000  0.000  0.000  0.000  0.000  0.000  0.000  0.000  0.000  0.000  0.000  0.024
   27  0.000  0.000  0.001  0.006  0.000  0.000  0.000  0.000  0.000  0.000  0.000  0.000  0.000  0.000  0.000  0.000  0.007
   28  0.000  0.000  0.013  0.008  0.000  0.000  0.000  0.000  0.000  0.000  0.000  0.000  0.000  0.000  0.000  0.000  0.021
   29  0.000  0.000  0.017  0.007  0.000  0.000  0.000  0.000  0.000  0.000  0.000  0.000  0.000  0.000  0.000  0.000  0.024
   30  0.000  0.000  0.001  0.006  0.000  0.000  0.000  0.000  0.000  0.000  0.000  0.000  0.000  0.000  0.000  0.000  0.007
   31  0.000  0.000  0.005  0.012  0.000  0.000  0.000  0.000  0.000  0.000  0.000  0.000  0.000  0.000  0.000  0.000  0.017
   32  0.000  0.000  0.005  0.012  0.000  0.000  0.000  0.000  0.000  0.000  0.000  0.000  0.000  0.000  0.000  0.000  0.017
   33  0.000  0.000  0.017  0.007  0.000  0.000  0.000  0.000  0.000  0.000  0.000  0.000  0.000  0.000  0.000  0.000  0.024
   34  0.000  0.000  0.013  0.008  0.000  0.000  0.000  0.000  0.000  0.000  0.000  0.000  0.000  0.000  0.000  0.000  0.021
   35  0.000  0.000  0.013  0.008  0.000  0.000  0.000  0.000  0.000  0.000  0.000  0.000  0.000  0.000  0.000  0.000  0.021
   36  0.000  0.000  0.013  0.008  0.000  0.000  0.000  0.000  0.000  0.000  0.000  0.000  0.000  0.000  0.000  0.000  0.021
   37  0.000  0.000  0.005  0.012  0.000  0.000  0.000  0.000  0.000  0.000  0.000  0.000  0.000  0.000  0.000  0.000  0.017
   38  0.000  0.000  0.017  0.007  0.000  0.000  0.000  0.000  0.000  0.000  0.000  0.000  0.000  0.000  0.000  0.000  0.024
   39  0.000  0.000  0.004  0.007  0.000  0.000  0.000  0.000  0.000  0.000  0.000  0.000  0.000  0.000  0.000  0.000  0.011
   40  0.000  0.000  0.017  0.007  0.000  0.000  0.000  0.000  0.000  0.000  0.000  0.000  0.000  0.000  0.000  0.000  0.024
   41  0.000  0.000  0.000  0.000  0.000  0.000  0.000  0.000  0.000  0.000  0.000  0.000  0.000  0.000  0.000  0.000  0.001
   42  0.000  0.000  0.000  0.000  0.000  0.000  0.000  0.000  0.000  0.000  0.000  0.000  0.000  0.000  0.000  0.000  0.001
   43  0.000  0.000  0.000  0.000  0.000  0.000  0.000  0.000  0.000  0.000  0.000  0.000  0.000  0.000  0.000  0.000  0.001
   44  0.000  0.000  0.000  0.000  0.000  0.000  0.000  0.000  0.000  0.000  0.000  0.000  0.000  0.000  0.000  0.000  0.001
   45  0.000  0.000  0.000  0.000  0.000  0.000  0.000  0.000  0.000  0.000  0.000  0.000  0.000  0.000  0.000  0.000  0.001
   46  0.000  0.000  0.000  0.000  0.000  0.000  0.000  0.000  0.000  0.000  0.000  0.000  0.000  0.000  0.000  0.000  0.001
   47  0.000  0.000  0.000  0.000  0.000  0.000  0.000  0.000  0.000  0.000  0.000  0.000  0.000  0.000  0.000  0.000  0.001
   48  0.000  0.000  0.000  0.000  0.000  0.000  0.000  0.000  0.000  0.000  0.000  0.000  0.000  0.000  0.000  0.000  0.001
tot    0.000  0.000  0.337  0.322  0.000  0.000  0.003  0.001  0.001  0.000  0.000  0.000  0.000  0.000  0.000  0.000  0.666
```

The filled states of r²SCAN, per eV and atom, summed from VASP's projections with a Gaussian of standard deviation 0.15 eV, and the two spectra in barns per eV and atom, are below. Rows with next to no filled states are left out.

| Binding energy (eV) | Br s | Br p | Br d | Ta s | Ta p | Ta d | Ta f | At 1.5 keV | At 6 keV |
| --- | --- | --- | --- | --- | --- | --- | --- | --- | --- |
| -0.4 | 0.000 | 0.001 | 0.000 | 0.000 | 0.000 | 0.000 | 0.000 | 35.3 | 0.96 |
| -0.2 | 0.000 | 0.027 | 0.000 | 0.000 | 0.000 | 0.000 | 0.000 | 169 | 4.59 |
| 0.0 | 0.000 | 0.266 | 0.000 | 0.000 | 0.000 | 0.002 | 0.002 | 494 | 13.4 |
| 0.2 | 0.000 | 0.847 | 0.000 | 0.000 | 0.002 | 0.008 | 0.006 | 920 | 25.1 |
| 0.4 | 0.001 | 1.068 | 0.000 | 0.000 | 0.003 | 0.015 | 0.009 | 1180 | 32.3 |
| 0.6 | 0.001 | 0.934 | 0.000 | 0.000 | 0.004 | 0.018 | 0.009 | 1190 | 32.5 |
| 0.8 | 0.002 | 0.800 | 0.000 | 0.000 | 0.004 | 0.018 | 0.009 | 1060 | 29.1 |
| 1.0 | 0.002 | 0.682 | 0.000 | 0.000 | 0.005 | 0.016 | 0.008 | 933 | 25.7 |
| 1.2 | 0.002 | 0.612 | 0.000 | 0.000 | 0.005 | 0.018 | 0.006 | 856 | 23.8 |
| 1.4 | 0.003 | 0.579 | 0.001 | 0.000 | 0.009 | 0.028 | 0.006 | 853 | 24.1 |
| 1.6 | 0.004 | 0.643 | 0.001 | 0.000 | 0.021 | 0.056 | 0.006 | 889 | 25.5 |
| 1.8 | 0.005 | 0.645 | 0.002 | 0.000 | 0.029 | 0.063 | 0.005 | 868 | 25.3 |
| 2.0 | 0.004 | 0.442 | 0.002 | 0.001 | 0.021 | 0.051 | 0.002 | 794 | 23.4 |
| 2.2 | 0.006 | 0.470 | 0.003 | 0.001 | 0.021 | 0.075 | 0.001 | 771 | 22.8 |
| 2.4 | 0.008 | 0.504 | 0.003 | 0.002 | 0.023 | 0.088 | 0.001 | 793 | 23.6 |
| 2.6 | 0.007 | 0.462 | 0.003 | 0.003 | 0.021 | 0.088 | 0.001 | 823 | 24.5 |
| 2.8 | 0.008 | 0.498 | 0.003 | 0.003 | 0.023 | 0.106 | 0.001 | 908 | 27.1 |
| 3.0 | 0.011 | 0.602 | 0.003 | 0.005 | 0.025 | 0.144 | 0.001 | 1060 | 31.5 |
| 3.2 | 0.013 | 0.688 | 0.004 | 0.007 | 0.023 | 0.210 | 0.001 | 1190 | 35.4 |
| 3.4 | 0.014 | 0.698 | 0.005 | 0.009 | 0.016 | 0.259 | 0.001 | 1180 | 34.8 |
| 3.6 | 0.008 | 0.494 | 0.004 | 0.007 | 0.008 | 0.202 | 0.000 | 955 | 28.2 |
| 3.8 | 0.004 | 0.280 | 0.003 | 0.006 | 0.002 | 0.128 | 0.000 | 656 | 19.7 |
| 4.0 | 0.009 | 0.183 | 0.001 | 0.026 | 0.001 | 0.047 | 0.000 | 445 | 14.2 |
| 4.2 | 0.015 | 0.195 | 0.001 | 0.049 | 0.000 | 0.013 | 0.000 | 360 | 12.5 |
| 4.4 | 0.015 | 0.223 | 0.002 | 0.063 | 0.000 | 0.011 | 0.000 | 313 | 11.3 |
| 4.6 | 0.009 | 0.142 | 0.001 | 0.041 | 0.000 | 0.008 | 0.000 | 217 | 7.93 |
| 4.8 | 0.001 | 0.023 | 0.000 | 0.007 | 0.000 | 0.001 | 0.000 | 98.3 | 3.59 |
| 5.0 | 0.000 | 0.001 | 0.000 | 0.000 | 0.000 | 0.000 | 0.000 | 26.4 | 0.963 |
| 13.2 | 0.001 | 0.000 | 0.000 | 0.000 | 0.000 | 0.000 | 0.000 | 60.8 | 3.66 |
| 13.4 | 0.047 | 0.000 | 0.000 | 0.000 | 0.001 | 0.000 | 0.000 | 267 | 16.1 |
| 13.6 | 0.397 | 0.001 | 0.000 | 0.000 | 0.006 | 0.002 | 0.001 | 716 | 42.9 |
| 13.8 | 0.992 | 0.003 | 0.000 | 0.002 | 0.012 | 0.014 | 0.002 | 1250 | 75 |
| 14.0 | 1.100 | 0.003 | 0.000 | 0.003 | 0.008 | 0.026 | 0.001 | 1630 | 97.1 |
| 14.2 | 1.313 | 0.003 | 0.000 | 0.002 | 0.014 | 0.023 | 0.002 | 1730 | 104 |
| 14.4 | 1.173 | 0.003 | 0.000 | 0.006 | 0.013 | 0.018 | 0.002 | 1490 | 89 |
| 14.6 | 0.504 | 0.002 | 0.000 | 0.010 | 0.004 | 0.004 | 0.001 | 992 | 59.6 |
| 14.8 | 0.338 | 0.002 | 0.000 | 0.012 | 0.001 | 0.001 | 0.000 | 593 | 35.7 |
| 15.0 | 0.252 | 0.002 | 0.000 | 0.010 | 0.000 | 0.000 | 0.000 | 345 | 20.9 |
| 15.2 | 0.054 | 0.000 | 0.000 | 0.002 | 0.000 | 0.000 | 0.000 | 159 | 9.61 |
| 15.4 | 0.003 | 0.000 | 0.000 | 0.000 | 0.000 | 0.000 | 0.000 | 46.7 | 2.82 |

The peaks at 1.5 keV are below. A peak's place in LAK is the energy that has the same share of the electrons above it.

| Phase | Binding energy (eV) | In LAK (eV) | Height (b/eV per atom) | Made of |
| --- | --- | --- | --- | --- |
| TaBr5 | 0.5 ± <0.1 | 0.5 | 1210 | Br p 97% |
| TaBr5 | 3.3 ± <0.1 | 3.3 | 1210 | Br p 67%, Ta d 29% |
| TaBr5 | 14.2 ± <0.1 | 14.2 | 1730 | Br s 97% |

### TaSeBr9, a competing phase

In r²SCAN, on a 4×3×3 mesh, the highest filled level is at -0.2325 eV. The settings and the last cycles are below, and then, as a sample of VASP's projections, those of the highest filled band at the first k-point. The atoms are 2 Se, 18 Br, 2 Ta, in that order.

```
ENCUT = 500
ISMEAR = 0
SIGMA = 0.03
METAGGA = R2SCAN
LORBIT = 1
RWIGS = 1.2 1.2 1.45

       N       E                     dE             d eps       ncg     rms          rms(c)
DAV:   7    -0.384157829584E+03    0.77224E-05   -0.28304E-04  3104   0.499E-02    0.315E-02
DAV:   8    -0.384157828681E+03    0.90338E-06   -0.32810E-05  1912   0.161E-02
   1 F= -.38415783E+03 E0= -.38415783E+03  d E =-.134571E-36

band    82 # energy   -0.38035820 # occ.  2.00000000
ion      s     py     pz     px    dxy    dyz    dz2    dxz  x2-y2  fy3x2   fxyz   fyz2    fz3   fxz2   fzx2    fx3    tot
    1  0.000  0.000  0.000  0.000  0.000  0.000  0.000  0.000  0.000  0.000  0.000  0.000  0.000  0.000  0.000  0.000  0.001
    2  0.000  0.000  0.000  0.000  0.000  0.000  0.000  0.000  0.000  0.000  0.000  0.000  0.000  0.000  0.000  0.000  0.001
    3  0.000  0.049  0.020  0.008  0.000  0.000  0.000  0.000  0.000  0.000  0.000  0.000  0.000  0.000  0.000  0.000  0.076
    4  0.000  0.049  0.020  0.008  0.000  0.000  0.000  0.000  0.000  0.000  0.000  0.000  0.000  0.000  0.000  0.000  0.076
    5  0.000  0.049  0.020  0.008  0.000  0.000  0.000  0.000  0.000  0.000  0.000  0.000  0.000  0.000  0.000  0.000  0.076
    6  0.000  0.049  0.020  0.008  0.000  0.000  0.000  0.000  0.000  0.000  0.000  0.000  0.000  0.000  0.000  0.000  0.076
    7  0.000  0.003  0.000  0.000  0.000  0.000  0.000  0.000  0.000  0.000  0.000  0.000  0.000  0.000  0.000  0.000  0.003
    8  0.000  0.003  0.000  0.000  0.000  0.000  0.000  0.000  0.000  0.000  0.000  0.000  0.000  0.000  0.000  0.000  0.003
    9  0.000  0.033  0.000  0.000  0.000  0.000  0.000  0.000  0.000  0.000  0.000  0.000  0.000  0.000  0.000  0.000  0.033
   10  0.000  0.033  0.000  0.000  0.000  0.000  0.000  0.000  0.000  0.000  0.000  0.000  0.000  0.000  0.000  0.000  0.033
   11  0.000  0.004  0.000  0.000  0.000  0.000  0.000  0.000  0.000  0.000  0.000  0.000  0.000  0.000  0.000  0.000  0.004
   12  0.000  0.004  0.000  0.000  0.000  0.000  0.000  0.000  0.000  0.000  0.000  0.000  0.000  0.000  0.000  0.000  0.004
   13  0.000  0.015  0.024  0.006  0.000  0.000  0.000  0.000  0.000  0.000  0.000  0.000  0.000  0.000  0.000  0.000  0.045
   14  0.000  0.015  0.024  0.006  0.000  0.000  0.000  0.000  0.000  0.000  0.000  0.000  0.000  0.000  0.000  0.000  0.045
   15  0.000  0.015  0.024  0.006  0.000  0.000  0.000  0.000  0.000  0.000  0.000  0.000  0.000  0.000  0.000  0.000  0.045
   16  0.000  0.015  0.024  0.006  0.000  0.000  0.000  0.000  0.000  0.000  0.000  0.000  0.000  0.000  0.000  0.000  0.045
   17  0.000  0.003  0.019  0.001  0.000  0.000  0.000  0.000  0.000  0.000  0.000  0.000  0.000  0.000  0.000  0.000  0.023
   18  0.000  0.003  0.019  0.001  0.000  0.000  0.000  0.000  0.000  0.000  0.000  0.000  0.000  0.000  0.000  0.000  0.023
   19  0.000  0.003  0.019  0.001  0.000  0.000  0.000  0.000  0.000  0.000  0.000  0.000  0.000  0.000  0.000  0.000  0.023
   20  0.000  0.003  0.019  0.001  0.000  0.000  0.000  0.000  0.000  0.000  0.000  0.000  0.000  0.000  0.000  0.000  0.023
   21  0.000  0.000  0.000  0.000  0.000  0.000  0.000  0.000  0.000  0.000  0.000  0.000  0.000  0.000  0.000  0.000  0.001
   22  0.000  0.000  0.000  0.000  0.000  0.000  0.000  0.000  0.000  0.000  0.000  0.000  0.000  0.000  0.000  0.000  0.001
tot    0.000  0.346  0.249  0.059  0.001  0.001  0.000  0.000  0.000  0.000  0.000  0.000  0.000  0.000  0.000  0.000  0.657
```

In LAK, on a 4×3×3 mesh, the highest filled level is at -0.1742 eV. The settings and the last cycles are below, and then, as a sample of VASP's projections, those of the highest filled band at the first k-point. The atoms are 2 Se, 18 Br, 2 Ta, in that order.

```
ENCUT = 500
ISMEAR = 0
SIGMA = 0.03
METAGGA = LAK
LORBIT = 1
RWIGS = 1.2 1.2 1.45

       N       E                     dE             d eps       ncg     rms          rms(c)
DAV:   9     0.420903443193E+03   -0.26882E-04   -0.30824E-04  3306   0.642E-02    0.242E-01
DAV:  10     0.420903425930E+03   -0.17263E-04   -0.53184E-05  2176   0.305E-02
   1 F= 0.42090343E+03 E0= 0.42090343E+03  d E =-.103851E-35

band    82 # energy   -0.32555958 # occ.  2.00000000
ion      s     py     pz     px    dxy    dyz    dz2    dxz  x2-y2  fy3x2   fxyz   fyz2    fz3   fxz2   fzx2    fx3    tot
    1  0.000  0.000  0.000  0.000  0.000  0.000  0.000  0.000  0.000  0.000  0.000  0.000  0.000  0.000  0.000  0.000  0.001
    2  0.000  0.000  0.000  0.000  0.000  0.000  0.000  0.000  0.000  0.000  0.000  0.000  0.000  0.000  0.000  0.000  0.001
    3  0.000  0.045  0.022  0.007  0.000  0.000  0.000  0.000  0.000  0.000  0.000  0.000  0.000  0.000  0.000  0.000  0.074
    4  0.000  0.045  0.022  0.007  0.000  0.000  0.000  0.000  0.000  0.000  0.000  0.000  0.000  0.000  0.000  0.000  0.074
    5  0.000  0.045  0.022  0.007  0.000  0.000  0.000  0.000  0.000  0.000  0.000  0.000  0.000  0.000  0.000  0.000  0.074
    6  0.000  0.045  0.022  0.007  0.000  0.000  0.000  0.000  0.000  0.000  0.000  0.000  0.000  0.000  0.000  0.000  0.074
    7  0.000  0.005  0.000  0.000  0.000  0.000  0.000  0.000  0.000  0.000  0.000  0.000  0.000  0.000  0.000  0.000  0.005
    8  0.000  0.005  0.000  0.000  0.000  0.000  0.000  0.000  0.000  0.000  0.000  0.000  0.000  0.000  0.000  0.000  0.005
    9  0.000  0.028  0.000  0.000  0.000  0.000  0.000  0.000  0.000  0.000  0.000  0.000  0.000  0.000  0.000  0.000  0.028
   10  0.000  0.028  0.000  0.000  0.000  0.000  0.000  0.000  0.000  0.000  0.000  0.000  0.000  0.000  0.000  0.000  0.028
   11  0.000  0.004  0.000  0.000  0.000  0.000  0.000  0.000  0.000  0.000  0.000  0.000  0.000  0.000  0.000  0.000  0.004
   12  0.000  0.004  0.000  0.000  0.000  0.000  0.000  0.000  0.000  0.000  0.000  0.000  0.000  0.000  0.000  0.000  0.004
   13  0.000  0.018  0.026  0.006  0.000  0.000  0.000  0.000  0.000  0.000  0.000  0.000  0.000  0.000  0.000  0.000  0.050
   14  0.000  0.018  0.026  0.006  0.000  0.000  0.000  0.000  0.000  0.000  0.000  0.000  0.000  0.000  0.000  0.000  0.050
   15  0.000  0.018  0.026  0.006  0.000  0.000  0.000  0.000  0.000  0.000  0.000  0.000  0.000  0.000  0.000  0.000  0.050
   16  0.000  0.018  0.026  0.006  0.000  0.000  0.000  0.000  0.000  0.000  0.000  0.000  0.000  0.000  0.000  0.000  0.050
   17  0.000  0.002  0.018  0.001  0.000  0.000  0.000  0.000  0.000  0.000  0.000  0.000  0.000  0.000  0.000  0.000  0.021
   18  0.000  0.002  0.018  0.001  0.000  0.000  0.000  0.000  0.000  0.000  0.000  0.000  0.000  0.000  0.000  0.000  0.021
   19  0.000  0.002  0.018  0.001  0.000  0.000  0.000  0.000  0.000  0.000  0.000  0.000  0.000  0.000  0.000  0.000  0.021
   20  0.000  0.002  0.018  0.001  0.000  0.000  0.000  0.000  0.000  0.000  0.000  0.000  0.000  0.000  0.000  0.000  0.021
   21  0.000  0.000  0.000  0.000  0.000  0.000  0.000  0.000  0.000  0.000  0.000  0.000  0.000  0.000  0.000  0.000  0.001
   22  0.000  0.000  0.000  0.000  0.000  0.000  0.000  0.000  0.000  0.000  0.000  0.000  0.000  0.000  0.000  0.000  0.001
tot    0.000  0.336  0.262  0.053  0.001  0.001  0.000  0.000  0.000  0.000  0.000  0.000  0.000  0.000  0.000  0.000  0.654
```

The filled states of r²SCAN, per eV and atom, summed from VASP's projections with a Gaussian of standard deviation 0.15 eV, and the two spectra in barns per eV and atom, are below. Rows with next to no filled states are left out.

| Binding energy (eV) | Se s | Se p | Se d | Br s | Br p | Br d | Ta s | Ta p | Ta d | Ta f | At 1.5 keV | At 6 keV |
| --- | --- | --- | --- | --- | --- | --- | --- | --- | --- | --- | --- | --- |
| -0.4 | 0.000 | 0.000 | 0.000 | 0.000 | 0.002 | 0.000 | 0.000 | 0.000 | 0.000 | 0.000 | 45.4 | 1.24 |
| -0.2 | 0.000 | 0.000 | 0.000 | 0.000 | 0.045 | 0.000 | 0.000 | 0.000 | 0.000 | 0.000 | 195 | 5.33 |
| 0.0 | 0.002 | 0.001 | 0.000 | 0.000 | 0.319 | 0.000 | 0.000 | 0.000 | 0.001 | 0.001 | 529 | 14.5 |
| 0.2 | 0.009 | 0.005 | 0.001 | 0.001 | 0.843 | 0.000 | 0.000 | 0.001 | 0.003 | 0.003 | 959 | 26.4 |
| 0.4 | 0.013 | 0.008 | 0.002 | 0.001 | 1.080 | 0.000 | 0.000 | 0.002 | 0.006 | 0.006 | 1270 | 35 |
| 0.6 | 0.008 | 0.006 | 0.002 | 0.001 | 1.081 | 0.001 | 0.000 | 0.004 | 0.008 | 0.007 | 1380 | 38 |
| 0.8 | 0.005 | 0.007 | 0.002 | 0.002 | 1.100 | 0.001 | 0.000 | 0.005 | 0.010 | 0.007 | 1350 | 37.3 |
| 1.0 | 0.005 | 0.007 | 0.004 | 0.002 | 0.924 | 0.001 | 0.000 | 0.005 | 0.013 | 0.005 | 1240 | 34.1 |
| 1.2 | 0.006 | 0.008 | 0.007 | 0.003 | 0.833 | 0.001 | 0.000 | 0.005 | 0.015 | 0.004 | 1080 | 29.9 |
| 1.4 | 0.004 | 0.006 | 0.006 | 0.003 | 0.664 | 0.001 | 0.000 | 0.004 | 0.014 | 0.003 | 904 | 25.1 |
| 1.6 | 0.002 | 0.004 | 0.005 | 0.003 | 0.518 | 0.001 | 0.000 | 0.005 | 0.015 | 0.002 | 753 | 21.1 |
| 1.8 | 0.001 | 0.004 | 0.005 | 0.003 | 0.469 | 0.001 | 0.000 | 0.007 | 0.017 | 0.001 | 664 | 18.8 |
| 2.0 | 0.002 | 0.005 | 0.003 | 0.003 | 0.396 | 0.002 | 0.000 | 0.015 | 0.023 | 0.001 | 655 | 19 |
| 2.2 | 0.002 | 0.006 | 0.002 | 0.005 | 0.473 | 0.003 | 0.001 | 0.025 | 0.040 | 0.001 | 734 | 21.6 |
| 2.4 | 0.002 | 0.007 | 0.002 | 0.007 | 0.573 | 0.003 | 0.001 | 0.028 | 0.062 | 0.001 | 835 | 24.6 |
| 2.6 | 0.002 | 0.007 | 0.002 | 0.007 | 0.598 | 0.004 | 0.001 | 0.022 | 0.089 | 0.001 | 856 | 25.1 |
| 2.8 | 0.001 | 0.004 | 0.002 | 0.005 | 0.464 | 0.003 | 0.001 | 0.011 | 0.094 | 0.000 | 776 | 22.6 |
| 3.0 | 0.000 | 0.002 | 0.001 | 0.005 | 0.310 | 0.003 | 0.001 | 0.004 | 0.107 | 0.000 | 694 | 20.2 |
| 3.2 | 0.000 | 0.001 | 0.000 | 0.008 | 0.354 | 0.004 | 0.001 | 0.002 | 0.179 | 0.000 | 642 | 18.7 |
| 3.4 | 0.000 | 0.001 | 0.000 | 0.006 | 0.277 | 0.003 | 0.000 | 0.002 | 0.145 | 0.000 | 501 | 14.7 |
| 3.6 | 0.000 | 0.000 | 0.000 | 0.002 | 0.072 | 0.001 | 0.001 | 0.001 | 0.035 | 0.000 | 298 | 9.06 |
| 3.8 | 0.000 | 0.000 | 0.000 | 0.005 | 0.061 | 0.001 | 0.017 | 0.000 | 0.003 | 0.000 | 204 | 7 |
| 4.0 | 0.000 | 0.001 | 0.000 | 0.015 | 0.181 | 0.002 | 0.055 | 0.000 | 0.001 | 0.000 | 211 | 7.78 |
| 4.2 | 0.000 | 0.001 | 0.000 | 0.010 | 0.126 | 0.001 | 0.038 | 0.000 | 0.001 | 0.000 | 187 | 6.86 |
| 4.4 | 0.000 | 0.005 | 0.000 | 0.002 | 0.025 | 0.000 | 0.006 | 0.000 | 0.000 | 0.000 | 163 | 5.4 |
| 4.6 | 0.001 | 0.061 | 0.000 | 0.006 | 0.067 | 0.002 | 0.000 | 0.000 | 0.003 | 0.000 | 260 | 7.68 |
| 4.8 | 0.002 | 0.176 | 0.001 | 0.019 | 0.202 | 0.005 | 0.000 | 0.000 | 0.006 | 0.000 | 449 | 12.9 |
| 5.0 | 0.001 | 0.261 | 0.003 | 0.030 | 0.320 | 0.007 | 0.000 | 0.000 | 0.004 | 0.000 | 536 | 15.4 |
| 5.2 | 0.000 | 0.150 | 0.002 | 0.018 | 0.188 | 0.004 | 0.000 | 0.000 | 0.002 | 0.000 | 399 | 11.4 |
| 5.4 | 0.000 | 0.018 | 0.000 | 0.002 | 0.023 | 0.001 | 0.000 | 0.000 | 0.000 | 0.000 | 175 | 5.03 |
| 5.6 | 0.000 | 0.000 | 0.000 | 0.000 | 0.001 | 0.000 | 0.000 | 0.000 | 0.000 | 0.000 | 43.9 | 1.26 |
| 11.6 | 0.009 | 0.000 | 0.000 | 0.012 | 0.001 | 0.000 | 0.000 | 0.000 | 0.000 | 0.000 | 112 | 6.6 |
| 11.8 | 0.089 | 0.000 | 0.000 | 0.110 | 0.007 | 0.001 | 0.000 | 0.000 | 0.000 | 0.000 | 250 | 14.7 |
| 12.0 | 0.155 | 0.000 | 0.000 | 0.190 | 0.012 | 0.001 | 0.000 | 0.000 | 0.000 | 0.000 | 304 | 17.9 |
| 12.2 | 0.050 | 0.000 | 0.000 | 0.061 | 0.004 | 0.000 | 0.000 | 0.000 | 0.000 | 0.000 | 202 | 11.9 |
| 12.4 | 0.003 | 0.000 | 0.000 | 0.004 | 0.000 | 0.000 | 0.000 | 0.000 | 0.000 | 0.000 | 73.4 | 4.32 |
| 13.2 | 0.000 | 0.000 | 0.000 | 0.001 | 0.000 | 0.000 | 0.000 | 0.000 | 0.000 | 0.000 | 60.5 | 3.63 |
| 13.4 | 0.000 | 0.000 | 0.000 | 0.034 | 0.000 | 0.000 | 0.000 | 0.000 | 0.000 | 0.000 | 294 | 17.6 |
| 13.6 | 0.000 | 0.000 | 0.000 | 0.424 | 0.001 | 0.000 | 0.000 | 0.003 | 0.004 | 0.001 | 831 | 49.8 |
| 13.8 | 0.001 | 0.001 | 0.000 | 1.264 | 0.003 | 0.000 | 0.000 | 0.011 | 0.014 | 0.002 | 1410 | 84.3 |
| 14.0 | 0.001 | 0.002 | 0.000 | 1.269 | 0.003 | 0.000 | 0.000 | 0.012 | 0.021 | 0.002 | 1530 | 91.5 |
| 14.2 | 0.000 | 0.005 | 0.001 | 0.589 | 0.002 | 0.000 | 0.002 | 0.004 | 0.008 | 0.001 | 1300 | 77.6 |
| 14.4 | 0.000 | 0.017 | 0.003 | 0.853 | 0.005 | 0.000 | 0.009 | 0.000 | 0.001 | 0.000 | 1130 | 67.2 |
| 14.6 | 0.000 | 0.014 | 0.002 | 0.763 | 0.005 | 0.000 | 0.010 | 0.000 | 0.000 | 0.000 | 878 | 52.5 |
| 14.8 | 0.000 | 0.003 | 0.000 | 0.166 | 0.001 | 0.000 | 0.003 | 0.000 | 0.000 | 0.000 | 457 | 27.3 |
| 15.0 | 0.000 | 0.000 | 0.000 | 0.008 | 0.000 | 0.000 | 0.000 | 0.000 | 0.000 | 0.000 | 140 | 8.37 |
| 16.2 | 0.003 | 0.000 | 0.000 | 0.003 | 0.000 | 0.000 | 0.000 | 0.000 | 0.000 | 0.000 | 72.4 | 4.25 |
| 16.4 | 0.055 | 0.001 | 0.000 | 0.058 | 0.004 | 0.001 | 0.000 | 0.000 | 0.000 | 0.000 | 193 | 11.3 |
| 16.6 | 0.159 | 0.003 | 0.000 | 0.165 | 0.011 | 0.002 | 0.000 | 0.000 | 0.000 | 0.000 | 279 | 16.4 |
| 16.8 | 0.078 | 0.002 | 0.000 | 0.081 | 0.005 | 0.001 | 0.000 | 0.000 | 0.000 | 0.000 | 218 | 12.8 |
| 17.0 | 0.007 | 0.000 | 0.000 | 0.007 | 0.000 | 0.000 | 0.000 | 0.000 | 0.000 | 0.000 | 92.1 | 5.4 |

The peaks at 1.5 keV are below. A peak's place in LAK is the energy that has the same share of the electrons above it.

| Phase | Binding energy (eV) | In LAK (eV) | Height (b/eV per atom) | Made of |
| --- | --- | --- | --- | --- |
| TaSeBr9 | 0.7 ± <0.1 | 0.7 | 1380 | Br p 97% |
| TaSeBr9 | 2.5 ± <0.1 | 2.5 | 860 | Br p 80%, Ta d 14% |
| TaSeBr9 | 5.0 ± <0.1 | 5.0 | 536 | Br p 53%, Se p 40% |
| TaSeBr9 | 12.0 ± 0.1 | 11.9 | 304 | Br s 56%, Se s 41% |
| TaSeBr9 | 13.9 ± <0.1 | 13.9 | 1540 | Br s 97% |
| TaSeBr9 | 16.6 ± <0.1 | 16.6 | 279 | Br s 51%, Se s 45% |

### LuBr3, a competing phase

In r²SCAN, on a 4×5×5 mesh, the highest filled level is at -1.1029 eV. The settings and the last cycles are below, and then, as a sample of VASP's projections, those of the highest filled band at the first k-point. The atoms are 6 Br, 2 Lu, in that order.

```
ENCUT = 500
ISMEAR = 0
SIGMA = 0.03
METAGGA = R2SCAN
LORBIT = 1
RWIGS = 1.2 1.45

       N       E                     dE             d eps       ncg     rms          rms(c)
DAV:   7    -0.172408861607E+03   -0.63614E-04   -0.33357E-05  4056   0.431E-02    0.685E-03
DAV:   8    -0.172408868722E+03   -0.71143E-05   -0.13796E-05  2728   0.648E-02
   1 F= -.17240887E+03 E0= -.17240887E+03  d E =-.400486E-17

band    46 # energy   -1.10294624 # occ.  2.00000000
ion      s     py     pz     px    dxy    dyz    dz2    dxz  x2-y2  fy3x2   fxyz   fyz2    fz3   fxz2   fzx2    fx3    tot
    1  0.000  0.001  0.115  0.000  0.000  0.000  0.000  0.000  0.000  0.000  0.000  0.000  0.000  0.000  0.000  0.000  0.116
    2  0.000  0.001  0.115  0.000  0.000  0.000  0.000  0.000  0.000  0.000  0.000  0.000  0.000  0.000  0.000  0.000  0.116
    3  0.000  0.000  0.085  0.004  0.000  0.000  0.000  0.000  0.000  0.000  0.000  0.000  0.000  0.000  0.000  0.000  0.089
    4  0.000  0.000  0.085  0.004  0.000  0.000  0.000  0.000  0.000  0.000  0.000  0.000  0.000  0.000  0.000  0.000  0.089
    5  0.000  0.001  0.115  0.000  0.000  0.000  0.000  0.000  0.000  0.000  0.000  0.000  0.000  0.000  0.000  0.000  0.116
    6  0.000  0.001  0.115  0.000  0.000  0.000  0.000  0.000  0.000  0.000  0.000  0.000  0.000  0.000  0.000  0.000  0.116
    7  0.000  0.000  0.002  0.000  0.000  0.000  0.000  0.000  0.000  0.000  0.000  0.000  0.005  0.000  0.000  0.008  0.015
    8  0.000  0.000  0.002  0.000  0.000  0.000  0.000  0.000  0.000  0.000  0.000  0.000  0.005  0.000  0.000  0.008  0.015
tot    0.001  0.004  0.631  0.008  0.000  0.000  0.000  0.000  0.000  0.000  0.000  0.000  0.011  0.000  0.000  0.015  0.671
```

In LAK, on a 4×5×5 mesh, the highest filled level is at -1.0780 eV. The settings and the last cycles are below, and then, as a sample of VASP's projections, those of the highest filled band at the first k-point. The atoms are 6 Br, 2 Lu, in that order.

```
ENCUT = 500
ISMEAR = 0
SIGMA = 0.03
METAGGA = LAK
LORBIT = 1
RWIGS = 1.2 1.45

       N       E                     dE             d eps       ncg     rms          rms(c)
DAV:   7     0.197016404078E+03   -0.10014E-03   -0.91340E-05  4754   0.659E-02    0.670E-03
DAV:   8     0.197016401019E+03   -0.30593E-05   -0.60852E-06  2480   0.407E-02
   1 F= 0.19701640E+03 E0= 0.19701640E+03  d E =-.202682E-52

band    46 # energy   -1.07795685 # occ.  2.00000000
ion      s     py     pz     px    dxy    dyz    dz2    dxz  x2-y2  fy3x2   fxyz   fyz2    fz3   fxz2   fzx2    fx3    tot
    1  0.000  0.001  0.114  0.000  0.000  0.000  0.000  0.000  0.000  0.000  0.000  0.000  0.000  0.000  0.000  0.000  0.116
    2  0.000  0.001  0.114  0.000  0.000  0.000  0.000  0.000  0.000  0.000  0.000  0.000  0.000  0.000  0.000  0.000  0.116
    3  0.000  0.000  0.083  0.004  0.000  0.000  0.000  0.000  0.000  0.000  0.000  0.000  0.000  0.000  0.000  0.000  0.088
    4  0.000  0.000  0.083  0.004  0.000  0.000  0.000  0.000  0.000  0.000  0.000  0.000  0.000  0.000  0.000  0.000  0.088
    5  0.000  0.001  0.114  0.000  0.000  0.000  0.000  0.000  0.000  0.000  0.000  0.000  0.000  0.000  0.000  0.000  0.116
    6  0.000  0.001  0.114  0.000  0.000  0.000  0.000  0.000  0.000  0.000  0.000  0.000  0.000  0.000  0.000  0.000  0.116
    7  0.000  0.000  0.002  0.000  0.000  0.000  0.000  0.000  0.000  0.000  0.000  0.000  0.005  0.000  0.000  0.008  0.015
    8  0.000  0.000  0.002  0.000  0.000  0.000  0.000  0.000  0.000  0.000  0.000  0.000  0.005  0.000  0.000  0.008  0.015
tot    0.001  0.004  0.626  0.009  0.000  0.000  0.001  0.000  0.000  0.000  0.000  0.000  0.011  0.000  0.000  0.015  0.667
```

The filled states of r²SCAN, per eV and atom, summed from VASP's projections with a Gaussian of standard deviation 0.15 eV, and the two spectra in barns per eV and atom, are below. Rows with next to no filled states are left out.

| Binding energy (eV) | Br s | Br p | Br d | Lu s | Lu p | Lu d | Lu f | At 1.5 keV | At 6 keV |
| --- | --- | --- | --- | --- | --- | --- | --- | --- | --- |
| -0.2 | 0.000 | 0.023 | 0.000 | 0.000 | 0.000 | 0.000 | 0.001 | 160 | 3.97 |
| 0.0 | 0.000 | 0.209 | 0.000 | 0.000 | 0.001 | 0.002 | 0.006 | 494 | 12.3 |
| 0.2 | 0.001 | 0.725 | 0.001 | 0.000 | 0.005 | 0.009 | 0.018 | 1000 | 25.1 |
| 0.4 | 0.002 | 1.146 | 0.001 | 0.001 | 0.009 | 0.017 | 0.027 | 1430 | 35.9 |
| 0.6 | 0.003 | 1.130 | 0.002 | 0.001 | 0.013 | 0.021 | 0.030 | 1580 | 39.8 |
| 0.8 | 0.004 | 0.997 | 0.002 | 0.001 | 0.016 | 0.027 | 0.030 | 1530 | 38.3 |
| 1.0 | 0.004 | 0.886 | 0.002 | 0.002 | 0.017 | 0.035 | 0.030 | 1390 | 35 |
| 1.2 | 0.005 | 0.761 | 0.002 | 0.003 | 0.015 | 0.043 | 0.026 | 1270 | 32.1 |
| 1.4 | 0.005 | 0.690 | 0.002 | 0.002 | 0.014 | 0.057 | 0.021 | 1220 | 31.4 |
| 1.6 | 0.006 | 0.766 | 0.003 | 0.002 | 0.016 | 0.090 | 0.018 | 1290 | 33.6 |
| 1.8 | 0.006 | 0.930 | 0.005 | 0.003 | 0.020 | 0.126 | 0.017 | 1370 | 36.2 |
| 2.0 | 0.005 | 0.837 | 0.004 | 0.002 | 0.024 | 0.095 | 0.017 | 1340 | 35.8 |
| 2.2 | 0.004 | 0.808 | 0.003 | 0.002 | 0.028 | 0.073 | 0.018 | 1200 | 32.1 |
| 2.4 | 0.003 | 0.630 | 0.002 | 0.003 | 0.021 | 0.057 | 0.014 | 968 | 25.5 |
| 2.6 | 0.006 | 0.277 | 0.001 | 0.016 | 0.005 | 0.020 | 0.015 | 836 | 19.6 |
| 2.8 | 0.013 | 0.314 | 0.001 | 0.041 | 0.001 | 0.012 | 0.037 | 1630 | 21.8 |
| 3.0 | 0.010 | 0.351 | 0.002 | 0.049 | 0.001 | 0.011 | 0.097 | 6280 | 45.7 |
| 3.2 | 0.005 | 0.207 | 0.001 | 0.029 | 0.000 | 0.006 | 1.443 | 19000 | 112 |
| 3.4 | 0.002 | 0.105 | 0.000 | 0.009 | 0.001 | 0.002 | 7.455 | 33600 | 187 |
| 3.6 | 0.001 | 0.082 | 0.000 | 0.004 | 0.001 | 0.001 | 6.957 | 32700 | 180 |
| 3.8 | 0.000 | 0.016 | 0.000 | 0.001 | 0.000 | 0.000 | 1.154 | 17300 | 94.9 |
| 4.0 | 0.000 | 0.001 | 0.000 | 0.000 | 0.000 | 0.000 | 0.034 | 4990 | 27.3 |
| 13.0 | 0.007 | 0.000 | 0.000 | 0.000 | 0.000 | 0.000 | 0.000 | 247 | 14.7 |
| 13.2 | 0.237 | 0.000 | 0.000 | 0.000 | 0.003 | 0.001 | 0.001 | 911 | 54.4 |
| 13.4 | 1.561 | 0.003 | 0.000 | 0.001 | 0.017 | 0.010 | 0.003 | 1890 | 113 |
| 13.6 | 2.228 | 0.004 | 0.000 | 0.003 | 0.020 | 0.016 | 0.004 | 2290 | 137 |
| 13.8 | 1.024 | 0.003 | 0.000 | 0.007 | 0.007 | 0.006 | 0.001 | 1690 | 101 |
| 14.0 | 0.404 | 0.001 | 0.000 | 0.006 | 0.002 | 0.001 | 0.000 | 848 | 50.9 |
| 14.2 | 0.098 | 0.000 | 0.000 | 0.002 | 0.000 | 0.000 | 0.000 | 313 | 18.8 |
| 14.4 | 0.007 | 0.000 | 0.000 | 0.000 | 0.000 | 0.000 | 0.000 | 83.7 | 5.05 |
| 25.8 | 0.000 | 0.000 | 0.000 | 0.000 | 0.001 | 0.000 | 0.000 | 283 | 18.2 |
| 26.0 | 0.000 | 0.000 | 0.000 | 0.000 | 0.094 | 0.000 | 0.000 | 1350 | 87.3 |
| 26.2 | 0.002 | 0.001 | 0.000 | 0.000 | 1.409 | 0.000 | 0.000 | 3520 | 227 |
| 26.4 | 0.006 | 0.003 | 0.000 | 0.000 | 3.747 | 0.000 | 0.000 | 4960 | 320 |
| 26.6 | 0.003 | 0.002 | 0.000 | 0.000 | 1.758 | 0.000 | 0.000 | 3800 | 245 |
| 26.8 | 0.000 | 0.000 | 0.000 | 0.000 | 0.145 | 0.000 | 0.000 | 1580 | 102 |
| 27.0 | 0.000 | 0.000 | 0.000 | 0.000 | 0.002 | 0.000 | 0.000 | 357 | 23 |

The peaks at 1.5 keV are below. A peak's place in LAK is the energy that has the same share of the electrons above it.

| Phase | Binding energy (eV) | In LAK (eV) | Height (b/eV per atom) | Made of |
| --- | --- | --- | --- | --- |
| LuBr3 | 0.6 ± <0.1 | 0.6 | 1580 | Br p 85%, Lu f 12% |
| LuBr3 | 1.9 ± <0.1 | 1.9 | 1370 | Br p 79% |
| LuBr3 | 3.5 ± 0.1 | 3.6 | 35700 | Lu f 100% |
| LuBr3 | 13.6 ± <0.1 | 13.6 | 2290 | Br s 97% |
| LuBr3 | 26.4 ± 0.1 | 26.3 | 4960 | Lu p 100% |

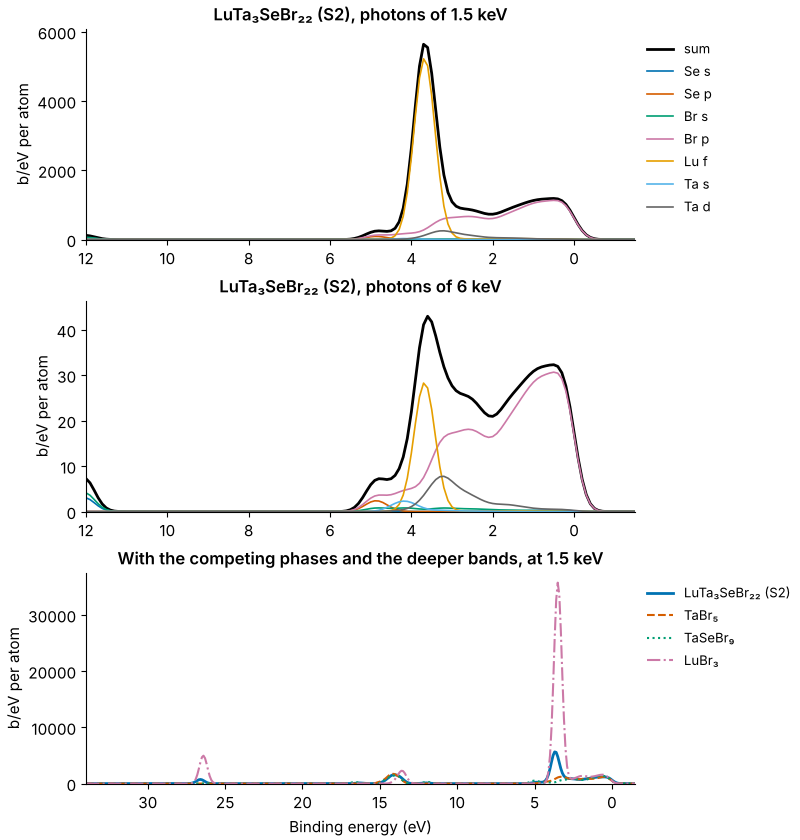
The valence photoemission of LuTa3SeBr22 (S2) in r²SCAN without spin–orbit coupling, by orbital at two photon energies, and beside its competing phases. Each crystal's energies are counted from its own valence top, or Fermi level if it has no gap, and lines are drawn 0.6 eV wide. The first two panels are scaled to the upper band, so a deeper peak may run off them.


Each is the whole time from the start to the converged result. Like runs can differ several times over from one machine to another.

```
```

## X-ray absorption at the K edges of LuTa3SeBr22, polymorph S2

At a K edge an X-ray lifts a 1s electron into the empty states that have p character at the same atom. The edge's place follows the atom's charge, and its shape the neighbours' arrangement, so it is a fingerprint of the site that needs no long-range order. An electron-loss spectrum at small angles has the same shape.

The hole pulls those states down, so it is put in. For each absorbing site a supercell is converged in r²SCAN at a cutoff of 450 eV, with the atoms held and one electron taken from that atom's 1s shell. With that density held, many more bands are found on a mesh at least as fine, and VASP sums the dipole transitions into the imaginary permittivity ε₂. It prints that multiplied by the factor CH_AMPLIFICATION, and the cross-section is σ = ωε₂V/c, with V the supercell's volume.

A transition's energy is the cost of making the hole, plus the empty level's own energy, which in a metal is counted from the Fermi level. That holds a constant of the absorber's PAW file, so only differences between crystals have meaning. The absorbing atom can have a fuller PAW file than the others, with its hole or without, so one supercell's energy and count of electrons can differ from one absorbing element to the next. The holes are made on sites that are picked to differ in the ground state's core levels and in neighbours, and each stands for the sites that are most like it in both. Quadrupole transitions, spin–orbit coupling, vibrations, multiplets and the hole's lifetime are left out.

Polymorph S2 has the space group P1 and 27 atoms in its cell.

For reference, TaBr5, TaSeBr9 and LuBr3 are relaxed in the same way and put through the same calculation. They made up the lowest mixture of competing phases at 0 K in the learned potential of the structure search. DFT may favour another mixture, so a sample that split could hold other phases, with other spectra.

### LuTa3SeBr22, polymorph S2

Within 0.02 Å its space group is P1, and its cell of 27 atoms has these vectors in Å, which fix x, y and z: a₁ = (6.5928, 0.0079, -0.0012); a₂ = (3.2228, 6.4379, 0.0031); a₃ = (0.1009, -0.0057, 19.9078). Each atom's number in VASP's tables for this cell (a supercell has its own), its site and its fractional coordinates are:

(This output is printed above, under “Core-level photoemission of LuTa3SeBr22, polymorph S2”.)

(This table is printed above, under “NMR shieldings of LuTa3SeBr22, polymorph S2”.)

Its holes are made in a supercell of 81 atoms, in which a hole's images lie at least 11.7 Å away. The electron leaves the cell, whose charge a uniform background cancels.

With this electronic permittivity, from r²SCAN for independent particles, the images' energy is 0.229 eV.

```
  frequency dependent      REAL DIELECTRIC FUNCTION (independent particle, no local field effects) density-density
     E(ev)        X           Y           Z
  ------------------------------------------------
    0.000000    5.914019    5.638625    5.350691
```

Only the diagonal is shown and used.

A hole in Se1's 1s shell, on a 2×2×1 mesh. The settings with the hole are below, and then the last cycles without it and with it.

```
ENCUT = 450
LREAL = Auto
NBANDS = 340
ISMEAR = 0
SIGMA = 0.03
METAGGA = R2SCAN
ICORELEVEL = 2
CLNT = 1
CLN = 1
CLL = 0
CLZ = 1
NELECT = 654.0

       N       E                     dE             d eps       ncg     rms          rms(c)
DAV:   7    -0.155407765302E+04   -0.98673E-04   -0.73642E-04  3420   0.766E-02    0.449E-02
DAV:   8    -0.155407768693E+04   -0.33912E-04   -0.66385E-05  1860   0.665E-02
   1 F= -.15540777E+04 E0= -.15540777E+04  d E =-.181715E-47
the core state eigenenergies are
   1-  1s -12575.7013  2s  -1629.5345  2p  -1437.4560  3s   -221.3528  3p   -160.0359
       3d    -58.2550

       N       E                     dE             d eps       ncg     rms          rms(c)
DAV:  15    -0.124387591010E+04   -0.17443E-03   -0.54326E-03  2940   0.134E-01    0.211E-01
DAV:  16    -0.124387592959E+04   -0.19489E-04   -0.35631E-04  2580   0.314E-02
   1 F= -.12438759E+04 E0= -.12438759E+04  d E =-.580342E-05
```

The transitions use 1740 bands on a 3×3×2 mesh, and are amplified 6e+06 times. These are VASP's rows round the strongest, with the energy in eV on its own scale and ε₂ along xx, yy and zz, cut of the off-diagonal columns, which aren't used:

```
  12503.820027520258      0.002846179203      0.022187965633      0.624540021488
  12503.845164853643      0.013999257515      0.103522103998      2.849797948174
  12503.870302187028      0.052334160294      0.320135535260      7.851304770058
  12503.895439520413      0.200375438293      0.826780202758     13.064059965532
  12503.920576853798      0.764521363442      2.299785605811     13.148101534233
  12503.945714187183      2.153606239347      5.807098115013      8.061121499074
  12503.970851520568      3.849020940869     10.117775072330      3.113131846481
  12503.995988853952      4.196267591311     10.971602642429      0.864746651554
  12504.021126187336      2.767312672708      7.227030833334      0.231367953075
  12504.046263520720      1.102026391425      2.877124872148      0.064568626136
  12504.071400854105      0.264920693121      0.691549561375      0.014117513390
  12504.096538187490      0.038441634002      0.100338199551      0.001997936109
  12504.121675520875      0.003367023416      0.008787634784      0.000173267496
```

In the strongest row the mean of xx, yy and zz is 5.69, so before any further broadening σ = 12504.0 eV × (5.69/6e+06) × 2533 Å³/(ħc = 1973.3 eV Å) = 1.52 Mb, as 1 Å² is 100 Mb. The table's scale differs from the bands' by a constant, and on theirs that row is at 0.43 eV.

With the PAW file's arbitrary constant, the hole changes the energy by (-1243.876) − (-1554.078) = 310.202 eV, and the lowest empty level is at -0.120 eV. So on the scale with that constant, which isn't the photon's energy, the transitions begin at 310.081 eV. This site stands for Se1.

A hole in Br6's 1s shell, on a 2×2×1 mesh. The settings with the hole are below, and then the last cycles without it and with it.

```
ENCUT = 450
LREAL = Auto
NBANDS = 340
ISMEAR = 0
SIGMA = 0.03
METAGGA = R2SCAN
ICORELEVEL = 2
CLNT = 2
CLN = 1
CLL = 0
CLZ = 1
NELECT = 654.0

       N       E                     dE             d eps       ncg     rms          rms(c)
DAV:   6    -0.155406969917E+04    0.32097E-03   -0.52747E-03  3810   0.181E-01    0.122E-01
DAV:   7    -0.155406977146E+04   -0.72293E-04   -0.52513E-04  3180   0.775E-02
   1 F= -.15540698E+04 E0= -.15540698E+04  d E =-.264908E-49
the core state eigenenergies are
   4-  1s -13386.7542  2s  -1752.2696  2p  -1549.2767  3s   -242.4169  3p   -177.0665
       3d    -68.4839

       N       E                     dE             d eps       ncg     rms          rms(c)
DAV:  30    -0.126058683077E+04   -0.43193E-04   -0.10556E-03  2925   0.507E-02    0.322E-01
DAV:  31    -0.126058675613E+04    0.74637E-04   -0.26878E-04  2310   0.495E-02
   1 F= -.12605868E+04 E0= -.12605868E+04  d E =-.280540E-12
```

The transitions use 1740 bands on a 3×3×2 mesh, and are amplified 7e+06 times. These are VASP's rows round the strongest, with the energy in eV on its own scale and ε₂ along xx, yy and zz, cut of the off-diagonal columns, which aren't used:

```
  13319.425482370008      0.000012607469      0.000005894366      0.000066418007
  13319.450626539905      0.000242330967      0.000113250089      0.001276256395
  13319.475770709800      0.002832063299      0.001322976474      0.014910876407
  13319.500914879696      0.020122124593      0.009396055109      0.105912737499
  13319.526059049591      0.086903962993      0.040563864748      0.457291086199
  13319.551203219487      0.228073861003      0.106416964586      1.199813001187
  13319.576347389382      0.363597899097      0.169590537778      1.912280276758
  13319.601491559279      0.351957051821      0.164106340828      1.850631784844
  13319.626635729173      0.206763838082      0.096377805861      1.086960066420
  13319.651779899070      0.073681821869      0.034335330523      0.387272500758
  13319.676924068965      0.015919481127      0.007416514497      0.083658686509
  13319.702068238861      0.002084328489      0.000970819459      0.010951720009
  13319.727212408756      0.000165297750      0.000076975293      0.000868410112
```

In the strongest row the mean of xx, yy and zz is 0.815, so before any further broadening σ = 13319.6 eV × (0.815/7e+06) × 2533 Å³/(ħc = 1973.3 eV Å) = 0.199 Mb, as 1 Å² is 100 Mb. The table's scale differs from the bands' by a constant, and on theirs that row is at 3.22 eV.

With the PAW file's arbitrary constant, the hole changes the energy by (-1260.587) − (-1554.070) = 293.483 eV, and the lowest empty level is at 1.380 eV. So on the scale with that constant, which isn't the photon's energy, the transitions begin at 294.863 eV. This site stands for Br6, Br18.

A hole in Br7's 1s shell, on a 2×2×1 mesh. The settings with the hole are below, and then the last cycles without it and with it.

```
ENCUT = 450
LREAL = Auto
NBANDS = 340
ISMEAR = 0
SIGMA = 0.03
METAGGA = R2SCAN
ICORELEVEL = 2
CLNT = 2
CLN = 1
CLL = 0
CLZ = 1
NELECT = 654.0

       N       E                     dE             d eps       ncg     rms          rms(c)
DAV:   7    -0.155406982330E+04   -0.97656E-04   -0.73161E-04  3345   0.781E-02    0.453E-02
DAV:   8    -0.155406985769E+04   -0.34395E-04   -0.69427E-05  1860   0.655E-02
   1 F= -.15540699E+04 E0= -.15540699E+04  d E =-.527593E-45
the core state eigenenergies are
   4-  1s -13387.2679  2s  -1752.7570  2p  -1549.7677  3s   -242.8636  3p   -177.5121
       3d    -68.9246

       N       E                     dE             d eps       ncg     rms          rms(c)
DAV:  17    -0.126065361013E+04    0.94568E-04   -0.80282E-04  3255   0.730E-02    0.463E-02
DAV:  18    -0.126065363051E+04   -0.20377E-04   -0.33050E-04  2445   0.315E-02
   1 F= -.12606536E+04 E0= -.12606536E+04  d E =-.722285E-33
```

The transitions use 1740 bands on a 3×3×2 mesh, and are amplified 7e+06 times. These are VASP's rows round the strongest, with the energy in eV on its own scale and ε₂ along xx, yy and zz, cut of the off-diagonal columns, which aren't used:

```
  13316.617995460711      0.000069188747      0.000062588128      0.000259404147
  13316.643128406695      0.001254377829      0.001134791034      0.004702866444
  13316.668261352679      0.013726951964      0.012419203234      0.051463753425
  13316.693394298663      0.090672045568      0.082040099844      0.339933579224
  13316.718527244648      0.361515479480      0.327125086005      1.355317685653
  13316.743660190632      0.870031767649      0.787330853747      3.261693276103
  13316.768793136616      1.263858657844      1.143817881665      4.738060077233
  13316.793926082601      1.108198244433      1.003027939048      4.154452600509
  13316.819059028585      0.586532711196      0.530916193917      2.198786853534
  13316.844191974569      0.187379913621      0.169627347170      0.702439167015
  13316.869324920553      0.036133492554      0.032713182160      0.135453635014
  13316.894457866536      0.004205842052      0.003808085678      0.015766270235
  13316.919590812520      0.000295496264      0.000267576214      0.001107703505
```

In the strongest row the mean of xx, yy and zz is 2.38, so before any further broadening σ = 13316.8 eV × (2.38/7e+06) × 2533 Å³/(ħc = 1973.3 eV Å) = 0.582 Mb, as 1 Å² is 100 Mb. The table's scale differs from the bands' by a constant, and on theirs that row is at 0.41 eV.

With the PAW file's arbitrary constant, the hole changes the energy by (-1260.654) − (-1554.070) = 293.416 eV, and the lowest empty level is at 0.414 eV. So on the scale with that constant, which isn't the photon's energy, the transitions begin at 293.831 eV. This site stands for Br7, Br15.

A hole in Br12's 1s shell, on a 2×2×1 mesh. The settings with the hole are below, and then the last cycles without it and with it.

```
ENCUT = 450
LREAL = Auto
NBANDS = 340
ISMEAR = 0
SIGMA = 0.03
METAGGA = R2SCAN
ICORELEVEL = 2
CLNT = 2
CLN = 1
CLL = 0
CLZ = 1
NELECT = 654.0

       N       E                     dE             d eps       ncg     rms          rms(c)
DAV:   7    -0.155406972235E+04   -0.86909E-04   -0.64441E-04  3270   0.728E-02    0.436E-02
DAV:   8    -0.155406976090E+04   -0.38555E-04   -0.74008E-05  1860   0.508E-02
   1 F= -.15540698E+04 E0= -.15540698E+04  d E =-.151676E-47
the core state eigenenergies are
   4-  1s -13386.4626  2s  -1751.9715  2p  -1548.9796  3s   -242.1040  3p   -176.7533
       3d    -68.1696

       N       E                     dE             d eps       ncg     rms          rms(c)
DAV:  16    -0.126117535395E+04   -0.27131E-03   -0.49838E-03  3120   0.117E-01    0.123E-01
DAV:  17    -0.126117540525E+04   -0.51299E-04   -0.71891E-04  3045   0.408E-02
   1 F= -.12611754E+04 E0= -.12611754E+04  d E =-.913246E-13
```

The transitions use 1740 bands on a 3×3×2 mesh, and are amplified 7e+06 times. These are VASP's rows round the strongest, with the energy in eV on its own scale and ε₂ along xx, yy and zz, cut of the off-diagonal columns, which aren't used:

```
  13321.895064770284      0.003530265583      0.001840768670      0.000011045192
  13321.920211879940      0.021584794885      0.011305162212      0.000064657412
  13321.945358989595      0.089649405981      0.047397054316      0.000243495010
  13321.970506099249      0.277698971077      0.148982529048      0.000631962320
  13321.995653208905      0.675967408860      0.368088420842      0.001231144763
  13322.020800318560      1.232110342239      0.677788731060      0.001856906978
  13322.045947428214      1.538660066952      0.851233025415      0.002048784611
  13322.071094537871      1.237614776716      0.686871885331      0.001527038699
  13322.096241647525      0.622050513607      0.345938707078      0.000729834766
  13322.121388757179      0.192709057594      0.107328735858      0.000217994669
  13322.146535866836      0.036558404357      0.020385148784      0.000040197537
  13322.171682976490      0.004345791964      0.002430120596      0.000004550855
  13322.196830086144      0.001157602600      0.000679808044      0.000000352784
```

In the strongest row the mean of xx, yy and zz is 0.797, so before any further broadening σ = 13322.0 eV × (0.797/7e+06) × 2533 Å³/(ħc = 1973.3 eV Å) = 0.195 Mb, as 1 Å² is 100 Mb. The table's scale differs from the bands' by a constant, and on theirs that row is at 5.69 eV.

With the PAW file's arbitrary constant, the hole changes the energy by (-1261.175) − (-1554.070) = 292.894 eV, and the lowest empty level is at 1.273 eV. So on the scale with that constant, which isn't the photon's energy, the transitions begin at 294.167 eV. This site stands for Br2, Br12.

A hole in Br14's 1s shell, on a 2×2×1 mesh. The settings with the hole are below, and then the last cycles without it and with it.

```
ENCUT = 450
LREAL = Auto
NBANDS = 340
ISMEAR = 0
SIGMA = 0.03
METAGGA = R2SCAN
ICORELEVEL = 2
CLNT = 2
CLN = 1
CLL = 0
CLZ = 1
NELECT = 654.0

       N       E                     dE             d eps       ncg     rms          rms(c)
DAV:   7    -0.155407000553E+04   -0.92656E-04   -0.70519E-04  3375   0.806E-02    0.462E-02
DAV:   8    -0.155407004183E+04   -0.36294E-04   -0.75623E-05  1860   0.667E-02
   1 F= -.15540700E+04 E0= -.15540700E+04  d E =-.223603E-45
the core state eigenenergies are
   4-  1s -13386.5270  2s  -1752.0399  2p  -1549.0473  3s   -242.1855  3p   -176.8351
       3d    -68.2521

       N       E                     dE             d eps       ncg     rms          rms(c)
DAV:  17    -0.126101670580E+04   -0.77696E-04   -0.15021E-03  3450   0.727E-02    0.607E-02
DAV:  18    -0.126101669160E+04    0.14197E-04   -0.40216E-04  2940   0.453E-02
   1 F= -.12610167E+04 E0= -.12610167E+04  d E =-.648067E-13
```

The transitions use 1740 bands on a 3×3×2 mesh, and are amplified 7e+06 times. These are VASP's rows round the strongest, with the energy in eV on its own scale and ε₂ along xx, yy and zz, cut of the off-diagonal columns, which aren't used:

```
  13319.654737969815      0.000138164628      0.000094593344      0.000001089337
  13319.679870360846      0.002316403308      0.001586347999      0.000018311804
  13319.705002751876      0.023551285839      0.016133035885      0.000186668567
  13319.730135142909      0.145192003630      0.099484907283      0.001153766771
  13319.755267533939      0.542662338644      0.371922450667      0.004323097672
  13319.780399924970      1.229406953872      0.842793645723      0.009817830230
  13319.805532316001      1.687920131913      1.157376003134      0.013510953966
  13319.830664707031      1.404130338915      0.962977649159      0.011265264164
  13319.855797098062      0.707779917802      0.485342173785      0.005702709002
  13319.880929489094      0.218085274351      0.148156399961      0.001867628297
  13319.906061880125      0.051457803013      0.027479183499      0.001003942927
  13319.931194271156      0.041783842821      0.003385353602      0.002231145063
  13319.956326662186      0.073248378601      0.000816255130      0.004281647210
```

In the strongest row the mean of xx, yy and zz is 0.953, so before any further broadening σ = 13319.8 eV × (0.953/7e+06) × 2533 Å³/(ħc = 1973.3 eV Å) = 0.233 Mb, as 1 Å² is 100 Mb. The table's scale differs from the bands' by a constant, and on theirs that row is at 3.45 eV.

With the PAW file's arbitrary constant, the hole changes the energy by (-1261.017) − (-1554.070) = 293.053 eV, and the lowest empty level is at 1.124 eV. So on the scale with that constant, which isn't the photon's energy, the transitions begin at 294.177 eV. This site stands for Br3, Br5, Br10, Br11, Br14, Br19.

A hole in Br20's 1s shell, on a 2×2×1 mesh. The settings with the hole are below, and then the last cycles without it and with it.

```
ENCUT = 450
LREAL = Auto
NBANDS = 340
ISMEAR = 0
SIGMA = 0.03
METAGGA = R2SCAN
ICORELEVEL = 2
CLNT = 2
CLN = 1
CLL = 0
CLZ = 1
NELECT = 654.0

       N       E                     dE             d eps       ncg     rms          rms(c)
DAV:   7    -0.155407081714E+04   -0.95758E-04   -0.76602E-04  3450   0.725E-02    0.468E-02
DAV:   8    -0.155407085240E+04   -0.35269E-04   -0.68703E-05  1860   0.612E-02
   1 F= -.15540709E+04 E0= -.15540709E+04  d E =-.102493E-13
the core state eigenenergies are
   4-  1s -13387.0445  2s  -1752.5554  2p  -1549.5630  3s   -242.6995  3p   -177.3491
       3d    -68.7656

       N       E                     dE             d eps       ncg     rms          rms(c)
DAV:  18    -0.126045307466E+04    0.11784E-03   -0.52808E-04  2835   0.112E-01    0.429E-02
DAV:  19    -0.126045309049E+04   -0.15829E-04   -0.61205E-04  2760   0.456E-02
   1 F= -.12604531E+04 E0= -.12604531E+04  d E =-.230164E-14
```

The transitions use 1740 bands on a 3×3×2 mesh, and are amplified 7e+06 times. These are VASP's rows round the strongest, with the energy in eV on its own scale and ε₂ along xx, yy and zz, cut of the off-diagonal columns, which aren't used:

```
  13319.621289249711      0.000000654732      0.000018494492      0.000219427498
  13319.646410606052      0.000011698613      0.000330754403      0.003925467751
  13319.671531962395      0.000126219807      0.003571768827      0.042403839410
  13319.696653318737      0.000822321034      0.023290224912      0.276586191086
  13319.721774675078      0.003234999986      0.091701156479      1.089345115027
  13319.746896031420      0.007684655341      0.218014254323      2.590647412625
  13319.772017387761      0.011022749800      0.312969538603      3.720121217663
  13319.797138744103      0.009547049150      0.271284205869      3.225596053369
  13319.822260100444      0.004992984541      0.141987584760      1.688749063076
  13319.847381456786      0.001576744536      0.044872247380      0.533851751868
  13319.872502813127      0.000300656565      0.008562587665      0.101900143441
  13319.897624169469      0.000034616765      0.000986575170      0.011744260135
  13319.922745525810      0.000002406617      0.000068635920      0.000817281099
```

In the strongest row the mean of xx, yy and zz is 1.35, so before any further broadening σ = 13319.8 eV × (1.35/7e+06) × 2533 Å³/(ħc = 1973.3 eV Å) = 0.329 Mb, as 1 Å² is 100 Mb. The table's scale differs from the bands' by a constant, and on theirs that row is at 3.41 eV.

With the PAW file's arbitrary constant, the hole changes the energy by (-1260.453) − (-1554.071) = 293.618 eV, and the lowest empty level is at 1.349 eV. So on the scale with that constant, which isn't the photon's energy, the transitions begin at 294.966 eV. This site stands for Br4, Br20.

A hole in Br21's 1s shell, on a 2×2×1 mesh. The settings with the hole are below, and then the last cycles without it and with it.

```
ENCUT = 450
LREAL = Auto
NBANDS = 340
ISMEAR = 0
SIGMA = 0.03
METAGGA = R2SCAN
ICORELEVEL = 2
CLNT = 2
CLN = 1
CLL = 0
CLZ = 1
NELECT = 654.0

       N       E                     dE             d eps       ncg     rms          rms(c)
DAV:   7    -0.155406962577E+04   -0.90046E-04   -0.72784E-04  3510   0.770E-02    0.499E-02
DAV:   8    -0.155406966099E+04   -0.35218E-04   -0.75367E-05  1860   0.600E-02
   1 F= -.15540697E+04 E0= -.15540697E+04  d E =-.144271E-46
the core state eigenenergies are
   4-  1s -13387.2082  2s  -1752.7090  2p  -1549.7183  3s   -242.8306  3p   -177.4795
       3d    -68.8943

       N       E                     dE             d eps       ncg     rms          rms(c)
DAV:  17    -0.126061317885E+04    0.91218E-03   -0.19569E-03  3615   0.907E-02    0.155E-01
DAV:  18    -0.126061313992E+04    0.38933E-04   -0.30882E-04  2520   0.276E-02
   1 F= -.12606131E+04 E0= -.12606131E+04  d E =-.310946E-11
```

The transitions use 1740 bands on a 3×3×2 mesh, and are amplified 7e+06 times. These are VASP's rows round the strongest, with the energy in eV on its own scale and ε₂ along xx, yy and zz, cut of the off-diagonal columns, which aren't used:

```
  13316.521227571506      0.000326241102      0.000175193924      0.000002756914
  13316.546370552713      0.004952888262      0.002657621434      0.000041794429
  13316.571513533921      0.045544601023      0.024418811815      0.000383783834
  13316.596656515128      0.253664813070      0.135894654396      0.002134614883
  13316.621799496337      0.855662640239      0.458039885306      0.007191105463
  13316.646942477544      1.747939867519      0.934958397357      0.014671742095
  13316.672085458753      2.162142020897      1.155643243034      0.018127306033
  13316.697228439960      1.619269247055      0.864854477192      0.013561146986
  13316.722371421169      0.734119853422      0.391820912577      0.006141989286
  13316.747514402376      0.201445738517      0.107445685834      0.001683846767
  13316.772657383584      0.033451717352      0.017830936101      0.000279385279
  13316.797800364791      0.003361022005      0.001790470440      0.000028050152
  13316.822943346000      0.000204286222      0.000108765355      0.000001703802
```

In the strongest row the mean of xx, yy and zz is 1.11, so before any further broadening σ = 13316.7 eV × (1.11/7e+06) × 2533 Å³/(ħc = 1973.3 eV Å) = 0.272 Mb, as 1 Å² is 100 Mb. The table's scale differs from the bands' by a constant, and on theirs that row is at 0.31 eV.

With the PAW file's arbitrary constant, the hole changes the energy by (-1260.613) − (-1554.070) = 293.457 eV, and the lowest empty level is at 0.307 eV. So on the scale with that constant, which isn't the photon's energy, the transitions begin at 293.763 eV. This site stands for Br8, Br21.

A hole in Br22's 1s shell, on a 2×2×1 mesh. The settings with the hole are below, and then the last cycles without it and with it.

```
ENCUT = 450
LREAL = Auto
NBANDS = 340
ISMEAR = 0
SIGMA = 0.03
METAGGA = R2SCAN
ICORELEVEL = 2
CLNT = 2
CLN = 1
CLL = 0
CLZ = 1
NELECT = 654.0

       N       E                     dE             d eps       ncg     rms          rms(c)
DAV:   7    -0.155407035894E+04   -0.87339E-04   -0.68867E-04  3255   0.777E-02    0.467E-02
DAV:   8    -0.155407039526E+04   -0.36311E-04   -0.85933E-05  1860   0.681E-02
   1 F= -.15540704E+04 E0= -.15540704E+04  d E =-.927111E-47
the core state eigenenergies are
   4-  1s -13387.0079  2s  -1752.5204  2p  -1549.5278  3s   -242.6682  3p   -177.3180
       3d    -68.7350

       N       E                     dE             d eps       ncg     rms          rms(c)
DAV:  18    -0.126052693111E+04   -0.32278E-04   -0.89890E-04  3015   0.448E-02    0.825E-02
DAV:  19    -0.126052692174E+04    0.93755E-05   -0.74376E-05  1710   0.209E-02
   1 F= -.12605269E+04 E0= -.12605269E+04  d E =-.704134E-22
```

The transitions use 1740 bands on a 3×3×2 mesh, and are amplified 7e+06 times. These are VASP's rows round the strongest, with the energy in eV on its own scale and ε₂ along xx, yy and zz, cut of the off-diagonal columns, which aren't used:

```
  13319.123428759256      0.012907037568      0.024143649901      0.004114665680
  13319.148559190578      0.013126904789      0.028434341014      0.005111848308
  13319.173689621901      0.029328848609      0.079503856728      0.015420728308
  13319.198820053223      0.121343845355      0.348752460326      0.068766462496
  13319.223950484546      0.380026124426      1.098505635303      0.216870876514
  13319.249080915868      0.737562046529      2.132944027153      0.421120783923
  13319.274211347190      0.867534089891      2.508631449120      0.495309994475
  13319.299341778513      0.616789603492      1.783330613546      0.352119572249
  13319.324472209835      0.264968330630      0.766003067934      0.151254685751
  13319.349602641158      0.068775497172      0.198798104853      0.039256470007
  13319.374733072480      0.010785807927      0.031172667312      0.006155933973
  13319.399863503802      0.001021997375      0.002953349678      0.000583251765
  13319.424993935125      0.000058509140      0.000169057242      0.000033388458
```

In the strongest row the mean of xx, yy and zz is 1.29, so before any further broadening σ = 13319.3 eV × (1.29/7e+06) × 2533 Å³/(ħc = 1973.3 eV Å) = 0.315 Mb, as 1 Å² is 100 Mb. The table's scale differs from the bands' by a constant, and on theirs that row is at 2.92 eV.

With the PAW file's arbitrary constant, the hole changes the energy by (-1260.527) − (-1554.070) = 293.543 eV, and the lowest empty level is at 0.813 eV. So on the scale with that constant, which isn't the photon's energy, the transitions begin at 294.356 eV. This site stands for Br1, Br9, Br13, Br16, Br17, Br22.

### TaBr5, a competing phase

Within 0.02 Å its space group is Pnma, and its cell of 48 atoms has these vectors in Å, which fix x, y and z: a₁ = (0.0000, 0.0000, 6.1583); a₂ = (12.9502, 0.0000, 0.0000); a₃ = (0.0000, 18.6911, 0.0000). Each atom's number in VASP's tables for this cell (a supercell has its own), its site and its fractional coordinates are:

(This output is printed above, under “NMR shieldings of LuTa3SeBr22, polymorph S2”.)

(This table is printed above, under “NMR shieldings of LuTa3SeBr22, polymorph S2”.)

Its holes are made in a supercell of 96 atoms, in which a hole's images lie at least 12.3 Å away. The electron leaves the cell, whose charge a uniform background cancels.

With this electronic permittivity, from r²SCAN for independent particles, the images' energy is 0.238 eV.

(This output is printed above, under “Core-level photoemission of LuTa3SeBr22, polymorph S2”.)

A hole in Br3's 1s shell, on a 2×2×1 mesh. The settings with the hole are below, and then the last cycles without it and with it.

```
ENCUT = 450
LREAL = Auto
NBANDS = 383
ISMEAR = 0
SIGMA = 0.03
METAGGA = R2SCAN
ICORELEVEL = 2
CLNT = 1
CLN = 1
CLL = 0
CLZ = 1
NELECT = 736.0

       N       E                     dE             d eps       ncg     rms          rms(c)
DAV:   6    -0.194095163542E+04    0.22756E-03   -0.11875E-03  3660   0.483E-02    0.101E-01
DAV:   7    -0.194095162148E+04    0.13938E-04   -0.25538E-04  2145   0.249E-02
   1 F= -.19409516E+04 E0= -.19409516E+04  d E =-.175335E-28
the core state eigenenergies are
   1-  1s -13387.0253  2s  -1752.5381  2p  -1549.5454  3s   -242.6866  3p   -177.3364
       3d    -68.7534

       N       E                     dE             d eps       ncg     rms          rms(c)
DAV:  15    -0.164741884228E+04    0.19642E-03   -0.63106E-04  3240   0.532E-02    0.624E-02
DAV:  16    -0.164741875401E+04    0.88270E-04   -0.56247E-04  3120   0.457E-02
   1 F= -.16474188E+04 E0= -.16474188E+04  d E =-.102160E-11
```

The transitions use 2040 bands on a 2×2×2 mesh, and are amplified 7e+06 times. These are VASP's rows round the strongest, with the energy in eV on its own scale and ε₂ along xx, yy and zz, cut of the off-diagonal columns, which aren't used:

```
  13319.192326747778      0.000453544402      0.000360842888      0.000788262210
  13319.217058384806      0.003941052321      0.004149299311      0.007829724556
  13319.241790021833      0.028950047094      0.030628274652      0.057625121625
  13319.266521658863      0.131231785986      0.138863525750      0.261323708095
  13319.291253295891      0.365062795273      0.386331827036      0.727249203673
  13319.315984932919      0.623153359736      0.659525364571      1.241900743161
  13319.340716569948      0.652711954125      0.690879297795      1.301336779999
  13319.365448206976      0.419515510788      0.444092072310      0.836742753275
  13319.390179844004      0.165452835547      0.175163595315      0.330136275324
  13319.414911481033      0.040040488388      0.042394919165      0.079926810569
  13319.439643118061      0.005945960565      0.006296241357      0.011873750339
  13319.464374755089      0.000541801335      0.000573778562      0.001082373434
  13319.489106392117      0.000030293589      0.000032084835      0.000060542041
```

In the strongest row the mean of xx, yy and zz is 0.882, so before any further broadening σ = 13319.3 eV × (0.882/7e+06) × 2981 Å³/(ħc = 1973.3 eV Å) = 0.253 Mb, as 1 Å² is 100 Mb. The table's scale differs from the bands' by a constant, and on theirs that row is at 2.98 eV.

With the PAW file's arbitrary constant, the hole changes the energy by (-1647.419) − (-1940.952) = 293.533 eV, and the lowest empty level is at 0.858 eV. So on the scale with that constant, which isn't the photon's energy, the transitions begin at 294.391 eV. This site stands for Br2, Br3.

A hole in Br4's 1s shell, on a 2×2×1 mesh. The settings with the hole are below, and then the last cycles without it and with it.

```
ENCUT = 450
LREAL = Auto
NBANDS = 383
ISMEAR = 0
SIGMA = 0.03
METAGGA = R2SCAN
ICORELEVEL = 2
CLNT = 1
CLN = 1
CLL = 0
CLZ = 1
NELECT = 736.0

       N       E                     dE             d eps       ncg     rms          rms(c)
DAV:   6    -0.194095200769E+04    0.24206E-03   -0.14490E-03  3810   0.507E-02    0.109E-01
DAV:   7    -0.194095198973E+04    0.17967E-04   -0.31521E-04  2475   0.268E-02
   1 F= -.19409520E+04 E0= -.19409520E+04  d E =-.203924E-28
the core state eigenenergies are
   1-  1s -13386.9736  2s  -1752.4839  2p  -1549.4916  3s   -242.6279  3p   -177.2774
       3d    -68.6938

       N       E                     dE             d eps       ncg     rms          rms(c)
DAV:  18    -0.164741200056E+04    0.11037E-03   -0.87874E-04  3360   0.826E-02    0.861E-02
DAV:  19    -0.164741202421E+04   -0.23646E-04   -0.64958E-04  2880   0.310E-02
   1 F= -.16474120E+04 E0= -.16474120E+04  d E =-.324467E-30
```

The transitions use 2040 bands on a 2×2×2 mesh, and are amplified 7e+06 times. These are VASP's rows round the strongest, with the energy in eV on its own scale and ε₂ along xx, yy and zz, cut of the off-diagonal columns, which aren't used:

```
  13319.674300187980      0.000000000002      0.000152545046      0.000000000009
  13319.699021514725      0.000000000044      0.002731116809      0.000000000176
  13319.723742841470      0.000000000520      0.030083671075      0.000000002056
  13319.748464168215      0.000000003726      0.203870408651      0.000000014722
  13319.773185494960      0.000000016387      0.849940774607      0.000000064661
  13319.797906821705      0.000000044209      2.179750852321      0.000000174196
  13319.822628148449      0.000000073153      3.438556846584      0.000000287839
  13319.847349475194      0.000000074245      3.336257687890      0.000000291728
  13319.872070801939      0.000000046219      1.990746403212      0.000000181353
  13319.896792128684      0.000000017648      0.730467634670      0.000000069149
  13319.921513455429      0.000000004133      0.164804048990      0.000000016172
  13319.946234782174      0.000000000594      0.022859564786      0.000000002320
  13319.970956108917      0.000000000052      0.001949177270      0.000000000204
```

In the strongest row the mean of xx, yy and zz is 1.15, so before any further broadening σ = 13319.8 eV × (1.15/7e+06) × 2981 Å³/(ħc = 1973.3 eV Å) = 0.33 Mb, as 1 Å² is 100 Mb. The table's scale differs from the bands' by a constant, and on theirs that row is at 3.46 eV.

With the PAW file's arbitrary constant, the hole changes the energy by (-1647.412) − (-1940.952) = 293.540 eV, and the lowest empty level is at 1.398 eV. So on the scale with that constant, which isn't the photon's energy, the transitions begin at 294.938 eV. This site stands for Br4, Br6.

A hole in Br5's 1s shell, on a 2×2×1 mesh. The settings with the hole are below, and then the last cycles without it and with it.

```
ENCUT = 450
LREAL = Auto
NBANDS = 383
ISMEAR = 0
SIGMA = 0.03
METAGGA = R2SCAN
ICORELEVEL = 2
CLNT = 1
CLN = 1
CLL = 0
CLZ = 1
NELECT = 736.0

       N       E                     dE             d eps       ncg     rms          rms(c)
DAV:   6    -0.194095200127E+04    0.23137E-03   -0.12001E-03  3615   0.487E-02    0.102E-01
DAV:   7    -0.194095198743E+04    0.13839E-04   -0.26275E-04  2175   0.251E-02
   1 F= -.19409520E+04 E0= -.19409520E+04  d E =-.163962E-28
the core state eigenenergies are
   1-  1s -13386.5361  2s  -1752.0497  2p  -1549.0570  3s   -242.1969  3p   -176.8466
       3d    -68.2637

       N       E                     dE             d eps       ncg     rms          rms(c)
DAV:  19    -0.164791679217E+04    0.68536E-04   -0.11688E-03  4140   0.708E-02    0.366E-02
DAV:  20    -0.164791682478E+04   -0.32609E-04   -0.45030E-04  2805   0.272E-02
   1 F= -.16479168E+04 E0= -.16479168E+04  d E =-.376702E-27
```

The transitions use 2040 bands on a 2×2×2 mesh, and are amplified 7e+06 times. These are VASP's rows round the strongest, with the energy in eV on its own scale and ε₂ along xx, yy and zz, cut of the off-diagonal columns, which aren't used:

```
  13319.823798395993      0.000713635841      0.000134194501      0.013775824441
  13319.848526612592      0.007743862198      0.000723929854      0.035932670482
  13319.873254829192      0.059235141451      0.004256881007      0.075891210614
  13319.897983045792      0.286852899902      0.019417075475      0.180917104671
  13319.922711262390      0.859467092883      0.057515160145      0.437695066707
  13319.947439478990      1.586746601317      0.105972641520      0.772364944638
  13319.972167695591      1.804201092863      0.120470040425      0.870628945353
  13319.996895912189      1.263693262843      0.084391180644      0.608748207962
  13320.021624128789      0.545387053943      0.036430072642      0.262606419534
  13320.046352345389      0.145077320017      0.009693295352      0.069840486067
  13320.071080561987      0.023792285352      0.001590145267      0.011451732541
  13320.095808778588      0.002406049008      0.000160858395      0.001157903318
  13320.120536995188      0.000150061544      0.000010035883      0.000072206002
```

In the strongest row the mean of xx, yy and zz is 0.932, so before any further broadening σ = 13320.0 eV × (0.932/7e+06) × 2981 Å³/(ħc = 1973.3 eV Å) = 0.268 Mb, as 1 Å² is 100 Mb. The table's scale differs from the bands' by a constant, and on theirs that row is at 3.61 eV.

With the PAW file's arbitrary constant, the hole changes the energy by (-1647.917) − (-1940.952) = 293.035 eV, and the lowest empty level is at 1.154 eV. So on the scale with that constant, which isn't the photon's energy, the transitions begin at 294.189 eV. This site stands for Br1, Br5.

### TaSeBr9, a competing phase

Within 0.02 Å its space group is P21/m, and its cell of 22 atoms has these vectors in Å, which fix x, y and z: a₁ = (-6.5233, 0.0000, 0.0213); a₂ = (2.2037, 0.0000, -9.4273); a₃ = (0.0000, -11.4495, 0.0000). Each atom's number in VASP's tables for this cell (a supercell has its own), its site and its fractional coordinates are:

(This output is printed above, under “Core-level photoemission of LuTa3SeBr22, polymorph S2”.)

(This table is printed above, under “NMR shieldings of LuTa3SeBr22, polymorph S2”.)

Its holes are made in a supercell of 44 atoms, in which a hole's images lie at least 10.4 Å away. The electron leaves the cell, whose charge a uniform background cancels.

With this electronic permittivity, from r²SCAN for independent particles, the images' energy is 0.307 eV.

(This output is printed above, under “Core-level photoemission of LuTa3SeBr22, polymorph S2”.)

A hole in Se1's 1s shell, on a 2×2×2 mesh. The settings with the hole are below, and then the last cycles without it and with it.

```
ENCUT = 450
LREAL = Auto
NBANDS = 168
ISMEAR = 0
SIGMA = 0.03
METAGGA = R2SCAN
ICORELEVEL = 2
CLNT = 1
CLN = 1
CLL = 0
CLZ = 1
NELECT = 320.0

       N       E                     dE             d eps       ncg     rms          rms(c)
DAV:   7    -0.758079915685E+03   -0.12470E-04   -0.60454E-04  2176   0.538E-02    0.302E-02
DAV:   8    -0.758079909077E+03    0.66083E-05   -0.43295E-05  1152   0.211E-02
   1 F= -.75807991E+03 E0= -.75807991E+03  d E =-.193569E-31
the core state eigenenergies are
   1-  1s -12575.7490  2s  -1629.5945  2p  -1437.5140  3s   -221.4370  3p   -160.1204
       3d    -58.3413

       N       E                     dE             d eps       ncg     rms          rms(c)
DAV:  13    -0.447803204353E+03   -0.10495E-03   -0.34148E-04  2024   0.510E-02    0.650E-02
DAV:  14    -0.447803242403E+03   -0.38050E-04   -0.31222E-04  2192   0.480E-02
   1 F= -.44780324E+03 E0= -.44780324E+03  d E =-.323219E-15
```

The transitions use 960 bands on a 3×3×2 mesh, and are amplified 6e+06 times. These are VASP's rows round the strongest, with the energy in eV on its own scale and ε₂ along xx, yy and zz, cut of the off-diagonal columns, which aren't used:

```
  12503.739724723824      0.020114969588      0.048386983916      0.223872381298
  12503.764426503694      0.202141451624      0.402840439895      0.023152107563
  12503.789128283566      1.306025531154      2.159223915209      0.003235398857
  12503.813830063438      5.337433309880      7.475690650002      0.007201776199
  12503.838531843308     13.909015386414     16.796552403551      0.018692312765
  12503.863233623180     23.342166972186     24.577981205376      0.032075639530
  12503.887935403052     25.478188753105     23.472245152334      0.036426026982
  12503.912637182922     18.217049570487     14.635887561337      0.027405283437
  12503.937338962794      8.546015027746      5.949164885348      0.013559143473
  12503.962040742665      2.617653339124      1.570821658483      0.004355355717
  12503.986742522537      0.518466876041      0.268036623818      0.000895652035
  12504.011444302409      0.065645867415      0.029376272938      0.000116500518
  12504.036146082279      0.005256804402      0.002054717736      0.000009497513
```

In the strongest row the mean of xx, yy and zz is 16.3, so before any further broadening σ = 12503.9 eV × (16.3/6e+06) × 1407 Å³/(ħc = 1973.3 eV Å) = 2.43 Mb, as 1 Å² is 100 Mb. The table's scale differs from the bands' by a constant, and on theirs that row is at 0.35 eV.

With the PAW file's arbitrary constant, the hole changes the energy by (-447.803) − (-758.080) = 310.277 eV, and the lowest empty level is at 0.075 eV. So on the scale with that constant, which isn't the photon's energy, the transitions begin at 310.352 eV. This site stands for Se1.

A hole in Br1's 1s shell, on a 2×2×2 mesh. The settings with the hole are below, and then the last cycles without it and with it.

```
ENCUT = 450
LREAL = Auto
NBANDS = 168
ISMEAR = 0
SIGMA = 0.03
METAGGA = R2SCAN
ICORELEVEL = 2
CLNT = 2
CLN = 1
CLL = 0
CLZ = 1
NELECT = 320.0

       N       E                     dE             d eps       ncg     rms          rms(c)
DAV:   7    -0.758072518301E+03   -0.18058E-04   -0.51496E-04  2808   0.504E-02    0.300E-02
DAV:   8    -0.758072512228E+03    0.60731E-05   -0.39907E-05  1536   0.207E-02
   1 F= -.75807251E+03 E0= -.75807251E+03  d E =-.966583E-31
the core state eigenenergies are
   5-  1s -13386.7952  2s  -1752.3022  2p  -1549.3105  3s   -242.4359  3p   -177.0852
       3d    -68.5011

       N       E                     dE             d eps       ncg     rms          rms(c)
DAV:  14    -0.465028189858E+03   -0.12564E-03   -0.53510E-04  3024   0.560E-02    0.347E-02
DAV:  15    -0.465028191235E+03   -0.13769E-05   -0.70763E-05  1768   0.231E-02
   1 F= -.46502819E+03 E0= -.46502819E+03  d E =-.131091E-22
```

The transitions use 960 bands on a 3×3×2 mesh, and are amplified 7e+06 times. These are VASP's rows round the strongest, with the energy in eV on its own scale and ε₂ along xx, yy and zz, cut of the off-diagonal columns, which aren't used:

```
  13319.763497429212      0.000053084156      0.000145241201      0.000173020515
  13319.788227735256      0.000902307290      0.002469532215      0.002939263150
  13319.812958041301      0.009432991213      0.025825459888      0.030710922088
  13319.837688347345      0.060653246847      0.166109130606      0.197363398175
  13319.862418653387      0.239865086182      0.657126559446      0.780117369674
  13319.887148959431      0.583420422467      1.598847902692      1.896563892670
  13319.911879265475      0.872741867623      2.392517883008      2.835818412211
  13319.936609571518      0.802902142287      2.201788002058      2.607815415708
  13319.961339877562      0.454245351074      1.246079888291      1.474830407544
  13319.986070183606      0.158031529799      0.433650719627      0.512919381446
  13320.010800489648      0.033805942502      0.092795773528      0.109690517746
  13320.035530795692      0.004446373823      0.012208923183      0.014423474087
  13320.060261101737      0.000359540263      0.000987534280      0.001166048513
```

In the strongest row the mean of xx, yy and zz is 2.03, so before any further broadening σ = 13319.9 eV × (2.03/7e+06) × 1407 Å³/(ħc = 1973.3 eV Å) = 0.276 Mb, as 1 Å² is 100 Mb. The table's scale differs from the bands' by a constant, and on theirs that row is at 3.55 eV.

With the PAW file's arbitrary constant, the hole changes the energy by (-465.028) − (-758.073) = 293.044 eV, and the lowest empty level is at 1.353 eV. So on the scale with that constant, which isn't the photon's energy, the transitions begin at 294.397 eV. This site stands for Br1, Br4.

A hole in Br2's 1s shell, on a 2×2×2 mesh. The settings with the hole are below, and then the last cycles without it and with it.

```
ENCUT = 450
LREAL = Auto
NBANDS = 168
ISMEAR = 0
SIGMA = 0.03
METAGGA = R2SCAN
ICORELEVEL = 2
CLNT = 2
CLN = 1
CLL = 0
CLZ = 1
NELECT = 320.0

       N       E                     dE             d eps       ncg     rms          rms(c)
DAV:   7    -0.758073391188E+03   -0.17925E-04   -0.62074E-04  2248   0.541E-02    0.298E-02
DAV:   8    -0.758073384458E+03    0.67296E-05   -0.43972E-05  1152   0.221E-02
   1 F= -.75807338E+03 E0= -.75807338E+03  d E =-.289737E-31
the core state eigenenergies are
   5-  1s -13386.9586  2s  -1752.4719  2p  -1549.4792  3s   -242.6197  3p   -177.2695
       3d    -68.6866

       N       E                     dE             d eps       ncg     rms          rms(c)
DAV:  13    -0.464736410834E+03    0.24854E-04   -0.56129E-04  2272   0.769E-02    0.343E-02
DAV:  14    -0.464736410263E+03    0.57157E-06   -0.37848E-04  2176   0.389E-02
   1 F= -.46473641E+03 E0= -.46473641E+03  d E =-.841630E-22
```

The transitions use 960 bands on a 3×3×2 mesh, and are amplified 7e+06 times. These are VASP's rows round the strongest, with the energy in eV on its own scale and ε₂ along xx, yy and zz, cut of the off-diagonal columns, which aren't used:

```
  13319.667470898399      0.000400756439      0.000000014334      0.000130236769
  13319.692209048890      0.006510889785      0.000000227679      0.002115604926
  13319.716947199380      0.065038777194      0.000002217916      0.021130032310
  13319.741685349871      0.399621673545      0.000013250382      0.129808000257
  13319.766423500361      1.511005602938      0.000048549216      0.490718711435
  13319.791161650852      3.517579144162      0.000109097800      1.142121391431
  13319.815899801342      5.044615036458      0.000150362402      1.637510448427
  13319.840637951833      4.459524895044      0.000127104716      1.447158588472
  13319.865376102323      2.431742765205      0.000065901149      0.788857378084
  13319.890114252814      0.818511020670      0.000020957674      0.265423108022
  13319.914852403304      0.170187899723      0.000004088103      0.055163870909
  13319.939590553795      0.021875065675      0.000000489147      0.007087039069
  13319.964328704285      0.001739374277      0.000000035901      0.000563216332
```

In the strongest row the mean of xx, yy and zz is 2.23, so before any further broadening σ = 13319.8 eV × (2.23/7e+06) × 1407 Å³/(ħc = 1973.3 eV Å) = 0.302 Mb, as 1 Å² is 100 Mb. The table's scale differs from the bands' by a constant, and on theirs that row is at 3.46 eV.

With the PAW file's arbitrary constant, the hole changes the energy by (-464.736) − (-758.073) = 293.337 eV, and the lowest empty level is at 1.054 eV. So on the scale with that constant, which isn't the photon's energy, the transitions begin at 294.391 eV. This site stands for Br2, Br5.

A hole in Br6's 1s shell, on a 2×2×2 mesh. The settings with the hole are below, and then the last cycles without it and with it.

```
ENCUT = 450
LREAL = Auto
NBANDS = 168
ISMEAR = 0
SIGMA = 0.03
METAGGA = R2SCAN
ICORELEVEL = 2
CLNT = 2
CLN = 1
CLL = 0
CLZ = 1
NELECT = 320.0

       N       E                     dE             d eps       ncg     rms          rms(c)
DAV:   7    -0.758073935051E+03   -0.20215E-04   -0.55981E-04  2912   0.519E-02    0.294E-02
DAV:   8    -0.758073928650E+03    0.64009E-05   -0.41045E-05  1536   0.214E-02
   1 F= -.75807393E+03 E0= -.75807393E+03  d E =-.245326E-31
the core state eigenenergies are
   5-  1s -13387.5566  2s  -1753.0434  2p  -1550.0545  3s   -243.1481  3p   -177.7966
       3d    -69.2088

       N       E                     dE             d eps       ncg     rms          rms(c)
DAV:  14    -0.464461321419E+03   -0.60571E-04   -0.14890E-04  1920   0.274E-02    0.180E-02
DAV:  15    -0.464461340914E+03   -0.19495E-04   -0.27349E-05  1536   0.113E-02
   1 F= -.46446134E+03 E0= -.46446134E+03  d E =-.113360E-30
```

The transitions use 960 bands on a 3×3×2 mesh, and are amplified 7e+06 times. These are VASP's rows round the strongest, with the energy in eV on its own scale and ε₂ along xx, yy and zz, cut of the off-diagonal columns, which aren't used:

```
  13316.532849016630      0.000398709048      0.001202128836      0.000420465830
  13316.557568932605      0.005633264940      0.016970917879      0.005939767063
  13316.582288848580      0.049482583772      0.148952548978      0.052165089082
  13316.607008764553      0.270735064543      0.814333697034      0.285349640388
  13316.631728680528      0.924220057442      2.777930333446      0.973880695062
  13316.656448596503      1.971219445742      5.921191810784      2.076646920142
  13316.681168512478      2.629020719492      7.893132784358      2.769029455484
  13316.705888428452      2.193085137701      6.581949408626      2.309470691462
  13316.730608344427      1.143775871071      3.432024052714      1.204333204662
  13316.755328260400      0.372576309860      1.117893571661      0.392284186939
  13316.780048176375      0.075690835266      0.227124395856      0.079697146130
  13316.804768092350      0.009573341951      0.028732229266      0.010081179942
  13316.829488008325      0.000752423667      0.002258875796      0.000792485169
```

In the strongest row the mean of xx, yy and zz is 4.43, so before any further broadening σ = 13316.7 eV × (4.43/7e+06) × 1407 Å³/(ħc = 1973.3 eV Å) = 0.601 Mb, as 1 Å² is 100 Mb. The table's scale differs from the bands' by a constant, and on theirs that row is at 0.32 eV.

With the PAW file's arbitrary constant, the hole changes the energy by (-464.461) − (-758.074) = 293.613 eV, and the lowest empty level is at 0.316 eV. So on the scale with that constant, which isn't the photon's energy, the transitions begin at 293.928 eV. This site stands for Br3, Br6.

### LuBr3, a competing phase

Within 0.02 Å its space group is C2/m, and its cell of 8 atoms has these vectors in Å, which fix x, y and z: a₁ = (-2.2959, 0.0000, 6.3611); a₂ = (3.4590, -5.9824, 0.0031); a₃ = (3.4590, 5.9824, 0.0031). Each atom's number in VASP's tables for this cell (a supercell has its own), its site and its fractional coordinates are:

```
  1 Br1   0.75487 0.41898 0.07071
  2 Br1   0.75487 0.07071 0.41898
  3 Br2   0.24997 0.23035 0.23035
  4 Br2   0.75004 0.76965 0.76965
  5 Br1   0.24513 0.92929 0.58102
  6 Br1   0.24513 0.58102 0.92929
  7 Lu1   0.00000 0.83359 0.16641
  8 Lu1   0.00000 0.16641 0.83359
```

(This table is printed above, under “NMR shieldings of LuTa3SeBr22, polymorph S2”.)

Its holes are made in a supercell of 32 atoms, in which a hole's images lie at least 10.5 Å away. The electron leaves the cell, whose charge a uniform background cancels.

With this electronic permittivity, from r²SCAN for independent particles, the images' energy is 0.545 eV.

(This output is printed above, under “Core-level photoemission of LuTa3SeBr22, polymorph S2”.)

A hole in Br1's 1s shell, on a 2×2×2 mesh. The settings with the hole are below, and then the last cycles without it and with it.

```
ENCUT = 450
LREAL = Auto
NBANDS = 192
ISMEAR = 0
SIGMA = 0.03
METAGGA = R2SCAN
ICORELEVEL = 2
CLNT = 1
CLN = 1
CLL = 0
CLZ = 1
NELECT = 368.0

       N       E                     dE             d eps       ncg     rms          rms(c)
DAV:  11    -0.689519279062E+03   -0.16732E-03   -0.10348E-03  2504   0.163E-01    0.217E-02
DAV:  12    -0.689519302056E+03   -0.22994E-04   -0.96726E-05  2168   0.160E-01
   1 F= -.68951930E+03 E0= -.68951930E+03  d E =-.218020E-36
the core state eigenenergies are
   1-  1s -13387.0256  2s  -1752.5435  2p  -1549.5504  3s   -242.6911  3p   -177.3408
       3d    -68.7587

       N       E                     dE             d eps       ncg     rms          rms(c)
DAV:  23    -0.395712279469E+03   -0.32973E-04   -0.11562E-04  2384   0.846E-02    0.185E-02
DAV:  24    -0.395712290397E+03   -0.10928E-04   -0.24327E-05  1728   0.218E-02
   1 F= -.39571229E+03 E0= -.39571229E+03  d E =-.221104E-18
```

The transitions use 784 bands on a 3×3×3 mesh, and are amplified 7e+06 times. These are VASP's rows round the strongest, with the energy in eV on its own scale and ε₂ along xx, yy and zz, cut of the off-diagonal columns, which aren't used:

```
  13321.341515784094      0.282959648338      0.254397368995      0.222803831365
  13321.366672353766      0.339042559737      0.238609153741      0.180240147782
  13321.391828923439      0.493227894498      0.245998448330      0.141764117598
  13321.416985493110      0.844318101876      0.350775374249      0.116522532588
  13321.442142062782      1.382870098875      0.566931391646      0.098049111952
  13321.467298632455      1.865801885609      0.773948747125      0.091600123743
  13321.492455202126      2.036501621755      0.830677674369      0.102027375441
  13321.517611771798      1.967401404099      0.765338412208      0.116156459478
  13321.542768341471      1.812409649644      0.676838644654      0.117160168377
  13321.567924911142      1.501650843029      0.564895539285      0.099955169007
  13321.593081480814      1.010458144505      0.405932354074      0.071819374723
  13321.618238050487      0.527955960073      0.241689768599      0.046554092346
  13321.643394620158      0.217289712263      0.126250524329      0.038178592056
```

In the strongest row the mean of xx, yy and zz is 0.99, so before any further broadening σ = 13321.5 eV × (0.99/7e+06) × 1053 Å³/(ħc = 1973.3 eV Å) = 0.101 Mb, as 1 Å² is 100 Mb. The table's scale differs from the bands' by a constant, and on theirs that row is at 5.13 eV.

With the PAW file's arbitrary constant, the hole changes the energy by (-395.712) − (-689.519) = 293.807 eV, and the lowest empty level is at 2.953 eV. So on the scale with that constant, which isn't the photon's energy, the transitions begin at 296.760 eV. This site stands for Br1, Br2.

### The spectra

Each is the mean over directions and sites, broadened by a Gaussian of 0.7 eV and a Lorentzian of 0.4 eV. Energies are counted from where the reference's curve first reaches half its greatest height. Two crystals' maxima need not be the same features. So the reference's whole curve is moved, in steps of 0.01 eV up to 4 either way, and scaled, until it fits the other best by least squares, leaving out the last 4 eV. The misfit is the root mean square of what is left, as a share of the curve's own, and the shift is given only where that is under 15%. Transitions are kept up to 20 eV above the lowest empty level, or until bands run out, so an edge with weak low states ends soon after its main peak. A charged cell's images would raise a tightly bound final state by their energy and lower a free one by as much, so they aren't corrected for. The error bar is the largest of the difference between two crystals' image energies, the fit's own uncertainty, taken as half the range of shifts whose misfit is within a tenth of the best, and the spectra's step of 0.05 eV. Lu's edge in LuTa3SeBr22 wasn't calculated. Ta's edge in LuTa3SeBr22 wasn't calculated. In S2 these sites' edges stand in for their element's other sites: Br6, Br7, Br12, Br14, Br20, Br21 and Br22 (of 22 sites).

#### Se

The curves' zero, the half height of TaSeBr9's, lies at 310.08 eV on the scale with the file's constant. The cross-sections are in Mb per atom.

| Energy (eV) | LuTa3SeBr22 (S2) | TaSeBr9 |
| --- | --- | --- |
| -3.00 | 0.0021 | 0.00193 |
| -2.75 | 0.00246 | 0.00225 |
| -2.50 | 0.00294 | 0.00266 |
| -2.25 | 0.00356 | 0.0032 |
| -2.00 | 0.00442 | 0.00392 |
| -1.75 | 0.00566 | 0.00491 |
| -1.50 | 0.00753 | 0.00636 |
| -1.25 | 0.0107 | 0.0086 |
| -1.00 | 0.0167 | 0.0124 |
| -0.75 | 0.0304 | 0.0199 |
| -0.50 | 0.061 | 0.0373 |
| -0.25 | 0.115 | 0.0784 |
| +0.00 | 0.182 | 0.156 |
| +0.25 | 0.238 | 0.247 |
| +0.50 | 0.252 | 0.279 |
| +0.75 | 0.2 | 0.218 |
| +1.00 | 0.118 | 0.124 |
| +1.25 | 0.0569 | 0.0591 |
| +1.50 | 0.0282 | 0.0304 |
| +1.75 | 0.0167 | 0.0203 |
| +2.00 | 0.0117 | 0.0166 |
| +2.25 | 0.0091 | 0.0139 |
| +2.50 | 0.00724 | 0.0108 |
| +2.75 | 0.0056 | 0.00786 |
| +3.00 | 0.00426 | 0.00565 |
| +3.25 | 0.00333 | 0.00411 |
| +3.50 | 0.00273 | 0.00313 |
| +3.75 | 0.00237 | 0.00253 |
| +4.00 | 0.00218 | 0.00214 |
| +4.25 | 0.00218 | 0.00189 |
| +4.50 | 0.00227 | 0.00171 |
| +4.75 | 0.00223 | 0.00158 |
| +5.00 | 0.00197 | 0.00145 |
| +5.25 | 0.00164 | 0.00133 |
| +5.50 | 0.0014 | 0.00123 |
| +5.75 | 0.00127 | 0.00117 |
| +6.00 | 0.00124 | 0.00113 |
| +6.25 | 0.00128 | 0.00106 |
| +6.50 | 0.00143 | 0.000968 |
| +6.75 | 0.0015 | 0.00113 |
| +7.00 | 0.00192 | 0.00184 |
| +7.25 | 0.00276 | 0.00303 |
| +7.50 | 0.00429 | 0.00468 |
| +7.75 | 0.00632 | 0.00659 |
| +8.00 | 0.00811 | 0.00862 |
| +8.25 | 0.00903 | 0.0108 |
| +8.50 | 0.00919 | 0.0129 |
| +8.75 | 0.00908 | 0.0143 |
| +9.00 | 0.00903 | 0.0144 |
| +9.25 | 0.00913 | 0.0133 |
| +9.50 | 0.00941 | 0.0119 |
| +9.75 | 0.00995 | 0.0109 |
| +10.00 | 0.0107 | 0.0107 |
| +10.25 | 0.0113 | 0.0109 |
| +10.50 | 0.0118 | 0.0112 |
| +10.75 | 0.012 | 0.0115 |
| +11.00 | 0.0124 | 0.0119 |
| +11.25 | 0.0132 | 0.0124 |
| +11.50 | 0.0145 | 0.0129 |
| +11.75 | 0.0159 | 0.0137 |
| +12.00 | 0.0173 | 0.015 |
| +12.25 | 0.0188 | 0.0172 |
| +12.50 | 0.0206 | 0.0204 |
| +12.75 | 0.0225 | 0.0237 |
| +13.00 | 0.0239 | 0.0261 |
| +13.25 | 0.0247 | 0.0268 |
| +13.50 | 0.0249 | 0.0262 |
| +13.75 | 0.0248 | 0.0254 |
| +14.00 | 0.0243 | 0.025 |
| +14.25 | 0.0234 | 0.0242 |
| +14.50 | 0.0222 | 0.0228 |
| +14.75 | 0.0208 | 0.0213 |
| +15.00 | 0.0194 | 0.0204 |
| +15.25 | 0.0183 | 0.0204 |
| +15.50 | 0.0177 | 0.0208 |
| +15.75 | 0.0178 | 0.0211 |
| +16.00 | 0.0185 | 0.0213 |
| +16.25 | 0.0194 | 0.0217 |
| +16.50 | 0.0204 | 0.0222 |
| +16.75 | 0.0213 | 0.0221 |
| +17.00 | 0.0217 | 0.0216 |
| +17.25 | 0.0215 | 0.021 |
| +17.50 | 0.021 | 0.0205 |
| +17.75 | 0.0206 | 0.0199 |
| +18.00 | 0.0205 | 0.0191 |
| +18.25 | 0.0206 | 0.0184 |
| +18.50 | 0.0206 | 0.0181 |
| +18.75 | 0.0203 | 0.0178 |
| +19.00 |  | 0.0172 |

#### Br

The curves' zero, the half height of TaBr5's, lies at 296.23 eV on the scale with the file's constant. The cross-sections are in Mb per atom.

| Energy (eV) | LuTa3SeBr22 (S2) | TaBr5 | TaSeBr9 | LuBr3 |
| --- | --- | --- | --- | --- |
| -5.45 | 0.000147 | 0.000119 | 0.000206 | 0 |
| -5.20 | 0.000176 | 0.000147 | 0.000255 | 0 |
| -4.95 | 0.000212 | 0.000176 | 0.000303 | 0 |
| -4.70 | 0.000255 | 0.000206 | 0.000364 | 0.0000322 |
| -4.45 | 0.000312 | 0.000244 | 0.000445 | 0.0000389 |
| -4.20 | 0.00039 | 0.000293 | 0.00056 | 0.0000456 |
| -3.95 | 0.000505 | 0.000358 | 0.000731 | 0.0000587 |
| -3.70 | 0.000694 | 0.00045 | 0.00101 | 0.0000764 |
| -3.45 | 0.00106 | 0.000592 | 0.00153 | 0.000098 |
| -3.20 | 0.00187 | 0.000839 | 0.0027 | 0.000134 |
| -2.95 | 0.00368 | 0.00135 | 0.00546 | 0.000165 |
| -2.70 | 0.00679 | 0.00255 | 0.0108 | 0.000194 |
| -2.45 | 0.0103 | 0.00505 | 0.0172 | 0.000227 |
| -2.20 | 0.0124 | 0.00864 | 0.0204 | 0.00027 |
| -1.95 | 0.0122 | 0.0114 | 0.0191 | 0.000321 |
| -1.70 | 0.0102 | 0.0114 | 0.0155 | 0.000385 |
| -1.45 | 0.00759 | 0.0093 | 0.0114 | 0.000466 |
| -1.20 | 0.00562 | 0.00708 | 0.00818 | 0.000576 |
| -0.95 | 0.00458 | 0.00565 | 0.00641 | 0.000734 |
| -0.70 | 0.00446 | 0.00529 | 0.00557 | 0.000982 |
| -0.45 | 0.00575 | 0.00647 | 0.00547 | 0.00144 |
| -0.20 | 0.00925 | 0.0103 | 0.00675 | 0.00242 |
| +0.05 | 0.0142 | 0.0167 | 0.0102 | 0.00461 |
| +0.30 | 0.0169 | 0.0221 | 0.0144 | 0.0084 |
| +0.55 | 0.0154 | 0.0217 | 0.0153 | 0.0124 |
| +0.80 | 0.0119 | 0.0168 | 0.0116 | 0.0138 |
| +1.05 | 0.00902 | 0.0115 | 0.00687 | 0.0125 |
| +1.30 | 0.00713 | 0.008 | 0.00403 | 0.0113 |
| +1.55 | 0.00587 | 0.00602 | 0.00297 | 0.0125 |
| +1.80 | 0.00533 | 0.00469 | 0.00257 | 0.0161 |
| +2.05 | 0.00575 | 0.00376 | 0.00221 | 0.0209 |
| +2.30 | 0.00677 | 0.00325 | 0.00187 | 0.0255 |
| +2.55 | 0.00738 | 0.00325 | 0.00175 | 0.0283 |
| +2.80 | 0.0071 | 0.00389 | 0.00203 | 0.0271 |
| +3.05 | 0.00665 | 0.00499 | 0.00283 | 0.0228 |
| +3.30 | 0.00689 | 0.00615 | 0.00413 | 0.0194 |
| +3.55 | 0.00788 | 0.0073 | 0.00567 | 0.0183 |
| +3.80 | 0.00943 | 0.00864 | 0.00725 | 0.0181 |
| +4.05 | 0.0114 | 0.0102 | 0.00916 | 0.0178 |
| +4.30 | 0.0139 | 0.0121 | 0.0118 | 0.0176 |
| +4.55 | 0.0168 | 0.0145 | 0.0153 | 0.0178 |
| +4.80 | 0.0201 | 0.0175 | 0.0192 | 0.0184 |
| +5.05 | 0.0228 | 0.0208 | 0.0225 | 0.0194 |
| +5.30 | 0.0244 | 0.0241 | 0.0246 | 0.0202 |
| +5.55 | 0.0249 | 0.0267 | 0.0254 | 0.0206 |
| +5.80 | 0.0252 | 0.0281 | 0.0257 | 0.0211 |
| +6.05 | 0.0255 | 0.0286 | 0.0258 | 0.0229 |
| +6.30 | 0.0258 | 0.0287 | 0.0256 | 0.0266 |
| +6.55 | 0.026 | 0.0285 | 0.0249 | 0.0302 |
| +6.80 | 0.0262 | 0.028 | 0.0241 | 0.031 |
| +7.05 | 0.0263 | 0.0271 | 0.0237 | 0.0288 |
| +7.30 | 0.0262 | 0.0262 | 0.0238 | 0.0256 |
| +7.55 | 0.0259 | 0.0258 | 0.0239 | 0.0232 |
| +7.80 | 0.0254 | 0.026 | 0.0238 | 0.0219 |
| +8.05 | 0.0247 | 0.0262 | 0.0235 | 0.0212 |
| +8.30 | 0.0238 | 0.0263 | 0.0229 | 0.0202 |
| +8.55 | 0.0227 | 0.0257 | 0.0217 | 0.0186 |
| +8.80 | 0.0214 | 0.0244 | 0.0202 | 0.0167 |
| +9.05 | 0.0198 | 0.0226 | 0.0185 | 0.015 |
| +9.30 | 0.018 | 0.0206 | 0.017 | 0.0138 |
| +9.55 | 0.0163 | 0.0185 | 0.016 | 0.0126 |
| +9.80 | 0.0149 | 0.0166 | 0.0153 | 0.0114 |
| +10.05 | 0.0136 | 0.0148 | 0.0147 | 0.0105 |
| +10.30 | 0.0126 | 0.0132 | 0.0141 | 0.0102 |
| +10.55 | 0.012 | 0.012 | 0.0137 | 0.0104 |
| +10.80 | 0.0117 | 0.0111 | 0.0133 | 0.0106 |
| +11.05 | 0.0116 | 0.0106 | 0.0132 | 0.0107 |
| +11.30 | 0.0117 | 0.0104 | 0.0132 | 0.0108 |
| +11.55 | 0.012 | 0.0105 | 0.0134 | 0.0112 |
| +11.80 | 0.0124 | 0.0109 | 0.0136 | 0.0116 |
| +12.05 | 0.0129 | 0.0116 | 0.0137 | 0.0118 |
| +12.30 | 0.0133 | 0.0125 | 0.0136 | 0.0119 |
| +12.55 | 0.0137 | 0.0133 | 0.0136 | 0.0118 |
| +12.80 | 0.014 | 0.014 | 0.0138 | 0.0121 |
| +13.05 | 0.0142 | 0.0145 | 0.014 | 0.0129 |
| +13.30 | 0.0142 | 0.0147 | 0.0142 | 0.0143 |
| +13.55 | 0.0142 | 0.0148 | 0.0143 | 0.0154 |
| +13.80 | 0.0141 | 0.0148 | 0.0143 | 0.016 |
| +14.05 | 0.014 | 0.0145 | 0.0144 | 0.0163 |
| +14.30 | 0.0141 | 0.0142 | 0.0148 | 0.0163 |
| +14.55 | 0.0143 | 0.014 | 0.0153 | 0.0163 |
| +14.80 | 0.0148 | 0.0141 | 0.016 | 0.017 |
| +15.05 | 0.0155 | 0.0145 | 0.0166 | 0.0183 |
| +15.30 | 0.0162 | 0.0151 | 0.017 | 0.0195 |
| +15.55 | 0.0171 | 0.0158 | 0.0174 | 0.0202 |
| +15.80 | 0.0179 | 0.0164 | 0.0179 | 0.0207 |
| +16.05 | 0.0186 | 0.017 | 0.0186 | 0.0211 |
| +16.30 | 0.0193 | 0.0175 | 0.0193 | 0.0216 |
| +16.55 |  | 0.0181 | 0.0199 | 0.0222 |
| +16.80 |  | 0.0189 |  | 0.0227 |
| +17.05 |  |  |  | 0.0231 |
| +17.30 |  |  |  | 0.0232 |
| +17.55 |  |  |  | 0.0234 |
| +17.80 |  |  |  | 0.0238 |
| +18.05 |  |  |  | 0.0245 |
| +18.30 |  |  |  | 0.0252 |
| +18.55 |  |  |  | 0.0255 |
| +18.80 |  |  |  | 0.0251 |
| +19.05 |  |  |  | 0.0238 |
| +19.30 |  |  |  | 0.0217 |

| Element | Phase | Fitted shift (eV) | The fit's uncertainty (eV) | Difference of image energies (eV) |
| --- | --- | --- | --- | --- |
| Se | LuTa3SeBr22 (S2) | -0.06 | 0.02 | 0.08 |
| Br | LuTa3SeBr22 (S2) | -0.17 | 0.11 | 0.01 |

| Element | Phase | Reference | Up to five most prominent maxima, in eV (height in Mb) | Misfit to the reference (%) | Shift that aligns them (eV) |
| --- | --- | --- | --- | --- | --- |
| Se | LuTa3SeBr22 (S2) | TaSeBr9 | +0.4 (0.254) | 9.3 | -0.06 ± 0.08 |
| Se | TaSeBr9 | TaSeBr9 | +0.4 (0.281), +13.2 (0.0268) | the reference |  |
| Br | LuTa3SeBr22 (S2) | TaBr5 | -2.1 (0.0126), +0.3 (0.0169), +7.0 (0.0263) | 11.3 | -0.17 ± 0.11 |
| Br | TaBr5 | TaBr5 | -1.9 (0.0117), +0.4 (0.0227), +6.2 (0.0287) | the reference |  |
| Br | TaSeBr9 | TaBr5 | -2.1 (0.0205), +0.4 (0.0155), +6.0 (0.0258) | 21.5 | shapes differ |
| Br | LuBr3 | TaBr5 | +0.8 (0.0138), +2.6 (0.0284), +6.7 (0.0312), +18.5 (0.0255) | 47.1 | shapes differ |

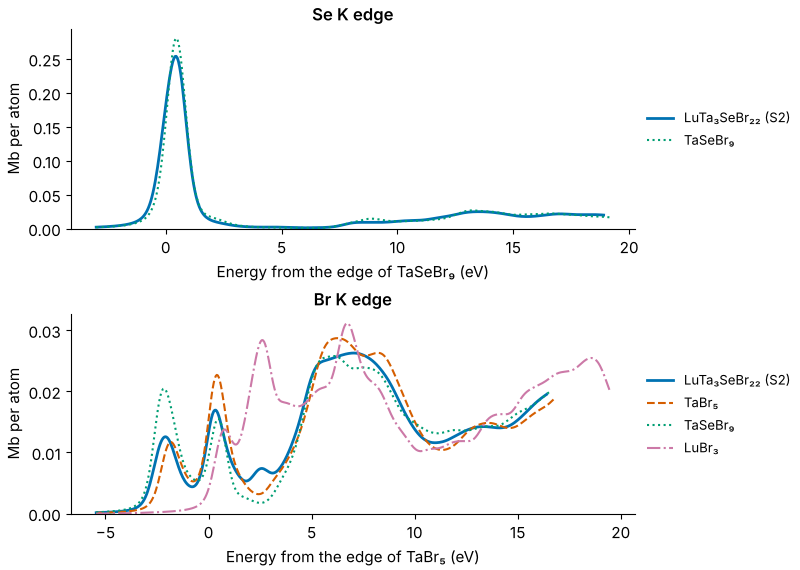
The K edges of a powder of LuTa3SeBr22 (S2) and of its competing phases, with a whole core hole, in r²SCAN. Lines are broadened by a Gaussian of 0.7 eV and a Lorentzian of 0.4 eV. The hole's lifetime isn't included, and would blur a heavy element's edge much more.

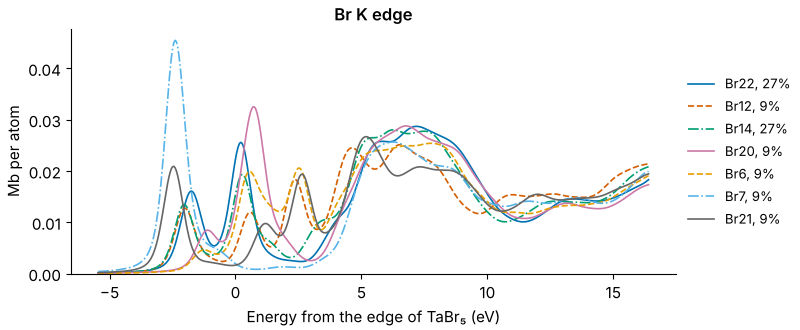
The K edges of single sites of LuTa3SeBr22 (S2), each with the share of the element's atoms that it stands for.


Each is the whole time from the start to the converged result. Like runs can differ several times over from one machine to another.

```
```

## Surface energies, cleavage and equilibrium shape of LuTa₃SeBr₂₂, polymorph S2

### Set-up

The slabs are cut from polymorph S2, as DFT relaxed it. Miller indices refer to the conventional P1 cell with a = 6.593, b = 7.200 and c = 19.908 Å, α = 89.9°, β = 89.7° and γ = 63.3°.

A face's energy γ is what it costs to make a unit of its area, found from a slab with two faces: γ = (E_slab − N e_crystal)/2A, where the slab has N atoms and A is the area of one side. It sets which faces a crystal shows, where it cleaves, and how much small particles or thin films pay for their surface.

The many faces and cuts are ranked first in PET-MAD, an open machine-learned potential trained on r²SCAN, with the D3 dispersion correction added. The faces tried are the lattice's densest planes and those whose planes of atoms lie furthest apart. Each is cut between every two planes of atoms, through a plane whose atoms can be shared between the two sides, and along the path that breaks the weakest bonds, which needn't be flat. Every slab has the crystal's own composition. The lowest cuts are relaxed with their middle held, first in their own symmetry and then after a random shake of 0.1 Å.

### The ranking in PET-MAD

| Face | Spacing of lattice planes (Å) | Widest empty space between planes of atoms (Å) | Faces of its kind, with their opposites |
| --- | --- | --- | --- |
| (001) | 19.91 | 1.22 | 2 |
| (010) | 6.43 | 0.63 | 2 |
| (011) | 6.12 | 0.55 | 2 |
| (0 1 −1) | 6.12 | 3.00 | 2 |
| (100) | 5.89 | 0.48 | 2 |
| (110) | 5.84 | 0.53 | 2 |
| (101) | 5.66 | 0.42 | 2 |
| (1 0 −1) | 5.64 | 0.51 | 2 |
| (111) | 5.61 | 0.63 | 2 |
| (1 1 −1) | 5.60 | 0.75 | 2 |
| (106) | 2.90 | 2.10 | 2 |
| (−1 1 4) | 2.92 | 2.04 | 2 |
| (2 2 −1) | 2.89 | 1.92 | 2 |
| (3 1 −5) | 1.90 | 1.48 | 2 |

For the cuts that were relaxed the program returned the following, with energies in J/m². Each relaxation has at most 90 steps, and a shake is kept only if it gains over 0.02 J/m² and 4%. A result is rejected if an atom moves over 3 Å, atoms come too close, the slab swells by 2.4 Å or its surface energy falls below −0.03 J/m², which may also drop a real reconstruction. Broken bonds are counted for one surface cell, whose area is given. A bond's cutoff is put in the widest gap among that pair's distances in the crystal, between 1.15 and 1.4 times the shortest, which gives 3.43 Å for Lu–Br, 3.09 Å for Se–Br and 3.08 Å for Ta–Br.

| Face | Atoms | Area (Å²) | Like sides | Broken bonds | Largest move (Å) | As cut | Relaxed | Shaken |
| --- | --- | --- | --- | --- | --- | --- | --- | --- |
| (0 1 −1) | 54 | 137.9 | no | none | 0.06 | 0.105 | 0.104 | 0.104 |
| (001) | 27 | 42.4 | no | none | 0.05 | 0.119 | 0.117 | 0.117 |
| (010) | 54 | 131.2 | no | none | 0.13 | 0.121 | 0.120 | 0.120 |
| (001) | 27 | 42.4 | no | none | 0.07 | 0.122 | 0.120 | 0.120 |
| (011) | 54 | 137.9 | no | none | 0.09 | 0.128 | 0.126 | 0.126 |
| (1 0 −1) | 54 | 149.6 | no | 1 Lu–Br, 1 Se–Br | 1.20 | 0.189 | 0.160 | 0.160 |
| (100) | 54 | 143.3 | no | 1 Lu–Br, 1 Se–Br | 1.69 | 0.194 | 0.163 | 0.163 |
| (111) | 54 | 150.4 | no | 1 Lu–Br, 1 Se–Br | 2.56 | 0.191 | 0.163 | 0.163 |
| (101) | 54 | 149.3 | no | 1 Lu–Br, 1 Se–Br | 1.61 | 0.194 | 0.167 | 0.167 |
| (1 1 −1) | 54 | 150.8 | no | 1 Lu–Br, 1 Se–Br | 2.87 | 0.208 | 0.173 | 0.173 |
| (1 1 −1) | 54 | 150.8 | no | 2 Se–Br | 1.72 | 0.228 | 0.182 | 0.182 |
| (110) | 54 | 144.5 | no | 1 Lu–Br, 1 Se–Br | 2.14 | 0.208 | 0.183 | 0.183 |
| (100) | 54 | 143.3 | no | 2 Se–Br | 0.61 | 0.228 | 0.189 | 0.189 |
| (101) | 54 | 149.3 | no | 2 Se–Br | 0.98 | 0.227 | 0.192 | 0.192 |
| (110) | 54 | 144.5 | no | 2 Se–Br | 0.58 | 0.228 | 0.192 | 0.192 |
| (3 1 −5) | 135 | 444.1 | no | 3 Lu–Br, 3 Se–Br | 1.74 | 0.209 | 0.193 | 0.193 |
| (2 2 −1) | 108 | 292.3 | no | 4 Se–Br | 1.50 | 0.230 | 0.197 (cut to 40 steps, as more were rejected) | rejected |
| (1 0 −1) | 54 | 149.6 | no | 2 Se–Br | 0.46 | 0.225 | 0.197 | 0.197 |
| (1 0 −1) | 54 | 149.6 | no | 2 Se–Br | 1.97 | 0.240 | 0.198 | 0.198 |
| (111) | 54 | 150.4 | no | 2 Se–Br | 0.57 | 0.225 | 0.198 | 0.198 |
| (3 1 −5) | 135 | 444.1 | no | 4 Lu–Br, 2 Se–Br | 2.03 | 0.249 | 0.208 | 0.208 |
| (100) | 108 | 286.7 | no | 6 Se–Br | 2.15 | 0.350 | 0.210 | 0.210 |
| (100) | 54 | 143.3 | no | 3 Se–Br | 2.15 | 0.350 | 0.210 | 0.210 |
| (1 0 −1) | 108 | 299.3 | no | 4 Lu–Br | 1.84 | 0.332 | 0.212 | 0.212 |
| (1 0 −1) | 54 | 149.6 | no | 2 Lu–Br | 1.84 | 0.332 | 0.212 | 0.212 |
| (111) | 54 | 150.4 | no | 2 Lu–Br | 1.89 | 0.331 | 0.219 | 0.219 |
| (110) | 54 | 144.5 | no | 2 Lu–Br | 1.80 | 0.350 | 0.240 | 0.240 |
| (0 1 −1) | 54 | 137.9 | no | 1 Lu–Br, 1 Se–Br | 2.86 | 0.322 | 0.244 | 0.244 |
| (1 1 −1) | 54 | 150.8 | no | 2 Lu–Br | 2.24 | 0.345 | 0.254 | 0.254 |
| (0 1 −1) | 54 | 137.9 | no | 1 Lu–Br, 1 Se–Br | 1.17 | 0.294 | 0.259 | 0.259 |
| (001) | 54 | 84.8 | no | 1 Se–Br | 0.48 | 0.318 | 0.296 | 0.296 |
| (001) | 54 | 84.8 | no | 1 Se–Br | 0.30 | 0.318 | 0.299 | 0.299 |
| (1 1 −1) | 54 | 150.8 | no | 1 Ta–Br, 1 Lu–Br, 1 Se–Br | 2.37 | 0.447 | 0.309 (cut to 40 steps, as more were rejected) | rejected |
| (111) | 54 | 150.4 | no | 1 Lu–Br, 1 Se–Br, 1 Ta–Br | 2.04 | 0.446 | 0.319 (cut to 40 steps, as more were rejected) | rejected |
| (111) | 108 | 300.9 | no | 3 Lu–Br, 1 Se–Br, 2 Ta–Br | 1.93 | 0.474 | 0.326 (cut to 40 steps, as more were rejected) | rejected |
| (101) | 54 | 149.3 | no | 1 Ta–Br, 3 Se–Br | 1.86 | 0.554 | 0.327 | 0.327 |
| (106) | 108 | 291.6 | no | 2 Se–Br, 5 Ta–Br, 2 Lu–Br | 1.76 | 0.538 | 0.332 | 0.331 |
| (−1 1 4) | 108 | 289.2 | no | 5 Ta–Br, 2 Lu–Br, 2 Se–Br | 2.00 | 0.541 | 0.332 (cut to 40 steps, as more were rejected) | rejected |
| (100) | 108 | 286.7 | no | 2 Ta–Br, 6 Se–Br | 2.01 | 0.562 | 0.334 (cut to 40 steps, as more were rejected) | rejected |
| (110) | 54 | 144.5 | no | 1 Ta–Br, 1 Se–Br, 1 Lu–Br | 0.97 | 0.455 | 0.336 (cut to 40 steps, as more were rejected) | rejected |
| (2 2 −1) | 108 | 292.3 | no | 2 Lu–Br, 2 Se–Br, 3 Ta–Br | 2.32 | 0.551 | 0.340 (cut to 40 steps, as more were rejected) | rejected |
| (0 1 −1) | 54 | 137.9 | no | 3 Se–Br, 2 Lu–Br | 2.31 | 0.639 | 0.341 | 0.341 |
| (111) | 54 | 150.4 | no | 1 Ta–Br, 2 Lu–Br | 1.54 | 0.513 | 0.343 (cut to 40 steps, as more were rejected) | 0.341 |
| (−1 1 4) | 108 | 289.2 | no | 5 Ta–Br, 2 Lu–Br, 2 Se–Br | 1.68 | 0.546 | 0.346 (cut to 40 steps, as more were rejected) | rejected |
| (1 1 −1) | 108 | 301.6 | no | 3 Ta–Br, 2 Lu–Br, 2 Se–Br | 2.18 | 0.522 | 0.357 (cut to 40 steps, as more were rejected) | rejected |
| (106) | 108 | 291.6 | no | 4 Ta–Br, 4 Lu–Br, 3 Se–Br | 1.52 | 0.604 | 0.382 (cut to 15 steps, as more were rejected) | rejected |
| (101) | 54 | 149.3 | no | 1 Ta–Br, 3 Se–Br | 2.55 | 0.566 | 0.387 (cut to 40 steps, as more were rejected) | rejected |
| (1 1 −1) | 108 | 301.6 | no | 3 Ta–Br, 2 Lu–Br, 2 Se–Br | 0.97 | 0.537 | 0.390 (cut to 15 steps, as more were rejected) | rejected |
| (110) | 108 | 289.0 | no | 3 Ta–Br, 2 Se–Br, 2 Lu–Br | 1.52 | 0.544 | 0.391 (cut to 40 steps, as more were rejected) | rejected |
| (011) | 54 | 137.9 | no | 3 Ta–Br, 2 Lu–Br, 2 Se–Br | 2.30 | 0.670 | 0.393 | 0.393 |
| (110) | 108 | 289.0 | no | 3 Ta–Br, 2 Se–Br, 2 Lu–Br | 1.08 | 0.559 | 0.401 (cut to 40 steps, as more were rejected) | rejected |
| (011) | 108 | 275.8 | no | 2 Ta–Br, 2 Lu–Br, 4 Se–Br | 2.19 | 0.687 | 0.403 (cut to 40 steps, as more were rejected) | rejected |
| (011) | 54 | 137.9 | no | 1 Ta–Br, 1 Lu–Br, 2 Se–Br | 2.19 | 0.687 | 0.403 (cut to 40 steps, as more were rejected) | rejected |
| (101) | 108 | 298.6 | no | 3 Ta–Br, 6 Se–Br | 2.21 | 0.631 | 0.419 (cut to 40 steps, as more were rejected) | rejected |
| (3 1 −5) | 135 | 444.1 | no | 12 Ta–Br, 4 Lu–Br, 4 Se–Br | 1.17 | 0.986 | 0.570 (cut to 15 steps, as more were rejected) | rejected |

A face's best cut is its lowest, though a tie within 5% goes to one with like sides, and then to the one with fewest atoms.

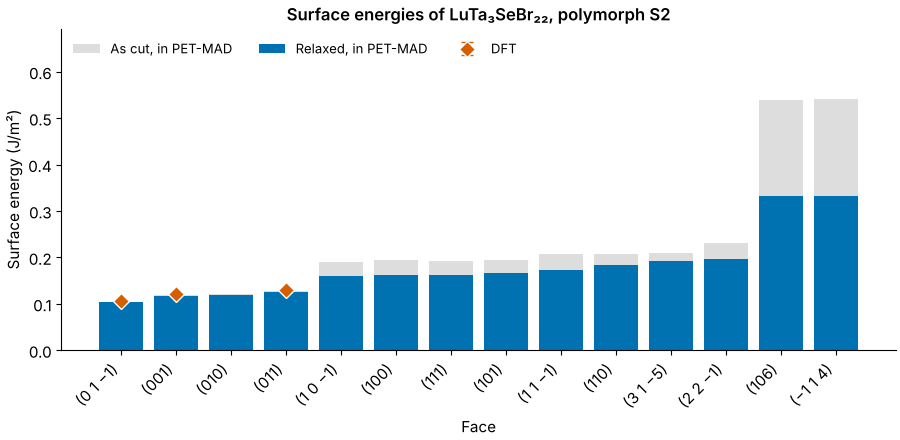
The energy of each face's best cut, before and after relaxing in PET-MAD, and in DFT for the faces that were run there, with their numerical errors where those are larger than the markers.

### The equilibrium shape

By Wulff's construction, the shape of least surface energy for its volume has each face at a distance from the centre in proportion to its γ. A face whose plane lies outside the others' doesn't appear. Where a slab's sides differ, both get their mean energy.

| Face | γ (J/m²) | Share of the area |
| --- | --- | --- |
| (0 1 −1) | 0.104 | 26% |
| (001) | 0.117 | 28% |
| (010) | 0.120 | 1% |
| (011) | 0.126 | 11% |
| (1 0 −1) | 0.160 | 10% |
| (100) | 0.163 | 4% |
| (111) | 0.163 | 11% |
| (101) | 0.167 | 5% |
| (1 1 −1) | 0.173 | 5% |
| (110) | 0.183 | none |
| (3 1 −5) | 0.193 | none |
| (2 2 −1) | 0.197 | none |
| (106) | 0.332 | none |
| (−1 1 4) | 0.332 | none |

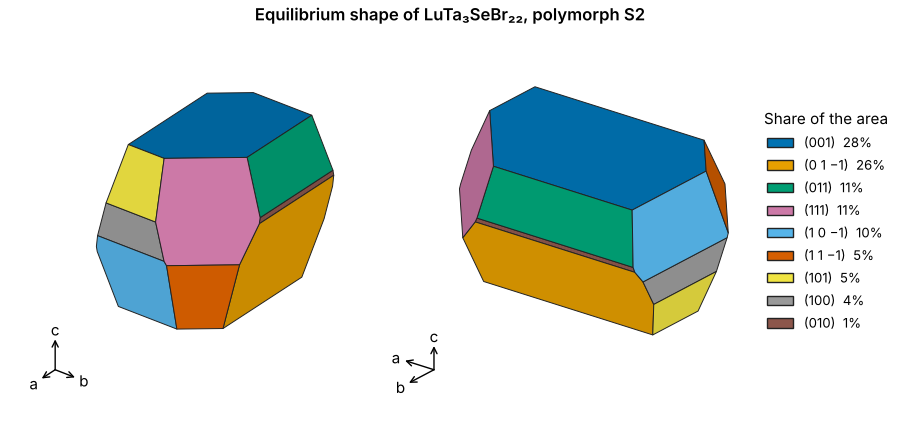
The equilibrium shape by Wulff's construction from PET-MAD's surface energies, seen from two directions. Faces that symmetry makes equal share a colour with their opposites, and the arrows are the cell's edges.

The mean over the area is Σ share × γ = 0.131 J/m², and the faces' spread about it is 19% of that. With the distances in units of γ, the shape has an area of 0.3181 and a volume of 0.01388, so its shape factor A/V^(2/3) is 5.51, against (36π)^(1/3) = 4.84 for a sphere. The crystal has 31.28 Å³ an atom, so a particle whose volume is that of a cube of side L has a surface energy per atom of 8.17 meV/Å² × 5.51 × 31.28 Å³/L, which is 28 meV for 5 nm, 7 meV for 20 nm and 1 meV for 100 nm.

### Slabs in DFT

The faces (0 1 −1), (001) and (011) are calculated in r²SCAN+rVV10, in VASP with a 600 eV cutoff. Each run starts from PET-MAD's slab. After each DFT point, the next geometry is the least of PET-MAD's energy with its slope corrected to DFT's forces, within 0.2 Å.

#### The (0 1 −1) face

The slab has 54 atoms in 2 repeats of the crystal, and as cut is 9.2 Å thick between its outermost atoms, with 15.2 Å of vacuum. Its surface cell is 6.593 by 21.177 Å at 81.1°, with an area of 137.94 Å², and its k-mesh is 3×1×1. The cut breaks no bond of the crystal's first shells. For speed the projectors are applied in real space, here and in the crystal's run. Its two sides differ, so a dipole correction is applied, and the energy is the mean of the two. The 22 atoms nearest the middle are held.

The crystal itself is calculated first, in a cell with the same surface vectors and a 3×1×3 mesh, so that errors of the mesh cancel. VASP printed:

```
  FREE ENERGIE OF THE ION-ELECTRON SYSTEM (eV)
  ---------------------------------------------------
  free  energy   TOTEN  =      -518.92892808 eV

  energy  without entropy=     -518.92892808  energy(sigma->0) =     -518.92892808

 POSITION                                       TOTAL-FORCE (eV/Angst)
 -----------------------------------------------------------------------------------
      5.13344     16.43190      3.08807         0.022251     -0.006717      0.020086
      3.00765     20.11682      1.54307        -0.001542      0.016376     -0.011849
      4.03260     14.33260      4.62266         0.007700     -0.007706      0.000566
      0.52088      4.68658      4.48542         0.002164      0.006966     -0.021327
      6.19549      2.83918      1.61811         0.010584      0.005847     -0.007079
      3.13017      4.63670      1.60670        -0.008272      0.004277     -0.000091
      0.76013     12.11290      4.51047        -0.004085     -0.014762     -0.009031
      4.11470     18.00936      4.58128         0.001907      0.011011      0.013632
      3.03011     16.17492      1.54888        -0.024609      0.000744     -0.007716
      6.20649      6.43363      1.49908        -0.023423     -0.020249     -0.014653
      3.83731     10.39667      4.43836         0.021375     -0.013485      0.005762
      0.63198      1.01089      4.44613         0.009280     -0.025440      0.002320
      6.25632     14.36566      1.50150        -0.009726      0.010722     -0.000286
      4.02783      6.42267      4.54380        -0.014654     -0.000875      0.007217
      6.45182     10.37604      1.56991        -0.004585     -0.001120     -0.001719
      6.13912     18.05700      1.65803        -0.003868      0.006187     -0.005869
      2.93710      8.55666      1.51141         0.010980      0.009043     -0.000856
      4.14961     -0.79021      4.56821         0.006633      0.011151      0.019199
      2.89263     12.16009      1.53159         0.002432     -0.032712     -0.006774
      3.25187      0.90346      1.53385        -0.003717     -0.002259      0.016181
      4.13824      2.78555      4.41943        -0.004983     -0.010021      0.002636
      0.66706     16.15804      4.60919         0.017341      0.005118     -0.000876
      0.78590      8.52057      4.49558        -0.000651      0.009807      0.008814
      1.84226     14.14844      3.05984        -0.005748      0.002709      0.010210
      5.12778      4.89797      3.02281         0.003850     -0.007670      0.013653
     -1.36373      0.73528      3.03557        -0.000497      0.014298     -0.015922
      1.84797     10.10979      3.01572        -0.006136      0.028759     -0.016227
 -----------------------------------------------------------------------------------
    total drift:                               -0.031592      0.058733      0.033348
```

Its 27 atoms have −518.9289 eV, or −19.21959 eV each, and its largest force is 0.034 eV/Å. Those leftover forces are taken off the slab's, and the work that they do is added back to its energy, so that only the face moves the atoms.

The slab's point 1:

```
       N       E                     dE             d eps       ncg     rms          rms(c)
DAV:   1    -0.103622245990E+04   -0.10362E+04   -0.11519E+01  1160   0.976E+00    0.954E+01
DAV:   2    -0.103603310416E+04    0.18936E+00   -0.44531E-01  1592   0.194E+00    0.760E+01
DAV:   3    -0.103615653291E+04   -0.12343E+00   -0.64809E-01  1552   0.278E+00    0.642E+00
DAV:   4    -0.103602823585E+04    0.12830E+00   -0.22062E-01  1360   0.120E+00    0.226E+00
DAV:   5    -0.103602889068E+04   -0.65483E-03   -0.47415E-02  1608   0.521E-01    0.920E-01
DAV:   6    -0.103602596127E+04    0.29294E-02   -0.16120E-02  1680   0.524E-01    0.489E-01
DAV:   7    -0.103602668962E+04   -0.72835E-03   -0.69634E-03  1560   0.224E-01    0.374E-01
DAV:   8    -0.103602635640E+04    0.33321E-03   -0.93676E-04  1560   0.151E-01    0.178E-01
DAV:   9    -0.103602636465E+04   -0.82485E-05   -0.65903E-04  1520   0.639E-02    0.739E-02
DAV:  10    -0.103602639232E+04   -0.27665E-04   -0.95847E-05  1192   0.283E-02    0.630E-02
DAV:  11    -0.103602642434E+04   -0.32018E-04   -0.12779E-05   784   0.274E-02    0.683E-03
DAV:  12    -0.103602644873E+04   -0.24396E-04   -0.23403E-05   752   0.116E-02    0.543E-03
DAV:  13    -0.103602645653E+04   -0.77970E-05   -0.60054E-06   672   0.891E-03
   1 F= -.10360265E+04 E0= -.10360265E+04  d E =-.274596E-60

  FREE ENERGIE OF THE ION-ELECTRON SYSTEM (eV)
  ---------------------------------------------------
  free  energy   TOTEN  =     -1036.02645653 eV

  energy  without entropy=    -1036.02645653  energy(sigma->0) =    -1036.02645653

 dipolmoment           0.000000      0.000000     -0.027481 electrons x Angstroem

 POSITION                                       TOTAL-FORCE (eV/Angst)
 -----------------------------------------------------------------------------------
      5.13678     16.42986      9.21019        -0.020765      0.029572     -0.052189
      8.36686     14.45142     15.33123        -0.002827     -0.012085      0.045991
      6.21035      6.42990      7.62427        -0.000604     -0.016507     -0.008325
      6.25995     14.39084      7.58439         0.053266     -0.001664      0.021161
      2.93282      8.55469      7.62046        -0.007022      0.013537      0.006516
      2.90375     12.15145      7.64945        -0.010948     -0.001505     -0.006257
      3.24293      0.91077      7.67248         0.001896      0.018504      0.053781
      9.58362     20.11724      7.63965         0.008982      0.020140     -0.015861
      3.03523     16.18311      7.65328        -0.038660     -0.054021      0.038245
      6.45352     10.37547      7.69329         0.000582      0.007613      0.015912
      3.13514      4.63081      7.71748         0.016698      0.023641      0.007040
      6.20212      2.83393      7.74730        -0.012968      0.001271      0.006003
      6.14396     18.05527      7.77560        -0.030609      0.004021      0.047554
      4.13824      2.78555     10.54035         0.013762      0.022738      0.011147
      3.83731     10.39667     10.55928        -0.019277     -0.038866     -0.013789
      0.63198      1.01089     10.56705        -0.033640     -0.051248     -0.037270
      7.11369      4.68658     10.60634         0.031309      0.006499      0.014503
      7.37870      8.52057     10.61650         0.002659      0.006557     -0.006572
      7.35294     12.11290     10.63139         0.028100      0.020359     -0.059810
      4.02783      6.42267     10.66472        -0.003771     -0.036005     -0.013284
      7.41457     20.13328     10.68914         0.005663      0.004360      0.022830
      4.11470     18.00936     10.70221         0.032606     -0.011767     -0.024702
      7.25987     16.15804     10.73011         0.030373     -0.034811     -0.049877
      4.03260     14.33260     10.74358        -0.041257      0.012798     -0.054793
      2.84426      4.45337     13.74173        -0.004404     -0.032303      0.005693
      2.89409     12.38539     13.74415         0.043496      0.032309      0.080231
      6.16768      6.57640     13.75406         0.007028      0.000922     -0.003401
      6.12321     10.17982     13.77425        -0.031314      0.017323      0.079487
      3.15460     19.84669     13.77650         0.005047     -0.018442      0.012411
      6.23823     18.13655     13.78573        -0.009135      0.058809      0.023294
      6.26069     14.19465     13.79154        -0.026728     -0.027838      0.035528
      3.08959      8.39577     13.81256         0.002857      0.005946      0.016220
      6.36075      2.65644     13.84936         0.017689      0.038834      0.001986
      2.83327      0.85891     13.86077         0.003774     -0.010694      0.027701
      2.77689     16.07674     13.90068         0.017231     -0.046304      0.010457
      0.76990      0.80792     16.65248         0.033511      0.016605      0.002368
      7.07262      8.41187     16.68089        -0.024295     -0.016745     -0.016736
      7.12394     19.95695     16.69938        -0.013962     -0.014503     -0.004337
      3.74712      2.71080     16.73307        -0.019401     -0.008923     -0.034075
      4.00945      6.54448     16.73531         0.014885      0.033391     -0.001342
      3.99683     10.12744     16.77150         0.018726      0.010989     -0.032394
      7.25716      4.44093     16.79747        -0.008106     -0.029992     -0.019340
      4.05013     18.15751     16.81153         0.005258      0.026498     -0.004680
      7.35242     16.04517     16.79818         0.016052     -0.006763     -0.022200
      3.88503     14.16849     16.87660         0.018500     -0.002323     -0.014847
      7.24447     12.37175     16.91778        -0.052097     -0.000088     -0.037094
      8.43584     14.14282      9.15987        -0.006034      0.013957      0.034027
      5.07441     12.17086     15.32673         0.005961     -0.027703     -0.037719
      1.84942     10.10360      9.13103        -0.007315      0.042456      0.020882
      5.13070      4.89446      9.14637        -0.015392     -0.016984      0.012094
      5.22508      0.73281      9.14941         0.003431      0.013917     -0.019992
      5.07892      8.13075     15.25392         0.004867      0.021352     -0.008241
      1.76446      2.92069     15.27030        -0.008975      0.003992     -0.011424
      5.12872     19.68246     15.27544         0.005296     -0.010827     -0.042510
 -----------------------------------------------------------------------------------
    total drift:                                0.028935      0.032607      0.053200
```

The slab's point 2, which is its lowest:

```
       N       E                     dE             d eps       ncg     rms          rms(c)
DAV:   1    -0.103593634035E+04   -0.10359E+04   -0.10089E+01  1200   0.589E+00    0.817E-01
DAV:   2    -0.103603050788E+04   -0.94168E-01   -0.68190E-01  1216   0.138E+00    0.482E-01
DAV:   3    -0.103603139063E+04   -0.88274E-03   -0.23173E-02  1512   0.323E-01    0.344E-01
DAV:   4    -0.103603053379E+04    0.85684E-03   -0.29919E-03  1656   0.209E-01    0.164E-01
DAV:   5    -0.103603048705E+04    0.46739E-04   -0.14605E-03  1624   0.111E-01    0.702E-02
DAV:   6    -0.103603049693E+04   -0.98795E-05   -0.51844E-04  1584   0.510E-02    0.471E-02
DAV:   7    -0.103603048423E+04    0.12701E-04   -0.75867E-05  1192   0.298E-02
   1 F= -.10360305E+04 E0= -.10360305E+04  d E =-.504410E-11

  FREE ENERGIE OF THE ION-ELECTRON SYSTEM (eV)
  ---------------------------------------------------
  free  energy   TOTEN  =     -1036.03048423 eV

  energy  without entropy=    -1036.03048423  energy(sigma->0) =    -1036.03048423

 dipolmoment           0.000000      0.000000     -0.023741 electrons x Angstroem

 POSITION                                       TOTAL-FORCE (eV/Angst)
 -----------------------------------------------------------------------------------
      5.12836     16.43442      9.20132         0.023799     -0.018372      0.023652
      8.36423     14.45052     15.33330         0.013316     -0.005815      0.030885
      6.22857      6.43180      7.63340        -0.025276     -0.019608     -0.010809
      6.27976     14.40052      7.58167        -0.002291      0.016610     -0.002195
      2.92109      8.56242      7.61822         0.017001      0.020133      0.012409
      2.89631     12.16173      7.65379        -0.001965     -0.039824     -0.007504
      3.23155      0.92317      7.69091         0.002286     -0.009492      0.014857
      9.57745     20.12579      7.63133        -0.014727      0.021270     -0.013074
      3.03096     16.16881      7.65858        -0.014795      0.015174     -0.016780
      6.44561     10.38560      7.70559         0.000129      0.007097     -0.015143
      3.14335      4.64831      7.71013        -0.004733     -0.011818     -0.002090
      6.19456      2.83440      7.74799        -0.000534      0.009469     -0.007295
      6.12659     18.07394      7.78816        -0.001477      0.006861     -0.004766
      4.13824      2.78555     10.54035         0.012729      0.058661      0.022174
      3.83731     10.39667     10.55928        -0.013999     -0.034953     -0.008559
      0.63198      1.01089     10.56705        -0.035360     -0.049566     -0.035719
      7.11369      4.68658     10.60634         0.049760     -0.001490      0.032408
      7.37870      8.52057     10.61650         0.001992      0.008561      0.003377
      7.35294     12.11290     10.63139        -0.005895      0.012058      0.005693
      4.02783      6.42267     10.66472        -0.008690     -0.025188     -0.004715
      7.41457     20.13328     10.68914         0.009706     -0.005067      0.034982
      4.11470     18.00936     10.70221         0.008950     -0.013552     -0.017704
      7.25987     16.15804     10.73011         0.005219     -0.009413     -0.040088
      4.03260     14.33260     10.74358        -0.001383      0.017503     -0.034569
      2.84426      4.45337     13.74173         0.010864     -0.009535     -0.020626
      2.89409     12.38539     13.74415        -0.010441      0.029850      0.031600
      6.16768      6.57640     13.75406         0.005544      0.001403     -0.004583
      6.12321     10.17982     13.77425        -0.002029     -0.011593      0.029447
      3.15460     19.84669     13.77650        -0.017369     -0.004318     -0.008980
      6.23823     18.13655     13.78573         0.007966      0.040399     -0.000404
      6.26069     14.19465     13.79154        -0.035761     -0.006446     -0.007332
      3.08959      8.39577     13.81256        -0.016135      0.006781     -0.001975
      6.36075      2.65644     13.84936        -0.006587      0.029864     -0.025311
      2.83327      0.85891     13.86077         0.012539     -0.015513     -0.000683
      2.77689     16.07674     13.90068         0.013167     -0.059682      0.009895
      0.77968      0.81279     16.65350        -0.026143     -0.034021      0.004443
      7.06588      8.41445     16.68048         0.024054     -0.013368      0.004764
      7.11862     19.95881     16.70065         0.003790     -0.022755     -0.000648
      3.74654      2.70831     16.72853         0.001212      0.007343     -0.022446
      4.00822      6.55074     16.73826        -0.001816      0.014741      0.008913
      3.99859     10.13529     16.76234         0.001412     -0.022636     -0.002300
      7.25348      4.43593     16.79270        -0.005876      0.002350      0.000451
      4.04264     18.16114     16.80356         0.004327      0.015158      0.024447
      7.35007     16.04803     16.78808         0.009205      0.006994      0.021924
      3.88044     14.16412     16.86965         0.021378     -0.003572     -0.004960
      7.22429     12.37965     16.91267         0.013099      0.010652      0.010329
      8.43361     14.14520      9.17809        -0.008133      0.003658     -0.016124
      5.07294     12.16905     15.30786        -0.007422      0.013103      0.042700
      1.84609     10.11046      9.13555        -0.004767      0.029837     -0.010492
      5.13287      4.89765      9.14627         0.002793     -0.008494      0.012286
      5.22368      0.73529      9.15181         0.000277      0.011828     -0.017099
      5.07738      8.13083     15.25303        -0.005980      0.029694     -0.013160
      1.76407      2.92014     15.26648         0.002043     -0.006528      0.013019
      5.12876     19.68226     15.27109         0.001026      0.015563     -0.016525
 -----------------------------------------------------------------------------------
    total drift:                                0.031051     -0.001748      0.099757
```

For each point the relaxation's driver returned the following. Its force is the largest on a free atom, after the crystal's are taken off.

| Point | Energy (eV) | Work added back (eV) | Largest force (eV/Å) | Surface energy (J/m²) | Expected further fall (J/m²) | Electronic cycles |
| --- | --- | --- | --- | --- | --- | --- |
| 1 | −1036.0265 | 0.0008 | 0.092 | 0.1064 | 0.0004 | 13 |
| 2 | −1036.0305 | −0.0007 | 0.034 | 0.1061 | 0.0001 | 7 |

At the lowest point, γ = (E_slab + W − N e_crystal)/2A = (−1036.0305 + (−0.0007) − 54 × (−19.21959))/(2 × 137.94) = 0.00662 eV/Å², or 0.106 J/m². PET-MAD gave 0.104. The largest force on a held atom is 0.07 eV/Å. The relaxation ends here, since the forces on free atoms are under 0.04 eV/Å.

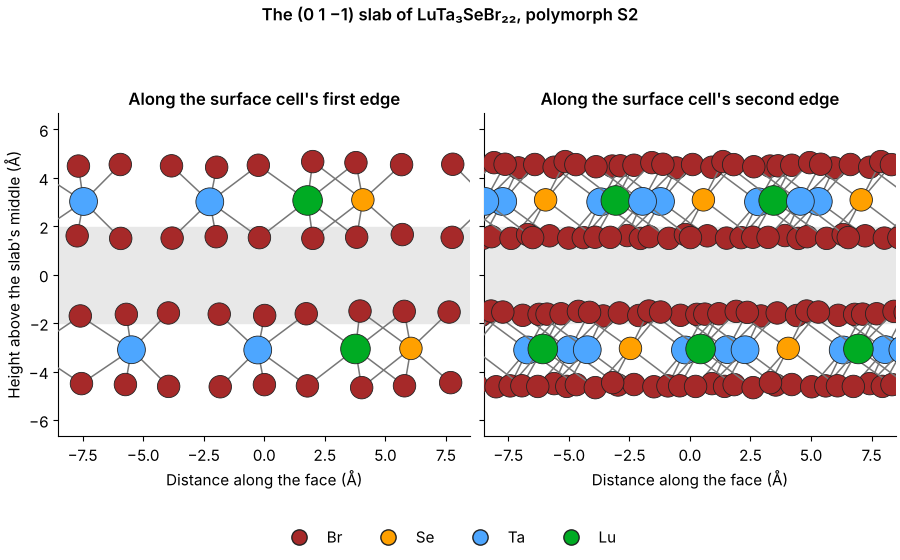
The (0 1 −1) slab at its lowest point in DFT, seen edge on from two directions, with vacuum above and below. The grey band spans the atoms that were held where the crystal has them.

To test the thickness, the same cut is relaxed in PET-MAD with more repeats and a deeper skin of free atoms, in the cut's own symmetry. It returned:

| Atoms | Thickness (Å) | Energy (eV) | Crystal's energy per atom (eV) | γ (J/m²) |
| --- | --- | --- | --- | --- |
| 54 | 9.25 | −220.8660 | −4.123231 | 0.1039 |
| 81 | 15.37 | −332.2102 | −4.123231 | 0.1029 |
| 108 | 21.49 | −443.5375 | −4.123231 | 0.1029 |

Once relaxed it has Br outermost. The atom that moved most is Br 46, by 0.07 Å. The atoms are numbered in the order of VASP's output. In the table x and y lie in the face and z is the height above the slab's middle, all in Å. The move is from the atom's place in the crystal, and a positive outward move is away from the middle. Neighbours are counted out to the bonds' cutoffs.

| Atom | x | y | z | Move | Outward | Neighbours in the crystal, as cut and relaxed |
| --- | --- | --- | --- | --- | --- | --- |
| Se 1 | 5.128 | 16.434 | −3.041 | 0.010 | +0.008 | 6, 6, 6 |
| Se 2 | 8.364 | 14.451 | 3.091 | 0.003 | +0.003 | 6, 6, 6 |
| Br 3 | 6.229 | 6.432 | −4.609 | 0.026 | −0.013 | 1, 1, 1 |
| Br 4 | 6.280 | 14.401 | −4.661 | 0.059 | +0.041 | 2, 2, 2 |
| Br 5 | 2.921 | 8.562 | −4.624 | 0.022 | +0.014 | 1, 1, 1 |
| Br 6 | 2.896 | 12.162 | −4.589 | 0.004 | −0.001 | 2, 2, 2 |
| Br 7 | 3.232 | 0.923 | −4.552 | 0.046 | −0.036 | 1, 1, 1 |
| Br 8 | 9.577 | 20.126 | −4.611 | 0.041 | +0.033 | 1, 1, 1 |
| Br 9 | 3.031 | 16.169 | −4.584 | 0.013 | +0.011 | 2, 2, 2 |
| Br 10 | 6.446 | 10.386 | −4.537 | 0.019 | −0.015 | 1, 1, 1 |
| Br 11 | 3.143 | 4.648 | −4.533 | 0.025 | +0.017 | 1, 1, 1 |
| Br 12 | 6.195 | 2.834 | −4.495 | 0.010 | −0.009 | 2, 2, 2 |
| Br 13 | 6.127 | 18.074 | −4.454 | 0.023 | −0.009 | 1, 1, 1 |
| Br 14 | 4.138 | 2.786 | −1.702 | held |  | 2, 2, 2 |
| Br 15 | 3.837 | 10.397 | −1.683 | held |  | 1, 1, 1 |
| Br 16 | 0.632 | 1.011 | −1.676 | held |  | 1, 1, 1 |
| Br 17 | 7.114 | 4.687 | −1.636 | held |  | 1, 1, 1 |
| Br 18 | 7.379 | 8.521 | −1.626 | held |  | 1, 1, 1 |
| Br 19 | 7.353 | 12.113 | −1.611 | held |  | 2, 2, 2 |
| Br 20 | 4.028 | 6.423 | −1.578 | held |  | 1, 1, 1 |
| Br 21 | 7.415 | 20.133 | −1.554 | held |  | 1, 1, 1 |
| Br 22 | 4.115 | 18.009 | −1.540 | held |  | 1, 1, 1 |
| Br 23 | 7.260 | 16.158 | −1.513 | held |  | 2, 2, 2 |
| Br 24 | 4.033 | 14.333 | −1.499 | held |  | 2, 2, 2 |
| Br 25 | 2.844 | 4.453 | 1.499 | held |  | 1, 1, 1 |
| Br 26 | 2.894 | 12.385 | 1.501 | held |  | 2, 2, 2 |
| Br 27 | 6.168 | 6.576 | 1.511 | held |  | 1, 1, 1 |
| Br 28 | 6.123 | 10.180 | 1.532 | held |  | 2, 2, 2 |
| Br 29 | 3.155 | 19.847 | 1.534 | held |  | 1, 1, 1 |
| Br 30 | 6.238 | 18.137 | 1.543 | held |  | 1, 1, 1 |
| Br 31 | 6.261 | 14.195 | 1.549 | held |  | 2, 2, 2 |
| Br 32 | 3.090 | 8.396 | 1.570 | held |  | 1, 1, 1 |
| Br 33 | 6.361 | 2.656 | 1.607 | held |  | 1, 1, 1 |
| Br 34 | 2.833 | 0.859 | 1.618 | held |  | 2, 2, 2 |
| Br 35 | 2.777 | 16.077 | 1.658 | held |  | 1, 1, 1 |
| Br 36 | 0.780 | 0.813 | 4.411 | 0.012 | −0.009 | 2, 2, 2 |
| Br 37 | 7.066 | 8.414 | 4.438 | 0.003 | −0.001 | 1, 1, 1 |
| Br 38 | 7.119 | 19.959 | 4.458 | 0.016 | +0.012 | 1, 1, 1 |
| Br 39 | 3.747 | 2.708 | 4.486 | 0.005 | 0.000 | 1, 1, 1 |
| Br 40 | 4.008 | 6.551 | 4.496 | 0.013 | 0.000 | 1, 1, 1 |
| Br 41 | 3.999 | 10.135 | 4.520 | 0.012 | +0.009 | 2, 2, 2 |
| Br 42 | 7.253 | 4.436 | 4.550 | 0.010 | +0.006 | 1, 1, 1 |
| Br 43 | 4.043 | 18.161 | 4.561 | 0.015 | −0.007 | 1, 1, 1 |
| Br 44 | 7.350 | 16.048 | 4.545 | 0.041 | −0.036 | 1, 1, 1 |
| Br 45 | 3.880 | 14.164 | 4.627 | 0.028 | +0.018 | 2, 2, 2 |
| Br 46 | 7.224 | 12.380 | 4.670 | 0.067 | +0.047 | 2, 2, 2 |
| Lu 47 | 8.434 | 14.145 | −3.065 | 0.004 | +0.003 | 6, 6, 6 |
| Lu 48 | 5.073 | 12.169 | 3.065 | 0.005 | +0.005 | 6, 6, 6 |
| Ta 49 | 1.846 | 10.110 | −3.107 | 0.002 | +0.001 | 6, 6, 6 |
| Ta 50 | 5.133 | 4.898 | −3.096 | 0.006 | −0.003 | 6, 6, 6 |
| Ta 51 | 5.224 | 0.735 | −3.091 | 0.007 | +0.005 | 6, 6, 6 |
| Ta 52 | 5.077 | 8.131 | 3.010 | 0.006 | −0.005 | 6, 6, 6 |
| Ta 53 | 1.764 | 2.920 | 3.024 | 0.003 | +0.001 | 6, 6, 6 |
| Ta 54 | 5.129 | 19.682 | 3.028 | 0.009 | −0.007 | 6, 6, 6 |

These are the cut slab's bonds that have an atom within 2 Å of the outermost ones, with the same pairs of atoms after relaxing.

| Bond | Count | Mean and range as cut (Å) | Relaxed (Å) |
| --- | --- | --- | --- |
| Lu–Br | 12 | 2.736 (2.69 to 2.80) | 2.737 (2.69 to 2.80) |
| Se–Br | 12 | 2.616 (2.39 to 2.84) | 2.618 (2.38 to 2.84) |
| Ta–Br | 36 | 2.536 (2.41 to 2.74) | 2.535 (2.41 to 2.74) |

The surface stress f is the face's pull on the crystal along it. VASP printed these stresses for the slab's lowest point and then for the crystal, where a negative one is tension. x and y are those of the coordinates above, in which the surface cell's edges are (6.593, 0.000) and (3.265, 20.923) Å.

```
  Direction    XX          YY          ZZ          XY          YZ          ZX
  in kB       0.05156    -0.06079    -0.11794    -0.03047     0.02336     0.10062

  Direction    XX          YY          ZZ          XY          YZ          ZX
  in kB      -0.67054    -0.66827    -0.67724    -0.03066     0.19493     0.06909
```

With the slab's cell of 3377.6 Å³, and the 1688.9 Å³ that its atoms fill in the crystal, f = −0.01 (σ_slab V_slab − σ_crystal V_crystal)/2A in N/m. So f_xx = −0.01 × (0.052 × 3377.6 − (−0.671) × 1688.9)/(2 × 137.94) = −0.05 N/m, and likewise f_yy = −0.03 and f_xy = 0.00. Its principal values are −0.05 and −0.03 N/m. A positive value means that the face would shrink, and each is the mean of the slab's two sides.

At point 1, one step from the lowest, the slab's stress was:

```
  Direction    XX          YY          ZZ          XY          YZ          ZX
  in kB      -0.52159    -0.47755    -0.78003    -0.07824     0.00353    -0.01590
```

That step changes a principal value by at most 0.06 N/m.

The error bar of this face's principal stresses, in N/m, is 0.062 for the last step and 0.002 for the mesh, as tested on (001), which combine as √(0.062² + 0.002²) = 0.062. It leaves out the thickness and the held atoms.

By Tersoff and Hamann's rule, an STM's current follows the density of the states between the Fermi level and the bias, at the tip. The tip is set to follow the density that those states have on average 2.5 Å above the outermost atom, or 8 times their largest near 5 Å if that is more. From VASP's partial densities the program returned:

| States | Window on the slab's zero (eV) | Levels in it | Density followed (e/Å³) | Lowest and highest tip (Å) | Corrugation (Å) |
| --- | --- | --- | --- | --- | --- |
| filled | −4.17 to −3.66 | 46 | 8.56e−05 | 1.19 and 2.97 | 1.78 |
| empty | −1.52 to −1.01 | 20 | 7.61e−05 | 0.38 and 3.14 | at least 2.76 |

The tip is kept between −2.0 and 5 Å. An image that rests on few levels depends on the k-mesh. A crystal with a gap would have to be doped, or be a thin film on a conductor, to be imaged.

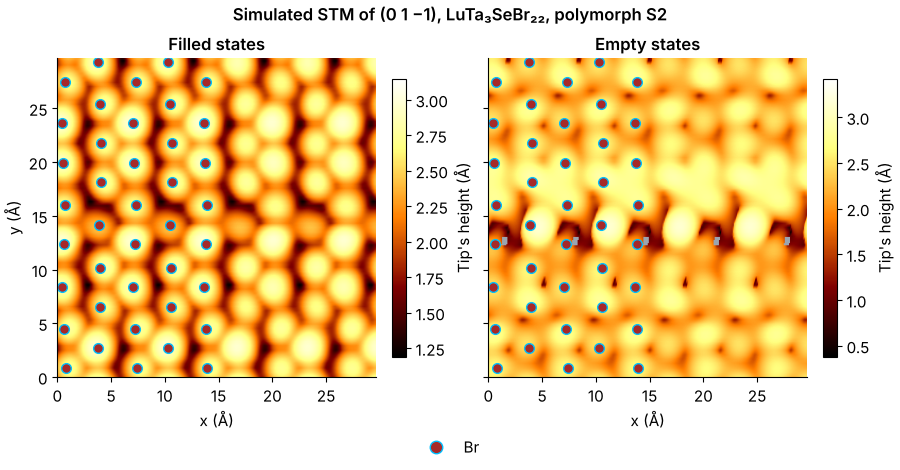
The (0 1 −1) slab's upper side in a simulated constant-current STM, from its filled and empty states within 0.5 eV of the gap. Heights are from the outermost atom, and the atoms within 1.2 Å of that are marked in the left half. In the grey areas the tip came within 1.5 Å of an atom, or within 0.15 Å of its lowest allowed height, before it reached that current, and gaps of under about 1 Å between such areas are grey too.

#### The (001) face

The slab has 27 atoms in 1 repeat of the crystal, and as cut is 18.8 Å thick between its outermost atoms, with 15.2 Å of vacuum. Its surface cell is 6.593 by 7.200 Å at 63.3°, with an area of 42.42 Å², and its k-mesh is 3×3×1. The cut breaks no bond of the crystal's first shells. Its two sides differ, so a dipole correction is applied, and the energy is the mean of the two. The 11 atoms nearest the middle are held.

The crystal itself is calculated first, in a cell with the same surface vectors and a 3×3×1 mesh, so that errors of the mesh cancel. VASP printed:

```
  FREE ENERGIE OF THE ION-ELECTRON SYSTEM (eV)
  ---------------------------------------------------
  free  energy   TOTEN  =      -518.90623304 eV

  energy  without entropy=     -518.90623304  energy(sigma->0) =     -518.90623304

 POSITION                                       TOTAL-FORCE (eV/Angst)
 -----------------------------------------------------------------------------------
      5.32798      3.37444     16.84492         0.008910      0.011083      0.026449
      3.20219      0.77030     13.81439         0.006556     -0.011523     -0.006989
      4.22714      5.48065     18.36999         0.005450      0.003661     -0.002583
      3.98038      1.87912      7.68220         0.004523     -0.011277     -0.002171
      6.29276      6.15364     10.32242        -0.000040     -0.005126      0.007474
      3.22744      5.58954      8.61566        -0.006594     -0.006650     -0.010601
      7.45021      6.05134      0.60865        -0.001924     -0.000789      0.019725
      4.30923      4.30966     14.88445        -0.001349      0.006280     -0.004803
      3.22465      1.98906     17.56315        -0.030864     -0.006886      0.005658
      6.30376      4.93409      6.93908         0.000311     -0.000640      0.014403
      0.70400      0.07690      2.26377         0.012247      0.012826      0.006711
      4.09148      2.97303     11.19155         0.005753      0.006771      0.013773
      6.45086      2.50083     19.29917        -0.000310     -0.008631     -0.015801
      0.89452      1.40033      6.01241        -0.007054      0.005332      0.009822
      6.54909      3.78809      3.16625        -0.007492      0.005662      0.005201
      6.33366      1.51364     15.73884         0.001136     -0.009744     -0.014261
      3.03437      4.29239      4.91531         0.007492     -0.008555     -0.009885
      7.60911      3.64353     12.86765        -0.000828      0.005633     -0.013292
      2.98990      3.20254      1.48059        -0.000399     -0.000236      0.024422
      6.71136      0.23518     12.19011        -0.003772      0.015231      0.000701
      7.59773      2.40143      9.51125         0.000361      0.005462     -0.001949
      7.45440      4.90601     16.63732         0.018262      0.001497     -0.010463
      4.24539      0.70876      4.03119        -0.002672      0.007420     -0.015454
      8.62960      4.05038     19.02622        -0.000512      0.012136      0.011646
      1.99447      0.42244      7.93123         0.001182      0.015450      0.000307
      2.09577      1.71577     11.88793        -0.002464     -0.020180     -0.011620
      8.53804      5.24566      2.97458        -0.005907     -0.024207     -0.026417
 -----------------------------------------------------------------------------------
    total drift:                                0.002601      0.002264      0.008675
```

Its 27 atoms have −518.9062 eV, or −19.21875 eV each, and its largest force is 0.036 eV/Å. Those leftover forces are taken off the slab's, and the work that they do is added back to its energy, so that only the face moves the atoms.

The slab's point 1:

```
       N       E                     dE             d eps       ncg     rms          rms(c)
DAV:   1    -0.518276286096E+03   -0.51828E+03   -0.62928E+00  1536   0.989E+00    0.635E+01
DAV:   2    -0.518273770967E+03    0.25151E-02   -0.30357E-01  1992   0.192E+00    0.531E+01
DAV:   3    -0.518294991238E+03   -0.21220E-01   -0.32138E-01  2064   0.335E+00    0.541E+00
DAV:   4    -0.518264139307E+03    0.30852E-01   -0.10932E-01  1984   0.139E+00    0.109E+00
DAV:   5    -0.518255512666E+03    0.86266E-02   -0.20724E-02  2080   0.797E-01    0.111E+00
DAV:   6    -0.518255113298E+03    0.39937E-03   -0.17869E-02  2112   0.581E-01    0.676E-01
DAV:   7    -0.518255270928E+03   -0.15763E-03   -0.28373E-03  2064   0.144E-01    0.626E-01
DAV:   8    -0.518255136192E+03    0.13474E-03   -0.29908E-04  2000   0.100E-01    0.578E-02
DAV:   9    -0.518255163384E+03   -0.27192E-04   -0.30458E-04  2008   0.824E-02    0.181E-02
DAV:  10    -0.518255202282E+03   -0.38898E-04   -0.72258E-05  1568   0.198E-02    0.363E-02
DAV:  11    -0.518255255274E+03   -0.52992E-04   -0.49773E-06  1016   0.102E-02    0.135E-02
DAV:  12    -0.518255342631E+03   -0.87357E-04   -0.97247E-06  1096   0.832E-03    0.437E-03
DAV:  13    -0.518255420420E+03   -0.77789E-04   -0.39964E-06  1056   0.624E-03    0.115E-02
DAV:  14    -0.518255606656E+03   -0.18624E-03   -0.13875E-05  1264   0.109E-02    0.348E-03
DAV:  15    -0.518255684922E+03   -0.78266E-04   -0.40575E-06  1128   0.560E-03    0.431E-03
DAV:  16    -0.518255788512E+03   -0.10359E-03   -0.73604E-06  1128   0.797E-03    0.814E-03
DAV:  17    -0.518255856221E+03   -0.67709E-04   -0.13347E-05  1344   0.699E-03    0.420E-03
DAV:  18    -0.518255873023E+03   -0.16802E-04   -0.90601E-07  1064   0.307E-03    0.510E-03
DAV:  19    -0.518255890191E+03   -0.17168E-04   -0.33077E-07   976   0.208E-03    0.512E-03
DAV:  20    -0.518255927315E+03   -0.37124E-04   -0.13409E-06  1080   0.309E-03    0.234E-03
DAV:  21    -0.518255939349E+03   -0.12034E-04   -0.39319E-07   976   0.255E-03    0.230E-03
DAV:  22    -0.518255954185E+03   -0.14836E-04   -0.51140E-07   984   0.256E-03    0.119E-03
DAV:  23    -0.518255963977E+03   -0.97919E-05   -0.43225E-07  1000   0.297E-03    0.132E-03
DAV:  24    -0.518255967459E+03   -0.34818E-05   -0.24349E-07   928   0.187E-03
   1 F= -.51825597E+03 E0= -.51825597E+03  d E =-.554684E-13

  FREE ENERGIE OF THE ION-ELECTRON SYSTEM (eV)
  ---------------------------------------------------
  free  energy   TOTEN  =      -518.25596746 eV

  energy  without entropy=     -518.25596746  energy(sigma->0) =     -518.25596746

 dipolmoment           0.000000      0.000000      0.030005 electrons x Angstroem

 POSITION                                       TOTAL-FORCE (eV/Angst)
 -----------------------------------------------------------------------------------
      5.33673      3.37043      9.57500        -0.017600      0.064456      0.004787
      4.28953      4.29796      7.61649         0.048355     -0.007561      0.049479
      6.33914      1.53206      8.42918        -0.009802     -0.018058      0.011561
      7.44428      4.92317      9.38030         0.004317     -0.013509     -0.041369
      3.23389      1.98535     10.31240        -0.020455     -0.012063     -0.024512
      4.23451      5.47450     11.10871         0.022859      0.005024     -0.028898
      6.45117      2.50034     12.01144        -0.006135     -0.024645     -0.027477
      7.54748      6.05709     13.25202         0.013762     -0.032031     -0.006606
      3.08717      3.20829     14.12397        -0.022089      0.006629     -0.016329
      0.80127      0.08264     14.90714         0.018591      0.019343     -0.001925
      6.64636      3.79384     15.80962        -0.006213      0.005439     -0.002515
      4.34266      0.71451     16.67456         0.003296     -0.003503     -0.021417
      3.13164      4.29814     17.55868        -0.001357      0.000387     -0.027377
      0.99179      1.40607     18.65578        -0.015682      0.014528      0.004049
      6.40103      4.93983     19.58245        -0.003798     -0.001242      0.020100
      4.07765      1.88486     20.32557         0.005117     -0.011737     -0.003217
      3.32376      5.60031     21.26421         0.006188     -0.000106     -0.028965
      7.70267      2.41139     22.16392        -0.006429     -0.008058     -0.021389
      6.38795      6.16213     22.97170        -0.002863      0.006117     -0.034001
      4.17174      2.99131     23.84729        -0.033869     -0.008596      0.020311
      0.21806      0.24352     24.83841         0.030473      0.033200     -0.034865
      7.67331      3.63375     25.54163         0.044207     -0.049394     -0.029368
      3.33679      0.76124     26.45779        -0.040767      0.015494     -0.030798
      2.04340      4.05173     11.75143        -0.016829      0.040431      0.103516
      8.63531      5.25141     15.61795        -0.010065     -0.027553      0.020657
      2.09173      0.42819     20.57460         0.007596      0.022525      0.093497
      2.18341      1.71807     24.54887         0.009193     -0.015520      0.053070
 -----------------------------------------------------------------------------------
    total drift:                                0.000180      0.008840      0.015374
```

The slab's point 2, which is its lowest:

```
       N       E                     dE             d eps       ncg     rms          rms(c)
DAV:   1    -0.518138443041E+03   -0.51814E+03   -0.13728E+01  1440   0.841E+00    0.667E-01
DAV:   2    -0.518259893134E+03   -0.12145E+00   -0.75065E-01  1440   0.190E+00    0.411E-01
DAV:   3    -0.518260641191E+03   -0.74806E-03   -0.14024E-02  1832   0.350E-01    0.345E-01
DAV:   4    -0.518260343336E+03    0.29786E-03   -0.81801E-04  1848   0.940E-02    0.262E-01
DAV:   5    -0.518260314370E+03    0.28966E-04   -0.26606E-03  1632   0.211E-01    0.511E-02
DAV:   6    -0.518260477036E+03   -0.16267E-03   -0.13741E-03  1768   0.841E-02    0.551E-02
DAV:   7    -0.518260468635E+03    0.84011E-05   -0.65333E-05  1704   0.219E-02    0.462E-02
DAV:   8    -0.518260457815E+03    0.10820E-04   -0.11359E-05  1040   0.149E-02    0.323E-02
DAV:   9    -0.518260449821E+03    0.79942E-05   -0.53648E-05  1632   0.282E-02
   1 F= -.51826045E+03 E0= -.51826045E+03  d E =-.691347E-13

  FREE ENERGIE OF THE ION-ELECTRON SYSTEM (eV)
  ---------------------------------------------------
  free  energy   TOTEN  =      -518.26044982 eV

  energy  without entropy=     -518.26044982  energy(sigma->0) =     -518.26044982

 dipolmoment           0.000000      0.000000      0.010542 electrons x Angstroem

 POSITION                                       TOTAL-FORCE (eV/Angst)
 -----------------------------------------------------------------------------------
      5.33913      3.38095      9.58269         0.008586      0.015392      0.020165
      4.32063      4.31541      7.62215        -0.001209      0.003439     -0.002525
      6.33087      1.52511      8.45148         0.002471     -0.011671     -0.014760
      7.45070      4.91709      9.37660         0.021961     -0.000189     -0.004511
      3.23193      1.99651     10.29913        -0.036038     -0.002330      0.009086
      4.23594      5.47994     11.10840         0.003774      0.000360     -0.002957
      6.45354      2.49878     12.01776        -0.001249     -0.008942     -0.017119
      7.54748      6.05709     13.25202        -0.004735      0.002241      0.012505
      3.08717      3.20829     14.12397        -0.002817     -0.006256      0.014906
      0.80127      0.08264     14.90714         0.015878      0.016088      0.000003
      6.64636      3.79384     15.80962        -0.004323      0.006184     -0.001570
      4.34266      0.71451     16.67456         0.003023     -0.004346     -0.021461
      3.13164      4.29814     17.55868        -0.002096     -0.000582     -0.030112
      0.99179      1.40607     18.65578        -0.012257      0.019173     -0.007169
      6.40103      4.93983     19.58245         0.010706     -0.011517      0.003901
      4.07765      1.88486     20.32557         0.011672     -0.009688     -0.008179
      3.32357      5.59208     21.24870        -0.006628     -0.008154     -0.008428
      7.69762      2.40308     22.15836         0.000432      0.007002      0.002306
      6.39046      6.15260     22.96107        -0.000163     -0.004964      0.012493
      4.16028      2.97379     23.85195         0.008042      0.007572      0.011995
      0.20878      0.22469     24.80276        -0.003773      0.014471     -0.001863
      7.67147      3.60741     25.54716        -0.003222      0.005697     -0.012120
      3.30593      0.73742     26.46466         0.006160     -0.011907     -0.007769
      2.04217      4.05560     11.76259         0.000311      0.009498     -0.003803
      8.63531      5.25141     15.61795        -0.008147     -0.024968      0.030840
      2.09173      0.42819     20.57460        -0.001902      0.019768      0.040517
      2.17653      1.69709     24.54822        -0.004456     -0.021371     -0.014369
 -----------------------------------------------------------------------------------
    total drift:                                0.001607      0.027221     -0.010773
```

For each point the relaxation's driver returned the following. Its force is the largest on a free atom, after the crystal's are taken off.

| Point | Energy (eV) | Work added back (eV) | Largest force (eV/Å) | Surface energy (J/m²) | Expected further fall (J/m²) | Electronic cycles |
| --- | --- | --- | --- | --- | --- | --- |
| 1 | −518.2560 | 0.0002 | 0.098 | 0.1228 | 0.0008 | 24 |
| 2 | −518.2604 | 0.0005 | 0.016 | 0.1220 | 0.0000 | 9 |

At the lowest point, γ = (E_slab + W − N e_crystal)/2A = (−518.2604 + (0.0005) − 27 × (−19.21875))/(2 × 42.42) = 0.00762 eV/Å², or 0.122 J/m². PET-MAD gave 0.117. The largest force on a held atom is 0.05 eV/Å. The relaxation ends here, since the forces on free atoms are under 0.04 eV/Å.

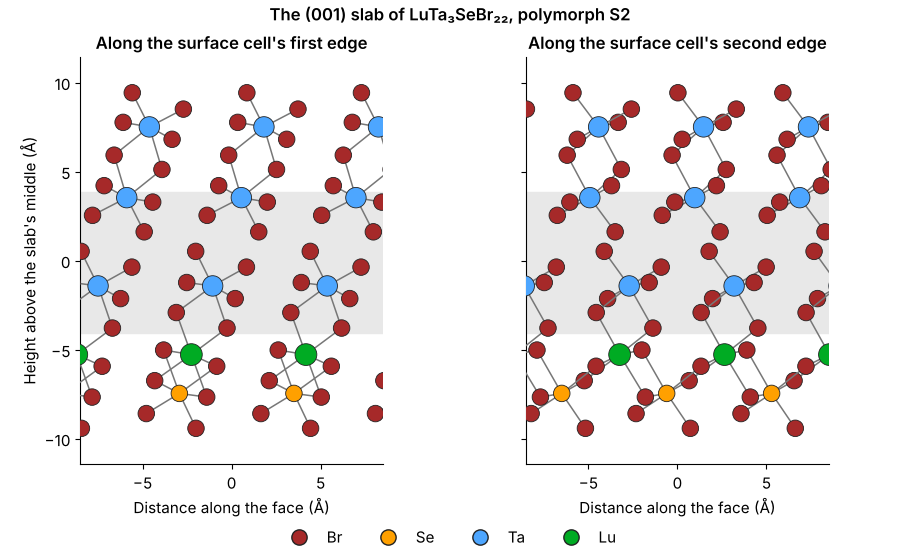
The (001) slab at its lowest point in DFT, seen edge on from two directions, with vacuum above and below. The grey band spans the atoms that were held where the crystal has them.

To test the thickness, the same cut is relaxed in PET-MAD with more repeats and a deeper skin of free atoms, in the cut's own symmetry. It returned:

| Atoms | Thickness (Å) | Energy (eV) | Crystal's energy per atom (eV) | γ (J/m²) |
| --- | --- | --- | --- | --- |
| 27 | 18.84 | −110.7041 | −4.123152 | 0.1173 |
| 54 | 38.75 | −222.0296 | −4.123152 | 0.1172 |
| 81 | 58.65 | −333.3547 | −4.123152 | 0.1172 |

To test the mesh, the first point is run again on 4×4×1, with the crystal on 4×4×2. The crystal's energy and then the slab's:

```
  FREE ENERGIE OF THE ION-ELECTRON SYSTEM (eV)
  ---------------------------------------------------
  free  energy   TOTEN  =      -518.90947322 eV

  energy  without entropy=     -518.90947322  energy(sigma->0) =     -518.90947322

  FREE ENERGIE OF THE ION-ELECTRON SYSTEM (eV)
  ---------------------------------------------------
  free  energy   TOTEN  =      -518.25894172 eV

  energy  without entropy=     -518.25894172  energy(sigma->0) =     -518.25894172
```

With 0.0002 eV of work added back, they give 0.1229 J/m² against 0.1228, a change of +0.0001.

Once relaxed it has Br outermost. The atom that moved most is Br 22, by 0.07 Å. The atoms are numbered in the order of VASP's output. In the table x and y lie in the face and z is the height above the slab's middle, all in Å. The move is from the atom's place in the crystal, and a positive outward move is away from the middle. Neighbours are counted out to the bonds' cutoffs.

| Atom | x | y | z | Move | Outward | Neighbours in the crystal, as cut and relaxed |
| --- | --- | --- | --- | --- | --- | --- |
| Se 1 | 5.339 | 3.381 | −7.456 | 0.013 | −0.002 | 6, 6, 6 |
| Br 2 | 4.321 | 4.315 | −9.417 | 0.013 | −0.002 | 1, 1, 1 |
| Br 3 | 6.331 | 1.525 | −8.587 | 0.026 | +0.023 | 1, 1, 1 |
| Br 4 | 7.451 | 4.917 | −7.662 | 0.012 | −0.004 | 2, 2, 2 |
| Br 5 | 3.232 | 1.997 | −6.740 | 0.010 | 0.000 | 2, 2, 2 |
| Br 6 | 4.236 | 5.480 | −5.930 | 0.009 | −0.003 | 2, 2, 2 |
| Br 7 | 6.454 | 2.499 | −5.021 | 0.017 | +0.017 | 2, 2, 2 |
| Br 8 | 7.547 | 6.057 | −3.787 | held |  | 2, 2, 2 |
| Br 9 | 3.087 | 3.208 | −2.915 | held |  | 2, 2, 2 |
| Br 10 | 0.801 | 0.083 | −2.132 | held |  | 1, 1, 1 |
| Br 11 | 6.646 | 3.794 | −1.229 | held |  | 1, 1, 1 |
| Br 12 | 4.343 | 0.715 | −0.364 | held |  | 1, 1, 1 |
| Br 13 | 3.132 | 4.298 | 0.520 | held |  | 1, 1, 1 |
| Br 14 | 0.992 | 1.406 | 1.617 | held |  | 1, 1, 1 |
| Br 15 | 6.401 | 4.940 | 2.544 | held |  | 1, 1, 1 |
| Br 16 | 4.078 | 1.885 | 3.287 | held |  | 1, 1, 1 |
| Br 17 | 3.324 | 5.592 | 4.210 | 0.011 | −0.010 | 1, 1, 1 |
| Br 18 | 7.698 | 2.403 | 5.119 | 0.006 | +0.004 | 2, 2, 2 |
| Br 19 | 6.390 | 6.153 | 5.922 | 0.008 | −0.005 | 2, 2, 2 |
| Br 20 | 4.160 | 2.974 | 6.813 | 0.034 | +0.017 | 1, 1, 1 |
| Br 21 | 0.209 | 0.225 | 7.764 | 0.035 | −0.031 | 1, 1, 1 |
| Br 22 | 7.671 | 3.607 | 8.508 | 0.065 | +0.036 | 1, 1, 1 |
| Br 23 | 3.306 | 0.737 | 9.426 | 0.040 | +0.007 | 1, 1, 1 |
| Lu 24 | 2.042 | 4.056 | −5.276 | 0.008 | −0.001 | 6, 6, 6 |
| Ta 25 | 8.635 | 5.251 | −1.421 | held |  | 6, 6, 6 |
| Ta 26 | 2.092 | 0.428 | 3.536 | held |  | 6, 6, 6 |
| Ta 27 | 2.177 | 1.697 | 7.509 | 0.034 | +0.017 | 6, 6, 6 |

These are the cut slab's bonds that have an atom within 2 Å of the outermost ones, with the same pairs of atoms after relaxing.

| Bond | Count | Mean and range as cut (Å) | Relaxed (Å) |
| --- | --- | --- | --- |
| Lu–Br | 1 | 2.796 (2.80) | 2.800 (2.80) |
| Se–Br | 6 | 2.616 (2.39 to 2.84) | 2.611 (2.39 to 2.82) |
| Ta–Br | 6 | 2.533 (2.41 to 2.71) | 2.534 (2.42 to 2.72) |

The surface stress f is the face's pull on the crystal along it. VASP printed these stresses for the slab's lowest point and then for the crystal, where a negative one is tension. x and y are those of the coordinates above, in which the surface cell's edges are (6.593, 0.000) and (3.231, 6.434) Å.

```
  Direction    XX          YY          ZZ          XY          YZ          ZX
  in kB      -0.44576    -0.40168    -0.23764    -0.15755    -0.16619    -0.06592

  Direction    XX          YY          ZZ          XY          YZ          ZX
  in kB      -0.63802    -0.82968    -0.52956     0.05070    -0.14339     0.06042
```

With the slab's cell of 1445.5 Å³, and the 844.5 Å³ that its atoms fill in the crystal, f = −0.01 (σ_slab V_slab − σ_crystal V_crystal)/2A in N/m. So f_xx = −0.01 × (−0.446 × 1445.5 − (−0.638) × 844.5)/(2 × 42.42) = 0.01 N/m, and likewise f_yy = −0.01 and f_xy = 0.03. Its principal values are −0.04 and 0.03 N/m. A positive value means that the face would shrink, and each is the mean of the slab's two sides.

At point 1, one step from the lowest, the slab's stress was:

```
  Direction    XX          YY          ZZ          XY          YZ          ZX
  in kB      -0.84574    -0.72855    -0.85413    -0.00652    -0.20231    -0.12142
```

That step changes a principal value by at most 0.08 N/m.

At the starting geometry the slab's stress and the crystal's on the finer mesh were:

```
  Direction    XX          YY          ZZ          XY          YZ          ZX
  in kB      -0.85120    -0.75326    -0.86413    -0.00954    -0.20831    -0.11556

  Direction    XX          YY          ZZ          XY          YZ          ZX
  in kB      -0.67067    -0.89284    -0.55052     0.04012    -0.15573     0.07305
```

There f_xx, f_yy and f_xy are 0.08, 0.04 and 0.01 N/m on the usual mesh, and 0.08, 0.04 and 0.01 on the finer. The largest change of a principal value is 0.00 N/m.

The error bar of this face's principal stresses, in N/m, is 0.076 for the last step and 0.002 for the mesh, which combine as √(0.076² + 0.002²) = 0.076. It leaves out the thickness and the held atoms.

By Tersoff and Hamann's rule, an STM's current follows the density of the states between the Fermi level and the bias, at the tip. The tip is set to follow the density that those states have on average 2.5 Å above the outermost atom, or 8 times their largest near 5 Å if that is more. From VASP's partial densities the program returned:

| States | Window on the slab's zero (eV) | Levels in it | Density followed (e/Å³) | Lowest and highest tip (Å) | Corrugation (Å) |
| --- | --- | --- | --- | --- | --- |
| filled | −3.45 to −2.94 | 53 | 1.88e−05 | 1.07 and 3.10 | 2.03 |
| empty | −0.93 to −0.42 | 17 | 4.77e−05 | −1.45 and 3.21 | 4.66 |

The tip is kept between −2.0 and 5 Å. An image that rests on few levels depends on the k-mesh. A crystal with a gap would have to be doped, or be a thin film on a conductor, to be imaged.

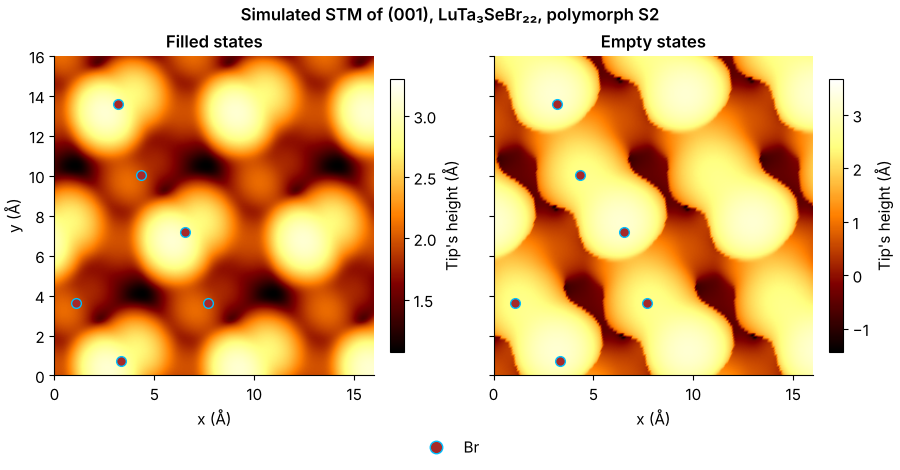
The (001) slab's upper side in a simulated constant-current STM, from its filled and empty states within 0.5 eV of the gap. Heights are from the outermost atom, and the atoms within 1.2 Å of that are marked in the left half.

#### The (011) face

The slab has 54 atoms in 2 repeats of the crystal, and as cut is 14.0 Å thick between its outermost atoms, with 15.2 Å of vacuum. Its surface cell is 6.593 by 21.153 Å at 81.5°, with an area of 137.92 Å², and its k-mesh is 3×1×1. The cut breaks no bond of the crystal's first shells. For speed the projectors are applied in real space, here and in the crystal's run. Its two sides differ, so a dipole correction is applied, and the energy is the mean of the two. The 25 atoms nearest the middle are held.

The crystal itself is calculated first, in a cell with the same surface vectors and a 3×1×3 mesh, so that errors of the mesh cancel. VASP printed:

```
  FREE ENERGIE OF THE ION-ELECTRON SYSTEM (eV)
  ---------------------------------------------------
  free  energy   TOTEN  =      -518.92835110 eV

  energy  without entropy=     -518.92835110  energy(sigma->0) =     -518.92835110

 POSITION                                       TOTAL-FORCE (eV/Angst)
 -----------------------------------------------------------------------------------
      8.36402     20.48033      1.83516        -0.011392     -0.033882      0.007224
      6.33550      3.62114      4.54856        -0.003976      0.003232     -0.024621
      7.26318     19.67623      4.30810         0.008516     -0.006663      0.004612
      7.11369      9.79736      3.71943         0.003341      0.001635     -0.006590
      6.19549      6.62130      2.47566        -0.008006     -0.008141     -0.008060
      3.13017      8.07215      1.41441        -0.008330      0.010882     -0.005806
     10.58352     17.81073      5.51622        -0.000044     -0.007111     -0.004356
      4.21197      1.71336      2.12273        -0.005299      0.006698      0.001410
      6.26069     19.37114      0.73751        -0.027086     -0.005616     -0.002249
      6.20649      9.46620      0.27548        -0.003915     -0.012810      0.011124
      3.83731     14.39985      0.33942         0.012707     -0.010609      0.018454
      7.22479      6.79393      5.83877         0.011021     -0.007949      0.009475
      9.48690     17.87637      1.75797         0.000580      0.006025     -0.008553
      4.02783     11.23924      2.75071        -0.005458      0.001151      0.016845
      9.68240     14.68142      4.14837        -0.013363     -0.001816      0.008853
      9.46697      2.01821      5.84729         0.013543     -0.001589     -0.019613
      6.16768     13.17194      5.16573         0.004576      0.007671     -0.012688
      7.51184      3.42790      0.86910         0.001434      0.024721      0.005021
      6.12321     16.10559      3.07319         0.002870     -0.034492      0.008585
      3.25187      5.00240      3.54022        -0.001228      0.007107      0.018955
      4.13824      8.21730      4.77850         0.007096     -0.002598      0.010683
     10.49045     21.14850      3.22884         0.023894      0.023889     -0.002234
      7.37870     12.91211      1.48381         0.007248      0.018597      0.001542
      5.07284     18.61226      3.14867        -0.004890     -0.005209      0.012426
      5.12778      9.11277      2.40975         0.002453      0.004132      0.014083
      5.22908      5.74492      4.85633        -0.001700      0.005100     -0.023208
      5.07855     15.31170      5.47653        -0.004594      0.017645     -0.031314
 -----------------------------------------------------------------------------------
    total drift:                               -0.023268      0.011331      0.014117
```

Its 27 atoms have −518.9284 eV, or −19.21957 eV each, and its largest force is 0.036 eV/Å. Those leftover forces are taken off the slab's, and the work that they do is added back to its energy, so that only the face moves the atoms.

The slab's point 1:

```
       N       E                     dE             d eps       ncg     rms          rms(c)
DAV:   1    -0.103751791038E+04   -0.10375E+04   -0.12361E+01  1308   0.110E+01    0.100E+02
DAV:   2    -0.103573781214E+04    0.17801E+01   -0.14261E+00  1368   0.330E+00    0.773E+01
DAV:   3    -0.103669714396E+04   -0.95933E+00   -0.39623E+00  1360   0.514E+00    0.992E+00
DAV:   4    -0.103554021414E+04    0.11569E+01   -0.12895E+00  1344   0.319E+00    0.525E+00
DAV:   5    -0.103563643873E+04   -0.96225E-01   -0.19653E-01  1168   0.758E-01    0.139E+00
DAV:   6    -0.103562846271E+04    0.79760E-02   -0.24502E-02  1632   0.480E-01    0.125E+00
DAV:   7    -0.103562938053E+04   -0.91783E-03   -0.91037E-03  1608   0.458E-01    0.165E+00
DAV:   8    -0.103562953339E+04   -0.15285E-03   -0.39243E-03  1440   0.149E-01    0.174E-01
DAV:   9    -0.103562983541E+04   -0.30203E-03   -0.10106E-03  1568   0.135E-01    0.167E-01
DAV:  10    -0.103563001618E+04   -0.18076E-03   -0.37104E-04  1552   0.897E-02    0.437E-02
DAV:  11    -0.103563035386E+04   -0.33769E-03   -0.18597E-04  1304   0.349E-02    0.931E-02
DAV:  12    -0.103563066242E+04   -0.30856E-03   -0.40831E-05   992   0.281E-02    0.303E-02
DAV:  13    -0.103563102010E+04   -0.35767E-03   -0.68052E-05  1056   0.310E-02    0.145E-02
DAV:  14    -0.103563141553E+04   -0.39543E-03   -0.76788E-05  1152   0.368E-02    0.131E-02
DAV:  15    -0.103563162604E+04   -0.21051E-03   -0.10881E-04  1272   0.231E-02    0.107E-02
DAV:  16    -0.103563165553E+04   -0.29489E-04   -0.22411E-05   824   0.955E-03    0.217E-02
DAV:  17    -0.103563165663E+04   -0.11043E-05   -0.33108E-06   672   0.480E-03
   1 F= -.10356317E+04 E0= -.10356317E+04  d E =-.313755E-19

  FREE ENERGIE OF THE ION-ELECTRON SYSTEM (eV)
  ---------------------------------------------------
  free  energy   TOTEN  =     -1035.63165663 eV

  energy  without entropy=    -1035.63165663  energy(sigma->0) =    -1035.63165663

 dipolmoment           0.000000      0.000000      0.013280 electrons x Angstroem

 POSITION                                       TOTAL-FORCE (eV/Angst)
 -----------------------------------------------------------------------------------
      8.36184     20.48995      9.73024         0.012406     -0.010920     -0.053805
      1.86849      1.53743     15.85341        -0.039398      0.089222      0.052951
      6.23713      0.10523      7.62658        -0.035788      0.000218      0.070107
      6.25603      9.49059      8.20139        -0.043144     -0.001622      0.069648
      6.27525     19.35044      8.61092        -0.021257      0.022382      0.036496
      3.15839      8.05662      9.28994         0.052166      0.026004      0.017250
      2.90839     17.88283      9.58716         0.048562      0.023430      0.010277
      4.18600      1.70524     10.01822         0.023462     -0.000034      0.011718
      6.21064      6.63532     10.38664        -0.016378      0.007547      0.007216
      3.98366     11.23471     10.64214         0.030378     -0.055479     -0.009339
      6.13030     16.09063     10.97394        -0.022426      0.023774     -0.037366
      0.75537      0.21540     11.13726         0.021729      0.005392     -0.029267
      3.25434      5.00609     11.42865         0.009315      0.005260      0.021891
      7.09547      9.82798     11.64392        -0.007220     -0.019922      0.007993
      3.08959     14.68142     12.04385        -0.010388      0.005676      0.011853
      7.26318     19.67623     12.20358        -0.039839     -0.037664     -0.095933
      6.33550      3.62114     12.44404        -0.003471      0.032841     -0.021705
      4.13824      8.21730     12.67398        -0.019061      0.010863     -0.009159
      6.16768     13.17194     13.06121        -0.012243      0.007787      0.006123
      3.99071     17.81073     13.41170         0.046022     -0.001067     -0.100877
      7.22479      6.79393     13.73425        -0.020687     -0.016788      0.019438
      2.87416      2.01821     13.74277         0.000678      0.007155      0.016780
      2.84426     11.44326     14.29372        -0.003597     -0.028479      0.030794
      7.06789     16.37692     14.35766        -0.001027     -0.004235      0.007741
      6.35796      0.42825     14.75576        -0.020286     -0.013428      0.006554
      4.14961      5.40496     14.88735        -0.012939      0.019797     -0.025700
      6.36075     10.04921     15.43265        -0.009773      0.004651     -0.046813
      4.01648     14.88917     15.50205        -0.014704      0.013881     -0.004595
      6.12467     19.85343     15.77621         0.013610      0.006952     -0.010973
      0.84974      3.69042     16.14098         0.053622     -0.036838     -0.032577
      2.83327      8.59836     16.49391         0.061215     -0.058708      0.008510
      7.25841     13.21630     16.76895         0.001831     -0.037837      0.033269
      2.76099     18.08265     17.09143         0.037814     -0.046321      0.028814
      3.99491      2.20561     17.24709         0.013175     -0.009755      0.022176
      6.52134      6.92323     17.51824         0.005590      0.005989      0.012845
      3.74648     11.76507     17.74857        -0.014405     -0.010420     -0.039098
      6.34216     16.65658     18.13237         0.013458     -0.018576      0.030149
      0.74359      0.77679     18.34945        -0.049877     -0.024300     -0.012374
      3.05928      5.60704     18.57758        -0.028319      0.038994      0.013941
      7.35039     10.16543     18.77733         0.020718     -0.008029     -0.021106
      2.84676     15.13558     19.18509        -0.014745      0.001869      0.004488
      7.22797     19.77673     19.54236         0.021024     -0.038457     -0.009771
      3.82456      8.79208     19.88757        -0.053499     -0.009648     -0.008684
      3.68867     18.34826     20.48961        -0.021396     -0.023974     -0.007608
      7.31779      7.33705     20.96588         0.035778      0.016560     -0.067466
      7.20398     16.80549     21.59735         0.036928      0.021432     -0.034888
      5.07510     18.59964     11.02119        -0.013862     -0.015327      0.058328
      8.30342     20.58933     17.16692         0.018536      0.011458      0.099166
      5.13220      9.12852     10.31663         0.012575      0.017734     -0.052616
      5.22908      5.74492     12.75180         0.040699     -0.028052     -0.031127
      5.07855     15.31170     13.37201         0.006715      0.000924      0.012146
      1.76555     11.08984     16.42799        -0.050079      0.028423      0.029946
      1.86859      7.69373     18.85945        -0.004386      0.001443      0.048570
      8.31303     17.25302     19.49335        -0.033813      0.098223     -0.044329
 -----------------------------------------------------------------------------------
    total drift:                               -0.035790     -0.070539      0.076606
```

For each point the relaxation's driver returned the following. Its force is the largest on a free atom, after the crystal's are taken off.

| Point | Energy (eV) | Work added back (eV) | Largest force (eV/Å) | Surface energy (J/m²) | Expected further fall (J/m²) | Electronic cycles |
| --- | --- | --- | --- | --- | --- | --- |
| 1 | −1035.6317 | −0.0075 | 0.102 | 0.1288 | 0.0007 | 17 |

At the lowest point, γ = (E_slab + W − N e_crystal)/2A = (−1035.6317 + (−0.0075) − 54 × (−19.21957))/(2 × 137.92) = 0.00804 eV/Å², or 0.129 J/m². PET-MAD gave 0.126. The largest force on a held atom is 0.11 eV/Å. No step was taken in DFT, so this is its energy at PET-MAD's geometry, and a step is expected to gain 0.0007 J/m².

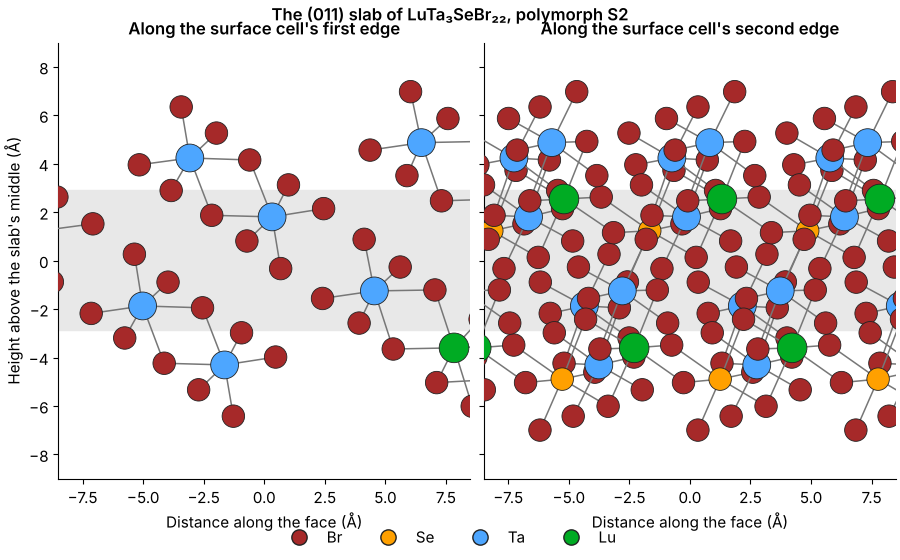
The (011) slab as PET-MAD relaxed it, seen edge on from two directions, with vacuum above and below. The grey band spans the atoms that were held where the crystal has them.

To test the thickness, the same cut is relaxed in PET-MAD with more repeats and a deeper skin of free atoms, in the cut's own symmetry. It returned:

| Atoms | Thickness (Å) | Energy (eV) | Crystal's energy per atom (eV) | γ (J/m²) |
| --- | --- | --- | --- | --- |
| 54 | 14.00 | −220.4297 | −4.122297 | 0.1263 |
| 81 | 20.13 | −331.7434 | −4.122297 | 0.1256 |
| 108 | 26.25 | −443.0525 | −4.122297 | 0.1252 |

Once relaxed it has Br outermost. The atom that moved most is Br 45, by 0.09 Å. The atoms are numbered in the order of VASP's output. In the table x and y lie in the face and z is the height above the slab's middle, all in Å. The move is from the atom's place in the crystal, and a positive outward move is away from the middle. Neighbours are counted out to the bonds' cutoffs.

| Atom | x | y | z | Move | Outward | Neighbours in the crystal, as cut and relaxed |
| --- | --- | --- | --- | --- | --- | --- |
| Se 1 | 8.362 | 20.490 | −4.892 | 0.010 | 0.000 | 6, 6, 6 |
| Se 2 | 1.868 | 1.537 | 1.231 | held |  | 6, 6, 6 |
| Br 3 | 6.237 | 0.105 | −6.996 | 0.064 | −0.007 | 1, 1, 1 |
| Br 4 | 6.256 | 9.491 | −6.421 | 0.063 | −0.030 | 1, 1, 1 |
| Br 5 | 6.275 | 19.350 | −6.011 | 0.034 | +0.022 | 2, 2, 2 |
| Br 6 | 3.158 | 8.057 | −5.332 | 0.038 | +0.020 | 1, 1, 1 |
| Br 7 | 2.908 | 17.883 | −5.035 | 0.068 | +0.066 | 2, 2, 2 |
| Br 8 | 4.186 | 1.705 | −4.604 | 0.027 | 0.000 | 1, 1, 1 |
| Br 9 | 6.211 | 6.635 | −4.236 | 0.026 | −0.015 | 2, 2, 2 |
| Br 10 | 3.984 | 11.235 | −3.980 | 0.045 | +0.004 | 1, 1, 1 |
| Br 11 | 6.130 | 16.091 | −3.648 | 0.017 | −0.005 | 2, 2, 2 |
| Br 12 | 0.755 | 0.215 | −3.485 | 0.021 | −0.013 | 2, 2, 2 |
| Br 13 | 3.254 | 5.006 | −3.194 | 0.008 | +0.007 | 1, 1, 1 |
| Br 14 | 7.095 | 9.828 | −2.978 | 0.046 | −0.029 | 1, 1, 1 |
| Br 15 | 3.090 | 14.681 | −2.579 | held |  | 1, 1, 1 |
| Br 16 | 7.263 | 19.676 | −2.419 | held |  | 2, 2, 2 |
| Br 17 | 6.335 | 3.621 | −2.178 | held |  | 1, 1, 1 |
| Br 18 | 4.138 | 8.217 | −1.948 | held |  | 2, 2, 2 |
| Br 19 | 6.168 | 13.172 | −1.561 | held |  | 1, 1, 1 |
| Br 20 | 3.991 | 17.811 | −1.211 | held |  | 2, 2, 2 |
| Br 21 | 7.225 | 6.794 | −0.888 | held |  | 1, 1, 1 |
| Br 22 | 2.874 | 2.018 | −0.880 | held |  | 1, 1, 1 |
| Br 23 | 2.844 | 11.443 | −0.329 | held |  | 1, 1, 1 |
| Br 24 | 7.068 | 16.377 | −0.265 | held |  | 1, 1, 1 |
| Br 25 | 6.358 | 0.428 | 0.133 | held |  | 2, 2, 2 |
| Br 26 | 4.150 | 5.405 | 0.265 | held |  | 1, 1, 1 |
| Br 27 | 6.361 | 10.049 | 0.810 | held |  | 1, 1, 1 |
| Br 28 | 4.016 | 14.889 | 0.880 | held |  | 1, 1, 1 |
| Br 29 | 6.125 | 19.853 | 1.154 | held |  | 2, 2, 2 |
| Br 30 | 0.850 | 3.690 | 1.519 | held |  | 1, 1, 1 |
| Br 31 | 2.833 | 8.598 | 1.871 | held |  | 2, 2, 2 |
| Br 32 | 7.258 | 13.216 | 2.147 | held |  | 1, 1, 1 |
| Br 33 | 2.761 | 18.083 | 2.469 | held |  | 2, 2, 2 |
| Br 34 | 3.995 | 2.206 | 2.625 | held |  | 2, 2, 2 |
| Br 35 | 6.521 | 6.923 | 2.896 | 0.079 | −0.040 | 1, 1, 1 |
| Br 36 | 3.746 | 11.765 | 3.126 | 0.015 | +0.011 | 1, 1, 1 |
| Br 37 | 6.342 | 16.657 | 3.510 | 0.041 | −0.034 | 1, 1, 1 |
| Br 38 | 0.744 | 0.777 | 3.727 | 0.055 | +0.023 | 2, 2, 2 |
| Br 39 | 3.059 | 5.607 | 3.955 | 0.087 | +0.011 | 1, 1, 1 |
| Br 40 | 7.350 | 10.165 | 4.155 | 0.039 | −0.019 | 2, 2, 2 |
| Br 41 | 2.847 | 15.136 | 4.563 | 0.043 | +0.001 | 1, 1, 1 |
| Br 42 | 7.228 | 19.777 | 4.920 | 0.015 | +0.008 | 2, 2, 2 |
| Br 43 | 3.825 | 8.792 | 5.265 | 0.053 | +0.031 | 1, 1, 1 |
| Br 44 | 3.689 | 18.348 | 5.867 | 0.020 | +0.009 | 1, 1, 1 |
| Br 45 | 7.318 | 7.337 | 6.343 | 0.089 | −0.044 | 1, 1, 1 |
| Br 46 | 7.204 | 16.805 | 6.975 | 0.079 | −0.027 | 1, 1, 1 |
| Lu 47 | 5.075 | 18.600 | −3.601 | 0.026 | +0.023 | 6, 6, 6 |
| Lu 48 | 8.303 | 20.589 | 2.545 | held |  | 6, 6, 6 |
| Ta 49 | 5.132 | 9.129 | −4.306 | 0.020 | −0.011 | 6, 6, 6 |
| Ta 50 | 5.229 | 5.745 | −1.871 | held |  | 6, 6, 6 |
| Ta 51 | 5.079 | 15.312 | −1.250 | held |  | 6, 6, 6 |
| Ta 52 | 1.766 | 11.090 | 1.806 | held |  | 6, 6, 6 |
| Ta 53 | 1.869 | 7.694 | 4.237 | 0.032 | −0.015 | 6, 6, 6 |
| Ta 54 | 8.313 | 17.253 | 4.871 | 0.036 | −0.001 | 6, 6, 6 |

These are the cut slab's bonds that have an atom within 2 Å of the outermost ones, with the same pairs of atoms after relaxing.

| Bond | Count | Mean and range as cut (Å) | Relaxed (Å) |
| --- | --- | --- | --- |
| Lu–Br | 2 | 2.740 (2.69 to 2.79) | 2.745 (2.70 to 2.80) |
| Se–Br | 3 | 2.614 (2.39 to 2.84) | 2.623 (2.39 to 2.85) |
| Ta–Br | 6 | 2.439 (2.42 to 2.46) | 2.444 (2.42 to 2.47) |

The surface stress f is the face's pull on the crystal along it. VASP printed these stresses for the slab's lowest point and then for the crystal, where a negative one is tension. x and y are those of the coordinates above, in which the surface cell's edges are (6.593, 0.000) and (3.133, 20.920) Å.

```
  Direction    XX          YY          ZZ          XY          YZ          ZX
  in kB      -0.69763    -0.76213    -0.55191    -0.06090     0.04106     0.09517

  Direction    XX          YY          ZZ          XY          YZ          ZX
  in kB      -0.68149    -0.45846    -0.85987    -0.05504     0.02803     0.04422
```

With the slab's cell of 4033.5 Å³, and the 1688.9 Å³ that its atoms fill in the crystal, f = −0.01 (σ_slab V_slab − σ_crystal V_crystal)/2A in N/m. So f_xx = −0.01 × (−0.698 × 4033.5 − (−0.681) × 1688.9)/(2 × 137.92) = 0.06 N/m, and likewise f_yy = 0.08 and f_xy = 0.01. Its principal values are 0.06 and 0.08 N/m. A positive value means that the face would shrink, and each is the mean of the slab's two sides.

The error bar of this face's principal stresses, in N/m, is 0.002 for the mesh, as tested on (001) (rounded up to 0.01). It leaves out the thickness and the held atoms.

### What the slabs give

| Face | DFT (J/m²) | PET-MAD (J/m²) | Ratio | 2γ in DFT (meV/Å²) |
| --- | --- | --- | --- | --- |
| (0 1 −1) | 0.106 | 0.104 | 1.02 | 13.2 |
| (001) | 0.122 | 0.117 | 1.04 | 15.2 |
| (011) | 0.129 | 0.126 | 1.02 | 16.1 |

The errors of (0 1 −1) in J/m² are 0.000 for further relaxation, 0.001 for the thickness and 0.000 for the mesh, which combine as √(0.000² + 0.001² + 0.000²) = 0.001 (rounded up to 0.01). The errors of (001) in J/m² are 0.000 for further relaxation, 0.000 for the thickness and 0.000 for the mesh, which combine as √(0.000² + 0.000² + 0.000²) = 0.000 (rounded up to 0.01). The errors of (011) in J/m² are 0.001 for further relaxation, 0.001 for the thickness and 0.000 for the mesh, which combine as √(0.001² + 0.001² + 0.000²) = 0.001 (rounded up to 0.01). The mesh's was found on (001), and is taken for every face. The error bars cover further relaxation, the thickness and the mesh. They don't cover the functional's own error.

The least work that parts the crystal along (0 1 −1) is that of making two faces, 2γ = 0.212 J/m². A real crack takes more. Since that cut breaks no bond of the first shells, it is also the energy of peeling thick flakes apart there.

### Result

Of the 3 faces calculated in r²SCAN+rVV10, the lowest is (0 1 −1) at 0.11 ± 0.01 J/m², with Br outermost. Its cut breaks no bond of the crystal's first shells. Making two such faces takes 2γ = 0.21 J/m², or 13 meV/Å². Next come (001) at 0.12 ± 0.01 and (011) at 0.13 ± 0.01 J/m². PET-MAD gives 0.10, 0.12 and 0.13 for these. The error bars cover further relaxation, the thickness and the mesh. They don't cover the functional's own error. In PET-MAD the 14 faces run from 0.10 to 0.33 J/m².

By PET-MAD's energies the equilibrium crystal has the most area on (001) (28% of its area), (0 1 −1) (26%) and (011) (11%), with a mean of 0.13 J/m².

### Limits

The faces are clean, in vacuum and at 0 K, and have the crystal's own composition. A rearrangement that one shake missed, a reconstruction in a larger cell, another termination or adsorbed molecules could lower them. (011) has one DFT point, at PET-MAD's geometry. The two sides of (0 1 −1) differ, so its energy is their mean. The two sides of (001) differ, so its energy is their mean. The two sides of (011) differ, so its energy is their mean. In PET-MAD an atom moves over 2 Å on (111), (1 1 −1), (110) and (−1 1 4), which may be a reaction. DFT didn't check that, and the ranking depends on it. Spin–orbit coupling is left out, though it is strong in Ta.

## Band edges against the vacuum of LuTa₃SeBr₂₂, polymorph S2

### Set-up

The slabs are cut from polymorph S2, as DFT relaxed it. The slabs are those of the surface energies, with the same indices.

A crystal's levels have no zero of their own, so a slab ties them to the vacuum. A thin slab's own levels are moved by its faces and by confinement, so the crystal's edges are carried into it instead, by the potential at the cores of the atoms in its middle. The ionisation energy runs from the valence top to the vacuum, and the electron affinity from the conduction bottom. Both depend on the face, through its dipole.

### The crystal

In r²SCAN+rVV10 on a 4×4×2 mesh, VASP printed the potential at each atom's core, and the levels at the k-points of the two edges:

```
 average (electrostatic) potential at core
       1 -64.6375       2 -69.2676       3 -68.6708       4 -68.7679       5 -69.2203
       6 -68.7955       7 -68.9576       8 -69.3647       9 -69.3706      10 -69.2828
      11 -68.7535      12 -68.8171      13 -68.6391      14 -69.2578      15 -68.7278
      16 -69.3552      17 -69.1877      18 -69.2960      19 -68.9482      20 -68.7697
      21 -69.2359      22 -69.3488      23 -69.2077      24 -42.1323      25-101.2429
      26-101.2522      27-101.2200

 k-point    15 :       0.2500    0.2500    0.5000
  band No.  band energies     occupation 
    110      -0.1670      2.00000
    111      -0.1479      2.00000
    112      -0.0878      2.00000
    113       2.1235      0.00000
    114       2.3060      0.00000
    115       2.3593      0.00000

 k-point     1 :       0.0000    0.0000    0.0000
  band No.  band energies     occupation 
    110      -0.1953      2.00000
    111      -0.1748      2.00000
    112      -0.1409      2.00000
    113       1.9711      0.00000
    114       2.2966      0.00000
    115       2.3395      0.00000
```

The highest filled level is −0.088 eV and the lowest empty one 1.971, on the crystal's own zero. The band structure of this state, which has more k-points and is given with its DFT results, found its top 0.000 eV above the mesh's, so at −0.088 eV, and a gap of 2.058.

### The (0 1 −1) face

The slab has 54 atoms in 2 repeats of the crystal, and as cut is 9.2 Å thick. No thicker one was run in DFT.

This is VASP's electrostatic energy of an electron, averaged over planes, on the slab's own zero. Each pair is a height above the slab's middle in Å and the energy in eV.

```
−11.74 3.554; −11.24 3.554; −10.74 3.554; −10.24 3.554; −9.74 3.553; −9.24 3.553; −8.74 3.553; −8.24 3.552; −7.74 3.551; −7.24 3.545; −6.74 3.515; −6.24 3.357; −5.74 2.525; −5.24 −1.996; −4.74 −8.156; −4.24 −8.109; −3.74 −3.497; −3.24 −3.850; −2.74 −3.538; −2.24 −5.100; −1.74 −8.739; −1.24 −6.750; −0.74 0.615; −0.24 2.876; 0.26 2.776; 0.76 −0.085; 1.26 −7.374; 1.76 −8.680; 2.26 −4.472; 2.76 −3.708; 3.26 −3.753; 3.76 −3.935; 4.26 −8.400; 4.76 −7.820; 5.26 −1.085; 5.76 2.663; 6.26 3.358; 6.76 3.490; 7.26 3.515; 7.76 3.520; 8.26 3.521; 8.76 3.522; 9.26 3.522; 9.76 3.522; 10.26 3.522; 10.76 3.522; 11.26 3.522; 11.76 3.522
```

The vacuum level, read 1.5 Å from the cell's edge, is 3.554 eV below the slab and 3.522 above it. It changes by 0.001 eV over the next 0.7 Å inward.

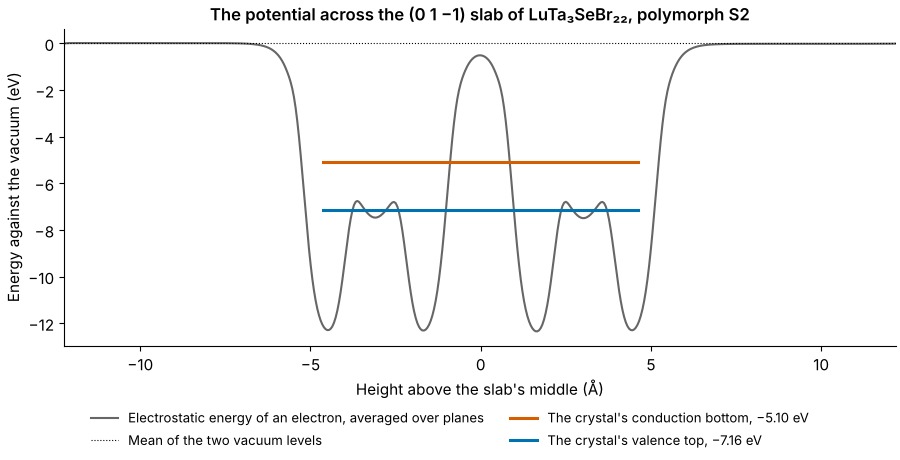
The potential across the (0 1 −1) slab in r²SCAN+rVV10, with the crystal's band edges placed on it.

VASP printed the potential at each atom's core, and the levels at the k-points of the slab's highest filled one and its lowest empty one:

```
 average (electrostatic) potential at core
       1 -68.1889       2 -68.2058       3 -72.7645       4 -72.1555       5 -72.6832
       6 -72.4347       7 -72.2161       8 -72.7389       9 -72.8951      10 -72.2167
      11 -72.2833      12 -72.6993      13 -72.8729      14 -72.7350      15 -72.2759
      16 -72.2957      17 -72.3007      18 -72.7306      19 -72.4925      20 -72.7798
      21 -72.7859      22 -72.9057      23 -72.8597      24 -72.1960      25 -72.8101
      26 -72.1708      27 -72.7510      28 -72.5051      29 -72.3423      30 -72.8234
      31 -72.8913      32 -72.3016      33 -72.3251      34 -72.7670      35 -72.9050
      36 -72.7412      37 -72.2705      38 -72.3275      39 -72.2645      40 -72.7262
      41 -72.4642      42 -72.7634      43 -72.8090      44 -72.8742      45 -72.8567
      46 -72.1578      47 -45.6733      48 -45.6614      49-104.7547      50-104.7787
      51-104.7570      52-104.7894      53-104.7804      54-104.8174

 k-point     2 :       0.3333    0.0000    0.0000
  band No.  band energies     occupation 
    222      -3.7321      2.00000
    223      -3.7180      2.00000
    224      -3.6688      2.00000
    225      -1.4330      0.00000
    226      -1.3097      0.00000
    227      -1.2342      0.00000

 k-point     1 :       0.0000    0.0000    0.0000
  band No.  band energies     occupation 
    222      -3.7294      2.00000
    223      -3.7144      2.00000
    224      -3.6844      2.00000
    225      -1.5111      0.00000
    226      -1.3967      0.00000
    227      -1.2391      0.00000
```

The potential at each atom's core, in eV, is compared with that at the same site of the crystal. The atoms marked as inner give the shift between the two zeros, and the others show how far the face's influence reaches.

| Atom | Height (Å) | In the slab | In the crystal | Shift | Inner |
| --- | --- | --- | --- | --- | --- |
| Br 4 | −4.66 | −72.156 | −68.639 | −3.516 |  |
| Br 5 | −4.62 | −72.683 | −69.188 | −3.495 |  |
| Br 8 | −4.61 | −72.739 | −69.268 | −3.471 |  |
| Br 3 | −4.61 | −72.764 | −69.283 | −3.482 |  |
| Br 6 | −4.59 | −72.435 | −68.948 | −3.487 |  |
| Br 9 | −4.58 | −72.895 | −69.371 | −3.525 |  |
| Br 7 | −4.55 | −72.216 | −68.770 | −3.446 |  |
| Br 10 | −4.54 | −72.217 | −68.728 | −3.489 |  |
| Br 11 | −4.53 | −72.283 | −68.796 | −3.488 |  |
| Br 12 | −4.49 | −72.699 | −69.220 | −3.479 |  |
| Br 13 | −4.45 | −72.873 | −69.355 | −3.518 |  |
| Ta 49 | −3.11 | −104.755 | −101.220 | −3.535 |  |
| Ta 50 | −3.10 | −104.779 | −101.243 | −3.536 |  |
| Ta 51 | −3.09 | −104.757 | −101.252 | −3.505 |  |
| Lu 47 | −3.06 | −45.673 | −42.132 | −3.541 |  |
| Se 1 | −3.04 | −68.189 | −64.638 | −3.551 |  |
| Br 14 | −1.70 | −72.735 | −69.236 | −3.499 | yes |
| Br 15 | −1.68 | −72.276 | −68.754 | −3.522 | yes |
| Br 16 | −1.68 | −72.296 | −68.817 | −3.479 | yes |
| Br 17 | −1.64 | −72.301 | −68.768 | −3.533 | yes |
| Br 18 | −1.63 | −72.731 | −69.208 | −3.523 | yes |
| Br 19 | −1.61 | −72.493 | −68.958 | −3.535 | yes |
| Br 20 | −1.58 | −72.780 | −69.258 | −3.522 | yes |
| Br 21 | −1.55 | −72.786 | −69.296 | −3.490 | yes |
| Br 22 | −1.54 | −72.906 | −69.365 | −3.541 | yes |
| Br 23 | −1.51 | −72.860 | −69.349 | −3.511 | yes |
| Br 24 | −1.50 | −72.196 | −68.671 | −3.525 | yes |
| Br 25 | 1.50 | −72.810 | −69.283 | −3.527 | yes |
| Br 26 | 1.50 | −72.171 | −68.639 | −3.532 | yes |
| Br 27 | 1.51 | −72.751 | −69.188 | −3.563 | yes |
| Br 28 | 1.53 | −72.505 | −68.948 | −3.557 | yes |
| Br 29 | 1.53 | −72.342 | −68.770 | −3.573 | yes |
| Br 30 | 1.54 | −72.823 | −69.268 | −3.556 | yes |
| Br 31 | 1.55 | −72.891 | −69.371 | −3.521 | yes |
| Br 32 | 1.57 | −72.302 | −68.728 | −3.574 | yes |
| Br 33 | 1.61 | −72.325 | −68.796 | −3.530 | yes |
| Br 34 | 1.62 | −72.767 | −69.220 | −3.547 | yes |
| Br 35 | 1.66 | −72.905 | −69.355 | −3.550 | yes |
| Ta 52 | 3.01 | −104.789 | −101.220 | −3.569 |  |
| Ta 53 | 3.02 | −104.780 | −101.243 | −3.537 |  |
| Ta 54 | 3.03 | −104.817 | −101.252 | −3.565 |  |
| Lu 48 | 3.07 | −45.661 | −42.132 | −3.529 |  |
| Se 2 | 3.09 | −68.206 | −64.638 | −3.568 |  |
| Br 36 | 4.41 | −72.741 | −69.236 | −3.505 |  |
| Br 37 | 4.44 | −72.270 | −68.754 | −3.517 |  |
| Br 38 | 4.46 | −72.328 | −68.817 | −3.510 |  |
| Br 39 | 4.49 | −72.264 | −68.768 | −3.497 |  |
| Br 40 | 4.50 | −72.726 | −69.208 | −3.519 |  |
| Br 41 | 4.52 | −72.464 | −68.958 | −3.507 |  |
| Br 44 | 4.55 | −72.874 | −69.365 | −3.510 |  |
| Br 42 | 4.55 | −72.763 | −69.258 | −3.506 |  |
| Br 43 | 4.56 | −72.809 | −69.296 | −3.513 |  |
| Br 45 | 4.63 | −72.857 | −69.349 | −3.508 |  |
| Br 46 | 4.67 | −72.158 | −68.671 | −3.487 |  |

The 22 inner atoms' mean shift is −3.532 eV, with a scatter of 0.018 about a slope that, if it went on, would drop 0.05 eV from the middle to a side.

So the crystal's valence top lies at −0.088 + (−3.532) = −3.620 eV on the slab's zero. The ionisation energy is 3.538 − (−3.620) = 7.158 eV, as the mean of 7.17 below and 7.14 above. The electron affinity is that less the gap, 7.158 − 2.058 = 5.100 eV.

At each point of the relaxation the driver returned the mean vacuum level and the held cores' mean potential, in eV.

| Point | Vacuum | Cores | Difference |
| --- | --- | --- | --- |
| 1 | 3.539 | −72.589 | 76.128 |
| 2 | 3.538 | −72.589 | 76.127 |

For both energies the error in eV is 0.018 for the inner cores' scatter, 0.047 for the field inside, 0.001 for the last step of the relaxation and 0.005 for the mesh, which combine as √(0.018² + 0.047² + 0.001² + 0.005²) = 0.051, with the mesh's taken from (001). The slab's highest filled level lies 0.05 eV below the crystal's valence top. Within the atoms' spheres it is 98% Br p, with 48% on the 59% of the atoms that lie within 2.5 Å of the outermost. The slab's lowest empty level lies 0.05 eV above the crystal's conduction bottom. Within the atoms' spheres it is 47% Br p, 46% Se p and 2% Br d, with 75% on the 59% of the atoms that lie within 2.5 Å of the outermost.

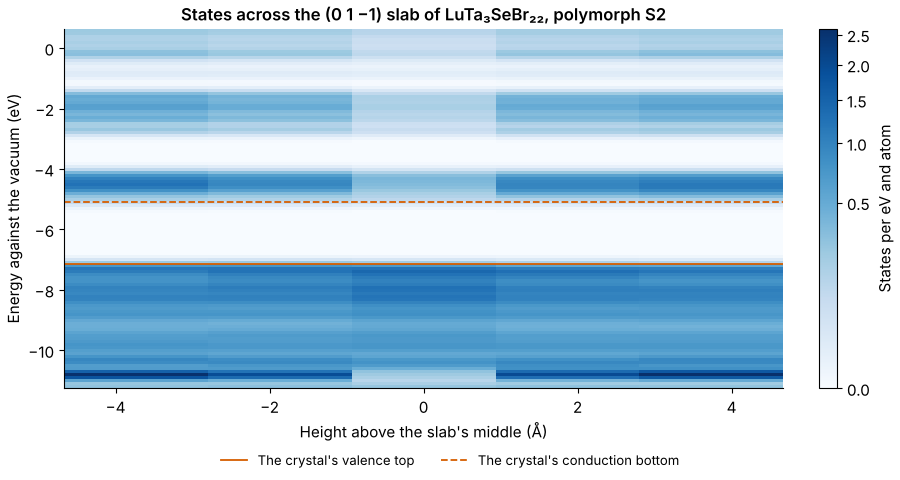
The density of states in slices across the (0 1 −1) slab in r²SCAN+rVV10, counting only what lies within the atoms' spheres, with each atom shared between its two nearest slices. It comes from a 3×1×1 mesh with each level broadened by a Gaussian of 0.1 eV, so edges are blurred and a wide band can show false dips. The colour scale is stretched at its low end, so that faint states show.

These are the states per eV and atom near the edges, by slices of height in Å. Energies are in eV from the crystal's valence top.

| Energy | −4.7 to −2.8 | −2.8 to −0.9 | −0.9 to 0.9 | 0.9 to 2.8 | 2.8 to 4.7 |
| --- | --- | --- | --- | --- | --- |
| −2.45 | 0.661 | 0.653 | 0.703 | 0.640 | 0.643 |
| −2.25 | 0.571 | 0.614 | 0.655 | 0.557 | 0.563 |
| −2.05 | 0.459 | 0.454 | 0.510 | 0.441 | 0.424 |
| −1.85 | 0.518 | 0.491 | 0.573 | 0.536 | 0.565 |
| −1.65 | 0.765 | 0.766 | 0.828 | 0.758 | 0.749 |
| −1.45 | 0.678 | 0.660 | 0.768 | 0.668 | 0.688 |
| −1.25 | 0.831 | 0.845 | 0.999 | 0.871 | 0.851 |
| −1.05 | 1.015 | 1.026 | 1.207 | 1.018 | 1.018 |
| −0.85 | 0.968 | 1.024 | 1.231 | 1.054 | 1.059 |
| −0.65 | 0.875 | 0.967 | 1.082 | 0.886 | 0.819 |
| −0.45 | 0.785 | 0.919 | 1.109 | 0.980 | 0.846 |
| −0.25 | 1.106 | 1.224 | 1.407 | 1.287 | 1.184 |
| −0.05 | 0.741 | 0.749 | 0.690 | 0.554 | 0.531 |
| 0.15 | 0.032 | 0.034 | 0.028 | 0.021 | 0.016 |
| 0.35 | 0.000 | 0.000 | 0.000 | 0.000 | 0.000 |
| 0.55 | 0.000 | 0.000 | 0.000 | 0.000 | 0.000 |
| 0.75 | 0.000 | 0.000 | 0.000 | 0.000 | 0.000 |
| 0.95 | 0.000 | 0.000 | 0.000 | 0.000 | 0.000 |
| 1.15 | 0.000 | 0.000 | 0.000 | 0.000 | 0.000 |
| 1.35 | 0.000 | 0.000 | 0.000 | 0.000 | 0.000 |
| 1.55 | 0.000 | 0.000 | 0.000 | 0.000 | 0.000 |
| 1.75 | 0.000 | 0.000 | 0.000 | 0.000 | 0.000 |
| 1.95 | 0.020 | 0.017 | 0.011 | 0.011 | 0.014 |
| 2.15 | 0.178 | 0.150 | 0.107 | 0.144 | 0.171 |
| 2.35 | 0.458 | 0.353 | 0.178 | 0.502 | 0.595 |
| 2.55 | 1.115 | 0.841 | 0.304 | 0.952 | 1.135 |
| 2.75 | 1.161 | 0.912 | 0.364 | 0.932 | 1.061 |
| 2.95 | 0.759 | 0.631 | 0.314 | 0.592 | 0.652 |
| 3.15 | 0.100 | 0.079 | 0.038 | 0.054 | 0.059 |
| 3.35 | 0.001 | 0.000 | 0.000 | 0.000 | 0.000 |
| 3.55 | 0.000 | 0.000 | 0.000 | 0.000 | 0.000 |
| 3.75 | 0.000 | 0.000 | 0.000 | 0.000 | 0.000 |
| 3.95 | 0.000 | 0.000 | 0.000 | 0.000 | 0.000 |
| 4.15 | 0.003 | 0.002 | 0.001 | 0.005 | 0.006 |
| 4.35 | 0.145 | 0.114 | 0.053 | 0.157 | 0.181 |
| 4.55 | 0.186 | 0.146 | 0.053 | 0.129 | 0.148 |

### The (001) face

The slab has 27 atoms in 1 repeat of the crystal, and as cut is 18.8 Å thick. No thicker one was run in DFT.

This is VASP's electrostatic energy of an electron, averaged over planes, on the slab's own zero. Each pair is a height above the slab's middle in Å and the energy in eV.

```
−16.54 4.005; −16.04 4.005; −15.54 4.005; −15.04 4.005; −14.54 4.005; −14.04 4.005; −13.54 4.005; −13.04 4.005; −12.54 4.004; −12.04 4.002; −11.54 3.992; −11.04 3.938; −10.54 3.654; −10.04 2.070; −9.54 0.050; −9.04 −1.899; −8.54 −1.672; −8.04 −4.090; −7.54 −4.794; −7.04 −4.965; −6.54 −3.550; −6.04 −3.506; −5.54 −3.855; −5.04 −2.605; −4.54 −1.628; −4.04 −0.723; −3.54 −1.350; −3.04 −1.398; −2.54 −2.937; −2.04 −4.050; −1.54 −6.387; −1.04 −5.379; −0.54 −2.836; −0.04 −1.921; 0.46 −0.724; 0.96 −0.579; 1.46 −0.370; 1.96 −1.547; 2.46 −2.131; 2.96 −5.276; 3.46 −6.188; 3.96 −5.124; 4.46 −2.705; 4.96 −1.447; 5.46 −1.980; 5.96 −1.295; 6.46 −2.623; 6.96 −4.152; 7.46 −6.300; 7.96 −5.647; 8.46 −2.750; 8.96 −1.777; 9.46 −0.015; 9.96 1.673; 10.46 3.604; 10.96 3.965; 11.46 4.034; 11.96 4.047; 12.46 4.049; 12.96 4.050; 13.46 4.050; 13.96 4.050; 14.46 4.050; 14.96 4.050; 15.46 4.050; 15.96 4.050; 16.46 4.050
```

The vacuum level, read 1.5 Å from the cell's edge, is 4.005 eV below the slab and 4.050 above it. It changes by 0.000 eV over the next 0.7 Å inward.

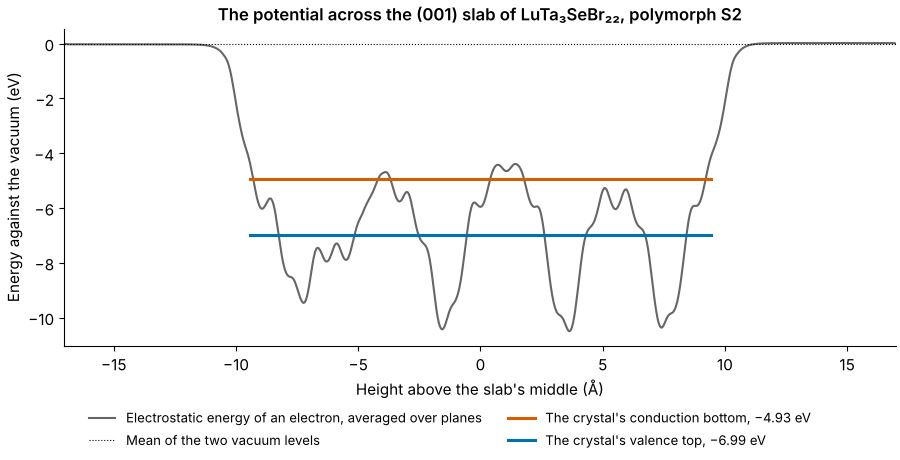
The potential across the (001) slab in r²SCAN+rVV10, with the crystal's band edges placed on it.

VASP printed the potential at each atom's core, and the levels at the k-points of the slab's highest filled one and its lowest empty one:

```
 average (electrostatic) potential at core
       1 -67.5906       2 -72.2268       3 -72.2426       4 -72.2543       5 -72.2523
       6 -71.6018       7 -71.6000       8 -71.8657       9 -71.8530      10 -71.6465
      11 -71.6173      12 -72.0924      13 -72.0698      14 -72.0970      15 -72.1167
      16 -71.5979      17 -71.6252      18 -72.0446      19 -72.0364      20 -71.6317
      21 -71.5801      22 -72.1086      23 -72.0754      24 -45.0511      25-104.1093
      26-104.0788      27-104.1239

 k-point     4 :       0.3333    0.3333    0.0000
  band No.  band energies     occupation 
    110      -3.0790      2.00000
    111      -3.0412      2.00000
    112      -2.9470      2.00000
    113      -0.6714      0.00000
    114      -0.5618      0.00000
    115      -0.4959      0.00000

 k-point     1 :       0.0000    0.0000    0.0000
  band No.  band energies     occupation 
    110      -3.0579      2.00000
    111      -3.0563      2.00000
    112      -3.0048      2.00000
    113      -0.9194      0.00000
    114      -0.5694      0.00000
    115      -0.5046      0.00000
```

The potential at each atom's core, in eV, is compared with that at the same site of the crystal. The atoms marked as inner give the shift between the two zeros, and the others show how far the face's influence reaches.

| Atom | Height (Å) | In the slab | In the crystal | Shift | Inner |
| --- | --- | --- | --- | --- | --- |
| Br 2 | −9.42 | −72.227 | −69.365 | −2.862 |  |
| Br 3 | −8.59 | −72.243 | −69.355 | −2.887 |  |
| Br 4 | −7.66 | −72.254 | −69.349 | −2.906 |  |
| Se 1 | −7.46 | −67.591 | −64.638 | −2.953 |  |
| Br 5 | −6.74 | −72.252 | −69.371 | −2.882 |  |
| Br 6 | −5.93 | −71.602 | −68.671 | −2.931 |  |
| Lu 24 | −5.28 | −45.051 | −42.132 | −2.919 |  |
| Br 7 | −5.02 | −71.600 | −68.639 | −2.961 |  |
| Br 8 | −3.79 | −71.866 | −68.958 | −2.908 | yes |
| Br 9 | −2.91 | −71.853 | −68.948 | −2.905 | yes |
| Br 10 | −2.13 | −71.647 | −68.754 | −2.893 | yes |
| Ta 25 | −1.42 | −104.109 | −101.220 | −2.889 | yes |
| Br 11 | −1.23 | −71.617 | −68.728 | −2.889 | yes |
| Br 12 | −0.36 | −72.092 | −69.208 | −2.885 | yes |
| Br 13 | 0.52 | −72.070 | −69.188 | −2.882 | yes |
| Br 14 | 1.62 | −72.097 | −69.258 | −2.839 | yes |
| Br 15 | 2.54 | −72.117 | −69.283 | −2.834 | yes |
| Br 16 | 3.29 | −71.598 | −68.768 | −2.830 | yes |
| Ta 26 | 3.54 | −104.079 | −101.243 | −2.836 | yes |
| Br 17 | 4.21 | −71.625 | −68.796 | −2.830 |  |
| Br 18 | 5.12 | −72.045 | −69.236 | −2.809 |  |
| Br 19 | 5.92 | −72.036 | −69.220 | −2.816 |  |
| Br 20 | 6.81 | −71.632 | −68.817 | −2.815 |  |
| Ta 27 | 7.51 | −104.124 | −101.252 | −2.872 |  |
| Br 21 | 7.76 | −71.580 | −68.770 | −2.810 |  |
| Br 22 | 8.51 | −72.109 | −69.296 | −2.813 |  |
| Br 23 | 9.43 | −72.075 | −69.268 | −2.808 |  |

The 11 inner atoms' mean shift is −2.872 eV, with a scatter of 0.008 about a slope that, if it went on, would drop 0.11 eV from the middle to a side.

So the crystal's valence top lies at −0.088 + (−2.872) = −2.960 eV on the slab's zero. The ionisation energy is 4.027 − (−2.960) = 6.987 eV, as the mean of 6.96 below and 7.01 above. The electron affinity is that less the gap, 6.987 − 2.058 = 4.929 eV.

To test the mesh, the slab's starting geometry is run on 3×3×1 and on 4×4×1. The cores' potentials and the planar averages, on each in turn:

```
 average (electrostatic) potential at core
       1 -67.6365       2 -72.2474       3 -72.3092       4 -72.2937       5 -72.3030
       6 -71.6315       7 -71.6445       8 -71.8627       9 -71.8501      10 -71.6508
      11 -71.6212      12 -72.0954      13 -72.0730      14 -72.1029      15 -72.1251
      16 -71.5975      17 -71.6263      18 -72.0338      19 -72.0102      20 -71.5903
      21 -71.5391      22 -72.0655      23 -72.0188      24 -45.0771      25-104.1131
      26-104.0818      27-104.1014

−15.54 3.968; −14.04 3.968; −12.54 3.967; −11.04 3.900; −9.54 −0.046; −8.04 −4.039; −6.54 −3.609; −5.04 −2.628; −3.54 −1.350; −2.04 −4.053; −0.54 −2.839; 0.96 −0.583; 2.46 −2.133; 3.96 −5.087; 5.46 −1.946; 6.96 −3.993; 8.46 −2.904; 9.96 1.755; 11.46 4.082; 12.96 4.096; 14.46 4.096; 15.96 4.097

 average (electrostatic) potential at core
       1 -67.6402       2 -72.2519       3 -72.3131       4 -72.2966       5 -72.3054
       6 -71.6322       7 -71.6458       8 -71.8647       9 -71.8525      10 -71.6516
      11 -71.6218      12 -72.0955      13 -72.0726      14 -72.0994      15 -72.1217
      16 -71.5945      17 -71.6231      18 -72.0315      19 -72.0079      20 -71.5851
      21 -71.5338      22 -72.0592      23 -72.0118      24 -45.0793      25-104.1121
      26-104.0773      27-104.0944

−15.54 3.958; −14.04 3.959; −12.54 3.960; −11.04 3.896; −9.54 −0.047; −8.04 −4.040; −6.54 −3.610; −5.04 −2.629; −3.54 −1.351; −2.04 −4.053; −0.54 −2.840; 0.96 −0.582; 2.46 −2.131; 3.96 −5.084; 5.46 −1.943; 6.96 −3.989; 8.46 −2.899; 9.96 1.760; 11.46 4.088; 12.96 4.102; 14.46 4.101; 15.96 4.100
```

The vacuum level less the inner cores' mean is 4.033 − (−77.743) = 81.776 eV on the first, and 4.029 − (−77.742) = 81.771 on the second.

At each point of the relaxation the driver returned the mean vacuum level and the held cores' mean potential, in eV.

| Point | Vacuum | Cores | Difference |
| --- | --- | --- | --- |
| 1 | 4.032 | −77.743 | 81.775 |
| 2 | 4.028 | −77.740 | 81.768 |

For both energies the error in eV is 0.008 for the inner cores' scatter, 0.109 for the field inside, 0.007 for the last step of the relaxation and 0.005 for the mesh, which combine as √(0.008² + 0.109² + 0.007² + 0.005²) = 0.110. The slab's highest filled level lies 0.01 eV above the crystal's valence top. Within the atoms' spheres it is 98% Br p and 2% Ta d, with 19% on the 30% of the atoms that lie within 2.5 Å of the outermost. The slab's lowest empty level lies 0.02 eV below the crystal's conduction bottom. Within the atoms' spheres it is 48% Br p, 46% Se p and 3% Br d, with 71% on the 30% of the atoms that lie within 2.5 Å of the outermost.

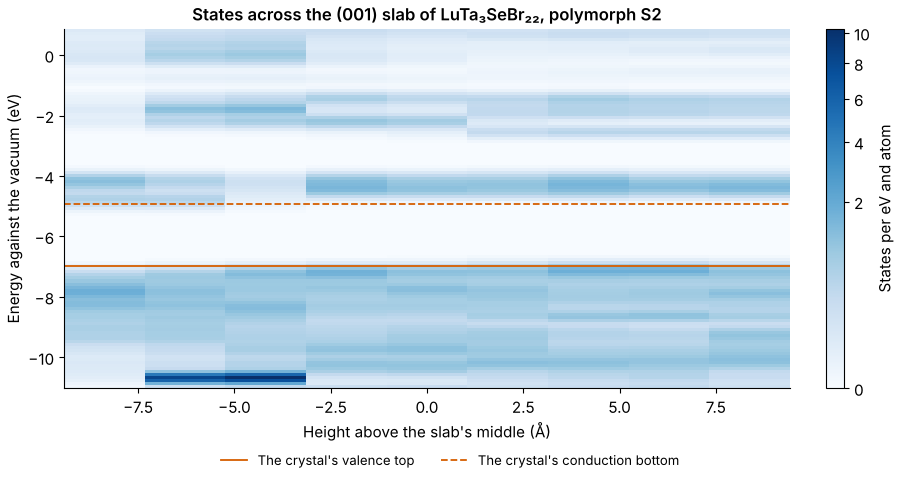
The density of states in slices across the (001) slab in r²SCAN+rVV10, counting only what lies within the atoms' spheres, with each atom shared between its two nearest slices. It comes from a 3×3×1 mesh with each level broadened by a Gaussian of 0.1 eV, so edges are blurred and a wide band can show false dips. The colour scale is stretched at its low end, so that faint states show.

These are the states per eV and atom near the edges, by slices of height in Å. Energies are in eV from the crystal's valence top.

| Energy | −9.4 to −7.3 | −7.3 to −5.2 | −5.2 to −3.1 | −3.1 to −1.0 | −1.0 to 1.0 | 1.0 to 3.1 | 3.1 to 5.2 | 5.2 to 7.3 | 7.3 to 9.4 |
| --- | --- | --- | --- | --- | --- | --- | --- | --- | --- |
| −2.39 | 0.607 | 0.734 | 0.620 | 0.599 | 0.809 | 0.840 | 0.500 | 0.476 | 0.967 |
| −2.19 | 0.619 | 0.751 | 0.574 | 0.504 | 0.638 | 0.768 | 0.535 | 0.469 | 0.972 |
| −1.99 | 0.679 | 0.768 | 0.511 | 0.442 | 0.513 | 0.428 | 0.312 | 0.221 | 0.358 |
| −1.79 | 0.657 | 0.790 | 0.688 | 0.349 | 0.337 | 0.432 | 0.640 | 0.602 | 0.472 |
| −1.59 | 0.742 | 0.808 | 0.966 | 0.555 | 0.511 | 0.753 | 0.972 | 1.106 | 0.727 |
| −1.39 | 1.088 | 0.997 | 1.281 | 0.742 | 0.754 | 0.704 | 0.458 | 0.495 | 0.538 |
| −1.19 | 1.317 | 1.078 | 1.085 | 0.734 | 0.735 | 0.753 | 0.600 | 0.615 | 0.628 |
| −0.99 | 1.449 | 1.038 | 0.790 | 0.677 | 0.855 | 0.940 | 0.794 | 0.834 | 1.012 |
| −0.79 | 1.798 | 1.165 | 0.913 | 0.929 | 1.234 | 1.048 | 0.749 | 0.857 | 1.082 |
| −0.59 | 1.232 | 0.923 | 0.902 | 0.901 | 0.925 | 0.751 | 0.628 | 0.617 | 0.638 |
| −0.39 | 0.741 | 0.916 | 1.129 | 1.200 | 0.852 | 0.799 | 0.943 | 0.896 | 0.869 |
| −0.19 | 0.285 | 0.552 | 1.130 | 1.700 | 1.169 | 1.154 | 1.770 | 1.772 | 1.161 |
| 0.01 | 0.018 | 0.054 | 0.171 | 0.353 | 0.286 | 0.436 | 0.813 | 0.846 | 0.449 |
| 0.21 | 0.000 | 0.000 | 0.001 | 0.004 | 0.005 | 0.015 | 0.034 | 0.036 | 0.017 |
| 0.41 | 0.000 | 0.000 | 0.000 | 0.000 | 0.000 | 0.000 | 0.000 | 0.000 | 0.000 |
| 0.61 | 0.000 | 0.000 | 0.000 | 0.000 | 0.000 | 0.000 | 0.000 | 0.000 | 0.000 |
| 0.81 | 0.000 | 0.000 | 0.000 | 0.000 | 0.000 | 0.000 | 0.000 | 0.000 | 0.000 |
| 1.01 | 0.000 | 0.000 | 0.000 | 0.000 | 0.000 | 0.000 | 0.000 | 0.000 | 0.000 |
| 1.21 | 0.000 | 0.000 | 0.000 | 0.000 | 0.000 | 0.000 | 0.000 | 0.000 | 0.000 |
| 1.41 | 0.000 | 0.000 | 0.000 | 0.000 | 0.000 | 0.000 | 0.000 | 0.000 | 0.000 |
| 1.61 | 0.000 | 0.000 | 0.000 | 0.000 | 0.000 | 0.000 | 0.000 | 0.000 | 0.000 |
| 1.81 | 0.008 | 0.009 | 0.001 | 0.000 | 0.000 | 0.000 | 0.000 | 0.000 | 0.000 |
| 2.01 | 0.219 | 0.223 | 0.011 | 0.001 | 0.001 | 0.000 | 0.000 | 0.000 | 0.000 |
| 2.21 | 0.602 | 0.580 | 0.035 | 0.076 | 0.065 | 0.067 | 0.080 | 0.046 | 0.066 |
| 2.41 | 0.354 | 0.283 | 0.076 | 0.892 | 0.741 | 0.689 | 0.870 | 0.639 | 0.857 |
| 2.61 | 0.681 | 0.337 | 0.159 | 1.489 | 1.149 | 1.073 | 1.472 | 1.284 | 1.485 |
| 2.81 | 1.238 | 0.617 | 0.217 | 1.309 | 0.948 | 0.987 | 1.424 | 0.985 | 1.081 |
| 3.01 | 0.576 | 0.298 | 0.084 | 0.520 | 0.367 | 0.404 | 0.609 | 0.355 | 0.377 |
| 3.21 | 0.015 | 0.008 | 0.002 | 0.017 | 0.012 | 0.020 | 0.030 | 0.016 | 0.017 |
| 3.41 | 0.000 | 0.000 | 0.000 | 0.000 | 0.000 | 0.000 | 0.000 | 0.000 | 0.000 |
| 3.61 | 0.000 | 0.000 | 0.000 | 0.000 | 0.000 | 0.000 | 0.000 | 0.000 | 0.000 |
| 3.81 | 0.000 | 0.000 | 0.000 | 0.000 | 0.000 | 0.000 | 0.000 | 0.000 | 0.000 |
| 4.01 | 0.000 | 0.000 | 0.000 | 0.000 | 0.000 | 0.000 | 0.000 | 0.000 | 0.000 |
| 4.21 | 0.000 | 0.000 | 0.000 | 0.000 | 0.002 | 0.034 | 0.048 | 0.047 | 0.047 |
| 4.41 | 0.000 | 0.003 | 0.005 | 0.014 | 0.030 | 0.347 | 0.484 | 0.480 | 0.476 |

### The (011) face

The slab has 54 atoms in 2 repeats of the crystal, and as cut is 14.0 Å thick. No thicker one was run in DFT.

This is VASP's electrostatic energy of an electron, averaged over planes, on the slab's own zero. Each pair is a height above the slab's middle in Å and the energy in eV.

```
−14.12 2.906; −13.62 2.906; −13.12 2.906; −12.62 2.906; −12.12 2.905; −11.62 2.905; −11.12 2.905; −10.62 2.905; −10.12 2.904; −9.62 2.904; −9.12 2.901; −8.62 2.884; −8.12 2.793; −7.62 2.273; −7.12 1.353; −6.62 0.332; −6.12 0.045; −5.62 −0.871; −5.12 −2.418; −4.62 −4.159; −4.12 −4.565; −3.62 −4.278; −3.12 −3.844; −2.62 −4.061; −2.12 −4.561; −1.62 −4.871; −1.12 −4.378; −0.62 −3.599; −0.12 −2.751; 0.38 −2.915; 0.88 −3.772; 1.38 −4.793; 1.88 −4.866; 2.38 −4.482; 2.88 −3.881; 3.38 −3.878; 3.88 −4.284; 4.38 −4.466; 4.88 −3.353; 5.38 −1.644; 5.88 −0.270; 6.38 0.312; 6.88 1.024; 7.38 1.913; 7.88 2.699; 8.38 2.884; 8.88 2.918; 9.38 2.923; 9.88 2.924; 10.38 2.924; 10.88 2.923; 11.38 2.923; 11.88 2.923; 12.38 2.923; 12.88 2.924; 13.38 2.924; 13.88 2.924
```

The vacuum level, read 1.5 Å from the cell's edge, is 2.906 eV below the slab and 2.924 above it. It changes by 0.001 eV over the next 0.7 Å inward.

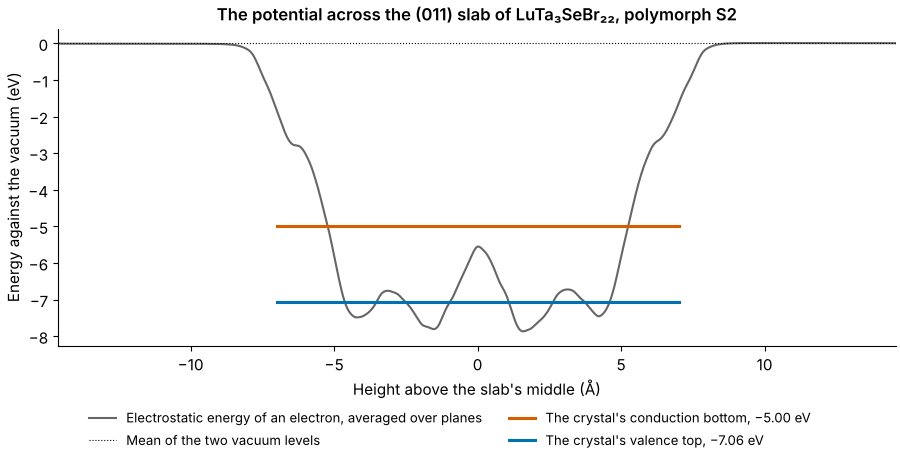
The potential across the (011) slab in r²SCAN+rVV10, with the crystal's band edges placed on it.

VASP printed the potential at each atom's core, and the levels at the k-points of the slab's highest filled one and its lowest empty one:

```
 average (electrostatic) potential at core
       1 -68.7570       2 -68.6885       3 -73.3676       4 -73.3019       5 -73.4039
       6 -72.8182       7 -72.7014       8 -73.4613       9 -73.2355      10 -73.3288
      11 -72.9977      12 -73.4360      13 -72.8195      14 -72.8549      15 -72.7751
      16 -72.7596      17 -73.3080      18 -73.3142      19 -73.2239      20 -73.0112
      21 -72.8687      22 -73.4221      23 -73.3523      24 -72.8113      25 -73.4195
      26 -73.3552      27 -72.8508      28 -73.2682      29 -72.6796      30 -73.3672
      31 -73.3037      32 -73.3066      33 -72.9920      34 -73.3771      35 -72.8710
      36 -72.8308      37 -72.8155      38 -72.6509      39 -73.3384      40 -73.2471
      41 -73.2867      42 -72.9273      43 -72.8411      44 -72.7929      45 -73.3083
      46 -73.2487      47 -46.2582      48 -46.1774      49-105.3746      50-105.3135
      51-105.2842      52-105.3099      53-105.3948      54-105.3450

 k-point     1 :       0.0000    0.0000    0.0000
  band No.  band energies     occupation 
    222      -4.2682      2.00000
    223      -4.2554      2.00000
    224      -4.2057      2.00000
    225      -2.0453      0.00000
    226      -1.9301      0.00000
    227      -1.7781      0.00000
```

The potential at each atom's core, in eV, is compared with that at the same site of the crystal. The atoms marked as inner give the shift between the two zeros, and the others show how far the face's influence reaches.

| Atom | Height (Å) | In the slab | In the crystal | Shift | Inner |
| --- | --- | --- | --- | --- | --- |
| Br 3 | −7.00 | −73.368 | −69.355 | −4.012 |  |
| Br 4 | −6.42 | −73.302 | −69.283 | −4.019 |  |
| Br 5 | −6.01 | −73.404 | −69.371 | −4.033 |  |
| Br 6 | −5.33 | −72.818 | −68.796 | −4.023 |  |
| Br 7 | −5.04 | −72.701 | −68.639 | −4.062 |  |
| Se 1 | −4.89 | −68.757 | −64.638 | −4.120 |  |
| Br 8 | −4.60 | −73.461 | −69.365 | −4.097 |  |
| Ta 49 | −4.31 | −105.375 | −101.243 | −4.132 |  |
| Br 9 | −4.24 | −73.236 | −69.220 | −4.015 |  |
| Br 10 | −3.98 | −73.329 | −69.258 | −4.071 |  |
| Br 11 | −3.65 | −72.998 | −68.948 | −4.049 |  |
| Lu 47 | −3.60 | −46.258 | −42.132 | −4.126 |  |
| Br 12 | −3.49 | −73.436 | −69.349 | −4.087 |  |
| Br 13 | −3.19 | −72.820 | −68.770 | −4.050 |  |
| Br 14 | −2.98 | −72.855 | −68.768 | −4.087 |  |
| Br 15 | −2.58 | −72.775 | −68.728 | −4.047 | yes |
| Br 16 | −2.42 | −72.760 | −68.671 | −4.089 | yes |
| Br 17 | −2.18 | −73.308 | −69.268 | −4.040 | yes |
| Br 18 | −1.95 | −73.314 | −69.236 | −4.078 | yes |
| Ta 50 | −1.87 | −105.314 | −101.252 | −4.061 | yes |
| Br 19 | −1.56 | −73.224 | −69.188 | −4.036 | yes |
| Ta 51 | −1.25 | −105.284 | −101.220 | −4.064 | yes |
| Br 20 | −1.21 | −73.011 | −68.958 | −4.054 | yes |
| Br 21 | −0.89 | −72.869 | −68.817 | −4.052 | yes |
| Br 22 | −0.88 | −73.422 | −69.355 | −4.067 | yes |
| Br 23 | −0.33 | −73.352 | −69.283 | −4.070 | yes |
| Br 24 | −0.26 | −72.811 | −68.754 | −4.058 | yes |
| Br 25 | 0.13 | −73.419 | −69.371 | −4.049 | yes |
| Br 26 | 0.26 | −73.355 | −69.296 | −4.059 | yes |
| Br 27 | 0.81 | −72.851 | −68.796 | −4.055 | yes |
| Br 28 | 0.88 | −73.268 | −69.208 | −4.060 | yes |
| Br 29 | 1.15 | −72.680 | −68.639 | −4.040 | yes |
| Se 2 | 1.23 | −68.689 | −64.638 | −4.051 | yes |
| Br 30 | 1.52 | −73.367 | −69.365 | −4.002 | yes |
| Ta 52 | 1.81 | −105.310 | −101.243 | −4.067 | yes |
| Br 31 | 1.87 | −73.304 | −69.220 | −4.083 | yes |
| Br 32 | 2.15 | −73.307 | −69.258 | −4.049 | yes |
| Br 33 | 2.47 | −72.992 | −68.948 | −4.044 | yes |
| Lu 48 | 2.54 | −46.177 | −42.132 | −4.045 | yes |
| Br 34 | 2.62 | −73.377 | −69.349 | −4.028 | yes |
| Br 35 | 2.90 | −72.871 | −68.770 | −4.101 |  |
| Br 36 | 3.13 | −72.831 | −68.768 | −4.063 |  |
| Br 37 | 3.51 | −72.816 | −68.728 | −4.088 |  |
| Br 38 | 3.73 | −72.651 | −68.671 | −3.980 |  |
| Br 39 | 3.96 | −73.338 | −69.268 | −4.071 |  |
| Br 40 | 4.15 | −73.247 | −69.236 | −4.011 |  |
| Ta 53 | 4.24 | −105.395 | −101.252 | −4.143 |  |
| Br 41 | 4.56 | −73.287 | −69.188 | −4.099 |  |
| Ta 54 | 4.87 | −105.345 | −101.220 | −4.125 |  |
| Br 42 | 4.92 | −72.927 | −68.958 | −3.970 |  |
| Br 43 | 5.27 | −72.841 | −68.817 | −4.024 |  |
| Br 44 | 5.87 | −72.793 | −68.754 | −4.039 |  |
| Br 45 | 6.34 | −73.308 | −69.296 | −4.012 |  |
| Br 46 | 6.97 | −73.249 | −69.208 | −4.041 |  |

The 25 inner atoms' mean shift is −4.054 eV, with a scatter of 0.017 about a slope that, if it went on, would drop 0.02 eV from the middle to a side.

So the crystal's valence top lies at −0.088 + (−4.054) = −4.142 eV on the slab's zero. The ionisation energy is 2.915 − (−4.142) = 7.057 eV, as the mean of 7.05 below and 7.07 above. The electron affinity is that less the gap, 7.057 − 2.058 = 4.999 eV.

For both energies the error in eV is 0.017 for the inner cores' scatter, 0.024 for the field inside and 0.005 for the mesh, which combine as √(0.017² + 0.024² + 0.005²) = 0.030, with the mesh's taken from (001). The slab's highest filled level lies 0.06 eV below the crystal's valence top. Within the atoms' spheres it is 99% Br p, with 13% on the 26% of the atoms that lie within 2.5 Å of the outermost. The slab's lowest empty level lies 0.04 eV above the crystal's conduction bottom. Within the atoms' spheres it is 47% Br p, 46% Se p and 2% Br d, with 49% on the 26% of the atoms that lie within 2.5 Å of the outermost.

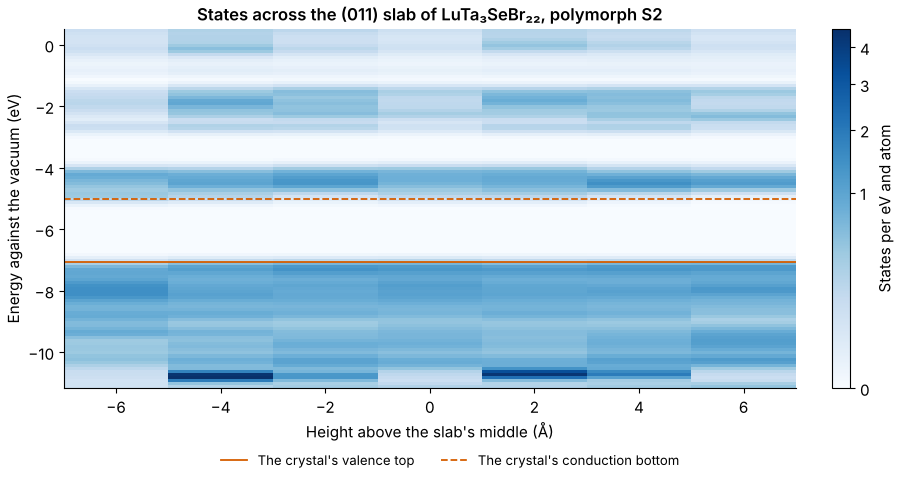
The density of states in slices across the (011) slab in r²SCAN+rVV10, counting only what lies within the atoms' spheres, with each atom shared between its two nearest slices. It comes from a 3×1×1 mesh with each level broadened by a Gaussian of 0.1 eV, so edges are blurred and a wide band can show false dips. The colour scale is stretched at its low end, so that faint states show.

These are the states per eV and atom near the edges, by slices of height in Å. Energies are in eV from the crystal's valence top.

| Energy | −7.0 to −5.0 | −5.0 to −3.0 | −3.0 to −1.0 | −1.0 to 1.0 | 1.0 to 3.0 | 3.0 to 5.0 | 5.0 to 7.0 |
| --- | --- | --- | --- | --- | --- | --- | --- |
| −2.46 | 0.538 | 0.539 | 0.622 | 0.685 | 0.543 | 0.733 | 1.080 |
| −2.26 | 0.863 | 0.725 | 0.587 | 0.655 | 0.576 | 0.631 | 0.841 |
| −2.06 | 0.607 | 0.439 | 0.401 | 0.512 | 0.451 | 0.442 | 0.483 |
| −1.86 | 0.728 | 0.565 | 0.471 | 0.475 | 0.535 | 0.483 | 0.298 |
| −1.66 | 0.842 | 0.826 | 0.771 | 0.689 | 0.799 | 0.743 | 0.530 |
| −1.46 | 0.713 | 0.666 | 0.688 | 0.694 | 0.705 | 0.659 | 0.595 |
| −1.26 | 1.006 | 0.840 | 0.830 | 0.891 | 0.813 | 0.766 | 0.728 |
| −1.06 | 1.478 | 1.056 | 0.907 | 1.062 | 0.979 | 1.007 | 1.012 |
| −0.86 | 1.458 | 0.971 | 0.918 | 1.078 | 0.965 | 1.021 | 1.257 |
| −0.66 | 1.211 | 0.823 | 0.876 | 1.041 | 0.845 | 0.806 | 0.931 |
| −0.46 | 0.900 | 0.816 | 0.909 | 0.936 | 0.876 | 0.906 | 0.888 |
| −0.26 | 0.909 | 1.115 | 1.384 | 1.272 | 1.211 | 1.296 | 1.228 |
| −0.06 | 0.305 | 0.546 | 0.688 | 0.696 | 0.567 | 0.671 | 0.690 |
| 0.14 | 0.011 | 0.022 | 0.027 | 0.031 | 0.024 | 0.024 | 0.024 |
| 0.34 | 0.000 | 0.000 | 0.000 | 0.000 | 0.000 | 0.000 | 0.000 |
| 0.54 | 0.000 | 0.000 | 0.000 | 0.000 | 0.000 | 0.000 | 0.000 |
| 0.74 | 0.000 | 0.000 | 0.000 | 0.000 | 0.000 | 0.000 | 0.000 |
| 0.94 | 0.000 | 0.000 | 0.000 | 0.000 | 0.000 | 0.000 | 0.000 |
| 1.14 | 0.000 | 0.000 | 0.000 | 0.000 | 0.000 | 0.000 | 0.000 |
| 1.34 | 0.000 | 0.000 | 0.000 | 0.000 | 0.000 | 0.000 | 0.000 |
| 1.54 | 0.000 | 0.000 | 0.000 | 0.000 | 0.000 | 0.000 | 0.000 |
| 1.74 | 0.000 | 0.000 | 0.000 | 0.000 | 0.000 | 0.000 | 0.000 |
| 1.94 | 0.047 | 0.026 | 0.005 | 0.014 | 0.015 | 0.003 | 0.000 |
| 2.14 | 0.396 | 0.234 | 0.065 | 0.177 | 0.190 | 0.059 | 0.013 |
| 2.34 | 0.379 | 0.483 | 0.508 | 0.408 | 0.529 | 0.618 | 0.387 |
| 2.54 | 0.581 | 0.994 | 1.307 | 0.714 | 0.826 | 1.443 | 1.165 |
| 2.74 | 0.821 | 0.884 | 1.160 | 0.782 | 0.891 | 1.043 | 0.923 |
| 2.94 | 0.640 | 0.556 | 0.743 | 0.678 | 0.711 | 0.501 | 0.392 |
| 3.14 | 0.056 | 0.050 | 0.094 | 0.119 | 0.133 | 0.066 | 0.043 |
| 3.34 | 0.000 | 0.000 | 0.000 | 0.001 | 0.001 | 0.000 | 0.000 |
| 3.54 | 0.000 | 0.000 | 0.000 | 0.000 | 0.000 | 0.000 | 0.000 |
| 3.74 | 0.000 | 0.000 | 0.000 | 0.000 | 0.000 | 0.000 | 0.000 |
| 3.94 | 0.000 | 0.000 | 0.000 | 0.000 | 0.000 | 0.000 | 0.000 |
| 4.14 | 0.005 | 0.010 | 0.008 | 0.004 | 0.012 | 0.015 | 0.006 |
| 4.34 | 0.103 | 0.228 | 0.206 | 0.078 | 0.215 | 0.263 | 0.103 |
| 4.54 | 0.054 | 0.134 | 0.138 | 0.053 | 0.107 | 0.179 | 0.159 |

### The hybrid's correction

A semilocal functional usually puts a crystal's filled levels too high and its gap too narrow. The effect of the hybrid HSE06 is found on a thin slab of 27 atoms cut on (0 1 −1) and relaxed in PET-MAD, and on the crystal. Each is run in both functionals at one geometry, cutoff (500 eV) and mesh, so that those errors cancel. The slab gives the move of the valence top against the vacuum, and the crystal the change of the gap.

The thin slab in r²SCAN+rVV10, with its cycles, its levels at the two edges and its planar average:

```
       N       E                     dE             d eps       ncg     rms          rms(c)
DAV:   1    -0.523752384558E+03   -0.52375E+03   -0.16227E+01   795   0.148E+01    0.775E+01
DAV:   2    -0.518277774080E+03    0.54746E+01   -0.57599E+00   720   0.620E+00    0.568E+01
DAV:   3    -0.519940756844E+03   -0.16630E+01   -0.13619E+01   705   0.106E+01    0.820E+00
DAV:   4    -0.517596907798E+03    0.23438E+01   -0.29313E+00   750   0.450E+00    0.129E+01
DAV:   5    -0.518909152184E+03   -0.13122E+01   -0.37634E-01   780   0.234E+00    0.118E+01
DAV:   6    -0.516943537710E+03    0.19656E+01   -0.23021E+00   705   0.493E+00    0.749E+00
DAV:   7    -0.517142148038E+03   -0.19861E+00   -0.72906E-01   675   0.164E+00    0.845E-01
DAV:   8    -0.517141875795E+03    0.27224E-03   -0.20089E-02   780   0.353E-01    0.550E-01
DAV:   9    -0.517142561963E+03   -0.68617E-03   -0.13278E-03   780   0.860E-02    0.643E-01
DAV:  10    -0.517142914089E+03   -0.35213E-03   -0.18310E-03   750   0.190E-01    0.124E+00
DAV:  11    -0.517144870953E+03   -0.19569E-02   -0.70696E-03   705   0.291E-01    0.287E-01
DAV:  12    -0.517144773233E+03    0.97720E-04   -0.16986E-03   765   0.923E-02    0.288E-01
DAV:  13    -0.517145072614E+03   -0.29938E-03   -0.10594E-04   720   0.330E-02    0.122E-01
DAV:  14    -0.517146475130E+03   -0.14025E-02   -0.17253E-03   690   0.142E-01    0.507E-01
DAV:  15    -0.517146631385E+03   -0.15625E-03   -0.71323E-04   870   0.698E-02    0.485E-01
DAV:  16    -0.517146672979E+03   -0.41594E-04   -0.19632E-04   840   0.418E-02    0.445E-01
DAV:  17    -0.517147023053E+03   -0.35007E-03   -0.32992E-04   855   0.110E-01    0.854E-02
DAV:  18    -0.517147250116E+03   -0.22706E-03   -0.68119E-04   900   0.781E-02    0.495E-02
DAV:  19    -0.517147305009E+03   -0.54893E-04   -0.11324E-04   765   0.272E-02    0.974E-02
DAV:  20    -0.517147473261E+03   -0.16825E-03   -0.84014E-05   795   0.289E-02    0.222E-01
DAV:  21    -0.517147512170E+03   -0.38909E-04   -0.52143E-05   705   0.171E-02    0.151E-01
DAV:  22    -0.517147640740E+03   -0.12857E-03   -0.32407E-05   705   0.312E-02    0.636E-02
DAV:  23    -0.517147768065E+03   -0.12732E-03   -0.54463E-05   780   0.247E-02    0.135E-01
DAV:  24    -0.517147805356E+03   -0.37291E-04   -0.19613E-05   645   0.106E-02    0.117E-01
DAV:  25    -0.517147828280E+03   -0.22924E-04   -0.77893E-06   480   0.958E-03    0.442E-02
DAV:  26    -0.517147869185E+03   -0.40905E-04   -0.63155E-06   465   0.735E-03    0.391E-02
DAV:  27    -0.517147897046E+03   -0.27861E-04   -0.45393E-06   480   0.652E-03    0.156E-02
DAV:  28    -0.517147912593E+03   -0.15547E-04   -0.21566E-06   465   0.466E-03    0.542E-03
DAV:  29    -0.517147941067E+03   -0.28474E-04   -0.21605E-06   465   0.543E-03    0.512E-03
DAV:  30    -0.517147960991E+03   -0.19924E-04   -0.14873E-06   465   0.409E-03    0.316E-03
DAV:  31    -0.517147975091E+03   -0.14100E-04   -0.12921E-06   450   0.341E-03    0.592E-03
DAV:  32    -0.517147980874E+03   -0.57836E-05   -0.95292E-07   465   0.326E-03
   1 F= -.51714798E+03 E0= -.51714798E+03  d E =-.905323E-11

 k-point     1 :       0.0000    0.0000    0.0000
  band No.  band energies     occupation 
    110      -4.9358      2.00000
    111      -4.9311      2.00000
    112      -4.8844      2.00000
    113      -2.6209      0.00000
    114      -2.3935      0.00000
    115      -2.3039      0.00000

−8.68 2.354; −8.18 2.354; −7.68 2.354; −7.18 2.354; −6.68 2.354; −6.18 2.354; −5.68 2.354; −5.18 2.354; −4.68 2.353; −4.18 2.347; −3.68 2.317; −3.18 2.158; −2.68 1.322; −2.18 −3.250; −1.68 −9.372; −1.18 −9.272; −0.68 −4.611; −0.18 −5.021; 0.32 −4.712; 0.82 −6.155; 1.32 −9.885; 1.82 −8.005; 2.32 −0.642; 2.82 1.784; 3.32 2.251; 3.82 2.340; 4.32 2.356; 4.82 2.360; 5.32 2.360; 5.82 2.360; 6.32 2.360; 6.82 2.361; 7.32 2.361; 7.82 2.361; 8.32 2.361; 8.82 2.361
```

The crystal in r²SCAN+rVV10:

```
       N       E                     dE             d eps       ncg     rms          rms(c)
DAV:   1    -0.520052566337E+03   -0.52005E+03   -0.58414E+00  1905   0.108E+01    0.658E+01
DAV:   2    -0.518871732026E+03    0.11808E+01   -0.19118E+00  1785   0.590E+00    0.380E+01
DAV:   3    -0.519179232082E+03   -0.30750E+00   -0.58834E-01  1785   0.295E+00    0.926E+00
DAV:   4    -0.518861064494E+03    0.31817E+00   -0.29068E-01  1740   0.194E+00    0.428E-01
DAV:   5    -0.518880414024E+03   -0.19350E-01   -0.71133E-02  1830   0.772E-01    0.125E+00
DAV:   6    -0.518880682741E+03   -0.26872E-03   -0.70136E-03  1920   0.185E-01    0.604E-01
DAV:   7    -0.518880655653E+03    0.27088E-04   -0.43944E-04  1980   0.742E-02    0.304E-01
DAV:   8    -0.518880689293E+03   -0.33641E-04   -0.26387E-04  2250   0.624E-02    0.120E-01
DAV:   9    -0.518880692774E+03   -0.34807E-05   -0.35154E-05  1740   0.233E-02
   1 F= -.51888069E+03 E0= -.51888069E+03  d E =-.759703E-15

 k-point     4 :       0.3333    0.3333    0.0000
  band No.  band energies     occupation 
    110      -0.1901      2.00000
    111      -0.1689      2.00000
    112      -0.1146      2.00000
    113       2.2102      0.00000
    114       2.3068      0.00000
    115       2.3701      0.00000

 k-point     1 :       0.0000    0.0000    0.0000
  band No.  band energies     occupation 
    110      -0.1945      2.00000
    111      -0.1741      2.00000
    112      -0.1407      2.00000
    113       1.9705      0.00000
    114       2.2964      0.00000
    115       2.3400      0.00000
```

The thin slab in HSE06, with its cycles, its levels at the two edges and its planar average:

```
       N       E                     dE             d eps       ncg     rms          rms(c)
DAV:   1    -0.133834318933E+03   -0.13383E+03   -0.59181E-05   690   0.285E-02    0.125E-01
DAV:   2    -0.133834308894E+03    0.10039E-04   -0.21487E-05   600   0.123E-02    0.893E-02
DAV:   3    -0.133834309663E+03   -0.76912E-06   -0.52988E-05   630   0.246E-02    0.859E-02
DAV:   4    -0.133834303759E+03    0.59041E-05   -0.24390E-05   610   0.205E-02    0.593E-02
DAV:   5    -0.133834305980E+03   -0.22209E-05   -0.54212E-06   520   0.506E-03
   1 F= -.13383431E+03 E0= -.13383431E+03  d E =-.111927E-15

 k-point     1 :       0.0000    0.0000    0.0000
  band No.  band energies     occupation 
    110      -5.3937      2.00000
    111      -5.3724      2.00000
    112      -5.3620      2.00000
    113      -2.3935      0.00000
    114      -2.1329      0.00000
    115      -2.0441      0.00000

−8.68 2.358; −8.18 2.358; −7.68 2.358; −7.18 2.358; −6.68 2.358; −6.18 2.358; −5.68 2.358; −5.18 2.358; −4.68 2.357; −4.18 2.351; −3.68 2.320; −3.18 2.159; −2.68 1.319; −2.18 −3.248; −1.68 −9.368; −1.18 −9.270; −0.68 −4.622; −0.18 −5.055; 0.32 −4.743; 0.82 −6.166; 1.32 −9.886; 1.82 −7.990; 2.32 −0.634; 2.82 1.782; 3.32 2.254; 3.82 2.344; 4.32 2.362; 4.82 2.365; 5.32 2.366; 5.82 2.366; 6.32 2.366; 6.82 2.366; 7.32 2.366; 7.82 2.366; 8.32 2.366; 8.82 2.366
```

The crystal in HSE06:

```
       N       E                     dE             d eps       ncg     rms          rms(c)
DAV:   1    -0.133790923190E+03   -0.13379E+03   -0.43327E+00  2175   0.278E+01    0.153E+02
DAV:   2    -0.133686077948E+03    0.10485E+00   -0.89333E-01  1890   0.272E+00    0.131E+02
DAV:   3    -0.134978028707E+03   -0.12920E+01   -0.26576E+00  1710   0.714E+00    0.826E+00
DAV:   4    -0.133482688855E+03    0.14953E+01   -0.88104E-01  1620   0.485E+00    0.538E+00
DAV:   5    -0.133714397934E+03   -0.23171E+00   -0.10136E+00  1665   0.326E+00    0.131E+01
DAV:   6    -0.133618436871E+03    0.95961E-01   -0.29488E-01  1515   0.181E+00    0.183E+01
DAV:   7    -0.133680476810E+03   -0.62040E-01   -0.10233E-01  1980   0.703E-01    0.108E+01
DAV:   8    -0.133624809260E+03    0.55668E-01   -0.36042E-02  1635   0.707E-01    0.144E+00
DAV:   9    -0.133633568761E+03   -0.87595E-02   -0.17914E-02  1875   0.281E-01    0.114E+00
DAV:  10    -0.133634062697E+03   -0.49394E-03   -0.13588E-03  1815   0.113E-01    0.197E+00
DAV:  11    -0.133634249431E+03   -0.18673E-03   -0.18993E-04  1950   0.589E-02    0.256E+00
DAV:  12    -0.133634190696E+03    0.58735E-04   -0.98584E-04  1725   0.102E-01    0.670E+00
DAV:  13    -0.133634123870E+03    0.66826E-04   -0.67793E-04  1650   0.739E-02    0.472E+00
DAV:  14    -0.133635488376E+03   -0.13645E-02   -0.29700E-03  1650   0.145E-01    0.665E-01
DAV:  15    -0.133635147643E+03    0.34073E-03   -0.54123E-04  1935   0.621E-02    0.244E-01
DAV:  16    -0.133633954823E+03    0.11928E-02   -0.45962E-04  1650   0.679E-02    0.491E-01
DAV:  17    -0.133633750592E+03    0.20423E-03   -0.10404E-03  1650   0.756E-02    0.587E-01
DAV:  18    -0.133633876378E+03   -0.12579E-03   -0.16271E-04  1815   0.307E-02    0.151E-01
DAV:  19    -0.133633898805E+03   -0.22427E-04   -0.21738E-05  1530   0.131E-02    0.514E-02
DAV:  20    -0.133633894772E+03    0.40335E-05   -0.63531E-06  1410   0.644E-03    0.407E-02
DAV:  21    -0.133633887883E+03    0.68895E-05   -0.15823E-06  1125   0.448E-03    0.537E-02
DAV:  22    -0.133633879029E+03    0.88532E-05   -0.11903E-05  1500   0.979E-03    0.347E-02
DAV:  23    -0.133633878482E+03    0.54684E-06   -0.77157E-06  1470   0.664E-03
   1 F= -.13363388E+03 E0= -.13363388E+03  d E =-.395993E-77

 k-point     1 :       0.0000    0.0000    0.0000
  band No.  band energies     occupation 
    110      -0.5994      2.00000
    111      -0.5715      2.00000
    112      -0.5025      2.00000
    113       2.2243      0.00000
    114       2.5953      0.00000
    115       2.6120      0.00000
```

| eV | r²SCAN+rVV10 | HSE06 |
| --- | --- | --- |
| Slab (3×1×1): vacuum level | 2.357 | 2.362 |
| Slab: highest filled level | −4.884 | −5.362 |
| Slab: their difference | 7.241 | 7.724 |
| Crystal (3×3×1): highest filled level | −0.115 | −0.502 |
| Crystal: lowest empty level | 1.970 | 2.224 |
| Crystal: gap on that mesh | 2.085 | 2.726 |

HSE06 changes the ionisation energy by 7.724 − 7.241 = +0.483 eV, and the gap by +0.641 eV, to 2.70. The electron affinity therefore changes by −0.158 eV. These changes are applied to every face, which assumes that the thin slab's levels respond as the crystal's do. As a test, the thin slab's own gap goes from 2.263 to 2.969 eV, a change that differs from the crystal's by 0.065 eV. That is taken as the error of the shift, though it tests the gap and not the valence top alone.

### The alignment

| Face | Ionisation energy, r²SCAN+rVV10 (eV) | Electron affinity (eV) | Ionisation energy, shifted by HSE06 (eV) | Electron affinity (eV) |
| --- | --- | --- | --- | --- |
| (0 1 −1) | 7.16 | 5.10 | 7.64 | 4.94 |
| (001) | 6.99 | 4.93 | 7.47 | 4.77 |
| (011) | 7.06 | 5.00 | 7.54 | 4.84 |

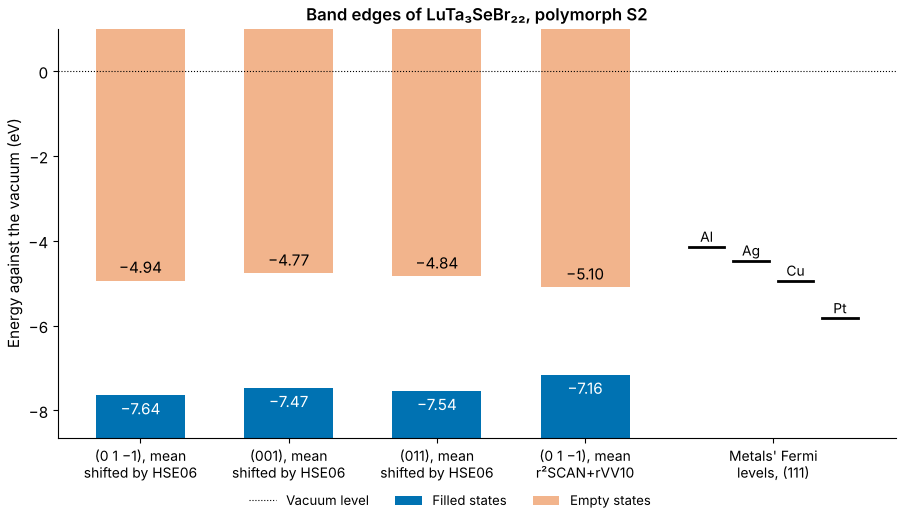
The band edges against the vacuum, face by face, beside the Fermi levels of metals as calculated in r²SCAN+rVV10. A mean is that of a slab's two unlike sides.

In r²SCAN+rVV10 the (0 1 −1) slab has no state as much as 0.15 eV inside the crystal's gap, on its k-mesh.

By the Schottky–Mott rule a metal of work function Φ has a barrier of Φ less the affinity for electrons, and of the ionisation energy less Φ for holes. A negative barrier means that carriers spill in. Real interfaces have states of their own, which draw the barriers toward a common value. The metals' work functions come from (111) slabs, calculated in r²SCAN+rVV10 by the same method. For each, the Fermi level and the planar average were:

```
Al, 9 layers, 20×20×1 mesh

 E-fermi :   4.0038     XC(G=0):  -7.6679     alpha+bet : -9.9940

−14.64 8.146; −13.14 8.146; −11.64 8.032; −10.14 3.371; −8.64 −3.695; −7.14 −11.490; −5.64 3.044; −4.14 −6.661; −2.64 −9.401; −1.14 3.188; 0.36 −9.142; 1.86 −6.858; 3.36 3.047; 4.86 −11.383; 6.36 −4.547; 7.86 2.814; 9.36 −13.411; 10.86 7.278; 12.36 8.130; 13.86 8.147; 15.36 8.145
```

So Al has 8.146 − (4.004) = 4.14 eV.

```
Ag, 9 layers, 20×20×1 mesh

 E-fermi :   3.0705     XC(G=0):  -8.9833     alpha+bet : -6.3007

−15.12 7.538; −13.62 7.537; −12.12 7.489; −10.62 5.384; −9.12 −10.134; −7.62 −4.396; −6.12 2.654; −4.62 −13.264; −3.12 0.235; −1.62 −0.237; −0.12 −13.071; 1.38 2.918; 2.88 −5.026; 4.38 −9.917; 5.88 3.656; 7.38 −9.875; 8.88 −4.741; 10.38 3.585; 11.88 7.450; 13.38 7.536; 14.88 7.538
```

So Ag has 7.538 − (3.070) = 4.47 eV.

```
Cu, 10 layers, 22×22×1 mesh

 E-fermi :   1.7365     XC(G=0):  -9.4817     alpha+bet : -7.3724

−14.81 6.679; −13.31 6.674; −11.81 6.627; −10.31 4.255; −8.81 −5.879; −7.31 −8.695; −5.81 −1.137; −4.31 0.255; −2.81 −7.567; −1.31 −7.301; 0.19 0.661; 1.69 −1.623; 3.19 −9.003; 4.69 −5.147; 6.19 1.355; 7.69 −3.765; 9.19 −9.046; 10.69 5.743; 12.19 6.656; 13.69 6.675; 15.19 6.680
```

So Cu has 6.679 − (1.736) = 4.94 eV.

```
Pt, 9 layers, 20×20×1 mesh

 E-fermi :   4.3449     XC(G=0): -10.1580     alpha+bet : -9.2344

−14.69 10.172; −13.19 10.170; −11.69 10.127; −10.19 6.765; −8.69 −10.223; −7.19 −10.721; −5.69 3.965; −4.19 −12.144; −2.69 −10.215; −1.19 3.995; 0.31 −12.902; 1.81 −9.117; 3.31 3.831; 4.81 −13.684; 6.31 −8.427; 7.81 4.113; 9.31 −14.334; 10.81 9.616; 12.31 10.164; 13.81 10.171; 15.31 10.172
```

So Pt has 10.172 − (4.345) = 5.83 eV.

The barriers are those on (0 1 −1), as the mean of its two sides, in the HSE06-shifted levels, whose ionisation energy is 7.64 eV and affinity 4.94 eV. Another face's differ as its edges do.

| Metal | Φ on (111) (eV) | Barrier for electrons (eV) | Barrier for holes (eV) |
| --- | --- | --- | --- |
| Al | 4.14 | −0.80 | 3.50 |
| Ag | 4.47 | −0.47 | 3.17 |
| Cu | 4.94 | 0.00 | 2.70 |
| Pt | 5.83 | 0.89 | 1.81 |



### Result

On (0 1 −1), the lowest of the faces that give band edges in DFT, the ionisation energy is 7.64 ± 0.08 eV and the electron affinity 4.94 ± 0.08 eV in the HSE06-shifted levels, with a gap of 2.70 eV. These are the means of its two unlike sides. The error in eV is 0.018 for the inner cores' scatter, 0.047 for the field inside, 0.001 for the last step of the relaxation, 0.005 for the mesh and 0.065 for the hybrid's shift, which combine as √(0.018² + 0.047² + 0.001² + 0.005² + 0.065²) = 0.082, and leaves out the functional's own. In r²SCAN+rVV10 they are 7.16 and 5.10 eV, which shows how much the functional matters. In the HSE06-shifted levels they are 7.47 and 4.77 eV on (001) and 7.54 and 4.84 eV on (011).

By the Schottky–Mott rule, which ignores the interface's own states, the barrier for electrons from Al is none, and that for holes from Pt is 1.81 eV. Water's redox levels weren't simulated, so nothing is claimed about splitting it.

### Limits

The faces are clean and in vacuum. Water, adsorbates or another termination add dipoles, which would move these levels. Spin–orbit coupling is left out, and would move an edge that lies on a heavy element. (011) is at PET-MAD's geometry, whose error in the dipole isn't in the error bar.

## Adsorption of small molecules on LuTa₃SeBr₂₂, polymorph S2

### Set-up

The slabs are cut from polymorph S2, as DFT relaxed it. Its indices are those of the surface energies.

The adsorption energy is E = E_both − E_slab − E_molecule, which is negative where the molecule binds. It bears on how the crystal takes to air, and on its use as a sensor or a catalyst.

The face is (0 1 −1), on its best cut. It is the upper side of the (0 1 −1) slab, whose other side differs and isn't searched. It is in a slab of 54 atoms whose surface cell is 6.59 by 21.18 Å at 81.1°, with one molecule in it. The sites are searched in PET-MAD, an open machine-learned potential trained on r²SCAN, with the D3 dispersion correction added. In each try the molecule is turned at random, lowered at a random place until it touches, and relaxed together with 27 of the slab's atoms. Those over 4 Å under the top are held. Water is also started split, as OH and H. A molecule counts as split if its own bonds have changed. After each try the molecule is taken away and the face relaxed again. If that lies over 0.05 eV under the clean face, the molecule has also set off a change of the face, and E_slab is the changed face's energy. A try doesn't count if it gains over 6 eV, if it only swaps an H with the slab, or if the molecule or a piece of it ends over 4.5 Å from the slab.

### The search

PET-MAD returned −220.8717 eV for the clean slab, and the following for the molecules alone.

| Molecule | Energy (eV) | Bonds (Å) |
| --- | --- | --- |
| H₂O | −15.3019 | O–H 0.96, O–H 0.96 |
| CO₂ | −24.7570 | C–O 1.16, C–O 1.16 |
| CO | −16.0395 | O–C 1.13 |
| NH₃ | −20.7768 | N–H 1.01, N–H 1.01, N–H 1.01 |

#### H₂O

The contacts are the shortest distance from each of the molecule's elements to the slab, and name the molecule's atom first. The height is its mean above the face's outermost atom.

| Started | Ended | Energy (eV) | E_slab (eV) | Adsorption energy (eV) | Its bonds (Å) | Closest contacts (Å) | Height (Å) | Face's largest move (Å) | Counts |
| --- | --- | --- | --- | --- | --- | --- | --- | --- | --- |
| split | split | −236.4343 | −220.8717 | −0.261 | O–H 0.97 | H–Br 1.43, O–Ta 1.84 | −4.29 | 3.78 | yes, though still falling |
| whole | whole | −236.4020 | −220.8717 | −0.228 | O–H 0.96, O–H 0.96 | H–Br 2.52, O–Br 2.82 | 1.98 | 0.25 | yes |
| split | whole | −236.3998 | −220.8717 | −0.226 | O–H 0.96, O–H 0.96 | H–Br 2.70, O–Br 2.82 | 2.06 | 0.27 | yes |
| whole | whole | −236.3869 | −220.8717 | −0.213 | O–H 0.96, O–H 0.96 | H–Br 2.53, O–Br 2.86 | 2.06 | 0.22 | yes |
| whole | whole | −236.3383 | −220.8717 | −0.165 | O–H 0.96, O–H 0.96 | H–Br 2.80, O–Br 3.34 | 2.36 | 0.11 | yes |
| whole | whole | −236.3321 | −220.8717 | −0.158 | O–H 0.96, O–H 0.96 | H–Br 2.85, O–Br 3.51 | 2.50 | 0.08 | yes |
| split | whole | −236.3243 | −220.8717 | −0.151 | O–H 0.96, O–H 0.96 | H–Br 2.80, O–Br 3.31 | 2.30 | 0.08 | yes |
| split | whole | −236.3176 | −220.8717 | −0.144 | O–H 0.96, O–H 0.96 | H–Br 2.99, O–Br 3.32 | 2.25 | 0.06 | yes |
| whole | whole | −236.3159 | −220.8717 | −0.142 | O–H 0.96, O–H 0.96 | H–Br 3.07, O–Br 3.43 | 2.40 | 0.10 | yes |
| split | whole | −236.3085 | −220.8717 | −0.135 | O–H 0.96, O–H 0.96 | H–Br 2.86, O–Br 3.40 | 2.36 | 0.08 | yes |
| split | whole | −236.3002 | −220.8717 | −0.127 | O–H 0.96, O–H 0.96 | H–Br 3.04, O–Br 3.44 | 2.41 | 0.10 | yes |
| whole | whole | −236.2964 | −220.8717 | −0.123 | O–H 0.96, O–H 0.96 | H–Br 2.93, O–Br 3.45 | 2.49 | 0.06 | yes |
| whole | whole | −236.2944 | −220.8717 | −0.121 | O–H 0.96, O–H 0.96 | H–Br 3.01, O–Br 3.57 | 2.72 | 0.12 | yes |
| whole | whole | −236.2939 | −220.8717 | −0.120 | O–H 0.96, O–H 0.96 | H–Br 2.87, O–Br 3.33 | 2.43 | 0.04 | yes |
| whole | whole | −236.2927 | −220.8717 | −0.119 | O–H 0.96, O–H 0.96 | H–Br 2.76, O–Br 3.57 | 2.40 | 0.12 | yes |
| whole | whole | −236.2887 | −220.8717 | −0.115 | O–H 0.96, O–H 0.96 | H–Br 3.13, O–Br 3.62 | 2.52 | 0.07 | yes |
| whole | whole | −236.2883 | −220.8717 | −0.115 | O–H 0.96, O–H 0.96 | H–Br 3.01, O–Br 3.66 | 2.52 | 0.07 | yes |
| whole | whole | −236.2862 | −220.8717 | −0.113 | O–H 0.96, O–H 0.96 | H–Br 2.76, O–Br 3.61 | 2.79 | 0.14 | yes |
| whole | whole | −236.2861 | −220.8717 | −0.112 | O–H 0.96, O–H 0.96 | H–Br 2.83, O–Br 3.46 | 2.56 | 0.10 | yes |
| split | whole | −236.2786 | −220.8717 | −0.105 | O–H 0.96, O–H 0.96 | H–Br 3.04, O–Br 3.59 | 2.47 | 0.15 | yes, though still falling |
| whole | whole | −236.2202 | −220.8717 | −0.047 | O–H 0.96, O–H 0.96 | H–Br 3.04, O–Br 3.48 | 2.99 | 0.08 | yes |
| split | whole | −236.1757 | −220.8717 | −0.002 | O–H 0.97, O–H 0.98 | O–Ta 2.25, H–Br 2.42 | −0.15 | 2.29 | yes |
| split | split | −235.5418 | −220.8717 | 0.632 | O–H 0.96 | H–Br 1.51, O–Ta 1.88 | −0.32 | 3.63 | yes, though still falling |
| split | split | −233.6923 | −220.8717 | 2.481 | O–H 0.96 | H–Br 1.47, O–Br 2.01 | 1.00 | 0.39 | yes |
| split | split | −233.1263 | −220.8717 | 3.047 | O–H 0.97 | H–Br 1.62, O–Br 1.89 | 0.00 | 2.91 | yes |
| split | split | −232.6908 | −220.8717 | 3.483 | O–H 0.97 | H–Br 1.44, O–Br 2.16 | 0.12 | 0.39 | yes |
| split | split | −232.5637 | −220.8717 | 3.610 | O–H 0.98 | H–Br 1.45, O–Br 2.21 | 1.58 | 0.32 | yes, though still falling |
| split | split | −232.5138 | −220.8717 | 3.660 | O–H 0.99 | H–Br 1.47, O–Br 2.54 | 0.96 | 0.37 | yes, though still falling |

#### CO₂

| Started | Ended | Energy (eV) | E_slab (eV) | Adsorption energy (eV) | Its bonds (Å) | Closest contacts (Å) | Height (Å) | Face's largest move (Å) | Counts |
| --- | --- | --- | --- | --- | --- | --- | --- | --- | --- |
| whole | whole | −245.9780 | −220.8717 | −0.349 | C–O 1.16, C–O 1.16 | C–Br 3.39, O–Br 3.54 | 2.70 | 0.15 | yes |
| whole | whole | −245.9684 | −220.8717 | −0.340 | C–O 1.16, C–O 1.16 | O–Br 3.21, C–Br 3.48 | 2.71 | 0.09 | yes |
| whole | whole | −245.9672 | −220.8717 | −0.338 | C–O 1.16, C–O 1.16 | C–Br 3.46, O–Br 3.52 | 2.84 | 0.14 | yes |
| whole | whole | −245.9552 | −220.8717 | −0.326 | C–O 1.16, C–O 1.16 | C–Br 3.49, O–Br 3.58 | 2.89 | 0.09 | yes |
| whole | whole | −245.9539 | −220.8717 | −0.325 | C–O 1.16, C–O 1.16 | O–Br 3.40, C–Br 3.54 | 2.92 | 0.11 | yes |
| whole | whole | −245.9529 | −220.8717 | −0.324 | C–O 1.16, C–O 1.16 | O–Br 3.42, C–Br 3.63 | 2.96 | 0.08 | yes |
| whole | whole | −245.9467 | −220.8717 | −0.318 | C–O 1.16, C–O 1.16 | O–Br 3.68, C–Br 3.84 | 3.17 | 0.12 | yes |
| whole | whole | −245.9458 | −220.8717 | −0.317 | C–O 1.16, C–O 1.16 | C–Br 3.51, O–Br 3.56 | 2.91 | 0.07 | yes |
| whole | whole | −245.9405 | −220.8717 | −0.312 | C–O 1.16, C–O 1.16 | C–Br 3.42, O–Br 3.56 | 2.71 | 0.05 | yes |
| whole | whole | −245.9403 | −220.8717 | −0.312 | C–O 1.16, C–O 1.16 | O–Br 3.32, C–Br 3.51 | 2.81 | 0.08 | yes |
| whole | whole | −245.9303 | −220.8717 | −0.302 | C–O 1.16, C–O 1.16 | C–Br 3.52, O–Br 3.52 | 2.90 | 0.07 | yes |
| whole | whole | −245.9286 | −220.8717 | −0.300 | C–O 1.16, C–O 1.16 | O–Br 3.42, C–Br 3.47 | 2.93 | 0.09 | yes |
| whole | whole | −245.9179 | −220.8717 | −0.289 | C–O 1.16, C–O 1.16 | O–Br 3.33, C–Br 4.16 | 3.56 | 0.11 | yes |
| whole | whole | −245.9178 | −220.8717 | −0.289 | C–O 1.16, C–O 1.16 | C–Br 3.43, O–Br 3.56 | 2.67 | 0.07 | yes |

#### CO

| Started | Ended | Energy (eV) | E_slab (eV) | Adsorption energy (eV) | Its bonds (Å) | Closest contacts (Å) | Height (Å) | Face's largest move (Å) | Counts |
| --- | --- | --- | --- | --- | --- | --- | --- | --- | --- |
| whole | whole | −237.0611 | −220.8717 | −0.150 | O–C 1.13 | C–Br 3.35, O–Br 3.68 | 2.73 | 0.11 | yes |
| whole | whole | −237.0604 | −220.8717 | −0.149 | O–C 1.13 | C–Br 3.68, O–Br 3.71 | 2.89 | 0.04 | yes |
| whole | whole | −237.0581 | −220.8717 | −0.147 | O–C 1.13 | C–Br 3.55, O–Br 3.66 | 2.91 | 0.08 | yes |
| whole | whole | −237.0541 | −220.8717 | −0.143 | O–C 1.13 | O–Br 3.45, C–Br 3.63 | 2.89 | 0.05 | yes |
| whole | whole | −237.0464 | −220.8717 | −0.135 | O–C 1.13 | O–Br 3.50, C–Br 3.66 | 2.85 | 0.05 | yes |
| whole | whole | −237.0395 | −220.8717 | −0.128 | O–C 1.13 | O–Br 3.50, C–Br 3.50 | 2.75 | 0.07 | yes |
| whole | whole | −237.0381 | −220.8717 | −0.127 | O–C 1.13 | C–Br 3.52, O–Br 3.61 | 2.76 | 0.09 | yes |
| whole | whole | −237.0370 | −220.8717 | −0.126 | O–C 1.13 | O–Br 3.59, C–Br 3.59 | 2.98 | 0.10 | yes |
| whole | whole | −237.0355 | −220.8717 | −0.124 | O–C 1.13 | O–Br 3.48, C–Br 3.53 | 2.67 | 0.09 | yes |
| whole | whole | −237.0259 | −220.8717 | −0.115 | O–C 1.13 | O–Br 3.47, C–Br 3.50 | 2.88 | 0.12 | yes |
| whole | whole | −237.0252 | −220.8717 | −0.114 | O–C 1.13 | O–Br 3.53, C–Br 3.58 | 2.71 | 0.06 | yes |
| whole | whole | −237.0226 | −220.8717 | −0.111 | O–C 1.13 | O–Br 3.49, C–Br 3.60 | 2.86 | 0.06 | yes |
| whole | whole | −237.0174 | −220.8717 | −0.106 | O–C 1.13 | O–Br 3.41, C–Br 3.57 | 2.93 | 0.10 | yes |
| whole | whole | −236.9954 | −220.8717 | −0.084 | O–C 1.13 | C–Br 3.46, O–Br 3.61 | 3.18 | 0.08 | yes |

#### NH₃

| Started | Ended | Energy (eV) | E_slab (eV) | Adsorption energy (eV) | Its bonds (Å) | Closest contacts (Å) | Height (Å) | Face's largest move (Å) | Counts |
| --- | --- | --- | --- | --- | --- | --- | --- | --- | --- |
| whole | whole | −241.9851 | −220.8717 | −0.337 | N–H 1.01, N–H 1.01, N–H 1.01 | N–Br 2.54, H–Br 2.78 | 2.06 | 0.27 | yes |
| whole | whole | −241.8142 | −220.8717 | −0.166 | N–H 1.01, N–H 1.01, N–H 1.01 | H–Br 3.16, N–Br 3.51 | 2.74 | 0.11 | yes |
| whole | whole | −241.8128 | −220.8717 | −0.164 | N–H 1.01, N–H 1.01, N–H 1.01 | H–Br 3.08, N–Br 3.41 | 2.74 | 0.06 | yes |
| whole | whole | −241.8123 | −220.8717 | −0.164 | N–H 1.01, N–H 1.01, N–H 1.01 | H–Br 3.05, N–Br 3.53 | 2.88 | 0.10 | yes |
| whole | whole | −241.7998 | −220.8717 | −0.151 | N–H 1.01, N–H 1.01, N–H 1.01 | H–Br 3.05, N–Br 3.55 | 2.87 | 0.17 | yes |
| whole | whole | −241.7979 | −220.8717 | −0.149 | N–H 1.01, N–H 1.01, N–H 1.01 | H–Br 3.13, N–Br 3.38 | 2.82 | 0.09 | yes |
| whole | whole | −241.7949 | −220.8717 | −0.146 | N–H 1.01, N–H 1.01, N–H 1.01 | H–Br 3.10, N–Br 3.48 | 2.88 | 0.09 | yes |
| whole | whole | −241.7865 | −220.8717 | −0.138 | N–H 1.01, N–H 1.01, N–H 1.01 | H–Br 3.28, N–Br 3.40 | 3.07 | 0.08 | yes |
| whole | whole | −241.7849 | −220.8717 | −0.136 | N–H 1.01, N–H 1.01, N–H 1.01 | H–Br 3.20, N–Br 3.41 | 2.88 | 0.07 | yes |
| whole | whole | −241.7742 | −220.8717 | −0.126 | N–H 1.01, N–H 1.01, N–H 1.01 | H–Br 3.21, N–Br 3.40 | 3.25 | 0.08 | yes |
| whole | whole | −241.7565 | −220.8717 | −0.108 | N–H 1.01, N–H 1.01, N–H 1.01 | H–Br 3.34, N–Br 4.05 | 3.18 | 0.06 | yes |
| whole | whole | −241.7546 | −220.8717 | −0.106 | N–H 1.01, N–H 1.01, N–H 1.01 | H–Br 3.48, N–Br 4.05 | 3.16 | 0.06 | yes |
| whole | whole | −241.7543 | −220.8717 | −0.106 | N–H 1.01, N–H 1.01, N–H 1.01 | H–Br 3.11, N–Br 3.50 | 2.87 | 0.08 | yes |
| whole | whole | −241.7534 | −220.8717 | −0.105 | N–H 1.01, N–H 1.01, N–H 1.01 | H–Br 3.12, N–Br 3.57 | 3.06 | 0.13 | yes |

For the most strongly bound try, CO₂, E = −245.9780 − (−220.8717) − (−24.7570) = −0.349 eV.

### The check in DFT

These lowest tries are run as they are in r²SCAN+rVV10, with a dipole correction, a 600 eV cutoff and a 2×1×1 mesh. Forces remain, since DFT relaxes nothing here and the held atoms never moved. For the clean slab VASP printed:

```
       N       E                     dE             d eps       ncg     rms          rms(c)
DAV:   1    -0.103628483207E+04   -0.10363E+04   -0.11540E+01  1144   0.101E+01    0.935E+01
DAV:   2    -0.103592826359E+04    0.35657E+00   -0.80222E-01  1544   0.363E+00    0.551E+01
DAV:   3    -0.103607388361E+04   -0.14562E+00   -0.29694E-01  1244   0.169E+00    0.822E+00
DAV:   4    -0.103593740387E+04    0.13648E+00   -0.10582E-01  1208   0.101E+00    0.122E+00
DAV:   5    -0.103594696692E+04   -0.95631E-02   -0.45812E-02  1552   0.531E-01    0.260E-01
DAV:   6    -0.103594720522E+04   -0.23830E-03   -0.36539E-03  1584   0.165E-01    0.179E-01
DAV:   7    -0.103594732071E+04   -0.11549E-03   -0.44273E-04  1352   0.565E-02    0.173E-01
DAV:   8    -0.103594736596E+04   -0.45252E-04   -0.79481E-05   808   0.451E-02
   1 F= -.10359474E+04 E0= -.10359474E+04  d E =-.604464E-45

  FREE ENERGIE OF THE ION-ELECTRON SYSTEM (eV)
  ---------------------------------------------------
  free  energy   TOTEN  =     -1035.94736596 eV

  energy  without entropy=    -1035.94736596  energy(sigma->0) =    -1035.94736596

 dipolmoment           0.000000      0.000000     -0.027661 electrons x Angstroem
```

With CO₂:

```
       N       E                     dE             d eps       ncg     rms          rms(c)
DAV:   1    -0.106176696767E+04   -0.10618E+04   -0.11979E+01  1200   0.109E+01    0.937E+01
DAV:   2    -0.106128426517E+04    0.48270E+00   -0.10358E+00  1640   0.437E+00    0.547E+01
DAV:   3    -0.106145462836E+04   -0.17036E+00   -0.34557E-01  1356   0.180E+00    0.923E+00
DAV:   4    -0.106129575473E+04    0.15887E+00   -0.11978E-01  1320   0.117E+00    0.138E+00
DAV:   5    -0.106130732421E+04   -0.11569E-01   -0.55101E-02  1608   0.567E-01    0.410E-01
DAV:   6    -0.106130779004E+04   -0.46583E-03   -0.56935E-03  1624   0.221E-01    0.238E-01
DAV:   7    -0.106130800890E+04   -0.21886E-03   -0.59366E-04  1512   0.102E-01    0.283E-01
DAV:   8    -0.106130808365E+04   -0.74747E-04   -0.12428E-04   824   0.718E-02    0.710E-02
DAV:   9    -0.106130817106E+04   -0.87409E-04   -0.10343E-04   824   0.239E-02    0.157E-02
DAV:  10    -0.106130818833E+04   -0.17270E-04   -0.17278E-05   688   0.171E-02
   1 F= -.10613082E+04 E0= -.10613082E+04  d E =-.842400E-13

  FREE ENERGIE OF THE ION-ELECTRON SYSTEM (eV)
  ---------------------------------------------------
  free  energy   TOTEN  =     -1061.30818833 eV

  energy  without entropy=    -1061.30818833  energy(sigma->0) =    -1061.30818833

 dipolmoment           0.000000      0.000000     -0.031929 electrons x Angstroem

 POSITION                                       TOTAL-FORCE (eV/Angst)
 -----------------------------------------------------------------------------------
      5.93025     19.49221     19.93851        -0.004729     -0.047900     -0.061881
      6.53723     18.50403     19.95866         0.129571     -0.204439      0.013836
      5.31867     20.47611     19.91981        -0.135766      0.221513      0.030278
      5.13678     16.42986      9.42911        -0.018681      0.000377     -0.064384
      8.38845     14.50925     15.65553         0.024184     -0.009423      0.020928
      6.21035      6.42990      7.84319        -0.000657     -0.030621     -0.003143
      6.25995     14.39084      7.80331         0.062729     -0.008994      0.034641
      2.93282      8.55469      7.83938         0.000266      0.005777      0.016062
      2.90375     12.15145      7.86837        -0.016474      0.010433     -0.013657
      3.24293      0.91077      7.89140         0.012260      0.015233      0.047778
      9.58362     20.11724      7.85857        -0.015679      0.010974      0.005902
      3.03523     16.18311      7.87220        -0.035041     -0.046968      0.048973
      6.45352     10.37547      7.91221         0.025530      0.022297      0.023954
      3.13514      4.63081      7.93640         0.024751      0.013792      0.000297
      6.20212      2.83393      7.96622        -0.017861     -0.003548      0.004614
      6.14396     18.05527      7.99452        -0.014735     -0.006043      0.059791
      4.13824      2.78555     10.75927         0.023810      0.013917     -0.003441
      3.83731     10.39667     10.77820        -0.034880     -0.008655     -0.010343
      0.63198      1.01089     10.78597        -0.057240     -0.042342     -0.030450
      7.11369      4.68658     10.82526         0.010654      0.008125     -0.000691
      7.37870      8.52057     10.83542         0.019179      0.024541      0.018137
      7.35294     12.11290     10.85031         0.043218      0.043098     -0.052779
      4.02783      6.42267     10.88364        -0.001122     -0.017271     -0.034622
      7.41457     20.13328     10.90806         0.023716     -0.005141      0.023824
      4.11470     18.00936     10.92113         0.029845     -0.014931     -0.033219
      7.25987     16.15804     10.94903         0.012006     -0.038787     -0.023939
      4.03260     14.33260     10.96250        -0.054966     -0.009430     -0.034891
      2.85616      4.50175     13.89731        -0.008429      0.009775      0.027502
      2.93230     12.43530     14.07362        -0.111733      0.005594     -0.036870
      6.20157      6.66307     13.93812         0.011113     -0.013934     -0.018469
      6.16616     10.27289     14.06199        -0.008149     -0.010618      0.019041
      3.16849     19.88717     13.97439         0.006227     -0.030449      0.012065
      6.25690     18.17679     13.99922         0.009721     -0.017288     -0.020438
      6.27297     14.24043     14.11615         0.033653      0.030482     -0.013292
      3.13901      8.47629     14.04054         0.009962      0.024888      0.011563
      6.37147      2.73694     14.02463         0.011268     -0.003628      0.015362
      2.82521      0.91637     14.01976         0.034807     -0.011549      0.003831
      2.78532     16.09980     14.17863         0.026964      0.011954      0.009519
      0.80762      0.88687     16.82796        -0.015147     -0.019577      0.038774
      7.13748      8.39386     16.89858        -0.007555      0.061192      0.002014
      7.17513     20.05464     16.83983         0.069317      0.026533      0.051685
      3.77939      2.78206     16.88095        -0.006186     -0.025026      0.002481
      4.05432      6.58076     16.93088        -0.028569     -0.016499      0.029557
      4.06689     10.13985     17.04682        -0.022731      0.029692      0.043745
      7.28552      4.51102     16.97439         0.012422      0.000207      0.002199
      4.10536     18.26719     17.04538        -0.028126     -0.018732      0.021944
      7.43518     16.12596     17.12575        -0.045231      0.005043     -0.027764
      3.92116     14.21560     17.19657        -0.047146      0.024081     -0.026577
      7.24391     12.43711     17.23483         0.057435      0.000921      0.007333
      8.43584     14.14282      9.37879        -0.004194      0.011476      0.043890
      5.09219     12.23187     15.63698         0.048237     -0.075721     -0.006571
      1.84942     10.10360      9.34995         0.004251      0.013575      0.026192
      5.13070      4.89446      9.36529        -0.012562      0.006529      0.026503
      5.22508      0.73281      9.36833         0.005664      0.016785     -0.026222
      5.12841      8.18814     15.48086         0.004218     -0.010127     -0.077315
      1.77614      2.98815     15.44704         0.009300      0.041639     -0.052195
      5.15716     19.75550     15.45374        -0.042688      0.037200     -0.071059
 -----------------------------------------------------------------------------------
    total drift:                                0.012803     -0.049138     -0.126273
```

For CO₂ alone:

```
  FREE ENERGIE OF THE ION-ELECTRON SYSTEM (eV)
  ---------------------------------------------------
  free  energy   TOTEN  =       -25.19075556 eV

  energy  without entropy=      -25.19075556  energy(sigma->0) =      -25.19075556
```

So E = −1061.3082 − (−1035.9474) − (−25.1908) = −0.170 eV, against PET-MAD's −0.349. The largest force on the molecule's atoms is 0.26 eV/Å.

With NH₃:

```
       N       E                     dE             d eps       ncg     rms          rms(c)
DAV:   1    -0.105690569375E+04   -0.10569E+04   -0.11606E+01  1188   0.104E+01    0.938E+01
DAV:   2    -0.105647257253E+04    0.43312E+00   -0.91854E-01  1568   0.384E+00    0.548E+01
DAV:   3    -0.105663267142E+04   -0.16010E+00   -0.32554E-01  1348   0.183E+00    0.874E+00
DAV:   4    -0.105648327767E+04    0.14939E+00   -0.11625E-01  1320   0.107E+00    0.137E+00
DAV:   5    -0.105649423433E+04   -0.10957E-01   -0.51198E-02  1640   0.604E-01    0.536E-01
DAV:   6    -0.105649465049E+04   -0.41616E-03   -0.46709E-03  1680   0.181E-01    0.161E-01
DAV:   7    -0.105649482705E+04   -0.17656E-03   -0.52394E-04  1512   0.859E-02    0.172E-01
DAV:   8    -0.105649489288E+04   -0.65830E-04   -0.87596E-05   840   0.756E-02    0.738E-02
DAV:   9    -0.105649495636E+04   -0.63483E-04   -0.69086E-05   728   0.234E-02    0.898E-03
DAV:  10    -0.105649498018E+04   -0.23822E-04   -0.17924E-05   696   0.161E-02
   1 F= -.10564950E+04 E0= -.10564950E+04  d E =-.224675E-17

  FREE ENERGIE OF THE ION-ELECTRON SYSTEM (eV)
  ---------------------------------------------------
  free  energy   TOTEN  =     -1056.49498018 eV

  energy  without entropy=    -1056.49498018  energy(sigma->0) =    -1056.49498018

 dipolmoment           0.000000      0.000000     -0.515443 electrons x Angstroem

 POSITION                                       TOTAL-FORCE (eV/Angst)
 -----------------------------------------------------------------------------------
      7.56336     17.99795     19.62770         0.057813      0.024320      0.033297
      6.15829     18.29896     18.82251        -0.051685      0.039782     -0.047829
      6.24259     17.04134     19.89759        -0.051416     -0.052612      0.072017
      6.74976     17.57340     19.20567         0.013027     -0.013272     -0.002913
      5.13678     16.42986      9.42911        -0.021716     -0.100265     -0.036385
      8.37131     14.49295     15.67831        -0.014287      0.037674      0.077515
      6.21035      6.42990      7.84319        -0.011057     -0.045882      0.013637
      6.25995     14.39084      7.80331         0.044006      0.010137      0.036601
      2.93282      8.55469      7.83938         0.004181     -0.010985     -0.007904
      2.90375     12.15145      7.86837        -0.017079      0.013654     -0.020165
      3.24293      0.91077      7.89140         0.022515      0.015326      0.061002
      9.58362     20.11724      7.85857        -0.025142      0.025086      0.024411
      3.03523     16.18311      7.87220        -0.035840     -0.036056      0.041144
      6.45352     10.37547      7.91221         0.016282      0.017485      0.008496
      3.13514      4.63081      7.93640         0.029587      0.008947      0.004586
      6.20212      2.83393      7.96622        -0.020555     -0.018866      0.012102
      6.14396     18.05527      7.99452         0.003317      0.027808      0.027812
      4.13824      2.78555     10.75927         0.010581      0.008362      0.015170
      3.83731     10.39667     10.77820        -0.061065     -0.035996     -0.066375
      0.63198      1.01089     10.78597        -0.034555     -0.040411     -0.006685
      7.11369      4.68658     10.82526         0.021642      0.006276      0.001262
      7.37870      8.52057     10.83542         0.012327      0.011693      0.020428
      7.35294     12.11290     10.85031         0.038814      0.040801     -0.075570
      4.02783      6.42267     10.88364         0.006407     -0.025426     -0.047256
      7.41457     20.13328     10.90806         0.008730     -0.017496      0.048065
      4.11470     18.00936     10.92113         0.028044      0.003964     -0.016298
      7.25987     16.15804     10.94903        -0.004127     -0.019615     -0.012297
      4.03260     14.33260     10.96250        -0.042497      0.041655     -0.059543
      2.84646      4.55381     13.91381         0.004973      0.006655     -0.003817
      3.03370     12.34465     13.91606        -0.115817      0.042462     -0.037150
      6.19262      6.64231     13.94775         0.031686     -0.029463     -0.017363
      6.20894     10.22842     14.05700        -0.011271     -0.035536      0.035194
      3.12098     19.94747     14.01439         0.004589     -0.008487      0.000954
      6.22416     18.20993     14.10198        -0.038940      0.031744      0.004284
      6.28862     14.28558     14.14024        -0.020519      0.047773      0.010777
      3.14412      8.44731     14.03320        -0.008365      0.019824      0.008585
      6.37535      2.77476     14.02331        -0.002334      0.014258      0.025978
      2.80780      0.94010     14.06193         0.017045      0.005117      0.020417
      2.75493     16.13675     14.23866         0.048292      0.028840      0.008156
      0.75089      0.97547     16.86171         0.009980      0.009395      0.008691
      7.13666      8.38574     16.91143        -0.005283      0.044005      0.028167
      7.08306     20.13639     16.95509         0.027599      0.002881     -0.021140
      3.76671      2.83241     16.88249        -0.007348     -0.022120      0.016903
      4.05558      6.60686     16.95811        -0.034054     -0.062681      0.035206
      4.05530     10.14508     17.01357         0.002951      0.002765      0.040930
      7.27618      4.59078     16.98351        -0.021872      0.013359      0.019453
      3.98642     18.36280     17.08568        -0.004393     -0.011686     -0.015696
      7.49095     16.04303     17.32499        -0.027602     -0.031246     -0.133622
      3.93074     14.17297     17.18438        -0.002997      0.012322     -0.001403
      7.25413     12.37953     17.16825         0.043333     -0.007226      0.042477
      8.43584     14.14282      9.37879         0.009024     -0.013432      0.069644
      5.07054     12.22096     15.56578         0.103737     -0.055285      0.001632
      1.84942     10.10360      9.34995         0.040308      0.058469      0.087382
      5.13070      4.89446      9.36529        -0.019805      0.064887     -0.007015
      5.22508      0.73281      9.36833        -0.007728      0.010826     -0.100630
      5.13049      8.19558     15.47688         0.045024      0.057356     -0.113653
      1.75490      3.06626     15.46648         0.007545     -0.060276     -0.083277
      5.10020     19.82900     15.48352         0.005990     -0.051586     -0.028390
 -----------------------------------------------------------------------------------
    total drift:                                0.064760     -0.062658     -0.022558
```

For NH₃ alone:

```
  FREE ENERGIE OF THE ION-ELECTRON SYSTEM (eV)
  ---------------------------------------------------
  free  energy   TOTEN  =       -20.19720939 eV

  energy  without entropy=      -20.19720939  energy(sigma->0) =      -20.19720939
```

So E = −1056.4950 − (−1035.9474) − (−20.1972) = −0.350 eV, against PET-MAD's −0.337. The largest force on the molecule's atoms is 0.10 eV/Å.

With H₂O, split:

```
       N       E                     dE             d eps       ncg     rms          rms(c)
DAV:   1    -0.105148301870E+04   -0.10515E+04   -0.11650E+01  1184   0.101E+01    0.924E+01
DAV:   2    -0.105118066906E+04    0.30235E+00   -0.76542E-01  1648   0.391E+00    0.549E+01
DAV:   3    -0.105129891936E+04   -0.11825E+00   -0.27540E-01  1312   0.162E+00    0.773E+00
DAV:   4    -0.105119261293E+04    0.10631E+00   -0.91754E-02  1264   0.951E-01    0.120E+00
DAV:   5    -0.105119969245E+04   -0.70795E-02   -0.34930E-02  1560   0.438E-01    0.676E-01
DAV:   6    -0.105120000690E+04   -0.31445E-03   -0.41722E-03  1552   0.164E-01    0.256E-01
DAV:   7    -0.105120009914E+04   -0.92246E-04   -0.46622E-04  1432   0.827E-02    0.375E-02
DAV:   8    -0.105120016660E+04   -0.67461E-04   -0.10515E-04   792   0.370E-02    0.245E-02
DAV:   9    -0.105120021312E+04   -0.46516E-04   -0.42208E-05   712   0.277E-02
   1 F= -.10512002E+04 E0= -.10512002E+04  d E =-.117082E-13

  FREE ENERGIE OF THE ION-ELECTRON SYSTEM (eV)
  ---------------------------------------------------
  free  energy   TOTEN  =     -1051.20021312 eV

  energy  without entropy=    -1051.20021312  energy(sigma->0) =    -1051.20021312

 dipolmoment           0.000000      0.000000      0.057007 electrons x Angstroem

 POSITION                                       TOTAL-FORCE (eV/Angst)
 -----------------------------------------------------------------------------------
      7.03337     17.87005     14.37035         0.056393     -0.063836     -0.043005
      6.52725     19.01024     19.22488        -0.025878     -0.000949     -0.026356
      6.19172     18.35337     14.33555        -0.044076      0.122761      0.092244
      5.13678     16.42986      9.42911        -0.032637      0.078319     -0.070824
      8.14422     14.44950     15.69012         0.016332      0.056409      0.039938
      6.21035      6.42990      7.84319         0.001838     -0.027913     -0.005621
      6.25995     14.39084      7.80331         0.085660     -0.034488      0.023894
      2.93282      8.55469      7.83938        -0.001555      0.009638      0.022003
      2.90375     12.15145      7.86837        -0.014839     -0.000790     -0.007713
      3.24293      0.91077      7.89140         0.013259      0.015668      0.047613
      9.58362     20.11724      7.85857        -0.014699      0.012737      0.002649
      3.03523     16.18311      7.87220        -0.038797     -0.054999      0.050377
      6.45352     10.37547      7.91221         0.029551      0.021500      0.025869
      3.13514      4.63081      7.93640         0.025685      0.016126      0.000850
      6.20212      2.83393      7.96622        -0.016694      0.000156      0.002923
      6.14396     18.05527      7.99452        -0.016893     -0.018796      0.063503
      4.13824      2.78555     10.75927         0.030717      0.014254     -0.008214
      3.83731     10.39667     10.77820        -0.034103     -0.010701     -0.001019
      0.63198      1.01089     10.78597        -0.052627     -0.044273     -0.044235
      7.11369      4.68658     10.82526         0.012541      0.000202      0.021992
      7.37870      8.52057     10.83542         0.009049      0.015677      0.022447
      7.35294     12.11290     10.85031         0.017629      0.031979     -0.073236
      4.02783      6.42267     10.88364        -0.013110     -0.027025     -0.024003
      7.41457     20.13328     10.90806         0.022134     -0.027287      0.026998
      4.11470     18.00936     10.92113         0.121163     -0.068694     -0.016014
      7.25987     16.15804     10.94903        -0.021320     -0.023689      0.003124
      4.03260     14.33260     10.96250        -0.074945     -0.017043      0.002894
      2.83740      4.35186     13.94676        -0.008703     -0.025551      0.040466
      2.72515     12.44379     14.03383        -0.113329      0.050117     -0.080028
      6.12797      6.57611     13.97212        -0.002095     -0.000281     -0.053479
      5.99265     10.22617     14.02688        -0.006714     -0.036272      0.045094
      3.29902     19.69452     13.89024         0.012082      0.025937     -0.003236
      4.15330     18.10240     16.96288        -0.039097     -0.022757      0.028785
      6.05003     14.23880     14.12453         0.042007      0.030023      0.044481
      3.01811      8.36543     14.02266         0.041691      0.003194      0.012896
      6.39273      2.55591     14.05987        -0.006850     -0.006422      0.001010
      2.91628      0.77939     14.05560        -0.032384     -0.070444      0.041753
      9.02388     16.20268     14.24323         0.058481     -0.008549      0.016320
      0.86701      0.72059     16.85651         0.000304     -0.099731     -0.047273
      6.99819      8.38895     16.89547        -0.003325      0.084802      0.014571
      7.25491     19.87576     16.88272         0.048110      0.019525      0.029640
      3.77886      2.66402     16.94757         0.001743      0.025830     -0.035700
      3.96284      6.50368     16.92952        -0.030069     -0.023140      0.043634
      3.88449     10.07773     17.00899         0.032409      0.034293      0.039074
      7.25229      4.36793     17.00064        -0.020909      0.033153      0.044279
      5.94560     18.22453     20.26875         0.062678     -0.022440     -0.016684
      7.22505     15.99945     17.25465        -0.049544     -0.052236     -0.066943
      3.72271     14.14047     17.17769        -0.072718      0.048088     -0.015627
      7.07087     12.35917     17.15848         0.032601     -0.015837      0.060268
      8.43584     14.14282      9.37879        -0.022751      0.037589      0.019275
      4.86910     12.17336     15.58876         0.072499     -0.131312     -0.013523
      1.84942     10.10360      9.34995        -0.009149      0.016255     -0.003134
      5.13070      4.89446      9.36529        -0.015722     -0.013686      0.023110
      5.22508      0.73281      9.36833         0.007167      0.014850     -0.012203
      5.01111      8.10922     15.46486        -0.023708      0.037174     -0.063377
      1.76733      2.82920     15.51533         0.074048      0.023810     -0.077786
      5.28375     19.55959     15.39415        -0.068526      0.069077     -0.144739
 -----------------------------------------------------------------------------------
    total drift:                               -0.007433     -0.085040     -0.061508
```

For H₂O alone:

```
  FREE ENERGIE OF THE ION-ELECTRON SYSTEM (eV)
  ---------------------------------------------------
  free  energy   TOTEN  =       -15.06444121 eV

  energy  without entropy=      -15.06444121  energy(sigma->0) =      -15.06444121
```

So E = −1051.2002 − (−1035.9474) − (−15.0644) = −0.188 eV, against PET-MAD's −0.261. The largest force on the molecule's atoms is 0.16 eV/Å.

With H₂O:

```
       N       E                     dE             d eps       ncg     rms          rms(c)
DAV:   1    -0.105352395999E+04   -0.10535E+04   -0.13365E+01  1320   0.121E+01    0.995E+01
DAV:   2    -0.105119015285E+04    0.23338E+01   -0.37545E+00  1360   0.671E+00    0.537E+01
DAV:   3    -0.105155836567E+04   -0.36821E+00   -0.70247E-01  1384   0.302E+00    0.142E+01
DAV:   4    -0.105124214880E+04    0.31622E+00   -0.37289E-01  1328   0.173E+00    0.195E+00
DAV:   5    -0.105126240428E+04   -0.20255E-01   -0.11184E-01  1472   0.942E-01    0.105E+00
DAV:   6    -0.105126352903E+04   -0.11248E-02   -0.17294E-02  1520   0.286E-01    0.919E-01
DAV:   7    -0.105126450797E+04   -0.97894E-03   -0.27545E-03  1664   0.260E-01    0.661E-01
DAV:   8    -0.105126480929E+04   -0.30132E-03   -0.78895E-04  1584   0.129E-01    0.710E-02
DAV:   9    -0.105126496762E+04   -0.15833E-03   -0.12159E-04   920   0.407E-02    0.252E-02
DAV:  10    -0.105126511243E+04   -0.14480E-03   -0.74792E-05   768   0.243E-02    0.106E-02
DAV:  11    -0.105126522155E+04   -0.10912E-03   -0.22760E-05   736   0.215E-02    0.760E-03
DAV:  12    -0.105126538761E+04   -0.16606E-03   -0.27720E-05   816   0.179E-02    0.407E-03
DAV:  13    -0.105126546710E+04   -0.79497E-04   -0.13863E-05   720   0.144E-02    0.843E-03
DAV:  14    -0.105126554161E+04   -0.74505E-04   -0.12028E-05   760   0.106E-02    0.503E-03
DAV:  15    -0.105126558771E+04   -0.46102E-04   -0.74905E-06   696   0.107E-02
   1 F= -.10512656E+04 E0= -.10512656E+04  d E =-.226804E-40

  FREE ENERGIE OF THE ION-ELECTRON SYSTEM (eV)
  ---------------------------------------------------
  free  energy   TOTEN  =     -1051.26558771 eV

  energy  without entropy=    -1051.26558771  energy(sigma->0) =    -1051.26558771

 dipolmoment           0.000000      0.000000     -0.024739 electrons x Angstroem

 POSITION                                       TOTAL-FORCE (eV/Angst)
 -----------------------------------------------------------------------------------
      5.89986     17.51703     19.56291        -0.028456     -0.027470      0.035255
      6.71973     18.56074     18.82244         0.021755      0.081968     -0.060401
      6.80653     17.76598     19.36242         0.007065     -0.078357      0.019260
      5.13678     16.42986      9.42911        -0.022067     -0.056097     -0.051627
      8.43556     14.48086     15.69481        -0.037257     -0.003541      0.038539
      6.21035      6.42990      7.84319        -0.003987     -0.036471      0.003314
      6.25995     14.39084      7.80331         0.054476      0.003104      0.036211
      2.93282      8.55469      7.83938         0.004656     -0.002149      0.002054
      2.90375     12.15145      7.86837        -0.016281      0.015536     -0.017474
      3.24293      0.91077      7.89140         0.019092      0.016124      0.054948
      9.58362     20.11724      7.85857        -0.019367      0.019417      0.014344
      3.03523     16.18311      7.87220        -0.032363     -0.039642      0.046280
      6.45352     10.37547      7.91221         0.020957      0.022108      0.015034
      3.13514      4.63081      7.93640         0.026934      0.011610      0.000198
      6.20212      2.83393      7.96622        -0.018009     -0.012310      0.007944
      6.14396     18.05527      7.99452        -0.004203      0.013259      0.041981
      4.13824      2.78555     10.75927         0.020235      0.010516      0.003672
      3.83731     10.39667     10.77820        -0.047360     -0.019185     -0.035787
      0.63198      1.01089     10.78597        -0.042316     -0.040137     -0.020340
      7.11369      4.68658     10.82526         0.014054      0.008324     -0.004661
      7.37870      8.52057     10.83542         0.020162      0.017274      0.012452
      7.35294     12.11290     10.85031         0.045258      0.045774     -0.060575
      4.02783      6.42267     10.88364         0.006652     -0.019164     -0.051321
      7.41457     20.13328     10.90806         0.017137     -0.012149      0.039634
      4.11470     18.00936     10.92113         0.034042     -0.003033     -0.018964
      7.25987     16.15804     10.94903         0.007843     -0.028294     -0.014995
      4.03260     14.33260     10.96250        -0.046669      0.025321     -0.047629
      2.85272      4.54136     13.87773        -0.004232      0.013621      0.016916
      3.02727     12.40783     13.98985        -0.148430      0.046642     -0.033781
      6.18204      6.63432     13.94085         0.032569     -0.028753     -0.037152
      6.19838     10.22498     14.03193        -0.004291     -0.012245      0.010704
      3.17234     19.92020     13.99326        -0.018762     -0.020720     -0.007600
      6.26824     18.20429     14.06131         0.004691     -0.029281     -0.019394
      6.33141     14.27035     14.14598         0.011549      0.024059      0.004026
      3.13756      8.45705     14.02692        -0.017397      0.031732     -0.001184
      6.38643      2.75217     14.01734        -0.014847     -0.000789      0.015582
      2.83236      0.93505     14.03999         0.036361     -0.007746      0.010766
      2.80105     16.11679     14.24221         0.099572      0.044574     -0.023514
      0.81121      0.94057     16.84649        -0.024302     -0.029129      0.008848
      7.13800      8.37662     16.89125        -0.039930      0.040399     -0.005365
      7.16120     20.12562     16.89631         0.028103     -0.023173      0.028807
      3.79628      2.83269     16.85880        -0.020784     -0.025801     -0.010060
      4.04133      6.59482     16.94091        -0.009488     -0.017536      0.022415
      4.07499     10.14543     17.00808        -0.024640      0.014810      0.056536
      7.29386      4.55250     16.96765        -0.004993     -0.011222     -0.008295
      4.07012     18.32858     17.07703        -0.010456     -0.049342      0.045798
      7.54619     16.02569     17.27307        -0.066730     -0.014732     -0.067580
      3.99302     14.16159     17.19123        -0.028250      0.031470      0.018787
      7.31396     12.33903     17.16925         0.051146      0.032122      0.049555
      8.43584     14.14282      9.37879         0.005632     -0.000443      0.058566
      5.13424     12.21040     15.58402         0.086248     -0.087230     -0.027455
      1.84942     10.10360      9.34995         0.020299      0.032963      0.061083
      5.13070      4.89446      9.36529        -0.015273      0.039814      0.014573
      5.22508      0.73281      9.36833         0.000319      0.020471     -0.068419
      5.12240      8.18470     15.47102         0.054710     -0.004046     -0.048502
      1.78432      3.03953     15.43623         0.019645     -0.012817      0.001882
      5.14161     19.79306     15.47666        -0.000024      0.089993     -0.053888
 -----------------------------------------------------------------------------------
    total drift:                               -0.021896     -0.124689     -0.100933
```

So E = −1051.2656 − (−1035.9474) − (−15.0644) = −0.254 eV, against PET-MAD's −0.228. The largest force on the molecule's atoms is 0.10 eV/Å.

### Result

| Molecule | PET-MAD (eV) | DFT at that geometry, where checked (eV) | Closest contacts (Å) |
| --- | --- | --- | --- |
| CO₂ | −0.35 | −0.17 | C–Br 3.39, O–Br 3.54 |
| NH₃ | −0.34 | −0.35 | N–Br 2.54, H–Br 2.78 |
| H₂O, split | −0.26 or lower | −0.19 | H–Br 1.43, O–Ta 1.84 |
| H₂O | −0.23 | −0.25 | H–Br 2.52, O–Br 2.82 |
| CO | −0.15 |  | C–Br 3.35, O–Br 3.68 |

DFT differs from PET-MAD by +0.18, −0.01, +0.07 and −0.03 eV. The largest in size, 0.18 eV, is taken as PET-MAD's error bar for the molecules that were checked.

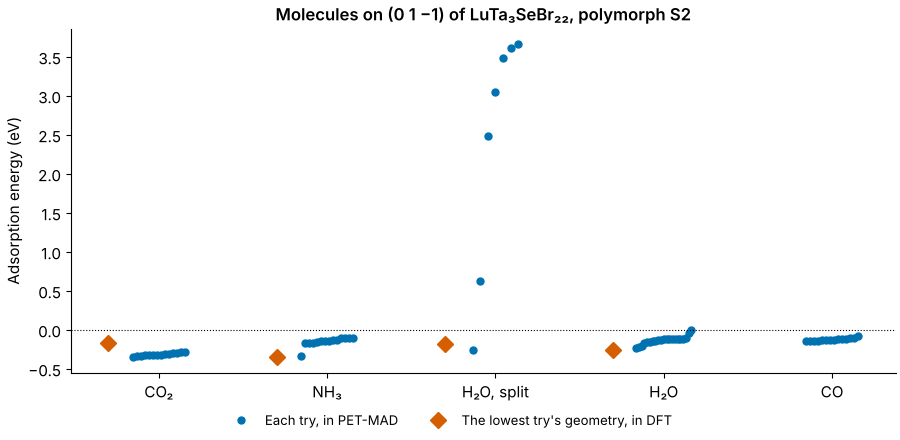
The adsorption energy at the end of each try that counts. Below zero the molecule is bound.

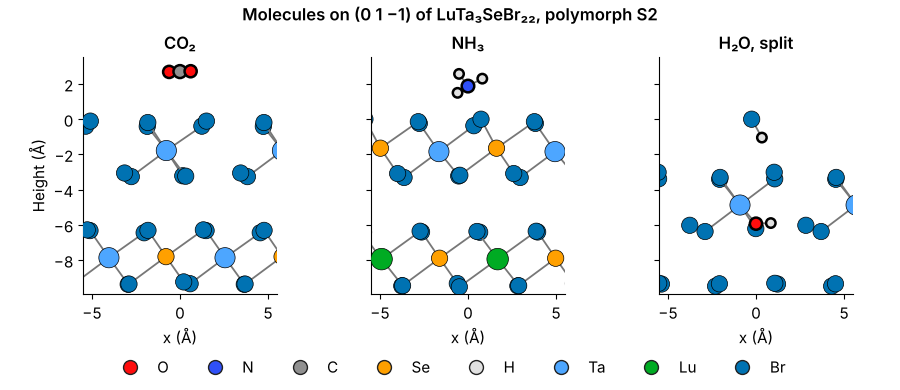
The geometries of the most strongly bound molecules in PET-MAD, seen along y, with a slice of the slab 7.2 Å deep. The molecule's atoms have heavy outlines and are drawn in front, and heights are from the face's outermost atom, which can lie outside the slice.

### Limits

These are static energies at 0 K for one molecule in each cell, with no zero-point energy or entropy. No barrier to splitting was calculated, and a search from random starts can miss the lowest site. Molecules with a spin, such as O₂, were left out, as PET-MAD has none. CO₂ was only started straight, and its lowest try stayed nearly so. Bent and bonded to the face, it might bind far more strongly. The lowest try of H₂O, split hadn't finished relaxing, so its energy is an upper bound in PET-MAD. Under H₂O, split, an atom of the face moves 3.8 Å. Spin–orbit coupling is left out, though it is strong in Ta.
